# Simulated properties of Cr2SnCl10, polymorph S2 (part 1 of 2)

The nominal charges in Cr2SnCl10 are Cr +3, Sn +4 and Cl -1. A structure search gave the polymorphs and their orderings their names. “The learned potential” is the interatomic potential of that search. PET-MAD and PET-OMat are open learned potentials, and are named wherever they're used. Our DFT code, like VASP, is a plane-wave DFT code. These logs supplement a report on the compound, whose other calculations supply the inputs that aren't derived here.

S2, an ordered state, as relaxed in r²SCAN+rVV10 with no U, in fractional coordinates:
C2; a 24.323, b 10.254, c 11.901, α 90.0, β 103.8, γ 90.0
Cr 4c 0.001 0.683 0.250
Cr 2b 0.000 0.848 0.500
Cr 4c 0.001 0.349 0.750
Cr 2a 0.000 0.184 0.000
Cr 2a 0.000 0.850 0.000
Cr 2b 0.000 0.181 0.500
Sn 4c 0.226 0.831 0.448
Sn 4c 0.227 0.202 0.948
Cl 4c 0.443 0.517 0.900
Cl 4c 0.057 0.515 0.351
Cl 4c 0.057 0.015 0.600
Cl 4c 0.443 0.016 0.149
Cl 4c 0.296 0.154 0.674
Cl 4c 0.193 0.796 0.611
Cl 4c 0.296 0.879 0.174
Cl 4c 0.323 0.179 0.001
Cl 4c 0.323 0.855 0.501
Cl 4c 0.312 0.519 0.643
Cl 4c 0.193 0.236 0.110
Cl 4c 0.445 0.342 0.136
Cl 4c 0.057 0.839 0.367
Cl 4c 0.055 0.189 0.364
Cl 4c 0.443 0.693 0.133
Cl 4c 0.444 0.841 0.883
Cl 4c 0.057 0.339 0.616
Cl 4c 0.056 0.691 0.617
Cl 4c 0.443 0.193 0.884
Cl 4c 0.188 0.014 0.856
Cr has 6 Cl at 2.34–2.35 Å; Sn has 4 Cl at 2.29–2.31 Å.
By those neighbours, the Cr polyhedra share edges with one another and form sheets; no two Sn share an anion. All the bonds between cations and anions together form isolated groups and sheets.

A calculation below may use another cell or other axes, or relax the structure again.

## Magnetism of Cr2SnCl10, polymorph S2

The report has this polymorph's magnetic study, which fixed its Hubbard U as follows.

Our DFT code, linear response in r²SCAN+U, polymorph S2, in a first state, with U in = Cr 4.0 eV, cell repeated 1×1×1
Crystal: 52 atoms, lattice volume = 1440.965 Å³
Cr (atom 40 and its equivalents): n₀ = 4.3901, χ₀ = -0.2866 eV⁻¹, χ = -0.1422 eV⁻¹, U = 3.544 eV
Cr (atom 41 and its equivalents): n₀ = 4.3851, χ₀ = -0.2871 eV⁻¹, χ = -0.1423 eV⁻¹, U = 3.544 eV
Cr (atom 42 and its equivalents): n₀ = 4.3900, χ₀ = -0.2866 eV⁻¹, χ = -0.1422 eV⁻¹, U = 3.544 eV
Cr (atom 43 and its equivalents): n₀ = 4.3851, χ₀ = -0.2871 eV⁻¹, χ = -0.1423 eV⁻¹, U = 3.544 eV
Cr (atom 44 and its equivalents): n₀ = 4.3900, χ₀ = -0.2866 eV⁻¹, χ = -0.1422 eV⁻¹, U = 3.544 eV
Cr (atom 45 and its equivalents): n₀ = 4.3866, χ₀ = -0.2869 eV⁻¹, χ = -0.1423 eV⁻¹, U = 3.542 eV
Cr (atom 46 and its equivalents): n₀ = 4.3902, χ₀ = -0.2866 eV⁻¹, χ = -0.1422 eV⁻¹, U = 3.544 eV
Cr (atom 47 and its equivalents): n₀ = 4.3866, χ₀ = -0.2869 eV⁻¹, χ = -0.1423 eV⁻¹, U = 3.542 eV

Our DFT code, linear response in r²SCAN+U, polymorph S2, in the lowest state of that study, with U in = Cr 3.54 eV, cell repeated 1×1×1
Crystal: 52 atoms, lattice volume = 1440.965 Å³
Cr (atom 40 and its equivalents): n₀ = 4.4025, χ₀ = -0.2908 eV⁻¹, χ = -0.1435 eV⁻¹, U = 3.531 eV
Cr (atom 41 and its equivalents): n₀ = 4.3976, χ₀ = -0.2913 eV⁻¹, χ = -0.1436 eV⁻¹, U = 3.530 eV
Cr (atom 42 and its equivalents): n₀ = 4.4024, χ₀ = -0.2908 eV⁻¹, χ = -0.1435 eV⁻¹, U = 3.530 eV
Cr (atom 43 and its equivalents): n₀ = 4.3976, χ₀ = -0.2913 eV⁻¹, χ = -0.1436 eV⁻¹, U = 3.530 eV
Cr (atom 44 and its equivalents): n₀ = 4.4024, χ₀ = -0.2908 eV⁻¹, χ = -0.1435 eV⁻¹, U = 3.530 eV
Cr (atom 45 and its equivalents): n₀ = 4.3990, χ₀ = -0.2911 eV⁻¹, χ = -0.1436 eV⁻¹, U = 3.528 eV
Cr (atom 46 and its equivalents): n₀ = 4.4026, χ₀ = -0.2908 eV⁻¹, χ = -0.1435 eV⁻¹, U = 3.530 eV
Cr (atom 47 and its equivalents): n₀ = 4.3990, χ₀ = -0.2911 eV⁻¹, χ = -0.1436 eV⁻¹, U = 3.528 eV

U by element, polymorph S2. The U used comes from the state before the last search, as the mean over that element's sites, and the last column is how far it moves when recalculated in that search's lowest state
element  U used (eV)  from             change (eV)
Cr       3.54         linear response  -0.01

## The Hubbard U of Cr2SnCl10, polymorph S2

Semilocal functionals spread the electrons of a partly filled d or f shell too far, because each electron partly repels itself. DFT+U adds a penalty on fractional occupations of that shell, and its strength U has to come from somewhere. Here it is calculated in two ways, in VASP 6.6.1 with r²SCAN.

The structure is polymorph S2. These are its lattice vectors in Å, and its atoms with their fractional coordinates:

```
   0.0000   10.2538    0.0000
  -2.8385    0.0000   11.5573
  12.1616   -5.1269   -0.0093
1 Cl 0.9597 0.8997 0.8854
2 Cl 0.5720 0.3509 0.1136
3 Cl 0.0719 0.6003 0.1146
4 Cl 0.4596 0.1491 0.8864
5 Cl 0.4506 0.6741 0.5926
6 Cl 0.9895 0.6107 0.3868
7 Cl 0.1753 0.1738 0.5924
8 Cl 0.5015 0.0009 0.6460
9 Cl 0.5829 0.8262 0.4076
10 Cl 0.1776 0.5007 0.6459
11 Cl 0.8313 0.6431 0.6241
12 Cl 0.4292 0.1104 0.3865
13 Cl 0.7870 0.1362 0.8895
14 Cl 0.8961 0.3671 0.1148
15 Cl 0.2448 0.3638 0.1105
16 Cl 0.1355 0.1329 0.8852
17 Cl 0.2846 0.8834 0.8876
18 Cl 0.3956 0.6158 0.1139
19 Cl 0.7470 0.6166 0.1124
20 Cl 0.6361 0.8842 0.8861
21 Cl 0.9573 0.3997 0.8854
22 Cl 0.5733 0.8509 0.1136
23 Cl 0.0743 0.1003 0.1146
24 Cl 0.4584 0.6491 0.8864
25 Cl 0.2021 0.8560 0.3763
26 Cl 0.8555 0.9991 0.3540
27 Cl 0.8580 0.3259 0.4074
28 Cl 0.6026 0.3893 0.6132
29 Cl 0.2072 0.3569 0.3759
30 Cl 0.8258 0.1440 0.6237
31 Cl 0.0427 0.8896 0.6135
32 Cl 0.5317 0.4993 0.3541
33 Cl 0.7813 0.6329 0.8852
34 Cl 0.8975 0.8638 0.1105
35 Cl 0.2504 0.8671 0.1148
36 Cl 0.1342 0.6362 0.8895
37 Cl 0.2816 0.3842 0.8861
38 Cl 0.3970 0.1166 0.1124
39 Cl 0.7500 0.1158 0.1139
40 Cl 0.6346 0.3834 0.8876
41 Cr 0.6831 0.2499 0.0010
42 Cr 0.8480 0.5000 0.0000
43 Cr 0.3496 0.7499 0.0010
44 Cr 0.1836 0.0000 0.0000
45 Cr 0.6821 0.7501 0.9990
46 Cr 0.8502 0.0000 0.0000
47 Cr 0.3485 0.2501 0.9990
48 Cr 0.1814 0.5000 0.0000
49 Sn 0.0575 0.4480 0.4530
50 Sn 0.4284 0.9478 0.4530
51 Sn 0.9754 0.0522 0.5470
52 Sn 0.6045 0.5520 0.5470
```

### The U that matches a hybrid functional

A hybrid functional removes part of the same self-interaction error as a U does, with no parameter for each element. So one way to fix U is to ask at which value r²SCAN+U leaves the same moment on the open shell as HSE06 does. That moment measures how far the shell's electrons are shared with its neighbours. All these runs have the cell of 52 atoms, a 2×1×1 k-mesh and a cutoff of 500 eV, so that they can be compared directly. The U has Dudarev's form, in which it stands for U − J. Every run starts from the orbitals at U = 4 eV, directly or through its neighbours in U, and is restarted if it doesn't settle, sometimes from free atoms. The inputs shown are excerpts, and the cycles shown are the last start's last. HSE06 has PRECFOCK = Fast. In the tables of moments, ion 41 is Cr, ion 42 is Cr, ion 43 is Cr, ion 44 is Cr, ion 45 is Cr, ion 46 is Cr, ion 47 is Cr, ion 48 is Cr.

#### r²SCAN+U at U = 0 eV

```
DAV:  19    -0.545605888322E+03    0.63202E-04   -0.10892E-03  3008   0.109E-01    0.352E-02
DAV:  20    -0.545605864070E+03    0.24252E-04   -0.40406E-05  1376   0.116E-01
   1 F= -.54560586E+03 E0= -.54560586E+03  d E =-.483897E-53  mag=    24.0000

 magnetization (x)
# of ion       s       p       d       f       tot
   41        0.014   0.019   2.685   0.000   2.717
   42        0.014   0.018   2.686   0.000   2.718
   43        0.014   0.019   2.685   0.000   2.717
   44        0.014   0.018   2.686   0.000   2.718
   45        0.014   0.019   2.685   0.000   2.717
   46        0.014   0.018   2.686   0.000   2.719
   47        0.014   0.019   2.685   0.000   2.717
   48        0.014   0.018   2.686   0.000   2.719
```

| Spin | Highest filled level (eV) | Lowest empty level (eV) |
| --- | --- | --- |
| 1 | 0.2103 | 2.8153 |
| 2 | -0.6073 | 3.2993 |

The gap is 2.8153 − (0.2103) = 2.6050 eV.

#### r²SCAN+U at U = 2 eV

```
DAV:  12    -0.537211269604E+03    0.10121E-03   -0.11347E-03  3768   0.248E-01    0.842E-02
DAV:  13    -0.537211251491E+03    0.18113E-04   -0.86801E-05  1528   0.780E-02
   1 F= -.53721125E+03 E0= -.53721125E+03  d E =-.473999E-15  mag=    24.0000

 magnetization (x)
# of ion       s       p       d       f       tot
   41        0.014   0.019   2.736   0.000   2.769
   42        0.014   0.019   2.737   0.000   2.770
   43        0.014   0.019   2.736   0.000   2.769
   44        0.014   0.019   2.737   0.000   2.770
   45        0.014   0.019   2.736   0.000   2.769
   46        0.014   0.019   2.738   0.000   2.771
   47        0.014   0.019   2.736   0.000   2.769
   48        0.014   0.019   2.738   0.000   2.771
```

| Spin | Highest filled level (eV) | Lowest empty level (eV) |
| --- | --- | --- |
| 1 | -0.2569 | 2.9751 |
| 2 | -0.6022 | 3.3662 |

The gap is 2.9751 − (-0.2569) = 3.2320 eV.

#### r²SCAN+U at U = 4 eV

```
ENCUT = 500
LASPH = True
LMAXMIX = 6
EDIFF = 5.2e-05
ISMEAR = 0
SIGMA = 0.03
ISPIN = 2
LDAU = True
LDAUTYPE = 2
LDAUL = -1 2 -1
LDAUU = 0 4 0
LDAUJ = 0 0 0
METAGGA = R2SCAN
ISTART = 0
ICHARG = 2
```

```
DAV:  23    -0.529397189413E+03    0.76840E-05   -0.52035E-04  2576   0.138E-01    0.222E-02
DAV:  24    -0.529397207048E+03   -0.17635E-04   -0.23105E-04  2192   0.126E-01
   1 F= -.52939721E+03 E0= -.52939721E+03  d E =-.418046E-16  mag=    24.0001

 magnetization (x)
# of ion       s       p       d       f       tot
   41        0.014   0.019   2.776   0.000   2.810
   42        0.014   0.019   2.777   0.000   2.810
   43        0.014   0.019   2.776   0.000   2.810
   44        0.014   0.019   2.777   0.000   2.810
   45        0.014   0.019   2.776   0.000   2.810
   46        0.014   0.019   2.777   0.000   2.811
   47        0.014   0.019   2.776   0.000   2.810
   48        0.014   0.019   2.777   0.000   2.811
```

| Spin | Highest filled level (eV) | Lowest empty level (eV) |
| --- | --- | --- |
| 1 | -0.4722 | 3.1741 |
| 2 | -0.5891 | 3.3939 |

The gap is 3.1741 − (-0.4722) = 3.6463 eV.

#### r²SCAN+U at U = 6 eV

```
DAV:  11    -0.522133417115E+03    0.92580E-04   -0.10947E-04  1896   0.862E-02    0.236E-02
DAV:  12    -0.522133389357E+03    0.27758E-04   -0.68109E-05  1464   0.978E-02
   1 F= -.52213339E+03 E0= -.52213339E+03  d E =-.673353E-59  mag=    24.0000

 magnetization (x)
# of ion       s       p       d       f       tot
   41        0.014   0.019   2.803   0.000   2.837
   42        0.014   0.019   2.804   0.000   2.838
   43        0.014   0.019   2.803   0.000   2.837
   44        0.014   0.019   2.804   0.000   2.838
   45        0.014   0.019   2.803   0.000   2.837
   46        0.014   0.019   2.804   0.000   2.838
   47        0.014   0.019   2.803   0.000   2.837
   48        0.014   0.019   2.804   0.000   2.838
```

| Spin | Highest filled level (eV) | Lowest empty level (eV) |
| --- | --- | --- |
| 1 | -0.4942 | 3.4156 |
| 2 | -0.5759 | 3.4196 |

The gap is 3.4156 − (-0.4942) = 3.9098 eV.

#### r²SCAN+U at U = 8 eV

```
DAV:  11    -0.515398790744E+03    0.10810E-03   -0.46885E-04  2824   0.111E-01    0.271E-02
DAV:  12    -0.515398804987E+03   -0.14243E-04   -0.54962E-05  1656   0.123E-01
   1 F= -.51539880E+03 E0= -.51539880E+03  d E =-.774781E-47  mag=    24.0000

 magnetization (x)
# of ion       s       p       d       f       tot
   41        0.014   0.019   2.820   0.000   2.854
   42        0.014   0.019   2.821   0.000   2.854
   43        0.014   0.019   2.820   0.000   2.854
   44        0.014   0.019   2.821   0.000   2.854
   45        0.014   0.019   2.820   0.000   2.854
   46        0.014   0.019   2.821   0.000   2.855
   47        0.014   0.019   2.820   0.000   2.854
   48        0.014   0.019   2.821   0.000   2.855
```

| Spin | Highest filled level (eV) | Lowest empty level (eV) |
| --- | --- | --- |
| 1 | -0.5035 | 3.4492 |
| 2 | -0.5628 | 3.4458 |

The gap is 3.4458 − (-0.5035) = 3.9493 eV.

#### r²SCAN+U at U = 10 eV

```
DAV:  11    -0.509177394130E+03    0.17175E-03   -0.39653E-04  2632   0.126E-01    0.259E-02
DAV:  12    -0.509177384163E+03    0.99673E-05   -0.79172E-05  1744   0.102E-01
   1 F= -.50917738E+03 E0= -.50917738E+03  d E =-.131005E-37  mag=    24.0000

 magnetization (x)
# of ion       s       p       d       f       tot
   41        0.014   0.019   2.829   0.000   2.863
   42        0.014   0.019   2.829   0.000   2.863
   43        0.014   0.019   2.829   0.000   2.863
   44        0.014   0.019   2.829   0.000   2.863
   45        0.014   0.019   2.829   0.000   2.863
   46        0.014   0.019   2.830   0.000   2.864
   47        0.014   0.019   2.829   0.000   2.863
   48        0.014   0.019   2.830   0.000   2.864
```

| Spin | Highest filled level (eV) | Lowest empty level (eV) |
| --- | --- | --- |
| 1 | -0.5099 | 3.4755 |
| 2 | -0.5504 | 3.4709 |

The gap is 3.4709 − (-0.5099) = 3.9808 eV.

#### HSE06

```
ENCUT = 500
LASPH = True
LMAXMIX = 6
EDIFF = 0.000208
ISMEAR = 0
SIGMA = 0.03
ISPIN = 2
GGA = PE
LHFCALC = True
HFSCREEN = 0.20787
PRECFOCK = Fast
ISTART = 1
ICHARG = 0
```

```
DAV:   4    -0.300862587446E+03    0.16408E-03   -0.21954E-04  1500   0.136E-01    0.507E-02
DAV:   5    -0.300862475941E+03    0.11150E-03   -0.16041E-04  1440   0.150E-01
   1 F= -.30086248E+03 E0= -.30086248E+03  d E =-.123392E-35  mag=    24.0000

 magnetization (x)
# of ion       s       p       d       f       tot
   41        0.012   0.019   2.743   0.000   2.774
   42        0.012   0.019   2.744   0.000   2.775
   43        0.012   0.019   2.743   0.000   2.774
   44        0.012   0.019   2.744   0.000   2.775
   45        0.012   0.019   2.743   0.000   2.774
   46        0.012   0.019   2.744   0.000   2.775
   47        0.012   0.019   2.743   0.000   2.774
   48        0.012   0.019   2.744   0.000   2.775
```

| Spin | Highest filled level (eV) | Lowest empty level (eV) |
| --- | --- | --- |
| 1 | -0.8141 | 3.2913 |
| 2 | -1.1147 | 3.6677 |

The gap is 3.2913 − (-0.8141) = 4.1054 eV.

#### Matching

HSE06's gap is 4.1054 eV, and the scan's gaps run from 2.6050 to 3.9808 eV. No two neighbouring runs with a gap and HSE06's spin state lie on either side of it, so the gap fixes no U.

Cr's mean moment is 2.7435 μB in HSE06, and 2.7368 and 2.7765 at U = 2 and 4 eV. So U = 2 + 2 × (2.7435 − 2.7368) / (2.7765 − 2.7368) = 2.34 eV. Atom by atom the same working gives 2.35, 2.35, 2.35, 2.35, 2.35, 2.31, 2.35, 2.31, and those that match have a standard deviation of 0.02 eV. The moment changes by 0.0198 μB per eV there, so its last printed digit is worth 0.05 eV. In quadrature these give ± 0.05 eV, which is numerical only.

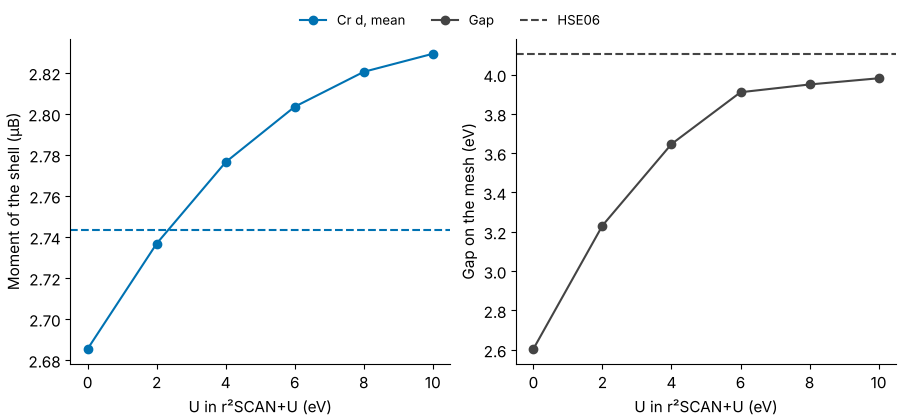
The open shell's moment (left) and the gap (right) in r²SCAN+U against U. The dashed lines are HSE06's values on the same cell and k-mesh.

### Linear response

The exact energy is straight between whole numbers of electrons, and a semilocal functional's is curved. DFT+U assumes that the same should hold for one shell. Linear response measures that curvature. The levels of one atom's shell are lowered by a small amount α, and the shell's electrons N are counted. With the density held the answer is χ₀ = dN/dα, which comes from the orbitals mixing anew, and in a metal also from their refilling. Once the density is self-consistent it is χ, which the electrons' repulsion has made smaller. Then U = 1/χ − 1/χ₀. In VASP the shift is LDAUTYPE = 3, whose LDAUU and LDAUJ lower the two spins' levels. It can't be joined with a U, so the state that answers is plain r²SCAN's. A meta-GGA's potential depends on the kinetic-energy density too, so that is held along with the density. The occupation matrices are held with them, which is why the bare count is read from the table of charges. Only the shifted atom's own answer is inverted, and not the matrix over all sites.

#### Cr (atom 42), in a cell of 52 atoms

The cell is the primitive one, which puts the shifted atom's nearest image 10.25 Å away, and the k-mesh is 2×2×2. The shifted atom is made a species of its own, so these outputs number the ions anew, with it as ion 1. Of the other Cr, ion 46 lies 3.43 Å from it, ion 47 lies 5.92 Å from it, ion 48 lies 6.87 Å from it, ion 49 lies 3.43 Å from it, ion 50 lies 5.95 Å from it, ion 51 lies 5.92 Å from it, ion 52 lies 3.42 Å from it.

The main lines of the ground state's input and its cycles, both from its last start if it needed several, the shell's occupation matrix for each spin, and the charges and moments:

```
ENCUT = 500
LASPH = True
LMAXMIX = 6
EDIFF = 1.04e-06
ISMEAR = 0
SIGMA = 0.03
ISPIN = 2
METAGGA = R2SCAN
LDAU = True
LDAUTYPE = 3
LDAUL = 2 -1 -1 2
LDAUU = 0 0 0 0
LDAUJ = 0 0 0 0
ISTART = 0
ICHARG = 2
```

```
       N       E                     dE             d eps       ncg     rms          rms(c)
DAV:   1     0.925483493418E+04    0.92548E+04   -0.14238E+05 12664   0.493E+03
DAV:   2     0.351705879363E+04   -0.57378E+04   -0.49602E+04 10964   0.179E+03
DAV:   3     0.511700292442E+03   -0.30054E+04   -0.28093E+04 12784   0.763E+02
DAV:   4    -0.425684940929E+03   -0.93739E+03   -0.88733E+03 13328   0.525E+02
DAV:   5    -0.628097804281E+03   -0.20241E+03   -0.19598E+03 13048   0.301E+02
DAV:   6    -0.689212305891E+03   -0.61115E+02   -0.59316E+02 13632   0.154E+02    0.719E+01
DAV:   7    -0.524402651895E+03    0.16481E+03   -0.19407E+02 11552   0.137E+02    0.325E+01
DAV:   8    -0.541290797542E+03   -0.16888E+02   -0.18074E+02 13632   0.603E+01    0.289E+01
DAV:   9    -0.543411604245E+03   -0.21208E+01   -0.21440E+01 10432   0.604E+01    0.209E+01
DAV:  10    -0.544719939004E+03   -0.13083E+01   -0.22212E+01 13336   0.286E+01    0.909E+00
DAV:  11    -0.545395371558E+03   -0.67543E+00   -0.30582E+00 11192   0.218E+01    0.558E+00
DAV:  12    -0.545767971163E+03   -0.37260E+00   -0.27355E+00 13552   0.101E+01    0.438E+00
DAV:  13    -0.545675112702E+03    0.92858E-01   -0.20437E-01 10928   0.865E+00    0.227E+00
DAV:  14    -0.545687738943E+03   -0.12626E-01   -0.53084E-01 13216   0.459E+00    0.161E+00
DAV:  15    -0.545677554836E+03    0.10184E-01   -0.59956E-02 11832   0.250E+00    0.109E+00
DAV:  16    -0.545667655768E+03    0.98991E-02   -0.37567E-02 12940   0.135E+00    0.612E-01
DAV:  17    -0.545663169607E+03    0.44862E-02   -0.92245E-03 13096   0.836E-01    0.357E-01
DAV:  18    -0.545658871663E+03    0.42979E-02   -0.40366E-03 13404   0.587E-01    0.241E-01
DAV:  19    -0.545656283173E+03    0.25885E-02   -0.47381E-03 13168   0.335E-01    0.140E-01
DAV:  20    -0.545653652473E+03    0.26307E-02   -0.22666E-03 13120   0.480E-01    0.121E-01
DAV:  21    -0.545653762529E+03   -0.11006E-03   -0.54281E-03 13184   0.264E-01    0.958E-02
DAV:  22    -0.545653683783E+03    0.78745E-04   -0.43063E-04 12176   0.173E-01    0.896E-02
DAV:  23    -0.545653566359E+03    0.11742E-03   -0.17004E-04 13008   0.101E-01    0.649E-02
DAV:  24    -0.545653600723E+03   -0.34364E-04   -0.24083E-04 12456   0.107E-01    0.361E-02
DAV:  25    -0.545653601936E+03   -0.12129E-05   -0.16815E-04 12016   0.619E-02    0.136E-02
DAV:  26    -0.545653606475E+03   -0.45392E-05   -0.13598E-05  9848   0.285E-02    0.944E-03
DAV:  27    -0.545653610837E+03   -0.43619E-05   -0.23946E-06  6208   0.281E-02    0.480E-03
DAV:  28    -0.545653608644E+03    0.21935E-05   -0.10260E-06  4872   0.145E-02    0.175E-03
DAV:  29    -0.545653608583E+03    0.60849E-07   -0.10220E-06  4688   0.131E-02
   1 F= -.54565361E+03 E0= -.54565361E+03  d E =-.380712E-14  mag=    24.0000
```

```
spin component  1
  0.6055 -0.3039  0.0000 -0.0000 -0.0000
 -0.3039  0.5218 -0.0000 -0.0000 -0.0000
  0.0000 -0.0000  0.8597  0.0693 -0.0400
 -0.0000 -0.0000  0.0693  0.4165  0.2632
 -0.0000 -0.0000 -0.0400  0.2632  0.7177
spin component  2
  0.0900  0.0648  0.0000  0.0000  0.0000
  0.0648  0.1080  0.0000 -0.0000  0.0000
  0.0000  0.0000  0.0352 -0.0139  0.0095
  0.0000 -0.0000 -0.0139  0.1270 -0.0554
  0.0000  0.0000  0.0095 -0.0554  0.0635
```

```
 total charge
# of ion       s       p       d       f       tot
    1        2.079   6.089   3.520   0.013  11.701
   46        2.079   6.091   3.522   0.013  11.705
   47        2.079   6.091   3.522   0.013  11.705
   48        2.079   6.089   3.520   0.013  11.701
   49        2.079   6.091   3.522   0.013  11.705
   50        2.079   6.090   3.521   0.013  11.703
   51        2.079   6.091   3.522   0.013  11.705
   52        2.079   6.090   3.521   0.013  11.703

 magnetization (x)
# of ion       s       p       d       f       tot
    1        0.014   0.018   2.684   0.000   2.716
   46        0.014   0.019   2.683   0.000   2.716
   47        0.014   0.019   2.683   0.000   2.716
   48        0.014   0.018   2.684   0.000   2.716
   49        0.014   0.019   2.683   0.000   2.716
   50        0.014   0.018   2.685   0.000   2.717
   51        0.014   0.019   2.683   0.000   2.716
   52        0.014   0.018   2.685   0.000   2.717
```

The two traces add to 3.1212 + 0.4237 = 3.5449 d electrons. The table of charges is a slightly different projection, and has 3.520. A run with the density held has this input, and a self-consistent one ICHARG = 1 in place of 11:

```
ENCUT = 500
LASPH = True
LMAXMIX = 6
EDIFF = 1.04e-06
ISMEAR = 0
SIGMA = 0.03
ISPIN = 2
METAGGA = R2SCAN
LDAU = True
LDAUTYPE = 3
LDAUL = 2 -1 -1 2
LDAUU = 0.4 0.0 0.0 0.0
LDAUJ = 0.4 0.0 0.0 0.0
ISTART = 1
ICHARG = 11
```

With the density held, and LDAUU = 0 and LDAUJ = 0, which should give back the ground state:

```
DAV:   5    -0.545653608489E+03   -0.56687E-07   -0.56807E-07  4136   0.880E-03
DAV:   6    -0.545653608538E+03   -0.49607E-07   -0.49751E-07  4128   0.809E-03
   1 F= -.54565361E+03 E0= -.54565361E+03  d E =-.932089E-11  mag=    24.0000

 total charge
# of ion       s       p       d       f       tot
    1        2.079   6.089   3.520   0.013  11.701
   46        2.079   6.091   3.522   0.013  11.705
   47        2.079   6.091   3.522   0.013  11.705
   48        2.079   6.089   3.520   0.013  11.701
   49        2.079   6.091   3.522   0.013  11.705
   50        2.079   6.090   3.521   0.013  11.703
   51        2.079   6.091   3.522   0.013  11.705
   52        2.079   6.090   3.521   0.013  11.703

 magnetization (x)
# of ion       s       p       d       f       tot
    1        0.014   0.018   2.684   0.000   2.716
   46        0.014   0.019   2.683   0.000   2.716
   47        0.014   0.019   2.683   0.000   2.716
   48        0.014   0.018   2.684   0.000   2.716
   49        0.014   0.019   2.683   0.000   2.716
   50        0.014   0.018   2.685   0.000   2.717
   51        0.014   0.019   2.683   0.000   2.716
   52        0.014   0.018   2.685   0.000   2.717
```

With the density held, and LDAUU = 0.4 and LDAUJ = 0.4:

```
DAV:   5    -0.547091416453E+03   -0.87691E-06   -0.87692E-06  5464   0.237E-02
DAV:   6    -0.547091416725E+03   -0.27273E-06   -0.27256E-06  5056   0.157E-02
   1 F= -.54709142E+03 E0= -.54709142E+03  d E =-.183679E-11  mag=    24.0000

 total charge
# of ion       s       p       d       f       tot
    1        2.079   6.089   3.620   0.013  11.801
   46        2.079   6.091   3.521   0.013  11.704
   47        2.079   6.091   3.522   0.013  11.705
   48        2.079   6.089   3.520   0.013  11.701
   49        2.079   6.091   3.521   0.013  11.704
   50        2.079   6.090   3.521   0.013  11.702
   51        2.079   6.091   3.522   0.013  11.705
   52        2.079   6.090   3.520   0.013  11.701

 magnetization (x)
# of ion       s       p       d       f       tot
    1        0.014   0.018   2.707   0.000   2.740
   46        0.014   0.019   2.682   0.000   2.715
   47        0.014   0.019   2.683   0.000   2.716
   48        0.014   0.018   2.684   0.000   2.716
   49        0.014   0.019   2.682   0.000   2.715
   50        0.014   0.018   2.685   0.000   2.717
   51        0.014   0.019   2.683   0.000   2.716
   52        0.014   0.019   2.684   0.000   2.716
```

With the density held, and LDAUU = -0.4 and LDAUJ = -0.4:

```
DAV:   5    -0.544254588348E+03   -0.14175E-05   -0.14166E-05  5424   0.262E-02
DAV:   6    -0.544254588700E+03   -0.35214E-06   -0.35236E-06  5120   0.157E-02
   1 F= -.54425459E+03 E0= -.54425459E+03  d E =-.318587E-47  mag=    24.0000

 total charge
# of ion       s       p       d       f       tot
    1        2.079   6.089   3.427   0.013  11.609
   46        2.079   6.091   3.523   0.013  11.706
   47        2.079   6.091   3.522   0.013  11.705
   48        2.079   6.089   3.520   0.013  11.701
   49        2.079   6.091   3.523   0.013  11.706
   50        2.079   6.090   3.521   0.013  11.703
   51        2.079   6.091   3.522   0.013  11.705
   52        2.079   6.090   3.522   0.013  11.704

 magnetization (x)
# of ion       s       p       d       f       tot
    1        0.014   0.018   2.660   0.000   2.692
   46        0.014   0.019   2.684   0.000   2.717
   47        0.014   0.019   2.683   0.000   2.716
   48        0.014   0.018   2.684   0.000   2.717
   49        0.014   0.019   2.684   0.000   2.717
   50        0.014   0.018   2.685   0.000   2.717
   51        0.014   0.019   2.683   0.000   2.716
   52        0.014   0.018   2.686   0.000   2.718
```

Self-consistent, with LDAUU = 0.4 and LDAUJ = 0.4:

```
DAV:  12    -0.547077477769E+03   -0.13173E-05   -0.56565E-05 11584   0.479E-02    0.188E-02
DAV:  13    -0.547077476889E+03    0.88005E-06   -0.47321E-06  8376   0.182E-02
   1 F= -.54707748E+03 E0= -.54707748E+03  d E =-.805181E-64  mag=    24.0000

spin component  1
  0.6095 -0.3004  0.0000 -0.0000 -0.0000
 -0.3004  0.5269 -0.0000 -0.0000 -0.0000
  0.0000 -0.0000  0.8608  0.0685 -0.0396
 -0.0000 -0.0000  0.0685  0.4226  0.2602
 -0.0000 -0.0000 -0.0396  0.2602  0.7205
spin component  2
  0.0922  0.0663  0.0000  0.0000  0.0000
  0.0663  0.1106  0.0000 -0.0000  0.0000
  0.0000  0.0000  0.0362 -0.0142  0.0098
  0.0000 -0.0000 -0.0142  0.1301 -0.0567
  0.0000  0.0000  0.0098 -0.0567  0.0651
```

The traces are 3.1403 + 0.4342 = 3.5745.

Self-consistent, with LDAUU = -0.4 and LDAUJ = -0.4:

```
DAV:  10    -0.544241696737E+03   -0.34838E-05   -0.38940E-06  6944   0.127E-02    0.239E-03
DAV:  11    -0.544241696854E+03   -0.11713E-06   -0.14919E-06  5320   0.122E-02
   1 F= -.54424170E+03 E0= -.54424170E+03  d E =-.383770E-50  mag=    24.0000

spin component  1
  0.6014 -0.3070  0.0000 -0.0000 -0.0000
 -0.3070  0.5168 -0.0000 -0.0000 -0.0000
  0.0000 -0.0000  0.8581  0.0700 -0.0405
 -0.0000 -0.0000  0.0700  0.4104  0.2659
 -0.0000 -0.0000 -0.0405  0.2659  0.7147
spin component  2
  0.0878  0.0633  0.0000  0.0000  0.0000
  0.0633  0.1054  0.0000 -0.0000  0.0000
  0.0000  0.0000  0.0343 -0.0136  0.0093
  0.0000 -0.0000 -0.0136  0.1240 -0.0541
  0.0000  0.0000  0.0093 -0.0541  0.0620
```

The traces are 3.1014 + 0.4135 = 3.5149.

With the density held, and LDAUU = 0.2 and LDAUJ = 0.2:

```
DAV:   5    -0.546367473729E+03   -0.28263E-06   -0.28263E-06  5032   0.175E-02
DAV:   6    -0.546367473933E+03   -0.20333E-06   -0.20315E-06  4392   0.140E-02
   1 F= -.54636747E+03 E0= -.54636747E+03  d E =-.254692E-11  mag=    24.0000

 total charge
# of ion       s       p       d       f       tot
    1        2.079   6.089   3.569   0.013  11.750
   46        2.079   6.091   3.522   0.013  11.705
   47        2.079   6.091   3.522   0.013  11.705
   48        2.079   6.089   3.520   0.013  11.701
   49        2.079   6.091   3.522   0.013  11.705
   50        2.079   6.090   3.521   0.013  11.702
   51        2.079   6.091   3.522   0.013  11.705
   52        2.079   6.090   3.520   0.013  11.702

 magnetization (x)
# of ion       s       p       d       f       tot
    1        0.014   0.018   2.696   0.000   2.728
   46        0.014   0.019   2.683   0.000   2.715
   47        0.014   0.019   2.683   0.000   2.716
   48        0.014   0.018   2.684   0.000   2.716
   49        0.014   0.019   2.683   0.000   2.715
   50        0.014   0.018   2.685   0.000   2.717
   51        0.014   0.019   2.683   0.000   2.716
   52        0.014   0.018   2.684   0.000   2.717
```

With the density held, and LDAUU = -0.2 and LDAUJ = -0.2:

```
DAV:   5    -0.544949431325E+03   -0.30661E-06   -0.30650E-06  5016   0.181E-02
DAV:   6    -0.544949431547E+03   -0.22183E-06   -0.22148E-06  4640   0.145E-02
   1 F= -.54494943E+03 E0= -.54494943E+03  d E =-.953623E-60  mag=    24.0000

 total charge
# of ion       s       p       d       f       tot
    1        2.079   6.089   3.473   0.013  11.654
   46        2.079   6.091   3.523   0.013  11.706
   47        2.079   6.091   3.522   0.013  11.705
   48        2.079   6.089   3.520   0.013  11.701
   49        2.079   6.091   3.523   0.013  11.706
   50        2.079   6.090   3.521   0.013  11.703
   51        2.079   6.091   3.522   0.013  11.705
   52        2.079   6.090   3.522   0.013  11.703

 magnetization (x)
# of ion       s       p       d       f       tot
    1        0.014   0.018   2.672   0.000   2.704
   46        0.014   0.019   2.684   0.000   2.716
   47        0.014   0.019   2.683   0.000   2.716
   48        0.014   0.018   2.684   0.000   2.717
   49        0.014   0.019   2.684   0.000   2.716
   50        0.014   0.018   2.685   0.000   2.717
   51        0.014   0.019   2.683   0.000   2.716
   52        0.014   0.018   2.685   0.000   2.718
```

Self-consistent, with LDAUU = 0.2 and LDAUJ = 0.2:

```
DAV:  11    -0.546364041651E+03    0.20316E-05   -0.12147E-05  8992   0.309E-02    0.142E-02
DAV:  12    -0.546364041361E+03    0.29046E-06   -0.35230E-06  6552   0.146E-02
   1 F= -.54636404E+03 E0= -.54636404E+03  d E =-.692598E-64  mag=    24.0000

spin component  1
  0.6075 -0.3021  0.0000 -0.0000 -0.0000
 -0.3021  0.5243 -0.0000 -0.0000 -0.0000
  0.0000 -0.0000  0.8602  0.0689 -0.0398
 -0.0000 -0.0000  0.0689  0.4195  0.2616
 -0.0000 -0.0000 -0.0398  0.2616  0.7191
spin component  2
  0.0911  0.0655  0.0000  0.0000  0.0000
  0.0655  0.1093  0.0000 -0.0000  0.0000
  0.0000  0.0000  0.0357 -0.0140  0.0096
  0.0000 -0.0000 -0.0140  0.1285 -0.0560
  0.0000  0.0000  0.0096 -0.0560  0.0643
```

The traces are 3.1306 + 0.4289 = 3.5595.

Self-consistent, with LDAUU = -0.2 and LDAUJ = -0.2:

```
DAV:  11    -0.544946163344E+03   -0.14572E-05   -0.36698E-06  6544   0.119E-02    0.189E-03
DAV:  12    -0.544946163243E+03    0.10184E-06   -0.15050E-06  5024   0.105E-02
   1 F= -.54494616E+03 E0= -.54494616E+03  d E =-.185023E-56  mag=    24.0000

spin component  1
  0.6035 -0.3054  0.0000 -0.0000 -0.0000
 -0.3054  0.5193 -0.0000 -0.0000 -0.0000
  0.0000 -0.0000  0.8589  0.0697 -0.0403
 -0.0000 -0.0000  0.0697  0.4134  0.2645
 -0.0000 -0.0000 -0.0403  0.2645  0.7162
spin component  2
  0.0889  0.0640  0.0000  0.0000  0.0000
  0.0640  0.1067  0.0000 -0.0000  0.0000
  0.0000  0.0000  0.0348 -0.0137  0.0094
  0.0000 -0.0000 -0.0137  0.1255 -0.0547
  0.0000  0.0000  0.0094 -0.0547  0.0627
```

The traces are 3.1113 + 0.4186 = 3.5299.

With the density held, and LDAUU = 0.4 and LDAUJ = -0.4:

```
DAV:   5    -0.546751933776E+03   -0.89425E-06   -0.89374E-06  5368   0.242E-02
DAV:   6    -0.546751934053E+03   -0.27654E-06   -0.27676E-06  5024   0.156E-02
   1 F= -.54675193E+03 E0= -.54675193E+03  d E =-.954859E-12  mag=    24.0000

 total charge
# of ion       s       p       d       f       tot
    1        2.079   6.089   3.548   0.013  11.729
   46        2.079   6.091   3.521   0.013  11.704
   47        2.079   6.091   3.522   0.013  11.705
   48        2.079   6.089   3.520   0.013  11.701
   49        2.079   6.091   3.521   0.013  11.704
   50        2.079   6.090   3.521   0.013  11.703
   51        2.079   6.091   3.522   0.013  11.705
   52        2.079   6.090   3.520   0.013  11.702

 magnetization (x)
# of ion       s       p       d       f       tot
    1        0.014   0.018   2.780   0.000   2.812
   46        0.014   0.019   2.682   0.000   2.714
   47        0.014   0.019   2.683   0.000   2.716
   48        0.014   0.018   2.684   0.000   2.716
   49        0.014   0.019   2.682   0.000   2.714
   50        0.014   0.018   2.685   0.000   2.717
   51        0.014   0.019   2.683   0.000   2.716
   52        0.014   0.018   2.684   0.000   2.716
```

With the density held, and LDAUU = -0.4 and LDAUJ = 0.4:

```
DAV:   5    -0.544594071025E+03   -0.13997E-05   -0.13998E-05  5520   0.257E-02
DAV:   6    -0.544594071373E+03   -0.34802E-06   -0.34817E-06  5152   0.158E-02
   1 F= -.54459407E+03 E0= -.54459407E+03  d E =-.134638E-46  mag=    24.0000

 total charge
# of ion       s       p       d       f       tot
    1        2.079   6.089   3.500   0.013  11.681
   46        2.079   6.091   3.523   0.013  11.706
   47        2.079   6.091   3.522   0.013  11.705
   48        2.079   6.089   3.520   0.013  11.701
   49        2.079   6.091   3.523   0.013  11.706
   50        2.079   6.090   3.521   0.013  11.703
   51        2.079   6.091   3.522   0.013  11.705
   52        2.079   6.090   3.522   0.013  11.704

 magnetization (x)
# of ion       s       p       d       f       tot
    1        0.014   0.018   2.587   0.000   2.619
   46        0.014   0.019   2.684   0.000   2.717
   47        0.014   0.019   2.683   0.000   2.716
   48        0.014   0.018   2.684   0.000   2.717
   49        0.014   0.019   2.684   0.000   2.717
   50        0.014   0.018   2.685   0.000   2.717
   51        0.014   0.019   2.683   0.000   2.716
   52        0.014   0.019   2.686   0.000   2.719
```

Self-consistent, with LDAUU = 0.4 and LDAUJ = -0.4:

```
DAV:   9    -0.546758290959E+03    0.21672E-05   -0.14729E-06  5520   0.117E-02    0.282E-03
DAV:  10    -0.546758291022E+03   -0.62406E-07   -0.65373E-07  5016   0.935E-03
   1 F= -.54675829E+03 E0= -.54675829E+03  d E =-.118717E-10  mag=    24.0000

spin component  1
  0.6201 -0.2912  0.0000 -0.0000 -0.0000
 -0.2912  0.5400 -0.0000 -0.0000 -0.0000
  0.0000 -0.0000  0.8637  0.0664 -0.0384
 -0.0000 -0.0000  0.0664  0.4387  0.2523
 -0.0000 -0.0000 -0.0384  0.2523  0.7277
spin component  2
  0.0777  0.0561  0.0000  0.0000  0.0000
  0.0561  0.0935  0.0000 -0.0000  0.0000
  0.0000  0.0000  0.0305 -0.0121  0.0083
  0.0000 -0.0000 -0.0121  0.1098 -0.0479
  0.0000  0.0000  0.0083 -0.0479  0.0550
```

The traces are 3.1902 + 0.3665 = 3.5567.

Self-consistent, with LDAUU = -0.4 and LDAUJ = 0.4:

```
DAV:   9    -0.544601866122E+03   -0.26994E-05   -0.13130E-06  5624   0.959E-03    0.194E-03
DAV:  10    -0.544601866436E+03   -0.31382E-06   -0.59873E-07  4936   0.101E-02
   1 F= -.54460187E+03 E0= -.54460187E+03  d E =-.398911E-47  mag=    24.0000

spin component  1
  0.5902 -0.3162  0.0000 -0.0000 -0.0000
 -0.3162  0.5031 -0.0000 -0.0000 -0.0000
  0.0000 -0.0000  0.8546  0.0721 -0.0416
 -0.0000 -0.0000  0.0721  0.3938  0.2737
 -0.0000 -0.0000 -0.0416  0.2737  0.7069
spin component  2
  0.1041  0.0747  0.0000  0.0000  0.0000
  0.0747  0.1245  0.0000 -0.0000  0.0000
  0.0000  0.0000  0.0407 -0.0159  0.0109
  0.0000 -0.0000 -0.0159  0.1468 -0.0639
  0.0000  0.0000  0.0109 -0.0639  0.0733
```

The traces are 3.0486 + 0.4894 = 3.5380.

For shifts of ±0.4 eV, χ₀ = (3.620 − 3.427) / 0.8 = 0.24125 and χ = (3.5745 − 3.5149) / 0.8 = 0.07450 electrons per eV. So U = 1/χ − 1/χ₀ = 13.42 − 4.15 = 9.28 eV, which the rounding of the printed numbers leaves uncertain by 0.03.

The energy falls by Nα + χα²/2, so the last cycles' energies give the same quantities by another road: χ₀ = (2 × (-545.6536085) − (-547.0914167) − (-544.2545887)) / 0.4² = 0.24243, and χ = (2 × (-545.6536086) − (-547.0774769) − (-544.2416969)) / 0.4² = 0.07473. From these U = 9.26 eV.

For shifts of ±0.2 eV, χ₀ = (3.569 − 3.473) / 0.4 = 0.24000 and χ = (3.5595 − 3.5299) / 0.4 = 0.07400 electrons per eV. So U = 1/χ − 1/χ₀ = 13.51 − 4.17 = 9.35 eV, which the rounding of the printed numbers leaves uncertain by 0.06.

The energy falls by Nα + χα²/2, so the last cycles' energies give the same quantities by another road: χ₀ = (2 × (-545.6536085) − (-546.3674739) − (-544.9494315)) / 0.2² = 0.24221, and χ = (2 × (-545.6536086) − (-546.3640414) − (-544.9461632)) / 0.2² = 0.07469. From these U = 9.26 eV.

For Hund's J the two spins are counted apart. With the density held they are half the sum and half the difference of the charge and the moment.

| Run | Lowering of ↑ (eV) | Of ↓ (eV) | ↑ electrons | ↓ electrons |
| --- | --- | --- | --- | --- |
| bare | 0.4 | 0.4 | 3.1635 | 0.4565 |
| bare | -0.4 | -0.4 | 3.0435 | 0.3835 |
| bare | 0.4 | -0.4 | 3.1640 | 0.3840 |
| bare | -0.4 | 0.4 | 3.0435 | 0.4565 |
| screened | 0.4 | 0.4 | 3.1403 | 0.4342 |
| screened | -0.4 | -0.4 | 3.1014 | 0.4135 |
| screened | 0.4 | -0.4 | 3.1902 | 0.3665 |
| screened | -0.4 | 0.4 | 3.0486 | 0.4894 |

Half the sum of the two kinds of shift's slopes is the answer to ↑ alone, and half their difference that to ↓ alone. With a row for each spin that answers and a column for each that is shifted, χ₀ = [[0.1503, -0.0003], [0.0003, 0.0909]] and χ = [[0.1128, -0.0642], [-0.0639, 0.0898]]. Then f = χ⁻¹ − χ₀⁻¹ = [[8.24, 10.63], [10.62, 7.73]] eV, and J = (f↑↓ + f↓↑ − f↑↑ − f↓↓) / 4 = 1.32 eV. With no numerical error f↑↓ and f↓↑ would be equal. That formula weighs the two spins equally. Under opposite shifts they really change by a = 0.1770 and b = -0.1536 per eV, and with those weights J = −((f↑↑ − f↓↑)a + (f↑↓ − f↓↓)b) / (2(a − b)) = 1.31 eV. The latter is the one quoted, and moving the printed numbers at random by their rounding moves it by 0.010 eV.

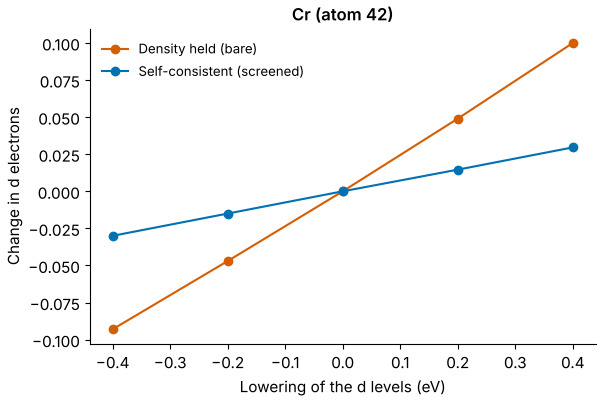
The electrons that one atom's shell gains as its levels are lowered, in the cell of 52 atoms. U is the inverse slope of the screened line less that of the bare one.

#### Results of the linear response

Cr (atom 42) has U = 9.28 eV in the cell of 52 atoms, from the counts. Its errors are 0.03 eV from the printed digits, 0.02 eV from the difference between counts and energies, 0.00 eV from halving the shift (by the energies), or 0.04 eV in quadrature. Its J is 1.31 ± 0.01 eV, with 0.01 from the printed digits, 0.01 from the weighting of the spins.

### The U that is adopted

All of this crystal's polymorphs share one U for each element, so that their results can be compared. It was fixed on polymorph S2, and is rounded to 0.1 eV. Cr takes the U that matches HSE06's moment, since a d shell's sharing of electrons with its neighbours sets bond lengths and magnetic couplings.

| Element | U (eV) | Fixed by |
| --- | --- | --- |
| Cr | 2.3 | HSE06's moment |


```
```

### Limits

The open shells' moments start parallel. That need not be the lowest spin order, so gaps in another order or on another k-mesh will differ. There is no spin–orbit coupling, and the atoms are held where r²SCAN+rVV10 put them. The runs leave out rVV10. A U belongs to the projectors on which it acts, here those of VASP's Cr_sv_GW, and doesn't carry over to another code or another PAW file. Only the atoms named were shifted. Any other kind of site may answer differently, which the errors leave out. A matched U is a fit to HSE06, and the linear response's is a curvature of r²SCAN's energy, so the two need not agree, and neither's error covers their difference. The response is from one cell only, whose size is untested, for Cr (atom 42).

## Charges and bonding of Cr2SnCl10 in polymorph S2

It is one ordered structure, in space group C2/c.

Bader's analysis divides space at the surfaces across which the electron density has no gradient, so that each nucleus has a basin. The basins were found in the density of all electrons, rebuilt from the projector-augmented waves, with the weights of Yu and Trinkle in critic2. The smooth valence density was then added up in them, since a grid can't resolve the cusps at the nuclei.

The cell has 52 atoms, and these vectors in Å, which fix the axes x, y and z and all fractional coordinates: a₁ = (0.0000, 10.2538, 0.0000); a₂ = (-2.8385, 0.0000, 11.5573); a₃ = (12.1616, -5.1269, -0.0093). The density is that of r²SCAN+rVV10 in VASP at 600 eV, on a 2×2×2 mesh of k-points, and is tabulated on a grid of 150×180×192 points. A Hubbard U − J of 2.3 eV on the d shell of Cr is added, as calculated in VASP for this composition, chosen within the range tried to match HSE06's moment, and the structure is kept as it was relaxed, without a U and with the relaxation's own spins. The spins are in the lowest collinear order that was found for a cell of 52 atoms, with all parallel.

```
       N       E                     dE             d eps       ncg     rms          rms(c)
DAV:   1     0.989437703301E+04    0.98944E+04   -0.15858E+05 12688   0.539E+03
DAV:   2     0.391328123378E+04   -0.59811E+04   -0.51643E+04 11020   0.192E+03
DAV:   3     0.697516160847E+03   -0.32158E+04   -0.30087E+04 12764   0.827E+02
DAV:   4    -0.349465584628E+03   -0.10470E+04   -0.98803E+03 13284   0.558E+02
DAV:   5    -0.598968528895E+03   -0.24950E+03   -0.24144E+03 13400   0.345E+02
DAV:   6    -0.659513865905E+03   -0.60545E+02   -0.58546E+02 13584   0.180E+02    0.706E+01
DAV:   7    -0.494024215977E+03    0.16549E+03   -0.20189E+02 11728   0.148E+02    0.332E+01
DAV:   8    -0.515667113734E+03   -0.21643E+02   -0.20906E+02 13632   0.670E+01    0.303E+01
DAV:   9    -0.519279629268E+03   -0.36125E+01   -0.24383E+01 10728   0.631E+01    0.215E+01
DAV:  10    -0.520894038411E+03   -0.16144E+01   -0.20342E+01 13528   0.328E+01    0.101E+01
DAV:  11    -0.521851014355E+03   -0.95698E+00   -0.34239E+00 11320   0.250E+01    0.578E+00
DAV:  12    -0.522282928623E+03   -0.43191E+00   -0.32846E+00 13600   0.126E+01    0.429E+00
DAV:  13    -0.522178097724E+03    0.10483E+00   -0.25951E-01 11656   0.932E+00    0.207E+00
DAV:  14    -0.522186313597E+03   -0.82159E-02   -0.47525E-01 13228   0.489E+00    0.150E+00
DAV:  15    -0.522182919899E+03    0.33937E-02   -0.78074E-02 13344   0.231E+00    0.110E+00
DAV:  16    -0.522170430494E+03    0.12489E-01   -0.23269E-02 11628   0.238E+00    0.433E-01
DAV:  17    -0.522167765832E+03    0.26647E-02   -0.16672E-02 13496   0.109E+00    0.197E-01
DAV:  18    -0.522166936922E+03    0.82891E-03   -0.56834E-03 12848   0.408E-01    0.159E-01
DAV:  19    -0.522165342382E+03    0.15945E-02   -0.86223E-04 10800   0.288E-01    0.136E-01
DAV:  20    -0.522163685788E+03    0.16566E-02   -0.22641E-03 11700   0.296E-01    0.939E-02
DAV:  21    -0.522163251310E+03    0.43448E-03   -0.30128E-03 11928   0.304E-01    0.731E-02
DAV:  22    -0.522163277803E+03   -0.26493E-04   -0.15581E-03 11260   0.216E-01    0.682E-02
DAV:  23    -0.522163298159E+03   -0.20356E-04   -0.22764E-04  9888   0.132E-01    0.595E-02
DAV:  24    -0.522163298752E+03   -0.59260E-06   -0.78550E-05  7400   0.829E-02
   1 F= -.52216330E+03 E0= -.52216330E+03  d E =-.108963E-23  mag=    23.9998
```

This is critic2's table, with the atoms in order of atomic number. Volumes are in bohr³, each of 0.14818 Å³. The last column has the valence electrons in each basin, and the columns cp, ncp and mult, which label the sites, aren't used. Nor are Pop and Lap, the sums of the whole density and its Laplacian, which the cusps spoil.

```
* Integrated atomic properties
# Integrable properties 1 to 4
# Id   cp   ncp   Name  Z   mult     Volume            Pop             Lap          electrons
  1    1    1      Cl   17  --   1.98078922E+02  2.09821008E+01 -3.00395669E-02  7.55981078E+00
  2    2    2      Cl   17  --   1.87680056E+02  1.80873185E+01 -3.30811701E-01  7.56046943E+00
  3    3    3      Cl   17  --   1.97923897E+02  1.86916437E+01 -5.75713298E-01  7.55980740E+00
  4    4    4      Cl   17  --   1.87746904E+02  1.81475359E+01 -2.35021751E+00  7.56052703E+00
  5    5    5      Cl   17  --   2.69755094E+02  1.71565136E+01  9.20113355E-01  7.51947627E+00
  6    6    6      Cl   17  --   2.74187269E+02  1.74283981E+01 -5.63004217E-02  7.50628698E+00
  7    7    7      Cl   17  --   2.69614273E+02  1.71480744E+01  1.51364912E+00  7.51923300E+00
  8    8    8      Cl   17  --   2.58506134E+02  1.82246679E+01  2.20060010E-01  7.50640938E+00
  9    9    7      Cl   17  --   2.69795387E+02  1.71679892E+01  1.72434904E+00  7.51943825E+00
  10   10   9      Cl   17  --   2.58473973E+02  1.75803700E+01  5.97287062E-01  7.50625310E+00
  11   11   10     Cl   17  --   2.60760576E+02  1.76787481E+01 -4.55724987E+00  7.51079278E+00
  12   12   11     Cl   17  --   2.74104360E+02  1.75064211E+01  6.37469982E-02  7.50623647E+00
  13   13   12     Cl   17  --   1.82587933E+02  1.73849209E+01 -9.70418295E-01  7.56229346E+00
  14   14   13     Cl   17  --   1.82723066E+02  1.76096534E+01  4.23622233E-01  7.57182941E+00
  15   15   14     Cl   17  --   1.82551031E+02  1.71281190E+01 -2.68006800E+00  7.56231779E+00
  16   16   15     Cl   17  --   1.82701042E+02  1.77768874E+01  4.69963931E-01  7.57177798E+00
  17   17   16     Cl   17  --   1.98247944E+02  1.73082332E+01  2.32083653E+00  7.56235735E+00
  18   18   17     Cl   17  --   1.90005846E+02  1.75324399E+01  2.79047138E+00  7.56367076E+00
  19   19   18     Cl   17  --   1.98278176E+02  1.75232696E+01 -2.89333038E+00  7.56238189E+00
  20   20   19     Cl   17  --   1.89957720E+02  1.75726662E+01  3.04166140E+00  7.56363481E+00
  21   21   3      Cl   17  --   1.97618840E+02  1.76060588E+01  9.61526804E-01  7.55956908E+00
  22   22   4      Cl   17  --   1.87689271E+02  1.82958874E+01 -3.61565516E+00  7.56034794E+00
  23   23   1      Cl   17  --   1.97773306E+02  1.94409533E+01 -2.60884948E+00  7.55957150E+00
  24   24   2      Cl   17  --   1.87622429E+02  1.75287607E+01 -1.09496762E+00  7.56028863E+00
  25   25   20     Cl   17  --   2.60972000E+02  1.79327208E+01 -1.88454983E+00  7.51073158E+00
  26   26   8      Cl   17  --   2.58476538E+02  1.76116382E+01  9.73656624E-02  7.50629576E+00
  27   27   5      Cl   17  --   2.69574499E+02  1.71253911E+01  9.36031282E-01  7.51927587E+00
  28   28   6      Cl   17  --   2.73965856E+02  1.72465656E+01  2.20820483E-01  7.50616655E+00
  29   29   10     Cl   17  --   2.61006965E+02  1.83250533E+01  2.59666481E+00  7.51090455E+00
  30   30   20     Cl   17  --   2.61222569E+02  1.85931673E+01  3.10975102E+00  7.51085269E+00
  31   31   11     Cl   17  --   2.74323701E+02  1.72513427E+01 -2.32465646E+00  7.50635989E+00
  32   32   9      Cl   17  --   2.58505895E+02  1.81881322E+01  3.61548394E-02  7.50635769E+00
  33   33   13     Cl   17  --   1.83059138E+02  1.86727600E+01  7.12435845E+00  7.57348840E+00
  34   34   12     Cl   17  --   1.82395892E+02  1.70799082E+01 -9.14645682E-01  7.56086229E+00
  35   35   15     Cl   17  --   1.83035929E+02  1.74926851E+01  2.42784065E+00  7.57343611E+00
  36   36   14     Cl   17  --   1.82355847E+02  1.72791924E+01 -1.09164088E+00  7.56088319E+00
  37   37   17     Cl   17  --   1.90294381E+02  1.83650503E+01  1.43219725E+00  7.56526519E+00
  38   38   16     Cl   17  --   1.98334720E+02  1.73468027E+01 -1.34799433E-01  7.56104008E+00
  39   39   19     Cl   17  --   1.90240785E+02  1.74107063E+01  2.23351448E+00  7.56522657E+00
  40   40   18     Cl   17  --   1.98359670E+02  1.76153249E+01 -8.14811729E-01  7.56106499E+00
  41   41   21     Cr   24  --   5.99950385E+01  2.20432214E+01 -4.75429594E-01  1.23120040E+01
  42   42   22     Cr   24  --   6.01382356E+01  2.57994812E+01 -2.92621751E+00  1.23100037E+01
  43   43   23     Cr   24  --   5.99997182E+01  2.21856034E+01 -1.11287157E+00  1.23120602E+01
  44   44   24     Cr   24  --   6.01391774E+01  2.20582866E+01 -1.49896746E+00  1.23100148E+01
  45   45   21     Cr   24  --   6.00014566E+01  2.20644365E+01 -9.46783536E-01  1.23120475E+01
  46   46   25     Cr   24  --   6.01508230E+01  2.20171599E+01 -3.44961470E-01  1.23109556E+01
  47   47   23     Cr   24  --   5.99933679E+01  2.22112929E+01  4.62665007E-02  1.23120181E+01
  48   48   26     Cr   24  --   6.01511865E+01  2.52161569E+01 -6.58095177E-01  1.23109461E+01
  49   49   27     Sn   50  --   1.08258716E+02  4.62663092E+01  8.09623423E-01  1.19542823E+01
  50   50   28     Sn   50  --   1.08260046E+02  4.63665780E+01 -8.78075501E-02  1.19541910E+01
  51   51   28     Sn   50  --   1.08259498E+02  4.63056114E+01  9.74411145E-01  1.19543696E+01
  52   52   27     Sn   50  --   1.08261043E+02  4.63216731E+01 -1.12428671E-01  1.19541086E+01
------------------------------------------------------------------------------------------------
  Sum                            9.72411614E+03  1.08089988E+03 -1.29560862E-10  4.47999994E+02
```

critic2 took 18.3 s, reading the grids included, with 16 threads (AMD EPYC).

The basins hold 448.000 of the cell's 448 valence electrons, and fill 1440.97 of its 1440.97 Å³. An atom's charge is the valence count that the calculation gives it, less the electrons N in its basin. Its radius is that of a sphere of the basin's volume.

The moments are sums of VASP's spin density in soft-edged spheres round the atoms, as large as can be without overlapping (radii Cr 1.06 Å). They miss the spin between the spheres, so they can lie below VASP's projected moments.

Atoms count as one site here only if symmetry matches them within 0.01 Å. That gives more sites than the space group has, so a label here need not name the same atoms as in this polymorph's spectra.

| Site | Atoms | Fractional position | Valence | N | Charge (e) | Volume (Å³) | Radius (Å) | Moment in a sphere (μB) |
| --- | --- | --- | --- | --- | --- | --- | --- | --- |
| Cr1 | 2 | 0.683 0.250 0.001 | 14 | 12.312 | +1.688 | 8.89 | 1.29 | +2.75, +2.75 |
| Cr2 | 1 | 0.848 0.500 0.000 | 14 | 12.310 | +1.690 | 8.91 | 1.29 | +2.75 |
| Cr3 | 2 | 0.350 0.750 0.001 | 14 | 12.312 | +1.688 | 8.89 | 1.29 | +2.75, +2.75 |
| Cr4 | 1 | 0.184 0.000 0.000 | 14 | 12.310 | +1.690 | 8.91 | 1.29 | +2.75 |
| Cr5 | 1 | 0.850 0.000 0.000 | 14 | 12.311 | +1.689 | 8.91 | 1.29 | +2.75 |
| Cr6 | 1 | 0.181 0.500 0.000 | 14 | 12.311 | +1.689 | 8.91 | 1.29 | +2.75 |
| Sn1 | 2 | 0.058 0.448 0.453 | 14 | 11.954 | +2.046 | 16.04 | 1.56 | 0.00, 0.00 |
| Sn2 | 2 | 0.428 0.948 0.453 | 14 | 11.954 | +2.046 | 16.04 | 1.56 | 0.00, 0.00 |
| Cl1 | 2 | 0.960 0.900 0.885 | 7 | 7.560 | -0.560 | 29.33 | 1.91 | -0.02, -0.02 |
| Cl2 | 2 | 0.572 0.351 0.114 | 7 | 7.560 | -0.560 | 27.81 | 1.88 | -0.02, -0.02 |
| Cl3 | 2 | 0.072 0.600 0.115 | 7 | 7.560 | -0.560 | 29.31 | 1.91 | -0.02, -0.02 |
| Cl4 | 2 | 0.460 0.149 0.886 | 7 | 7.560 | -0.560 | 27.82 | 1.88 | -0.02, -0.02 |
| Cl5 | 2 | 0.451 0.674 0.593 | 7 | 7.519 | -0.519 | 39.96 | 2.12 | 0.00, 0.00 |
| Cl6 | 2 | 0.989 0.611 0.387 | 7 | 7.506 | -0.506 | 40.61 | 2.13 | 0.00, 0.00 |
| Cl7 | 2 | 0.175 0.174 0.592 | 7 | 7.519 | -0.519 | 39.97 | 2.12 | 0.00, 0.00 |
| Cl8 | 2 | 0.502 0.001 0.646 | 7 | 7.506 | -0.506 | 38.30 | 2.09 | 0.00, 0.00 |
| Cl9 | 2 | 0.178 0.501 0.646 | 7 | 7.506 | -0.506 | 38.30 | 2.09 | 0.00, 0.00 |
| Cl10 | 2 | 0.831 0.643 0.624 | 7 | 7.511 | -0.511 | 38.66 | 2.10 | 0.00, 0.00 |
| Cl11 | 2 | 0.429 0.110 0.387 | 7 | 7.506 | -0.506 | 40.63 | 2.13 | 0.00, 0.00 |
| Cl12 | 2 | 0.787 0.136 0.890 | 7 | 7.562 | -0.562 | 27.04 | 1.86 | -0.02, -0.02 |
| Cl13 | 2 | 0.896 0.367 0.115 | 7 | 7.573 | -0.573 | 27.10 | 1.86 | -0.02, -0.02 |
| Cl14 | 2 | 0.245 0.364 0.111 | 7 | 7.562 | -0.562 | 27.04 | 1.86 | -0.02, -0.02 |
| Cl15 | 2 | 0.136 0.133 0.885 | 7 | 7.573 | -0.573 | 27.10 | 1.86 | -0.02, -0.02 |
| Cl16 | 2 | 0.285 0.883 0.888 | 7 | 7.562 | -0.562 | 29.38 | 1.91 | -0.02, -0.02 |
| Cl17 | 2 | 0.396 0.616 0.114 | 7 | 7.564 | -0.564 | 28.18 | 1.89 | -0.02, -0.02 |
| Cl18 | 2 | 0.747 0.617 0.112 | 7 | 7.562 | -0.562 | 29.39 | 1.91 | -0.02, -0.02 |
| Cl19 | 2 | 0.636 0.884 0.886 | 7 | 7.564 | -0.564 | 28.17 | 1.89 | -0.02, -0.02 |
| Cl20 | 2 | 0.202 0.856 0.376 | 7 | 7.511 | -0.511 | 38.69 | 2.10 | 0.00, 0.00 |

For an error bar the charges were found again in r²SCAN+U with lighter settings: 500 eV, a 1×1×1 mesh, a grid of 128×144×160 points and no rVV10.

```
* Integrated atomic properties
# Integrable properties 1 to 4
# Id   cp   ncp   Name  Z   mult     Volume            Pop             Lap          electrons
  1    1    1      Cl   17  --   1.98156248E+02  1.71147133E+01 -5.32373347E-01  7.55913157E+00
  2    2    2      Cl   17  --   1.87839235E+02  1.71364956E+01 -2.57121417E+00  7.55985571E+00
  3    3    3      Cl   17  --   1.97997279E+02  1.70945972E+01 -5.91867918E-01  7.55909176E+00
  4    4    4      Cl   17  --   1.87907457E+02  1.71781423E+01 -2.70196922E+00  7.55989901E+00
  5    5    5      Cl   17  --   2.69624067E+02  1.81023233E+01 -8.63436641E-01  7.51902167E+00
  6    6    6      Cl   17  --   2.73792412E+02  1.81734960E+01  1.98603315E-03  7.50608073E+00
  7    7    7      Cl   17  --   2.69490292E+02  1.72477896E+01 -1.68518413E+00  7.51875699E+00
  8    8    8      Cl   17  --   2.58631589E+02  1.79480348E+01  9.76053811E-02  7.50615300E+00
  9    9    7      Cl   17  --   2.69667592E+02  1.72531865E+01  2.10964379E-01  7.51896724E+00
  10   10   9      Cl   17  --   2.58638963E+02  1.71607930E+01  8.14004019E-01  7.50599834E+00
  11   11   10     Cl   17  --   2.61100454E+02  1.68524443E+01  4.53732361E-01  7.51064081E+00
  12   12   11     Cl   17  --   2.73808003E+02  2.06813036E+01 -8.66739416E-01  7.50607233E+00
  13   13   12     Cl   17  --   1.82474877E+02  1.68445416E+01  1.03274863E+00  7.56167976E+00
  14   14   13     Cl   17  --   1.82631794E+02  1.71140508E+01  6.79234721E-01  7.57120929E+00
  15   15   14     Cl   17  --   1.82438195E+02  1.68129727E+01  1.17782048E+00  7.56169203E+00
  16   16   15     Cl   17  --   1.82609543E+02  1.70871766E+01  1.53955676E+00  7.57115958E+00
  17   17   16     Cl   17  --   1.98195595E+02  1.73234043E+01 -5.10424179E-01  7.56149817E+00
  18   18   17     Cl   17  --   1.89834611E+02  1.68964535E+01  1.44179839E-02  7.56293563E+00
  19   19   18     Cl   17  --   1.98224973E+02  1.74696133E+01  4.82841286E-01  7.56151967E+00
  20   20   19     Cl   17  --   1.89787770E+02  1.68847753E+01  5.44309179E-01  7.56290402E+00
  21   21   3      Cl   17  --   1.97720204E+02  1.68495791E+01 -1.54931405E+00  7.55887946E+00
  22   22   4      Cl   17  --   1.87857234E+02  1.69153447E+01 -8.53074960E-01  7.55973636E+00
  23   23   1      Cl   17  --   1.97879545E+02  1.68142743E+01 -2.34753803E+00  7.55893647E+00
  24   24   2      Cl   17  --   1.87798273E+02  1.69837768E+01  5.82020839E-01  7.55968274E+00
  25   25   20     Cl   17  --   2.61309468E+02  1.77300953E+01  7.35578248E-01  7.51057671E+00
  26   26   8      Cl   17  --   2.58637435E+02  1.71745970E+01 -1.27628041E+00  7.50607344E+00
  27   27   5      Cl   17  --   2.69448836E+02  1.81280359E+01 -4.96799569E-01  7.51879978E+00
  28   28   6      Cl   17  --   2.73656071E+02  2.11961235E+01 -1.13901737E+00  7.50602218E+00
  29   29   10     Cl   17  --   2.61344136E+02  1.68498000E+01  1.03641869E+00  7.51079827E+00
  30   30   20     Cl   17  --   2.61558562E+02  1.77140328E+01  1.94525709E+00  7.51073516E+00
  31   31   11     Cl   17  --   2.73942701E+02  1.74490948E+01  1.85834709E-01  7.50610685E+00
  32   32   9      Cl   17  --   2.58633837E+02  1.77116077E+01  2.75471711E-01  7.50607733E+00
  33   33   13     Cl   17  --   1.82918253E+02  1.74633911E+01  1.29261360E+00  7.57266385E+00
  34   34   12     Cl   17  --   1.82330551E+02  1.70457983E+01  5.84761382E+00  7.56042204E+00
  35   35   15     Cl   17  --   1.82891836E+02  1.75079093E+01  8.80771813E-01  7.57261015E+00
  36   36   14     Cl   17  --   1.82290730E+02  1.70323000E+01  4.22370985E+00  7.56043339E+00
  37   37   17     Cl   17  --   1.90095314E+02  1.73099467E+01  3.06285303E+00  7.56434253E+00
  38   38   16     Cl   17  --   1.98247826E+02  1.86902617E+01  1.03440350E+00  7.56031141E+00
  39   39   19     Cl   17  --   1.90040637E+02  1.73708686E+01  2.97384998E+00  7.56430317E+00
  40   40   18     Cl   17  --   1.98274177E+02  1.82898809E+01 -5.01987029E-01  7.56033083E+00
  41   41   21     Cr   24  --   5.99763341E+01  2.22151479E+01  7.60233653E-01  1.23134690E+01
  42   42   22     Cr   24  --   6.01165415E+01  2.19461109E+01 -6.33062224E-01  1.23111595E+01
  43   43   23     Cr   24  --   5.99804257E+01  2.27214632E+01 -1.79728519E+00  1.23135324E+01
  44   44   24     Cr   24  --   6.01171107E+01  2.18782868E+01 -2.58490949E-01  1.23111479E+01
  45   45   21     Cr   24  --   5.99825202E+01  2.22264922E+01 -1.31643330E+00  1.23135211E+01
  46   46   25     Cr   24  --   6.01096532E+01  2.90233409E+01 -6.03159139E+00  1.23116122E+01
  47   47   23     Cr   24  --   5.99742691E+01  2.27073197E+01  8.40948504E-01  1.23134854E+01
  48   48   26     Cr   24  --   6.01104642E+01  2.64076550E+01 -4.29776107E+00  1.23116028E+01
  49   49   27     Sn   50  --   1.08504675E+02  4.51329580E+01 -1.57232792E-01  1.19571303E+01
  50   50   28     Sn   50  --   1.08505540E+02  4.53281303E+01 -5.57487189E-02  1.19570550E+01
  51   51   28     Sn   50  --   1.08504672E+02  4.53749184E+01  4.22667714E-01  1.19572228E+01
  52   52   27     Sn   50  --   1.08507362E+02  4.50919857E+01 -1.14641907E-01  1.19569570E+01
------------------------------------------------------------------------------------------------
  Sum                            9.72411614E+03  1.07065684E+03 -4.85268492E-11  4.48000005E+02
```

critic2 took 7.7 s, reading the grids included, with 16 threads (AMD EPYC).

Then they were found with those settings in the hybrid HSE06, with no U.

```
       N       E                     dE             d eps       ncg     rms          rms(c)
DAV:   1    -0.300738375252E+03   -0.30074E+03   -0.77569E+00  1776   0.168E+01    0.348E+00
DAV:   2    -0.300844798462E+03   -0.10642E+00   -0.70701E-01  2176   0.434E+00    0.434E+00
DAV:   3    -0.300847510173E+03   -0.27117E-02   -0.42600E-02  2096   0.165E+00    0.355E+00
DAV:   4    -0.300845283173E+03    0.22270E-02   -0.51024E-03  1248   0.651E-01    0.268E+00
DAV:   5    -0.300843794424E+03    0.14887E-02   -0.57533E-03  1248   0.400E-01    0.202E+00
DAV:   6    -0.300843308590E+03    0.48583E-03   -0.24956E-03   928   0.390E-01    0.151E+00
DAV:   7    -0.300843104346E+03    0.20424E-03   -0.11354E-03   720   0.396E-01    0.114E+00
DAV:   8    -0.300843022321E+03    0.82025E-04   -0.10691E-03   688   0.378E-01    0.858E-01
DAV:   9    -0.300843031494E+03   -0.91730E-05   -0.11092E-03   672   0.390E-01    0.649E-01
DAV:  10    -0.300843080201E+03   -0.48707E-04   -0.10379E-03   640   0.391E-01    0.491E-01
DAV:  11    -0.300843148645E+03   -0.68444E-04   -0.97272E-04   640   0.381E-01    0.373E-01
DAV:  12    -0.300843223100E+03   -0.74455E-04   -0.89971E-04   640   0.362E-01    0.282E-01
DAV:  13    -0.300843294898E+03   -0.71798E-04   -0.80689E-04   640   0.356E-01    0.215E-01
DAV:  14    -0.300843362921E+03   -0.68022E-04   -0.73979E-04   640   0.324E-01
   1 F= -.30084336E+03 E0= -.30084336E+03  d E =-.184659E-58  mag=    24.0000
```

```
* Integrated atomic properties
# Integrable properties 1 to 4
# Id   cp   ncp   Name  Z   mult     Volume            Pop             Lap          electrons
  1    1    1      Cl   17  --   1.97887788E+02  1.71047106E+01 -2.29029315E+00  7.54901139E+00
  2    2    2      Cl   17  --   1.87374329E+02  1.71262917E+01 -2.55963914E+00  7.54953480E+00
  3    3    3      Cl   17  --   1.97727013E+02  1.70845571E+01 -1.76772545E+00  7.54899054E+00
  4    4    4      Cl   17  --   1.87443865E+02  1.71679500E+01 -2.71742812E+00  7.54960087E+00
  5    5    5      Cl   17  --   2.70089088E+02  1.81037824E+01 -7.07716221E-01  7.52061086E+00
  6    6    6      Cl   17  --   2.74012725E+02  1.81752739E+01 -1.18784954E-02  7.50786320E+00
  7    7    7      Cl   17  --   2.69851206E+02  1.72492035E+01 -1.71403344E+00  7.52032247E+00
  8    8    8      Cl   17  --   2.58776708E+02  1.79500150E+01  1.65540127E-01  7.50825779E+00
  9    9    7      Cl   17  --   2.70126662E+02  1.72546201E+01  3.13070549E-01  7.52057100E+00
  10   10   9      Cl   17  --   2.58784249E+02  1.71627718E+01  6.18706189E-01  7.50811571E+00
  11   11   10     Cl   17  --   2.61228971E+02  1.68540964E+01  8.91321791E-01  7.51249355E+00
  12   12   11     Cl   17  --   2.74093388E+02  2.06830987E+01 -9.32658075E-01  7.50791654E+00
  13   13   12     Cl   17  --   1.81992568E+02  1.68344533E+01  6.44264749E-01  7.55147131E+00
  14   14   13     Cl   17  --   1.82281033E+02  1.71039346E+01  5.79549976E-01  7.56099407E+00
  15   15   14     Cl   17  --   1.81957188E+02  1.68028729E+01  1.01736245E+00  7.55148187E+00
  16   16   15     Cl   17  --   1.82258332E+02  1.70770668E+01  1.51895390E+00  7.56094056E+00
  17   17   16     Cl   17  --   1.97845370E+02  1.73135256E+01 -5.22920064E-01  7.55161064E+00
  18   18   17     Cl   17  --   1.89373298E+02  1.68863654E+01 -4.64784191E-02  7.55275893E+00
  19   19   18     Cl   17  --   1.97874443E+02  1.74597351E+01  4.44432379E-01  7.55163782E+00
  20   20   19     Cl   17  --   1.89324643E+02  1.68746910E+01  5.08359410E-01  7.55271997E+00
  21   21   3      Cl   17  --   1.97460268E+02  1.68395577E+01 -1.27176829E+00  7.54881400E+00
  22   22   4      Cl   17  --   1.87317141E+02  1.69051114E+01 -8.69193654E-01  7.54940991E+00
  23   23   1      Cl   17  --   1.97620707E+02  1.68042529E+01 -1.86820266E+00  7.54881745E+00
  24   24   2      Cl   17  --   1.87262762E+02  1.69735663E+01  4.26947036E-01  7.54936338E+00
  25   25   20     Cl   17  --   2.61439068E+02  1.77317506E+01  9.70750682E-01  7.51242889E+00
  26   26   8      Cl   17  --   2.58783529E+02  1.71765744E+01 -1.41103097E+00  7.50817269E+00
  27   27   5      Cl   17  --   2.69806186E+02  1.81294657E+01 -3.80769935E-01  7.52035014E+00
  28   28   6      Cl   17  --   2.73946553E+02  2.11979204E+01 -1.27920441E+00  7.50785846E+00
  29   29   10     Cl   17  --   2.61495244E+02  1.68514413E+01  1.84515322E+00  7.51263002E+00
  30   30   20     Cl   17  --   2.61713651E+02  1.77156853E+01  3.17502957E+00  7.51257035E+00
  31   31   11     Cl   17  --   2.74171750E+02  1.74508879E+01  2.69603949E-01  7.50790631E+00
  32   32   9      Cl   17  --   2.58776376E+02  1.77135841E+01  2.98622433E-01  7.50819048E+00
  33   33   13     Cl   17  --   1.82580355E+02  1.74533426E+01  1.21291365E+00  7.56249957E+00
  34   34   12     Cl   17  --   1.81849725E+02  1.70356216E+01  6.33685757E+00  7.55013873E+00
  35   35   15     Cl   17  --   1.82554007E+02  1.74978676E+01  7.51920156E-01  7.56243933E+00
  36   36   14     Cl   17  --   1.81809480E+02  1.70221095E+01  4.65370179E+00  7.55015192E+00
  37   37   17     Cl   17  --   1.89647092E+02  1.72999445E+01  3.00546584E+00  7.55423551E+00
  38   38   16     Cl   17  --   1.97836264E+02  1.86802386E+01  6.67971740E-01  7.55030887E+00
  39   39   19     Cl   17  --   1.89590376E+02  1.73608653E+01  2.96105331E+00  7.55418656E+00
  40   40   18     Cl   17  --   1.97862548E+02  1.82798551E+01 -6.91105805E-01  7.55033643E+00
  41   41   21     Cr   24  --   6.09237962E+01  2.22450445E+01  8.73337577E-01  1.23432326E+01
  42   42   22     Cr   24  --   6.10641377E+01  2.19760904E+01 -6.26918155E-01  1.23410369E+01
  43   43   23     Cr   24  --   6.09280910E+01  2.27513697E+01 -1.67230364E+00  1.23432898E+01
  44   44   24     Cr   24  --   6.10647290E+01  2.19082616E+01 -3.37500786E-01  1.23410298E+01
  45   45   21     Cr   24  --   6.09301716E+01  2.22563915E+01 -1.23475279E+00  1.23432826E+01
  46   46   25     Cr   24  --   6.10601887E+01  2.90535288E+01 -5.75876050E+00  1.23414588E+01
  47   47   23     Cr   24  --   6.09218171E+01  2.27372294E+01  9.86164491E-01  1.23432449E+01
  48   48   26     Cr   24  --   6.10608318E+01  2.64377500E+01 -4.09454407E+00  1.23414529E+01
  49   49   27     Sn   50  --   1.08086563E+02  4.51268352E+01 -3.95845315E-01  1.19511314E+01
  50   50   28     Sn   50  --   1.08080199E+02  4.53217114E+01 -9.70222094E-02  1.19509970E+01
  51   51   28     Sn   50  --   1.08086870E+02  4.53687896E+01  2.79994113E-01  1.19512180E+01
  52   52   27     Sn   50  --   1.08082796E+02  4.50856479E+01 -1.57354886E-01  1.19509172E+01
------------------------------------------------------------------------------------------------
  Sum                            9.72411614E+03  1.07065731E+03 -5.33791622E-11  4.48000005E+02
```

The error bar is the root of the sum of the squares of the two changes in each element's mean. It covers the settings and the choice between these two functionals, and not the choice of how to divide space.

| Element | First run (e) | Lighter settings (e) | HSE06 (e) | ± |
| --- | --- | --- | --- | --- |
| Cr | +1.689 | +1.688 | +1.658 | 0.030 |
| Sn | +2.046 | +2.043 | +2.049 | 0.007 |
| Cl | -0.542 | -0.542 | -0.536 | 0.005 |

Hirshfeld's rule divides space otherwise. It shares the density at each point among the atoms in proportion to their free, neutral densities, and usually gives smaller charges. Here it was applied to the smooth valence density of the first run.

```
* Integrated atomic properties
# Integrable properties 1 to 4
# Id   cp   ncp   Name  Z   mult     Volume            Pop             Lap          electrons
  1    1    1      Cl   17  --   1.73525124E+02  2.05623611E+01 -7.02999455E-01  7.14656134E+00
  2    2    2      Cl   17  --   1.65598651E+02  1.76674522E+01 -6.63274920E-01  7.14714179E+00
  3    3    3      Cl   17  --   1.73401425E+02  1.82718983E+01 -6.70076463E-01  7.14655366E+00
  4    4    4      Cl   17  --   1.65659041E+02  1.77276683E+01 -6.63589313E-01  7.14719498E+00
  5    5    5      Cl   17  --   2.26001864E+02  1.67620799E+01 -6.53078179E-01  7.12470167E+00
  6    6    6      Cl   17  --   2.33107982E+02  1.70519623E+01 -5.88305140E-01  7.12936811E+00
  7    7    7      Cl   17  --   2.26035288E+02  1.67538966E+01 -6.52538449E-01  7.12471404E+00
  8    8    8      Cl   17  --   2.17602395E+02  1.78512941E+01 -5.91478575E-01  7.13257176E+00
  9    9    7      Cl   17  --   2.26035372E+02  1.67736072E+01 -6.53097140E-01  7.12471460E+00
  10   10   9      Cl   17  --   2.17617023E+02  1.72070931E+01 -5.84199586E-01  7.13251566E+00
  11   11   10     Cl   17  --   2.19779589E+02  1.72965169E+01 -6.14829831E-01  7.12814769E+00
  12   12   11     Cl   17  --   2.33209130E+02  1.71301350E+01 -5.88642839E-01  7.12946600E+00
  13   13   12     Cl   17  --   1.61496866E+02  1.69624027E+01 -6.50757782E-01  7.14632902E+00
  14   14   13     Cl   17  --   1.58718199E+02  1.71773487E+01 -6.99770484E-01  7.14602425E+00
  15   15   14     Cl   17  --   1.61448368E+02  1.67056118E+01 -6.44855175E-01  7.14636433E+00
  16   16   15     Cl   17  --   1.58707770E+02  1.73445995E+01 -7.01663684E-01  7.14599091E+00
  17   17   16     Cl   17  --   1.73795016E+02  1.68858602E+01 -6.49943515E-01  7.14652121E+00
  18   18   17     Cl   17  --   1.67003453E+02  1.71107720E+01 -6.55722180E-01  7.14848429E+00
  19   19   18     Cl   17  --   1.73822216E+02  1.71008886E+01 -6.51961492E-01  7.14653773E+00
  20   20   19     Cl   17  --   1.66985039E+02  1.71510122E+01 -6.56294675E-01  7.14846422E+00
  21   21   3      Cl   17  --   1.73401391E+02  1.71865515E+01 -6.54277843E-01  7.14655350E+00
  22   22   4      Cl   17  --   1.65659007E+02  1.78761951E+01 -6.66385914E-01  7.14719108E+00
  23   23   1      Cl   17  --   1.73525223E+02  1.90214531E+01 -6.81173270E-01  7.14656169E+00
  24   24   2      Cl   17  --   1.65598605E+02  1.71090714E+01 -6.55100508E-01  7.14713781E+00
  25   25   20     Cl   17  --   2.19987116E+02  1.75506390E+01 -6.17156357E-01  7.12823503E+00
  26   26   8      Cl   17  --   2.17602257E+02  1.72383750E+01 -5.84327538E-01  7.13257227E+00
  27   27   5      Cl   17  --   2.26001872E+02  1.67311573E+01 -6.52519228E-01  7.12470165E+00
  28   28   6      Cl   17  --   2.33107949E+02  1.68702515E+01 -5.86351504E-01  7.12936794E+00
  29   29   10     Cl   17  --   2.19779779E+02  1.79427106E+01 -6.22358837E-01  7.12814824E+00
  30   30   20     Cl   17  --   2.19987133E+02  1.82109639E+01 -6.24623902E-01  7.12823501E+00
  31   31   11     Cl   17  --   2.33209019E+02  1.68749332E+01 -5.86417743E-01  7.12946739E+00
  32   32   9      Cl   17  --   2.17616878E+02  1.78147534E+01 -5.91007504E-01  7.13251485E+00
  33   33   13     Cl   17  --   1.58718022E+02  1.82387946E+01 -7.12782338E-01  7.14602278E+00
  34   34   12     Cl   17  --   1.61496704E+02  1.66588202E+01 -6.44327176E-01  7.14632789E+00
  35   35   15     Cl   17  --   1.58707964E+02  1.70587438E+01 -6.98823118E-01  7.14599594E+00
  36   36   14     Cl   17  --   1.61448653E+02  1.68581210E+01 -6.46626044E-01  7.14636526E+00
  37   37   17     Cl   17  --   1.67003458E+02  1.79417876E+01 -6.66163296E-01  7.14848370E+00
  38   38   16     Cl   17  --   1.73794884E+02  1.69257458E+01 -6.49641226E-01  7.14652016E+00
  39   39   19     Cl   17  --   1.66985063E+02  1.69874611E+01 -6.55283009E-01  7.14846472E+00
  40   40   18     Cl   17  --   1.73822248E+02  1.71942615E+01 -6.52044921E-01  7.14653849E+00
  41   41   21     Cr   24  --   1.31345099E+02  2.33116839E+01  1.98880241E+00  1.35608777E+01
  42   42   22     Cr   24  --   1.28991046E+02  2.70676834E+01  1.99122397E+00  1.35587408E+01
  43   43   23     Cr   24  --   1.31348492E+02  2.34540327E+01  1.98259185E+00  1.35609008E+01
  44   44   24     Cr   24  --   1.28992727E+02  2.33264665E+01  2.01722918E+00  1.35587301E+01
  45   45   21     Cr   24  --   1.31344702E+02  2.33328444E+01  1.98868847E+00  1.35608667E+01
  46   46   25     Cr   24  --   1.32981056E+02  2.32851106E+01  2.01317885E+00  1.35594267E+01
  47   47   23     Cr   24  --   1.31347978E+02  2.34797493E+01  1.98772657E+00  1.35608859E+01
  48   48   26     Cr   24  --   1.32997914E+02  2.64840990E+01  1.98548088E+00  1.35594100E+01
  49   49   27     Sn   50  --   2.71938696E+02  4.77944307E+01  2.45661223E+00  1.34840612E+01
  50   50   28     Sn   50  --   2.71943473E+02  4.78948553E+01  2.46004271E+00  1.34841317E+01
  51   51   28     Sn   50  --   2.71943273E+02  4.78337131E+01  2.45804827E+00  1.34841290E+01
  52   52   27     Sn   50  --   2.71938651E+02  4.78499626E+01  2.45484477E+00  1.34840611E+01
------------------------------------------------------------------------------------------------
  Sum                            9.72411614E+03  1.08089988E+03  1.69484426E-10  4.47999994E+02
```

critic2 took 22.2 s, reading the grids included, with 16 threads (AMD EPYC).

| Element | Valence | Mean N | Hirshfeld charge (e) | Bader charge (e) |
| --- | --- | --- | --- | --- |
| Cr | 14 | 13.560 | +0.440 | +1.689 |
| Sn | 14 | 13.484 | +0.516 | +2.046 |
| Cl | 7 | 7.140 | -0.140 | -0.542 |

The nominal charges are oxidation states that were assumed with the composition, and not calculated, so they need not be this structure's. Against them the mean Bader charges are Cr +1.69 for +3 (56%), Sn +2.05 for +4 (51%) and Cl -0.54 for -1 (54%).

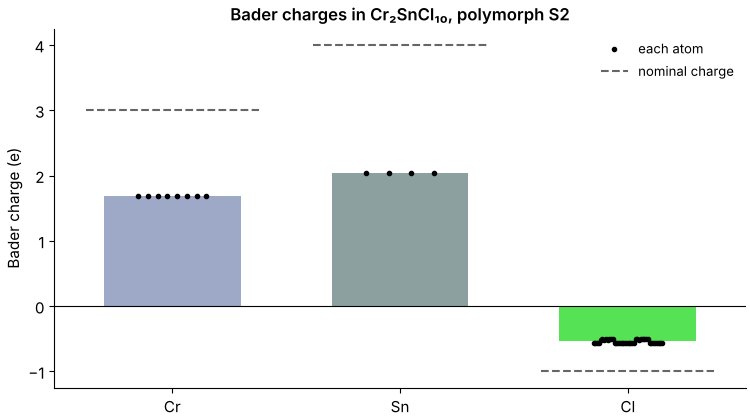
The Bader charge of each atom (dots) and each element's mean (bars), with the assumed nominal charges (dashed).

Neighbours are pairs with no third atom in the sphere that they span, and within 1.2 times either atom's nearest distance, with each distance scaled by the two covalent radii. A contact with under a fifth of the density of the densest one between the same elements is left out, as is one whose line dips twice. Along each pair's straight line the density of all electrons was interpolated, and its least value found. That lies close to the bond critical point of an unbent bond. It is low where closed shells touch, and higher where electrons are shared. Its place divides the distance into two radii.

| Pair | Distance (Å) | In the cell | Least density (e/Å³) | First radius (Å) | Second radius (Å) |
| --- | --- | --- | --- | --- | --- |
| Sn1–Cl9 | 2.292 | 2 | 0.668 | 1.08 | 1.21 |
| Sn2–Cl8 | 2.292 | 2 | 0.668 | 1.08 | 1.21 |
| Sn1–Cl6 | 2.296 | 2 | 0.663 | 1.08 | 1.22 |
| Sn2–Cl11 | 2.296 | 2 | 0.663 | 1.08 | 1.22 |
| Sn1–Cl10 | 2.301 | 2 | 0.656 | 1.08 | 1.22 |
| Sn2–Cl20 | 2.301 | 2 | 0.656 | 1.08 | 1.22 |
| Sn1–Cl5 | 2.306 | 2 | 0.649 | 1.08 | 1.22 |
| Sn2–Cl7 | 2.306 | 2 | 0.649 | 1.08 | 1.22 |
| Cr1–Cl12 | 2.339 | 2 | 0.444 | 1.03 | 1.31 |
| Cr3–Cl14 | 2.339 | 2 | 0.444 | 1.03 | 1.31 |
| Cr1–Cl2 | 2.340 | 2 | 0.442 | 1.03 | 1.31 |
| Cr1–Cl18 | 2.341 | 2 | 0.442 | 1.03 | 1.31 |
| Cr3–Cl16 | 2.341 | 2 | 0.442 | 1.03 | 1.31 |
| Cr3–Cl4 | 2.341 | 2 | 0.441 | 1.03 | 1.31 |
| Cr5–Cl12 | 2.341 | 2 | 0.441 | 1.03 | 1.31 |
| Cr6–Cl14 | 2.341 | 2 | 0.441 | 1.03 | 1.31 |
| Cr1–Cl4 | 2.342 | 2 | 0.440 | 1.03 | 1.31 |
| Cr2–Cl18 | 2.342 | 2 | 0.441 | 1.03 | 1.31 |
| Cr3–Cl2 | 2.342 | 2 | 0.440 | 1.03 | 1.31 |
| Cr4–Cl16 | 2.342 | 2 | 0.441 | 1.03 | 1.31 |
| Cr1–Cl19 | 2.343 | 2 | 0.439 | 1.03 | 1.31 |
| Cr2–Cl3 | 2.343 | 2 | 0.440 | 1.03 | 1.31 |
| Cr3–Cl17 | 2.343 | 2 | 0.439 | 1.03 | 1.31 |
| Cr4–Cl1 | 2.343 | 2 | 0.440 | 1.03 | 1.31 |
| Cr1–Cl13 | 2.345 | 2 | 0.436 | 1.03 | 1.31 |
| Cr3–Cl15 | 2.345 | 2 | 0.437 | 1.03 | 1.31 |
| Cr5–Cl1 | 2.345 | 2 | 0.438 | 1.03 | 1.31 |
| Cr6–Cl3 | 2.345 | 2 | 0.438 | 1.03 | 1.31 |
| Cr5–Cl19 | 2.346 | 2 | 0.437 | 1.03 | 1.31 |
| Cr6–Cl17 | 2.346 | 2 | 0.437 | 1.03 | 1.31 |
| Cr2–Cl13 | 2.349 | 2 | 0.432 | 1.03 | 1.32 |
| Cr4–Cl15 | 2.349 | 2 | 0.432 | 1.03 | 1.32 |

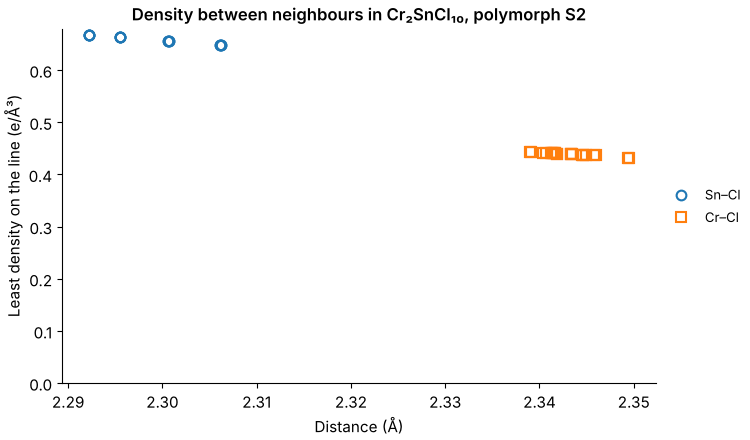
The least electron density on the straight line between each pair of neighbours, against their distance.

This is the density in e/Å³ along the densest contact of each pair of elements, against the share of the way from the first atom to the second.

| Share | Sn–Cl, 2.29 Å | Cr–Cl, 2.34 Å |
| --- | --- | --- |
| 0.15 | 27.7 | 13.4 |
| 0.20 | 16.4 | 7.6 |
| 0.25 | 7.44 | 3.48 |
| 0.30 | 3.16 | 1.54 |
| 0.35 | 1.48 | 0.756 |
| 0.40 | 0.869 | 0.489 |
| 0.45 | 0.684 | 0.446 |
| 0.50 | 0.682 | 0.511 |
| 0.55 | 0.779 | 0.653 |
| 0.60 | 0.962 | 0.873 |
| 0.65 | 1.23 | 1.18 |
| 0.70 | 1.55 | 1.57 |
| 0.75 | 1.88 | 1.96 |
| 0.80 | 2.58 | 2.58 |
| 0.85 | 7.96 | 7.24 |

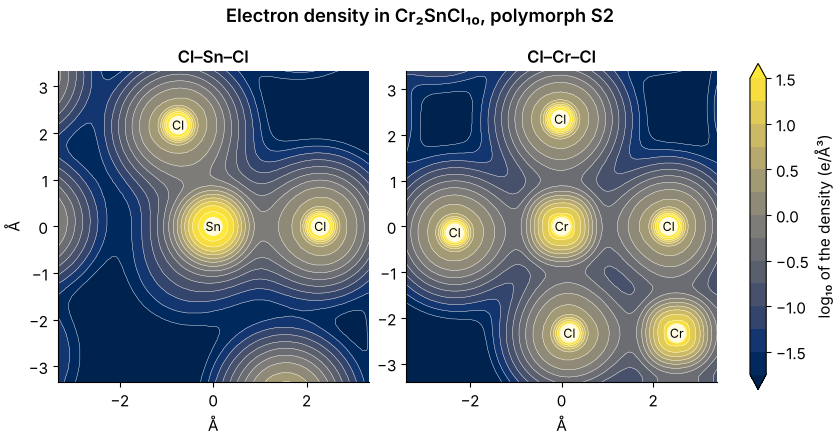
The density of all electrons in planes through Cl–Sn–Cl and Cl–Cr–Cl, with contours a quarter of a decade apart. Atoms within 0.35 Å of a plane are labelled.

The electron localisation function, ELF, is near 1 where electrons pair, 0.5 in a uniform gas, and near 0 between closed shells. It was found from the smooth valence orbitals, as the mean of the two spins', on a grid of 64×72×80 points, so it is only qualitative near a nucleus, and means nothing inside the cores. These are its values along the same lines.

| Share | Sn–Cl | Cr–Cl |
| --- | --- | --- |
| 0.25 | 0.07 | 0.58 |
| 0.30 | 0.17 | 0.38 |
| 0.35 | 0.26 | 0.17 |
| 0.40 | 0.31 | 0.11 |
| 0.45 | 0.37 | 0.23 |
| 0.50 | 0.51 | 0.53 |
| 0.55 | 0.68 | 0.78 |
| 0.60 | 0.78 | 0.86 |
| 0.65 | 0.81 | 0.88 |
| 0.70 | 0.79 | 0.87 |
| 0.75 | 0.72 | 0.82 |

| Pair | Mean ELF where the density is least |
| --- | --- |
| Sn–Cl | 0.41 |
| Cr–Cl | 0.19 |

Its maxima above 0.6 that lie over 0.45 Å from every nucleus mark bonding pairs, lone pairs, or the closed outer shell of an anion or a cation. One this close to a heavy atom can lie inside its core. In a void with almost no density the function is unreliable. Those over 0.5 Å beyond the nearest atom's covalent radius aren't listed. This is the highest beside each site.

| Nearest site | ELF | Fractional position | Distance (Å) | Next nearest | Its distance (Å) |
| --- | --- | --- | --- | --- | --- |
| Cl15 | 0.91 | 0.188 0.833 0.112 | 0.75 | Cr3 | 2.68 |
| Cl1 | 0.91 | 0.078 0.167 0.112 | 0.80 | Cr4 | 2.69 |
| Cl3 | 0.91 | 0.953 0.333 0.888 | 0.80 | Cr2 | 2.69 |
| Cl4 | 0.91 | 0.578 0.917 0.112 | 0.79 | Cr1 | 2.69 |
| Cl2 | 0.91 | 0.578 0.417 0.112 | 0.79 | Cr1 | 2.68 |
| Cl13 | 0.91 | 0.844 0.667 0.888 | 0.74 | Cr1 | 2.67 |
| Cl19 | 0.91 | 0.688 0.083 0.112 | 0.74 | Cr5 | 2.69 |
| Cl17 | 0.91 | 0.344 0.417 0.888 | 0.74 | Cr6 | 2.69 |
| Cl16 | 0.91 | 0.406 0.139 0.175 | 0.78 | Cr4 | 2.74 |
| Cl18 | 0.91 | 0.625 0.361 0.825 | 0.78 | Cr2 | 2.74 |
| Cl12 | 0.91 | 0.969 0.833 0.112 | 0.81 | Cr5 | 2.74 |
| Cl14 | 0.91 | 0.172 0.333 0.100 | 0.78 | Cr6 | 2.63 |
| Cl5 | 0.91 | 0.453 0.667 0.650 | 0.77 | Sn1 | 2.63 |
| Cl7 | 0.91 | 0.578 0.833 0.350 | 0.77 | Sn2 | 2.62 |
| Cl20 | 0.91 | 0.859 0.139 0.688 | 0.79 | Sn2 | 2.61 |
| Cl8 | 0.91 | 0.844 0.931 0.338 | 0.79 | Sn2 | 2.63 |
| Cl9 | 0.91 | 0.188 0.569 0.662 | 0.79 | Sn1 | 2.62 |
| Cl10 | 0.91 | 0.859 0.639 0.688 | 0.79 | Sn1 | 2.59 |
| Cl11 | 0.91 | 0.047 0.903 0.675 | 0.78 | Sn2 | 2.63 |
| Cl6 | 0.91 | 0.984 0.597 0.325 | 0.78 | Sn1 | 2.63 |
| Cr3 | 0.78 | 0.344 0.708 0.988 | 0.48 | Cl14 | 2.09 |
| Cr1 | 0.78 | 0.688 0.792 0.012 | 0.48 | Cl12 | 2.10 |
| Cr6 | 0.78 | 0.188 0.542 0.012 | 0.48 | Cl14 | 2.08 |
| Cr5 | 0.78 | 0.844 0.958 0.988 | 0.48 | Cl12 | 2.08 |
| Cr2 | 0.78 | 0.844 0.458 0.988 | 0.48 | Cl13 | 2.10 |
| Cr4 | 0.78 | 0.188 0.042 0.012 | 0.48 | Cl15 | 2.10 |

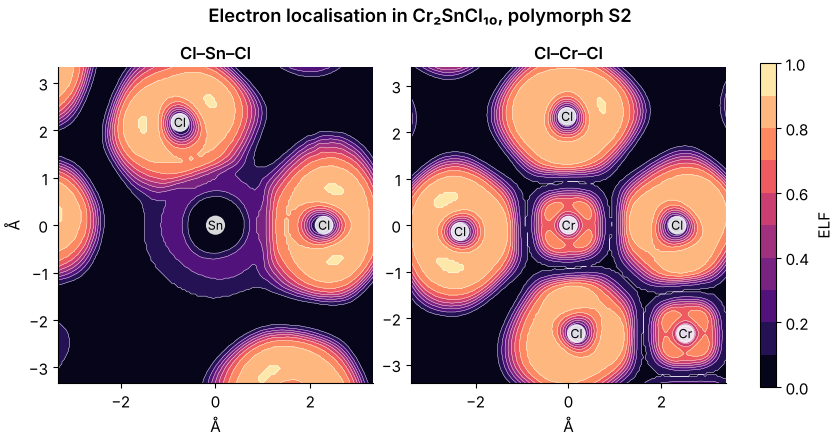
The electron localisation function of the valence electrons in planes through Cl–Sn–Cl and Cl–Cr–Cl. Atoms within 0.35 Å of a plane are labelled, and values inside their cores mean nothing. Any specks or ragged edges where the density is low are numerical noise.

VASP averages an electron's electrostatic energy in the smooth density over a small sphere round each nucleus. Between atoms of one element, a lower energy tends to bind the core electrons more tightly. It isn't a core level, which also feels exchange and correlation, and the true shape of the atom's own shells inside its sphere. So calculated core levels can split by more or less. These are VASP's values in eV, with the atoms in order of atomic number.

```
 average (electrostatic) potential at core
       1-152.2462       2-152.2550       3-152.2465       4-152.2545       5-152.2266
       6-152.1272       7-152.2262       8-152.1054       9-152.2263      10-152.1064
      11-152.1788      12-152.1261      13-152.2448      14-152.3039      15-152.2450
      16-152.3041      17-152.2502      18-152.2378      19-152.2502      20-152.2377
      21-152.2466      22-152.2545      23-152.2462      24-152.2550      25-152.1780
      26-152.1055      27-152.2266      28-152.1272      29-152.1787      30-152.1780
      31-152.1261      32-152.1064      33-152.3040      34-152.2448      35-152.3040
      36-152.2450      37-152.2378      38-152.2502      39-152.2377      40-152.2503
      41-102.9627      42-102.9978      43-102.9625      44-102.9979      45-102.9627
      46-102.9641      47-102.9626      48-102.9643      49 -85.6106      50 -85.6098
      51 -85.6099      52 -85.6106
```

| Site | Energy at the core (eV) | Below the element's mean (eV) | Madelung potential of the Bader charges (V) | Of the nominal charges (V) |
| --- | --- | --- | --- | --- |
| Cr1 | -102.963 | -0.01 | -12.16 | -21.75 |
| Cr2 | -102.998 | +0.03 | -12.00 | -21.40 |
| Cr3 | -102.963 | -0.01 | -12.15 | -21.75 |
| Cr4 | -102.998 | +0.03 | -12.00 | -21.40 |
| Cr5 | -102.964 | -0.01 | -12.10 | -21.65 |
| Cr6 | -102.964 | -0.01 | -12.10 | -21.65 |
| Sn1 | -85.611 | 0.00 | -14.91 | -28.88 |
| Sn2 | -85.610 | 0.00 | -14.90 | -28.88 |
| Cl1 | -152.246 | +0.03 | +7.15 | +12.62 |
| Cl2 | -152.255 | +0.04 | +6.92 | +12.14 |
| Cl3 | -152.247 | +0.03 | +7.15 | +12.62 |
| Cl4 | -152.255 | +0.04 | +6.92 | +12.14 |
| Cl5 | -152.227 | +0.01 | +5.44 | +10.82 |
| Cl6 | -152.127 | -0.09 | +4.49 | +9.08 |
| Cl7 | -152.226 | +0.01 | +5.44 | +10.81 |
| Cl8 | -152.105 | -0.11 | +4.56 | +9.22 |
| Cl9 | -152.106 | -0.11 | +4.56 | +9.22 |
| Cl10 | -152.179 | -0.04 | +4.86 | +9.79 |
| Cl11 | -152.126 | -0.09 | +4.49 | +9.08 |
| Cl12 | -152.245 | +0.03 | +6.94 | +12.16 |
| Cl13 | -152.304 | +0.09 | +7.63 | +13.40 |
| Cl14 | -152.245 | +0.03 | +6.94 | +12.16 |
| Cl15 | -152.304 | +0.09 | +7.63 | +13.40 |
| Cl16 | -152.250 | +0.03 | +6.95 | +12.18 |
| Cl17 | -152.238 | +0.02 | +7.02 | +12.28 |
| Cl18 | -152.250 | +0.03 | +6.95 | +12.18 |
| Cl19 | -152.238 | +0.02 | +7.01 | +12.28 |
| Cl20 | -152.178 | -0.04 | +4.86 | +9.79 |

The Madelung potentials are Ewald sums over point charges at the other nuclei. A higher one binds electrons more tightly, but it leaves out the atom's own charge and the shapes of its neighbours, so it need not follow small shifts. Their energy, E = ½ Σ qV, is -4.05 eV per atom with the Bader charges and -13.81 with the nominal ones.

## Elastic constants of Cr2SnCl10, polymorph S2

The elastic tensor says how hard the crystal is to deform in each way, and so whether it is mechanically stable, how stiff a polycrystal or a film of it would be, and how fast sound travels in it. It is found here by straining the cell a little, relaxing the atoms and reading the stress.

### The set-up

The calculations are in VASP, with the projector augmented-wave method, plane waves up to 600 eV and r²SCAN+rVV10 with a Hubbard U of 2.3 eV on Cr's d shell (fitted to HSE06's moment). The cell has 52 atoms, and its k-mesh is 2×2×2, centred on Γ. There is no spin–orbit coupling. Every distorted cell keeps that mesh and the same Fourier grids, of which the finer is 150×180×192, so that the errors of the grids cancel between cells. VASP calculates one fixed geometry at a time, which is called a point, and a quasi-Newton optimiser outside it moves the atoms between points, with a first guess at the curvatures that it corrects as it goes. The U comes from a separate calculation on this compound, and is held fixed as the cell is strained. No error bar here covers its uncertainty. The spins are in the lowest collinear order that was found for this structure. The cell's moment is 24.00 μB, and the moments within the atoms' spheres are 2.77, 2.77, 2.77, 2.77, 2.77, 2.77, 2.77, 2.77 μB on Cr.

The U and these settings move the minimum a little, so the cell was relaxed again, from where an earlier relaxation had ended, and then the atoms alone. The points' volumes were 1440.97, 1468.84, 1458.80, 1459.63, 1459.63, 1459.63, 1459.63, 1459.63, 1459.63, 1459.63, 1459.63, 1459.63, 1459.63 and 1459.63 Å³. The second is a deliberate change, which tests the stress against the energy. A soft crystal's stress depends strongly on where its atoms sit, so the limit on forces is 3 meV/Å, or 6 after eight points. VASP's input for the last of these points was:

```
ENCUT = 600
PREC = Normal
LASPH = True
GGA_COMPAT = False
LMAXMIX = 6
LREAL = False
ISIF = 2
ALGO = Normal
EDIFF = 2.6e-06
NELM = 100
NELMIN = 14
NBANDS = 282
ISMEAR = 0
SIGMA = 0.03
NGXF = 150
NGYF = 180
NGZF = 192
NGX = 64
NGY = 80
NGZ = 90
AMIX = 0.2
AMIX_MAG = 0.6
BMIX_MAG = 0.3
AMIN = 0.03
ISPIN = 2
MAGMOM = 0.0 0.0 0.0 0.0 0.0 0.0 0.0 0.0 0.0 0.0 0.0 0.0 0.0 0.0 0.0 0.0 0.0 0.0 0.0 0.0 0.0 0.0 0.0 0.0 0.0 0.0 0.0 0.0 0.0 0.0 0.0 0.0 0.0 0.0 0.0 0.0 0.0 0.0 0.0 0.0 2.71 2.712 2.71 2.711 2.71 2.712 2.71 2.712 0.0 0.0 0.0 0.0
LDAU = True
LDAUTYPE = 2
LDAUL = -1 2 -1
LDAUU = 0.0 2.3 0.0
LDAUJ = 0 0 0
METAGGA = R2SCAN
LUSE_VDW = True
IVDW_NL = 2
BPARAM = 11.95
CPARAM = 0.0093
```

The run was last resumed at point 13, which starts the electrons afresh. There they settled in these cycles, whose columns are the step, the energy in eV, its change, the change of the band energy, the number of evaluations, and the residuals of the orbitals and of the density:

```
DAV:   1     0.983544751362E+04    0.98354E+04   -0.15878E+05 12672   0.537E+03
DAV:   2     0.369454460459E+04   -0.61409E+04   -0.53371E+04 11428   0.182E+03
DAV:   3     0.629444298650E+03   -0.30651E+04   -0.28652E+04 12744   0.813E+02
DAV:   4    -0.365504534564E+03   -0.99495E+03   -0.93859E+03 13384   0.548E+02
DAV:   5    -0.605886613202E+03   -0.24038E+03   -0.23222E+03 13432   0.336E+02
DAV:   6    -0.661916415681E+03   -0.56030E+02   -0.54205E+02 13600   0.175E+02    0.692E+01
DAV:   7    -0.492661954494E+03    0.16925E+03   -0.20117E+02 11680   0.146E+02    0.338E+01
DAV:   8    -0.515216790973E+03   -0.22555E+02   -0.20839E+02 13632   0.673E+01    0.306E+01
DAV:   9    -0.519208262691E+03   -0.39915E+01   -0.24979E+01 10544   0.652E+01    0.210E+01
DAV:  10    -0.520906014951E+03   -0.16978E+01   -0.21381E+01 13536   0.331E+01    0.104E+01
DAV:  11    -0.521910148430E+03   -0.10041E+01   -0.33170E+00 11344   0.253E+01    0.607E+00
DAV:  12    -0.522328455047E+03   -0.41831E+00   -0.35596E+00 13632   0.138E+01    0.407E+00
DAV:  13    -0.522221616729E+03    0.10684E+00   -0.31013E-01 11856   0.961E+00    0.198E+00
DAV:  14    -0.522231356468E+03   -0.97397E-02   -0.46670E-01 13316   0.453E+00    0.151E+00
DAV:  15    -0.522226398447E+03    0.49580E-02   -0.71180E-02 13008   0.234E+00    0.105E+00
DAV:  16    -0.522214624053E+03    0.11774E-01   -0.28509E-02 11588   0.246E+00    0.421E-01
DAV:  17    -0.522212236370E+03    0.23877E-02   -0.16215E-02 13520   0.121E+00    0.187E-01
DAV:  18    -0.522211917114E+03    0.31926E-03   -0.57545E-03 13444   0.411E-01    0.164E-01
DAV:  19    -0.522210716279E+03    0.12008E-02   -0.80414E-04 12608   0.268E-01    0.129E-01
DAV:  20    -0.522208737242E+03    0.19790E-02   -0.22559E-03 12772   0.340E-01    0.885E-02
DAV:  21    -0.522208327031E+03    0.41021E-03   -0.32320E-03 12888   0.275E-01    0.808E-02
DAV:  22    -0.522208339568E+03   -0.12537E-04   -0.13992E-03 12272   0.209E-01    0.665E-02
DAV:  23    -0.522208377995E+03   -0.38427E-04   -0.23518E-04 11352   0.176E-01    0.611E-02
DAV:  24    -0.522208389917E+03   -0.11922E-04   -0.25116E-04 12256   0.114E-01    0.410E-02
DAV:  25    -0.522208375572E+03    0.14346E-04   -0.39740E-05 10464   0.451E-02    0.245E-02
DAV:  26    -0.522208369738E+03    0.58335E-05   -0.11534E-05  6532   0.390E-02    0.148E-02
DAV:  27    -0.522208366108E+03    0.36302E-05   -0.97183E-06  6320   0.227E-02    0.604E-03
DAV:  28    -0.522208365719E+03    0.38923E-06   -0.29798E-06  5116   0.235E-02
```

For each point the next listing has VASP's last cycle, its energy in eV and its stress, and then the largest force. The stress is in kbar, in the order xx, yy, zz, xy, yz, zx, and is positive in compression. Below, stresses are multiplied by −0.1, to be in GPa and positive in tension, and are put in the order xx, yy, zz, yz, xz, xy.

```
point 1
DAV:  28    -0.522164376434E+03    0.17592E-05   -0.32998E-06  5080   0.270E-02
   1 F= -.52216438E+03 E0= -.52216438E+03  d E =-.748739E-16  mag=    24.0002
  in kB       3.44727     3.85271     3.57707    -0.00000     0.00000    -0.05675
  largest force 182.1 meV/Å
point 2
DAV:  14    -0.522173212957E+03    0.23131E-05   -0.60139E-06  6088   0.353E-02
   1 F= -.52217321E+03 E0= -.52217321E+03  d E =-.101399E-79  mag=    24.0000
  in kB       1.38103     1.35759     1.12578    -0.00000     0.00000     0.07912
  largest force 173.9 meV/Å
point 3
DAV:  18    -0.522207804300E+03   -0.11763E-05   -0.72601E-06  5696   0.286E-02
   1 F= -.52220780E+03 E0= -.52220780E+03  d E =-.668520E-13  mag=    24.0000
  in kB      -2.38794    -2.11694    -2.15448     0.00000    -0.00000    -0.08292
  largest force 17.1 meV/Å
point 4
DAV:  10    -0.522208362426E+03   -0.82349E-06   -0.27457E-06  4160   0.237E-02
   1 F= -.52220836E+03 E0= -.52220836E+03  d E =-.224065E-12  mag=    24.0000
  in kB      -2.21519    -2.10750    -2.12264     0.00000    -0.00000    -0.03304
  largest force 3.6 meV/Å
point 5
DAV:   5    -0.522208365016E+03   -0.23722E-06   -0.13503E-06  3960   0.135E-02
   1 F= -.52220837E+03 E0= -.52220837E+03  d E =-.403256E-12  mag=    24.0000
  in kB      -2.16640    -2.06494    -2.07957     0.00000    -0.00000    -0.02890
  largest force 3.2 meV/Å
point 6
DAV:   8    -0.522208383699E+03   -0.14300E-05   -0.60982E-06  5528   0.180E-02
   1 F= -.52220838E+03 E0= -.52220838E+03  d E =-.790510E-12  mag=    24.0000
  in kB      -2.15482    -2.04348    -2.04979     0.00000    -0.00000    -0.03538
  largest force 6.6 meV/Å
point 7
DAV:  14    -0.522197181106E+03   -0.16916E-05   -0.18790E-05  7600   0.314E-02
   1 F= -.52219718E+03 E0= -.52219718E+03  d E =-.379061E-12  mag=    24.0000
  in kB      -2.61210    -1.95724    -2.03585     0.00000    -0.00000    -0.19343
  largest force 65.6 meV/Å
point 8
DAV:  15    -0.522207776970E+03   -0.22956E-07   -0.16402E-06  4448   0.156E-02
   1 F= -.52220778E+03 E0= -.52220778E+03  d E =-.733888E-11  mag=    24.0000
  in kB      -2.13196    -1.86179    -1.89105     0.00000    -0.00000    -0.07393
  largest force 7.4 meV/Å
point 9
DAV:  14    -0.522208315505E+03   -0.67645E-06   -0.58411E-06  5088   0.180E-02
   1 F= -.52220832E+03 E0= -.52220832E+03  d E =-.146308E-65  mag=    24.0000
  in kB      -2.19146    -2.00121    -2.02151     0.00000    -0.00000    -0.05385
  largest force 7.7 meV/Å
point 10
DAV:  14    -0.522208323712E+03   -0.88978E-07   -0.83213E-07  3864   0.115E-02
   1 F= -.52220832E+03 E0= -.52220832E+03  d E =-.640810E-65  mag=    24.0000
  in kB      -2.20928    -2.00761    -2.03915     0.00000    -0.00000    -0.05408
  largest force 8.8 meV/Å
point 11
DAV:  14    -0.522208378002E+03   -0.57538E-07   -0.78464E-07  3808   0.115E-02
   1 F= -.52220838E+03 E0= -.52220838E+03  d E =-.358750E-64  mag=    24.0000
  in kB      -2.20657    -2.02473    -2.05939     0.00000    -0.00000    -0.04368
  largest force 4.9 meV/Å
point 12
DAV:  14    -0.522208366431E+03   -0.11667E-06   -0.81421E-07  3760   0.118E-02
   1 F= -.52220837E+03 E0= -.52220837E+03  d E =-.172467E-63  mag=    24.0000
  in kB      -2.21426    -2.02982    -2.05879     0.00000    -0.00000    -0.04241
  largest force 6.2 meV/Å
point 13
DAV:  28    -0.522208365719E+03    0.38923E-06   -0.29798E-06  5116   0.235E-02
   1 F= -.52220837E+03 E0= -.52220837E+03  d E =-.710212E-20  mag=    24.0003
  in kB      -2.19607    -2.07427    -2.09047    -0.00000    -0.00000    -0.03218
  largest force 2.9 meV/Å
point 14
DAV:  14    -0.522208366024E+03   -0.29817E-07   -0.45745E-07  4172   0.937E-03
   1 F= -.52220837E+03 E0= -.52220837E+03  d E =-.209127E-21  mag=    24.0000
  in kB      -2.15845    -2.06637    -2.07899    -0.00000    -0.00000    -0.02377
  largest force 2.4 meV/Å
```

The last point's cell, and its atoms' positions in Å and forces in eV/Å, follow. The atoms are in the order 40 Cl, 8 Cr and 4 Sn.

```
  volume of cell :     1459.63
      direct lattice vectors                 reciprocal lattice vectors
     0.000000000 10.310970200  0.000000000     0.040978294  0.096984084  0.010114999
    -2.863780300  0.000000000 11.601863300     0.000050145 -0.000000000  0.086205429
    12.203333800 -5.155485100 -0.007098600     0.081956588 -0.000000000  0.020229997

 POSITION                                       TOTAL-FORCE (eV/Angst)
 -----------------------------------------------------------------------------------
      8.22577      5.33083     10.42612        -0.002183      0.000249     -0.000742
      0.38390      5.31165      4.07598         0.001884     -0.000079      0.000394
     -0.31844      0.14954      6.96970         0.002267     -0.000404      0.000504
     10.38683      0.16859      1.71769        -0.001983     -0.000240     -0.000907
      5.30527      1.60293      7.81136         0.000927     -0.000592      0.001112
      2.97564      8.22150      7.07376        -0.001336      0.000153      0.000525
      6.73534     -1.25950      2.00952         0.000816      0.000571      0.000668
      7.87562      1.84950      0.00485         0.000568     -0.000079      0.000397
      2.60421      3.89598      9.58524        -0.000816      0.000571     -0.000668
      6.44318     -1.50778      5.80542         0.000493      0.000162      0.000608
      5.76303      5.34550      7.45708         0.000659      0.000787      0.000785
      4.40731      2.42878      1.27105        -0.001014      0.000297      0.000604
     10.45956      3.52870      1.57306        -0.001822     -0.000982     -0.000809
      0.35438      8.64822      4.25732         0.002225     -0.000453      0.000340
      0.31226      1.95220      4.22125         0.002108      0.000518      0.000470
     10.41699     -3.16792      1.53641        -0.001861      0.000825     -0.000841
      8.29763     -1.64083     10.24213        -0.001914     -0.000268     -0.000199
     -0.36856      3.49105      7.14365         0.002031      0.000078      0.000436
     -0.38947      7.12130      7.15354         0.002033      0.000473      0.000783
      8.27651      1.98922     10.25206        -0.001425     -0.000044     -0.000260
      9.65799      5.30502      4.62506        -0.002267     -0.000404     -0.000504
     -1.04728      5.32407      9.87707         0.001983     -0.000240      0.000907
      1.11378      0.17534      1.16865         0.002183      0.000249      0.000742
      8.95565      0.15617      7.51878        -0.001884     -0.000079     -0.000394
      2.14719      0.15261      9.93440        -0.001260     -0.000991     -0.000293
      1.46393      7.00499     11.58991        -0.000568     -0.000079     -0.000397
      4.03429      6.75842      3.78341        -0.000927     -0.000592     -0.001112
      6.36392      3.06601      4.52100         0.001336      0.000153     -0.000525
      3.57652      0.19002      4.13768        -0.000659      0.000787     -0.000785
      7.19236      5.30809      1.66036         0.001260     -0.000991      0.000293
      4.93224     -2.72671     10.32372         0.001014      0.000297     -0.000604
      2.89638      3.64771      5.78935        -0.000493      0.000162     -0.000608
      8.98517      3.49273      7.33744        -0.002225     -0.000453     -0.000340
     -1.12001      8.68418     10.02171         0.001822     -0.000982      0.000809
     -1.07744      1.98757     10.05835         0.001861      0.000825      0.000841
      9.02729     -3.20329      7.37351        -0.002108      0.000518     -0.000470
      9.70811     -1.66443      4.45112        -0.002031      0.000078     -0.000436
      1.04192      3.51465      1.35263         0.001914     -0.000268      0.000199
      1.06305      7.14470      1.34271         0.001425     -0.000044      0.000260
      9.72903      1.96582      4.44122        -0.002033      0.000473     -0.000783
     -0.70332      7.03638      2.89879         0.000184      0.000231     -0.000338
     -1.43189      8.74326      5.80093        -0.000000      0.000120      0.000000
     -2.13480      3.59901      8.69978        -0.000104     -0.000165      0.001101
      0.00000      1.89239      0.00000        -0.000000     -0.000382     -0.000000
     10.04287      1.88089      8.69597        -0.000184      0.000231      0.000338
      0.00000      8.76741      0.00000        -0.000000     -0.001344     -0.000000
     11.47435     -1.55647      2.89498         0.000104     -0.000165     -0.001101
     -1.43189      1.86831      5.80093         0.000000      0.000578      0.000000
      4.24638     -1.74092      5.19389        -0.001491      0.000660      0.000148
      2.81554      2.08249     10.99350        -0.000518     -0.000195      0.000431
      6.52401      7.23798      0.60126         0.000518     -0.000195     -0.000431
      5.09317      3.41457      6.40088         0.001491      0.000660     -0.000148
 -----------------------------------------------------------------------------------
    total drift:                                0.000635     -0.017674      0.000194
```

This is the unstrained structure of polymorph S2. Reduced by its symmetry, with the conventional cell in Å and degrees and one atom of each site, it is:

```
C2; a 24.407, b 10.311, c 11.950, α 90.0, β 103.9, γ 90.0
Cr 4c 0.001 0.682 0.250
Cr 2b 0.000 0.848 0.500
Cr 4c 0.001 0.349 0.750
Cr 2a 0.000 0.184 0.000
Cr 2a 0.000 0.850 0.000
Cr 2b 0.000 0.181 0.500
Sn 4c 0.227 0.831 0.448
Sn 4c 0.227 0.202 0.948
Cl 4c 0.443 0.517 0.899
Cl 4c 0.057 0.515 0.351
Cl 4c 0.057 0.015 0.601
Cl 4c 0.443 0.016 0.149
Cl 4c 0.296 0.155 0.674
Cl 4c 0.193 0.797 0.610
Cl 4c 0.296 0.878 0.174
Cl 4c 0.323 0.179 0.001
Cl 4c 0.323 0.854 0.501
Cl 4c 0.312 0.518 0.643
Cl 4c 0.193 0.236 0.110
Cl 4c 0.445 0.342 0.136
Cl 4c 0.058 0.839 0.367
Cl 4c 0.055 0.189 0.364
Cl 4c 0.442 0.693 0.133
Cl 4c 0.444 0.841 0.883
Cl 4c 0.057 0.339 0.616
Cl 4c 0.056 0.691 0.617
Cl 4c 0.443 0.193 0.884
Cl 4c 0.188 0.015 0.857
Cr has 6 Cl at 2.35–2.36 Å; Sn has 4 Cl at 2.29–2.31 Å.
```

Tensors and directions refer to the frame that has x along a and y along b. In it the conventional cell's vectors, in Å, are:

```
a = 24.4067 0.0000 -0.0142
b = 0.0000 10.3110 0.0000
c = -2.8638 0.0000 11.6019
```

### The strained cells

Hooke's law in Voigt's notation is σ = C ε, where the indices 1 to 6 stand for xx, yy, zz, yz, xz and xy, and a shear is the engineering strain, twice the tensor's entry. The symmetry of this cell leaves 13 independent constants. Each strain gives six stresses, and 4 strains fix them all. Each is taken with both signs, and half the difference of the two stresses is used, which cancels the stress at rest and the term of second order. In each run the first point has the atoms carried along by the strain, and the later ones relax them at a fixed cell. The last geometry is calculated again, from its own orbitals, since the stress settles later than the energy. The forces' change between such repeats is their noise, and can take them a little over the limit.

Strain 1 is ε₁ = 1%.

```
point 1
DAV:  26    -0.522168595918E+03   -0.99210E-06   -0.29423E-06  5784   0.275E-02
   1 F= -.52216860E+03 E0= -.52216860E+03  d E =-.356198E-34  mag=    24.0006
  in kB     -10.84051    -4.20244    -5.46888     0.00000    -0.00000     0.24515
  largest force 299.3 meV/Å
point 2
DAV:  14    -0.522201197131E+03    0.18692E-05   -0.10656E-05  6048   0.339E-02
   1 F= -.52220120E+03 E0= -.52220120E+03  d E =-.162865E-17  mag=    24.0000
  in kB      -3.00227    -2.10963    -2.36487    -0.00000    -0.00000    -0.26963
  largest force 26.0 meV/Å
point 3
DAV:   8    -0.522201442713E+03   -0.26201E-06   -0.14119E-05  6912   0.288E-02
   1 F= -.52220144E+03 E0= -.52220144E+03  d E =-.796760E-16  mag=    24.0000
  in kB      -3.88827    -2.39656    -2.70305    -0.00000    -0.00000    -0.09715
  largest force 6.4 meV/Å
point 4
DAV:  14    -0.522199300374E+03   -0.52218E-06   -0.10781E-05  5952   0.219E-02
   1 F= -.52219930E+03 E0= -.52219930E+03  d E =-.528889E-14  mag=    24.0000
  in kB      -4.72970    -2.61756    -2.87839     0.00000    -0.00000    -0.00734
  largest force 26.5 meV/Å
point 5
DAV:  15    -0.522201285093E+03   -0.16723E-05   -0.11059E-05  6280   0.255E-02
   1 F= -.52220129E+03 E0= -.52220129E+03  d E =-.661733E-14  mag=    24.0000
  in kB      -3.97001    -2.38920    -2.67518    -0.00000    -0.00000    -0.11563
  largest force 7.0 meV/Å
point 6
DAV:  14    -0.522201437100E+03    0.88199E-07   -0.15678E-06  3896   0.119E-02
   1 F= -.52220144E+03 E0= -.52220144E+03  d E =-.102824E-13  mag=    24.0000
  in kB      -3.87081    -2.37172    -2.66608    -0.00000    -0.00000    -0.13896
  largest force 8.5 meV/Å
point 7
DAV:  14    -0.522201458317E+03   -0.46668E-07   -0.69009E-07  3816   0.102E-02
   1 F= -.52220146E+03 E0= -.52220146E+03  d E =-.153764E-13  mag=    24.0000
  in kB      -3.89846    -2.41222    -2.72295    -0.00000    -0.00000    -0.15941
  largest force 9.3 meV/Å
point 8
DAV:  27    -0.522201431272E+03   -0.51026E-06   -0.76921E-06  6288   0.265E-02
   1 F= -.52220143E+03 E0= -.52220143E+03  d E =-.676029E-20  mag=    24.0003
  in kB      -3.83321    -2.32375    -2.63512    -0.00000    -0.00000    -0.09940
  largest force 7.1 meV/Å
point 9
DAV:  14    -0.522201560817E+03   -0.26661E-06   -0.15374E-06  4248   0.124E-02
   1 F= -.52220156E+03 E0= -.52220156E+03  d E =-.434726E-80  mag=    24.0000
  in kB      -3.65449    -2.27888    -2.64912    -0.00000    -0.00000    -0.14274
  largest force 6.0 meV/Å
point 10
DAV:  15    -0.522171423193E+03    0.20869E-05   -0.30829E-06  4728   0.214E-02
   1 F= -.52217142E+03 E0= -.52217142E+03  d E =-.485327E-18  mag=    24.0000
  in kB      -1.85140    -2.00136    -3.45358    -0.00000    -0.00000    -0.49454
  largest force 97.6 meV/Å
point 11
DAV:  15    -0.522201324430E+03   -0.82247E-06   -0.18629E-06  4536   0.204E-02
   1 F= -.52220132E+03 E0= -.52220132E+03  d E =-.355597E-15  mag=    24.0000
  in kB      -3.39326    -2.19931    -2.61290    -0.00000    -0.00000    -0.19729
  largest force 11.5 meV/Å
point 12
DAV:  27    -0.522201560723E+03   -0.11307E-05   -0.40428E-06  5688   0.221E-02
   1 F= -.52220156E+03 E0= -.52220156E+03  d E =-.666989E-12  mag=    24.0002
  in kB      -3.60965    -2.26505    -2.63550    -0.00000    -0.00000    -0.13699
  largest force 3.8 meV/Å
point 13
DAV:  14    -0.522201561325E+03   -0.43314E-07   -0.47536E-07  4240   0.834E-03
   1 F= -.52220156E+03 E0= -.52220156E+03  d E =-.216914E-14  mag=    24.0000
  in kB      -3.64688    -2.27215    -2.64369    -0.00000    -0.00000    -0.14419
  largest force 3.8 meV/Å
```

The last point's cell, positions and forces are:

```
  volume of cell :     1474.23
      direct lattice vectors                 reciprocal lattice vectors
     0.000000000 10.310970200  0.000000000     0.040572569  0.096984084  0.010114999
    -2.892418100  0.000000000 11.601863300     0.000049649 -0.000000000  0.086205429
    12.325367100 -5.155485100 -0.007098600     0.081145137 -0.000000000  0.020229997

 POSITION                                       TOTAL-FORCE (eV/Angst)
 -----------------------------------------------------------------------------------
      8.32328      5.32924     10.42276        -0.000576     -0.000244     -0.000551
      0.37444      5.31214      4.07878         0.000813     -0.000430      0.000372
     -0.33681      0.15067      6.97312         0.000532     -0.000212      0.000541
     10.50429      0.16763      1.71494        -0.001074     -0.000025     -0.000038
      5.34836      1.60279      7.81436         0.000275     -0.001216      0.000719
      3.00387      8.21060      7.06430        -0.000097     -0.000171      0.000815
      6.79254     -1.25979      2.01362         0.000386      0.001228      0.000725
      7.93614      1.85495      0.01793         0.001157      0.000276      0.000675
      2.64041      3.89569      9.58114        -0.000386      0.001228     -0.000725
      6.48934     -1.51328      5.81879         0.001345     -0.000210      0.000471
      5.81624      5.33811      7.45338         0.000900      0.000911      0.000501
      4.45036      2.44257      1.26198        -0.000088      0.000136      0.000788
     10.57422      3.52479      1.56588        -0.001247      0.000412      0.000270
      0.34261      8.64883      4.25986         0.000777      0.000118     -0.000473
      0.30534      1.95554      4.22841         0.000877     -0.000363     -0.000251
     10.53648     -3.16873      1.53381        -0.000950      0.000035      0.000103
      8.39235     -1.64367     10.23826        -0.000484      0.000133      0.000011
     -0.38588      3.49140      7.14783         0.001008      0.000084     -0.000122
     -0.40533      7.12378      7.15745         0.000965     -0.000295     -0.000019
      8.37271      1.98854     10.24784        -0.000782      0.000126     -0.000012
      9.76976      5.30616      4.62165        -0.000532     -0.000212     -0.000541
     -1.07134      5.32311      9.87983         0.001074     -0.000025      0.000038
      1.10967      0.17376      1.17201         0.000576     -0.000244      0.000551
      9.05851      0.15666      7.51598        -0.000813     -0.000430     -0.000372
      2.17174      0.16016      9.94026        -0.001235     -0.001003     -0.000144
      1.49681      7.01044     11.57683        -0.001157      0.000276     -0.000675
      4.08459      6.75827      3.78040        -0.000275     -0.001216     -0.000719
      6.42908      3.05511      4.53047         0.000097     -0.000171     -0.000815
      3.61671      0.18263      4.14138        -0.000900      0.000911     -0.000501
      7.26121      5.31564      1.65451         0.001235     -0.001003      0.000144
      4.98259     -2.71292     10.33279         0.000088      0.000136     -0.000788
      2.94360      3.64220      5.77598        -0.001345     -0.000210     -0.000471
      9.09034      3.49334      7.33490        -0.000777      0.000118      0.000473
     -1.14127      8.68028     10.02889         0.001247      0.000412     -0.000270
     -1.10353      1.98675     10.06095         0.000950      0.000035     -0.000103
      9.12761     -3.19994      7.36636        -0.000877     -0.000363      0.000251
      9.81882     -1.66409      4.44694        -0.001008      0.000084      0.000122
      1.04060      3.51181      1.35650         0.000484      0.000133     -0.000011
      1.06023      7.14403      1.34692         0.000782      0.000126      0.000012
      9.83828      1.96829      4.43732        -0.000965     -0.000295      0.000019
     -0.71162      7.03671      2.89869         0.000575      0.000137     -0.000347
     -1.44621      8.74425      5.80093        -0.000000     -0.000440     -0.000000
     -2.15766      3.59824      8.69965        -0.000180     -0.000004      0.000383
      0.00000      1.89106      0.00000        -0.000000      0.000986      0.000000
     10.14457      1.88122      8.69608        -0.000575      0.000137      0.000347
      0.00000      8.76531      0.00000        -0.000000     -0.000003     -0.000000
     11.59061     -1.55725      2.89512         0.000180     -0.000004     -0.000383
     -1.44621      1.86989      5.80093        -0.000000      0.000691      0.000000
      4.29391     -1.74596      5.19803        -0.002601     -0.002119     -0.001480
      2.84867      2.08823     10.99805        -0.002585      0.002078     -0.001790
      6.58428      7.24372      0.59672         0.002585      0.002078      0.001790
      5.13903      3.40952      6.39674         0.002601     -0.002119      0.001480
 -----------------------------------------------------------------------------------
    total drift:                                0.000818     -0.017152      0.000343
```

Strain 1 reversed is ε₁ = −1%.

```
point 1
DAV:  29    -0.522167224529E+03    0.34631E-06   -0.13787E-05  6560   0.218E-02
   1 F= -.52216722E+03 E0= -.52216722E+03  d E =-.206124E-12  mag=    24.0002
  in kB       7.14073     0.20062     1.58256    -0.00000     0.00000    -0.33286
  largest force 331.0 meV/Å
point 2
DAV:  14    -0.522200449593E+03    0.76421E-06   -0.91006E-06  5800   0.320E-02
   1 F= -.52220045E+03 E0= -.52220045E+03  d E =-.418438E-18  mag=    24.0000
  in kB      -0.62016    -1.91111    -1.57904     0.00000    -0.00000     0.17906
  largest force 14.3 meV/Å
point 3
DAV:  11    -0.522200545925E+03    0.23060E-05   -0.46167E-06  4944   0.240E-02
   1 F= -.52220055E+03 E0= -.52220055E+03  d E =-.121973E-16  mag=    24.0000
  in kB      -0.21608    -1.71800    -1.46634     0.00000    -0.00000     0.07347
  largest force 7.7 meV/Å
point 4
DAV:   8    -0.522200725728E+03   -0.43616E-06   -0.86239E-06  5848   0.240E-02
   1 F= -.52220073E+03 E0= -.52220073E+03  d E =-.114433E-15  mag=    24.0000
  in kB      -0.22276    -1.70624    -1.38199     0.00000    -0.00000     0.06830
  largest force 5.6 meV/Å
point 5
DAV:  17    -0.522176635676E+03   -0.30674E-06   -0.16735E-05  7376   0.264E-02
   1 F= -.52217664E+03 E0= -.52217664E+03  d E =-.878445E-13  mag=    24.0000
  in kB      -0.68026    -1.34328    -0.11328     0.00000    -0.00000    -0.03261
  largest force 74.5 meV/Å
point 6
DAV:  15    -0.522200507901E+03    0.63830E-06   -0.62807E-06  5488   0.259E-02
   1 F= -.52220051E+03 E0= -.52220051E+03  d E =-.475019E-13  mag=    24.0000
  in kB      -0.31627    -1.62214    -1.15098     0.00000    -0.00000     0.07817
  largest force 6.7 meV/Å
point 7
DAV:  28    -0.522200726561E+03   -0.83726E-06   -0.14365E-06  5000   0.143E-02
   1 F= -.52220073E+03 E0= -.52220073E+03  d E =-.713367E-14  mag=    24.0003
  in kB      -0.22867    -1.69960    -1.38233     0.00000    -0.00000     0.06872
  largest force 2.2 meV/Å
point 8
DAV:  14    -0.522200787960E+03   -0.56367E-07   -0.10946E-06  4224   0.136E-02
   1 F= -.52220079E+03 E0= -.52220079E+03  d E =-.739996E-16  mag=    24.0000
  in kB      -0.30551    -1.68068    -1.33731     0.00000    -0.00000     0.09563
  largest force 5.2 meV/Å
point 9
DAV:  15    -0.522186400707E+03   -0.23186E-05   -0.19596E-06  4440   0.176E-02
   1 F= -.52218640E+03 E0= -.52218640E+03  d E =-.615451E-15  mag=    24.0000
  in kB      -2.12068    -1.76560    -1.15554     0.00000    -0.00000     0.38921
  largest force 53.0 meV/Å
point 10
DAV:  15    -0.522200682837E+03   -0.11205E-05   -0.18030E-06  4416   0.155E-02
   1 F= -.52220068E+03 E0= -.52220068E+03  d E =-.525502E-12  mag=    24.0000
  in kB      -0.38624    -1.65088    -1.26010     0.00000    -0.00000     0.09645
  largest force 7.1 meV/Å
point 11
DAV:  15    -0.522197959397E+03    0.35870E-06   -0.13497E-06  4272   0.126E-02
   1 F= -.52219796E+03 E0= -.52219796E+03  d E =-.446849E-12  mag=    24.0000
  in kB      -0.52836    -1.57353    -1.07811     0.00000    -0.00000     0.05479
  largest force 15.5 meV/Å
point 12
DAV:  14    -0.522200507286E+03    0.67143E-07   -0.42016E-06  4932   0.182E-02
   1 F= -.52220051E+03 E0= -.52220051E+03  d E =-.972245E-11  mag=    24.0000
  in kB      -0.39670    -1.64325    -1.24686     0.00000    -0.00000     0.07759
  largest force 3.8 meV/Å
point 13
DAV:  14    -0.522200651840E+03    0.26218E-06   -0.75410E-07  3960   0.103E-02
   1 F= -.52220065E+03 E0= -.52220065E+03  d E =-.250652E-65  mag=    24.0000
  in kB      -0.37827    -1.65866    -1.27321     0.00000    -0.00000     0.08556
  largest force 7.3 meV/Å
point 14
DAV:  28    -0.522200726561E+03   -0.83768E-06   -0.14365E-06  5000   0.143E-02
   1 F= -.52220073E+03 E0= -.52220073E+03  d E =-.713369E-14  mag=    24.0003
  in kB      -0.22867    -1.69960    -1.38233     0.00000    -0.00000     0.06872
  largest force 2.2 meV/Å
point 15
DAV:  14    -0.522200724904E+03   -0.32305E-07   -0.23573E-07  4216   0.664E-03
   1 F= -.52220072E+03 E0= -.52220072E+03  d E =-.986616E-16  mag=    24.0000
  in kB      -0.22204    -1.69898    -1.38043     0.00000    -0.00000     0.07101
  largest force 4.6 meV/Å
```

The last point's cell, positions and forces are:

```
  volume of cell :     1445.04
      direct lattice vectors                 reciprocal lattice vectors
     0.000000000 10.310970200  0.000000000     0.041392216  0.096984084  0.010114999
    -2.835142500  0.000000000 11.601863300     0.000050652 -0.000000000  0.086205429
    12.081300500 -5.155485100 -0.007098600     0.082784432 -0.000000000  0.020229997

 POSITION                                       TOTAL-FORCE (eV/Angst)
 -----------------------------------------------------------------------------------
      8.12910      5.33230     10.42932        -0.002006     -0.000083     -0.000370
      0.39258      5.31109      4.07334         0.002212      0.000003     -0.000163
     -0.30082      0.14821      6.96648         0.002167      0.000233      0.000143
     10.27032      0.16939      1.72033        -0.001934     -0.000016     -0.000098
      5.26494      1.60761      7.80957         0.000437      0.000906     -0.000964
      2.94097      8.23519      7.08082         0.000467      0.001194      0.000636
      6.68114     -1.26484      2.00835         0.000034     -0.000709     -0.000780
      7.81144      1.84295     -0.00352         0.000473     -0.000931     -0.000761
      2.56502      3.89064      9.58642        -0.000034     -0.000709      0.000780
      6.39357     -1.50158      5.79741         0.000850      0.000811     -0.001055
      5.70994      5.35611      7.46099        -0.000894      0.000506     -0.000224
      4.35846      2.41554      1.27845         0.000828     -0.001191      0.000904
     10.34516      3.53199      1.57989        -0.002676      0.000096      0.000883
      0.36550      8.64753      4.25485         0.002976      0.000569     -0.000809
      0.31896      1.94909      4.21441         0.002846     -0.000212     -0.001057
     10.29822     -3.16719      1.53891        -0.002628     -0.000420      0.000821
      8.20350     -1.63786     10.24594        -0.002784      0.000461      0.000084
     -0.35219      3.49034      7.13979         0.003023      0.000618     -0.000662
     -0.37438      7.11853      7.14975         0.003213     -0.000300     -0.000331
      8.18114      1.98992     10.25599        -0.002742     -0.000645      0.000475
      9.54697      5.30370      4.62829        -0.002167      0.000233     -0.000143
     -1.02416      5.32487      9.87444         0.001934     -0.000016      0.000098
      1.11706      0.17682      1.16545         0.002006     -0.000083      0.000370
      8.85357      0.15561      7.52142        -0.002212      0.000003      0.000163
      2.12039      0.14151      9.93156         0.001040     -0.000795      0.000404
      1.43472      6.99843     11.59828        -0.000473     -0.000931      0.000761
      3.98122      6.76309      3.78519        -0.000437      0.000906      0.000964
      6.30519      3.07970      4.51394        -0.000467      0.001194     -0.000636
      3.53622      0.20063      4.13378         0.000894      0.000506      0.000224
      7.12577      5.29700      1.66320        -0.001040     -0.000795     -0.000404
      4.88770     -2.73995     10.31632        -0.000828     -0.001191     -0.000904
      2.85259      3.65390      5.79735        -0.000850      0.000811      0.001055
      8.88066      3.49204      7.33992        -0.002976      0.000569      0.000809
     -1.09900      8.68747     10.01487         0.002676      0.000096     -0.000883
     -1.05207      1.98830     10.05586         0.002628     -0.000420     -0.000821
      8.92719     -3.20640      7.38036        -0.002846     -0.000212      0.001057
      9.59835     -1.66514      4.45497        -0.003023      0.000618      0.000662
      1.04266      3.51762      1.34882         0.002784      0.000461     -0.000084
      1.06501      7.14540      1.33878         0.002742     -0.000645     -0.000475
      9.62054      1.96305      4.44502        -0.003213     -0.000300      0.000331
     -0.69487      7.03590      2.89899         0.000089     -0.000312     -0.000773
     -1.41757      8.74220      5.80093         0.000000      0.001265      0.000000
     -2.11202      3.59968      8.70001        -0.000193      0.000394      0.000292
      0.00000      1.89361      0.00000         0.000000     -0.000845     -0.000000
      9.94103      1.88041      8.69578        -0.000089     -0.000312      0.000773
      0.00000      8.76939      0.00000         0.000000     -0.001281     -0.000000
     11.35817     -1.55580      2.89475         0.000193      0.000394     -0.000292
     -1.41757      1.86648      5.80093         0.000000      0.001721      0.000000
      4.19669     -1.73277      5.19054        -0.004047     -0.001033     -0.002037
      2.77980      2.07427     10.99025        -0.002730      0.000425     -0.001537
      6.46636      7.22975      0.60452         0.002730      0.000425      0.001537
      5.04946      3.42271      6.40422         0.004047     -0.001033      0.002037
 -----------------------------------------------------------------------------------
    total drift:                                0.000201     -0.018847     -0.000100
```

Strain 2 is ε₂ = 1%.

```
point 1
DAV:  27    -0.522167027937E+03   -0.12615E-05   -0.45891E-06  5792   0.229E-02
   1 F= -.52216703E+03 E0= -.52216703E+03  d E =-.117792E-10  mag=    24.0003
  in kB      -4.30991   -11.29970    -5.60890    -0.00000    -0.00000    -1.25389
  largest force 235.5 meV/Å
point 2
DAV:  14    -0.522192482974E+03   -0.87384E-08   -0.43840E-06  4472   0.272E-02
   1 F= -.52219248E+03 E0= -.52219248E+03  d E =-.297545E-14  mag=    24.0000
  in kB      -2.20339    -5.27241    -2.84246    -0.00000    -0.00000     0.39278
  largest force 14.9 meV/Å
point 3
DAV:   7    -0.522192752193E+03   -0.85009E-06   -0.18155E-05  7808   0.369E-02
   1 F= -.52219275E+03 E0= -.52219275E+03  d E =-.188731E-12  mag=    24.0000
  in kB      -2.47097    -5.80500    -3.09536    -0.00000    -0.00000     0.17462
  largest force 7.6 meV/Å
point 4
DAV:   8    -0.522192753997E+03   -0.43665E-06   -0.17611E-06  4272   0.163E-02
   1 F= -.52219275E+03 E0= -.52219275E+03  d E =-.858998E-12  mag=    24.0000
  in kB      -2.53782    -5.86342    -3.15232    -0.00000    -0.00000     0.15536
  largest force 10.1 meV/Å
point 5
DAV:  14    -0.522192132187E+03   -0.49367E-07   -0.32992E-06  4536   0.181E-02
   1 F= -.52219213E+03 E0= -.52219213E+03  d E =-.415914E-11  mag=    24.0000
  in kB      -2.78229    -6.10947    -3.36469    -0.00000    -0.00000     0.11167
  largest force 24.2 meV/Å
point 6
DAV:  14    -0.522192752754E+03    0.72941E-07   -0.18980E-06  4088   0.177E-02
   1 F= -.52219275E+03 E0= -.52219275E+03  d E =-.717040E-66  mag=    24.0000
  in kB      -2.55662    -5.85239    -3.14802    -0.00000    -0.00000     0.16667
  largest force 3.1 meV/Å
point 7
DAV:  27    -0.522192753768E+03    0.16457E-06   -0.39173E-06  5464   0.253E-02
   1 F= -.52219275E+03 E0= -.52219275E+03  d E =-.212742E-78  mag=    24.0004
  in kB      -2.56458    -5.83640    -3.13542    -0.00000    -0.00000     0.16298
  largest force 5.1 meV/Å
point 8
DAV:  14    -0.522192779621E+03   -0.42201E-07   -0.87042E-07  4220   0.125E-02
   1 F= -.52219278E+03 E0= -.52219278E+03  d E =-.382754E-16  mag=    24.0000
  in kB      -2.52954    -5.78740    -3.08186    -0.00000    -0.00000     0.17305
  largest force 6.0 meV/Å
point 9
DAV:  14    -0.522192772199E+03   -0.75568E-07   -0.69895E-07  4032   0.114E-02
   1 F= -.52219277E+03 E0= -.52219277E+03  d E =-.350168E-14  mag=    24.0000
  in kB      -2.50484    -5.75617    -3.07509    -0.00000    -0.00000     0.17881
  largest force 5.5 meV/Å
point 10
DAV:  14    -0.522192775803E+03    0.21842E-07   -0.66505E-07  3936   0.966E-03
   1 F= -.52219278E+03 E0= -.52219278E+03  d E =-.565655E-13  mag=    24.0000
  in kB      -2.51622    -5.79476    -3.10305    -0.00000    -0.00000     0.17429
  largest force 7.1 meV/Å
point 11
DAV:  14    -0.522192770676E+03   -0.15523E-06   -0.76890E-07  3840   0.117E-02
   1 F= -.52219277E+03 E0= -.52219277E+03  d E =-.393126E-12  mag=    24.0000
  in kB      -2.52140    -5.81404    -3.09368    -0.00000    -0.00000     0.17278
  largest force 6.7 meV/Å
point 12
DAV:  14    -0.522192780335E+03   -0.10167E-06   -0.69933E-07  3840   0.106E-02
   1 F= -.52219278E+03 E0= -.52219278E+03  d E =-.159269E-11  mag=    24.0000
  in kB      -2.49799    -5.76371    -3.06309    -0.00000    -0.00000     0.17756
  largest force 7.7 meV/Å
point 13
DAV:  14    -0.522192781722E+03   -0.83412E-07   -0.69456E-07  3800   0.103E-02
   1 F= -.52219278E+03 E0= -.52219278E+03  d E =-.516805E-11  mag=    24.0000
  in kB      -2.50544    -5.77289    -3.07819    -0.00000    -0.00000     0.17566
  largest force 5.2 meV/Å
point 14
DAV:  24    -0.522192770849E+03   -0.70763E-06   -0.19072E-05  8908   0.381E-02
   1 F= -.52219277E+03 E0= -.52219277E+03  d E =-.760408E-15  mag=    24.0007
  in kB      -2.78275    -6.04803    -3.35886    -0.00000    -0.00000     0.17496
  largest force 2.9 meV/Å
point 15
DAV:  14    -0.522192781762E+03   -0.67172E-07   -0.61692E-07  4272   0.780E-03
   1 F= -.52219278E+03 E0= -.52219278E+03  d E =-.954250E-17  mag=    24.0000
  in kB      -2.49619    -5.77118    -3.07584    -0.00000    -0.00000     0.17695
  largest force 1.0 meV/Å
point 16
DAV:  14    -0.522192781934E+03   -0.72032E-09   -0.85646E-08  4024   0.399E-03
   1 F= -.52219278E+03 E0= -.52219278E+03  d E =-.454747E-15  mag=    24.0000
  in kB      -2.50429    -5.77345    -3.07841    -0.00000    -0.00000     0.17612
  largest force 0.8 meV/Å
```

The last point's cell, positions and forces are:

```
  volume of cell :     1474.23
      direct lattice vectors                 reciprocal lattice vectors
     0.000000021 10.414079900  0.000000005     0.040978294  0.096023845  0.010114999
    -2.863780300 -0.000000000 11.601863300     0.000050145 -0.000000000  0.086205429
    12.203333789 -5.207039975 -0.007098603     0.081956588 -0.000000000  0.020229997

 POSITION                                       TOTAL-FORCE (eV/Angst)
 -----------------------------------------------------------------------------------
      8.23109      5.38387     10.43144        -0.000020     -0.000233      0.000040
      0.37928      5.36500      4.07015        -0.000216     -0.000057      0.000183
     -0.32373      0.15143      6.96432         0.000011      0.000178      0.000095
     10.39108      0.17014      1.72355         0.000009      0.000265     -0.000006
      5.32238      1.65018      7.80487        -0.000120     -0.000357      0.000118
      2.96682      8.32600      7.08018         0.000181     -0.000524     -0.000154
      6.75343     -1.30420      2.00368        -0.000411      0.000132      0.000502
      7.86629      1.86420      0.01133         0.000683     -0.000282     -0.000127
      2.58613      3.90284      9.59109         0.000411      0.000132     -0.000502
      6.43434     -1.51887      5.81233         0.000416     -0.000440     -0.000009
      5.76712      5.39459      7.45319        -0.000110      0.000104      0.000052
      4.39828      2.43145      1.27761         0.000166     -0.000410      0.000116
     10.46053      3.55187      1.57434         0.000140      0.000426     -0.000307
      0.35248      8.72412      4.25492         0.000199      0.000470     -0.000186
      0.31111      1.98403      4.21972        -0.000070     -0.000163      0.000209
     10.41891     -3.18913      1.53879         0.000011     -0.000376     -0.000199
      8.30035     -1.66825     10.24444        -0.000188      0.000228     -0.000174
     -0.37033      3.51518      7.14111        -0.000027      0.000303     -0.000273
     -0.39195      7.20398      7.15132         0.000178     -0.000139      0.000041
      8.27854      2.01981     10.25465        -0.000204      0.000003      0.000064
      9.66329      5.35847      4.63044        -0.000011      0.000178     -0.000095
     -1.05153      5.37718      9.87121        -0.000009      0.000265      0.000006
      1.10846      0.17683      1.16333         0.000020     -0.000233     -0.000040
      8.96028      0.15796      7.52462         0.000216     -0.000057     -0.000183
      2.14212      0.15776      9.93926         0.000315     -0.000412      0.000367
      1.47326      7.07124     11.58343        -0.000683     -0.000282      0.000127
      4.01717      6.85722      3.78989         0.000120     -0.000357     -0.000118
      6.37273      3.11896      4.51459        -0.000181     -0.000524      0.000154
      3.57243      0.18755      4.14158         0.000110      0.000104     -0.000052
      7.19743      5.36480      1.65551        -0.000315     -0.000412     -0.000367
      4.94127     -2.77559     10.31715        -0.000166     -0.000410     -0.000116
      2.90521      3.68817      5.78243        -0.000416     -0.000440      0.000009
      8.98708      3.51708      7.33985        -0.000199      0.000470      0.000186
     -1.12098      8.75891     10.02042        -0.000140      0.000426      0.000307
     -1.07936      2.01791     10.05598        -0.000011     -0.000376      0.000199
      9.02845     -3.22301      7.37504         0.000070     -0.000163     -0.000209
      9.70989     -1.69186      4.45365         0.000027      0.000303      0.000273
      1.03921      3.53879      1.35033         0.000188      0.000228      0.000174
      1.06102      7.22685      1.34012         0.000204      0.000003     -0.000064
      9.73151      1.99694      4.44344        -0.000178     -0.000139     -0.000041
     -0.70327      7.10270      2.89855         0.000154     -0.000110     -0.000232
     -1.43189      8.83542      5.80093         0.000000      0.000327      0.000000
     -2.13448      3.63926      8.69961         0.000090      0.000240      0.000364
      0.00000      1.90671      0.00000        -0.000000     -0.000705     -0.000000
     10.04282      1.89566      8.69622        -0.000154     -0.000110      0.000232
      0.00000      8.85886      0.00000         0.000000      0.000794      0.000000
     11.47403     -1.56778      2.89515        -0.000090      0.000240     -0.000364
     -1.43189      1.88352      5.80093         0.000000      0.000076      0.000000
      4.23678     -1.74491      5.19864         0.000053      0.000409     -0.000234
      2.80526      2.08956     10.99827         0.000311      0.000499     -0.000132
      6.53429      7.29660      0.59650        -0.000311      0.000499      0.000132
      5.10277      3.46213      6.39613        -0.000053      0.000409      0.000234
 -----------------------------------------------------------------------------------
    total drift:                                0.000528     -0.012115      0.000171
```

Strain 2 reversed is ε₂ = −1%.

```
point 1
DAV:  28    -0.522163327420E+03    0.28063E-06   -0.96871E-06  6104   0.225E-02
   1 F= -.52216333E+03 E0= -.52216333E+03  d E =-.300533E-11  mag=    24.0002
  in kB       0.10647     7.75620     1.71042    -0.00000    -0.00000     1.35150
  largest force 255.8 meV/Å
point 2
DAV:  11    -0.522188883258E+03    0.14419E-05   -0.52449E-06  6280   0.274E-02
   1 F= -.52218888E+03 E0= -.52218888E+03  d E =-.852086E-20  mag=    24.0000
  in kB      -2.04371     1.73531    -1.05293    -0.00000    -0.00000    -0.38824
  largest force 8.8 meV/Å
point 3
DAV:   8    -0.522189099984E+03    0.37718E-06   -0.64827E-06  5704   0.266E-02
   1 F= -.52218910E+03 E0= -.52218910E+03  d E =-.594405E-18  mag=    24.0000
  in kB      -1.89717     1.94020    -1.00620    -0.00000    -0.00000    -0.26177
  largest force 7.3 meV/Å
point 4
DAV:  18    -0.522144369402E+03    0.87637E-06   -0.16513E-06  4352   0.136E-02
   1 F= -.52214437E+03 E0= -.52214437E+03  d E =-.711440E-14  mag=    24.0000
  in kB      -0.04714     4.41626    -0.84928    -0.00000     0.00000     1.40023
  largest force 151.5 meV/Å
point 5
DAV:  26    -0.522189088084E+03   -0.14691E-05   -0.24316E-06  5676   0.207E-02
   1 F= -.52218909E+03 E0= -.52218909E+03  d E =-.398841E-19  mag=    24.0002
  in kB      -1.87282     1.93906    -1.01333    -0.00000    -0.00000    -0.26504
  largest force 3.9 meV/Å
point 6
DAV:  14    -0.522189103834E+03   -0.37609E-07   -0.58320E-07  4272   0.942E-03
   1 F= -.52218910E+03 E0= -.52218910E+03  d E =-.222498E-20  mag=    24.0000
  in kB      -1.84580     1.97206    -0.99356    -0.00000    -0.00000    -0.25708
  largest force 4.2 meV/Å
point 7
DAV:  14    -0.522189107173E+03   -0.59248E-07   -0.66188E-07  4032   0.966E-03
   1 F= -.52218911E+03 E0= -.52218911E+03  d E =-.507942E-13  mag=    24.0000
  in kB      -1.85718     1.96289    -0.99866    -0.00000    -0.00000    -0.26318
  largest force 5.5 meV/Å
point 8
DAV:  14    -0.522189104404E+03   -0.72738E-07   -0.58845E-07  3984   0.956E-03
   1 F= -.52218910E+03 E0= -.52218910E+03  d E =-.280270E-11  mag=    24.0000
  in kB      -1.88445     1.93559    -1.02595    -0.00000    -0.00000    -0.26605
  largest force 7.2 meV/Å
point 9
DAV:  14    -0.522189106111E+03   -0.19500E-08   -0.63929E-07  3840   0.961E-03
   1 F= -.52218911E+03 E0= -.52218911E+03  d E =-.459589E-66  mag=    24.0000
  in kB      -1.87800     1.93776    -1.02608    -0.00000    -0.00000    -0.25874
  largest force 4.4 meV/Å
point 10
DAV:  14    -0.522189109192E+03   -0.54584E-07   -0.63387E-07  3808   0.106E-02
   1 F= -.52218911E+03 E0= -.52218911E+03  d E =-.144852E-64  mag=    24.0000
  in kB      -1.86433     1.95294    -1.00034    -0.00000    -0.00000    -0.26174
  largest force 4.9 meV/Å
point 11
DAV:  28    -0.522189113458E+03   -0.52933E-07   -0.25737E-06  5056   0.199E-02
   1 F= -.52218911E+03 E0= -.52218911E+03  d E =-.187736E-11  mag=    24.0001
  in kB      -1.79177     2.02397    -0.92967    -0.00000    -0.00000    -0.26197
  largest force 2.8 meV/Å
point 12
DAV:  14    -0.522189109375E+03    0.67201E-07   -0.25530E-07  4176   0.621E-03
   1 F= -.52218911E+03 E0= -.52218911E+03  d E =-.318019E-15  mag=    24.0000
  in kB      -1.85614     1.96438    -0.98890    -0.00000    -0.00000    -0.26225
  largest force 1.6 meV/Å
```

The last point's cell, positions and forces are:

```
  volume of cell :     1445.04
      direct lattice vectors                 reciprocal lattice vectors
    -0.000000021 10.207860500 -0.000000005     0.040978294  0.097963721  0.010114999
    -2.863780300 -0.000000000 11.601863300     0.000050145  0.000000000  0.086205429
    12.203333810 -5.103930225 -0.007098597     0.081956588  0.000000000  0.020229997

 POSITION                                       TOTAL-FORCE (eV/Angst)
 -----------------------------------------------------------------------------------
      8.22073      5.27782     10.42068        -0.000138     -0.000052     -0.000004
      0.38863      5.25902      4.08182        -0.000082      0.000182      0.000045
     -0.31321      0.14889      6.97509         0.000272     -0.000147     -0.000061
     10.38199      0.16763      1.71191        -0.000408     -0.000310      0.000576
      5.29961      1.55873      7.81853        -0.000978     -0.000858     -0.000402
      2.97709      8.12623      7.06668         0.000861     -0.000734      0.000703
      6.72977     -1.22185      2.01838        -0.000708      0.000906     -0.000301
      5.01525      1.83261     11.59553        -0.000975      0.000284      0.000467
      2.60978      3.88208      9.57638         0.000708      0.000906      0.000301
      6.44687     -1.49705      5.79552        -0.000732     -0.000638      0.000186
      5.76378      5.29818      7.46496        -0.000911      0.000632     -0.000416
      4.40944      2.41862      1.26420         0.000978      0.000340      0.000911
     10.45750      3.50443      1.57050        -0.000093     -0.000122     -0.000202
      0.35616      8.57261      4.25962         0.000135     -0.000484      0.000185
      0.31413      1.92265      4.22359        -0.000102      0.000260      0.000258
     10.41512     -3.14592      1.53401        -0.000343      0.000266     -0.000313
      8.29498     -1.61328     10.23962        -0.000016     -0.000514      0.000114
     -0.36646      3.46732      7.14657        -0.000366     -0.000088      0.000316
     -0.38685      7.04005      7.15594         0.000060      0.000272     -0.000095
      8.27444      1.95920     10.24905        -0.000183      0.000299     -0.000400
      9.65276      5.25282      4.61967        -0.000272     -0.000147      0.000061
     -1.04244      5.27156      9.88286         0.000408     -0.000310     -0.000576
      1.11883      0.17389      1.17409         0.000138     -0.000052      0.000004
      8.95093      0.15509      7.51294         0.000082      0.000182     -0.000045
      2.14405      0.14252      9.92864         0.001269     -0.000724      0.000606
      4.32430      6.93654     -0.00076         0.000975      0.000284     -0.000467
      4.03995      6.66266      3.77624         0.000978     -0.000858      0.000402
      6.36246      3.02230      4.52808        -0.000861     -0.000734     -0.000703
      3.57578      0.19425      4.12980         0.000911      0.000632      0.000416
      7.19551      5.24645      1.66612        -0.001269     -0.000724     -0.000606
      4.93011     -2.68531     10.33057        -0.000978      0.000340     -0.000911
      2.89269      3.60688      5.79924         0.000732     -0.000638     -0.000186
      8.98339      3.46867      7.33515        -0.000135     -0.000484     -0.000185
     -1.11794      8.60836     10.02426         0.000093     -0.000122      0.000202
     -1.07556      1.95802     10.06075         0.000343      0.000266      0.000313
      9.02542     -3.18128      7.37118         0.000102      0.000260     -0.000258
      9.70601     -1.63661      4.44819         0.000366     -0.000088     -0.000316
      1.04457      3.49065      1.35514         0.000016     -0.000514     -0.000114
      1.06511      7.06313      1.34571         0.000183      0.000299      0.000400
      9.72640      1.93612      4.43883        -0.000060      0.000272      0.000095
     -0.70371      6.97073      2.89902         0.001110     -0.000881      0.000679
     -1.43189      8.65236      5.80093        -0.000000      0.000497     -0.000000
     -2.13506      3.55958      8.70000         0.001011      0.001075     -0.000321
     -0.00000      1.87822     -0.00000         0.000000     -0.000198      0.000000
     10.04326      1.86680      8.69575        -0.001110     -0.000881     -0.000679
     -0.00000      8.67568     -0.00000        -0.000000      0.001035     -0.000000
     11.47462     -1.54435      2.89476        -0.001011      0.001075      0.000321
     -1.43189      1.85470      5.80093         0.000000     -0.000688      0.000000
      4.24967     -1.73428      5.18792        -0.000644      0.000444     -0.000103
      2.81827      2.07050     10.98748        -0.000474      0.000270     -0.000383
      6.52128      7.17443      0.60729         0.000474      0.000270      0.000383
      5.08989      3.36966      6.40684         0.000644      0.000444      0.000103
 -----------------------------------------------------------------------------------
    total drift:                                0.000301     -0.012711     -0.000030
```

Strain 3 is ε₃ = 1%, ε₄ = 1.5%.

```
point 1
DAV:  28    -0.522133342064E+03   -0.24087E-05   -0.45736E-06  7056   0.296E-02
   1 F= -.52213334E+03 E0= -.52213334E+03  d E =-.124499E-16  mag=    24.0007
  in kB      -5.43273    -5.33538    -9.78409    -1.83403    -5.89173     1.15117
  largest force 351.2 meV/Å
point 2
DAV:  15    -0.522181044802E+03    0.20213E-05   -0.31032E-06  6064   0.216E-02
   1 F= -.52218104E+03 E0= -.52218104E+03  d E =-.166122E-17  mag=    24.0000
  in kB      -2.50191    -2.76001    -4.95330     0.75845    -1.46465     0.58253
  largest force 28.8 meV/Å
point 3
DAV:  13    -0.522181786494E+03    0.25101E-06   -0.16159E-06  5560   0.157E-02
   1 F= -.52218179E+03 E0= -.52218179E+03  d E =-.213895E-13  mag=    24.0000
  in kB      -2.76115    -3.03181    -5.46359     0.39167    -1.91173     0.55383
  largest force 7.3 meV/Å
point 4
DAV:   8    -0.522181742919E+03   -0.84368E-06   -0.90962E-06  7968   0.265E-02
   1 F= -.52218174E+03 E0= -.52218174E+03  d E =-.543207E-13  mag=    24.0000
  in kB      -2.82670    -3.07523    -5.52416     0.37080    -1.95640     0.58012
  largest force 8.8 meV/Å
point 5
DAV:  17    -0.522167599404E+03    0.16968E-05   -0.45067E-06  6576   0.217E-02
   1 F= -.52216760E+03 E0= -.52216760E+03  d E =-.144921E-12  mag=    24.0000
  in kB      -3.69604    -3.46306    -6.11687     0.26242    -2.27798     0.80670
  largest force 87.2 meV/Å
point 6
DAV:  26    -0.522181781702E+03   -0.15812E-05   -0.24969E-06  7604   0.220E-02
   1 F= -.52218178E+03 E0= -.52218178E+03  d E =-.176635E-78  mag=    24.0004
  in kB      -2.73379    -3.03330    -5.46293     0.38419    -1.91916     0.56444
  largest force 4.5 meV/Å
point 7
DAV:  14    -0.522181848082E+03   -0.16360E-06   -0.84016E-07  5672   0.118E-02
   1 F= -.52218185E+03 E0= -.52218185E+03  d E =-.123656E-13  mag=    24.0000
  in kB      -2.84812    -3.06646    -5.45476     0.41549    -1.89757     0.56984
  largest force 6.6 meV/Å
point 8
DAV:  14    -0.522181828232E+03   -0.34248E-07   -0.69369E-07  5336   0.106E-02
   1 F= -.52218183E+03 E0= -.52218183E+03  d E =-.128516E-12  mag=    24.0000
  in kB      -2.81937    -3.04611    -5.45099     0.41477    -1.89985     0.57456
  largest force 7.4 meV/Å
point 9
DAV:  14    -0.522181849674E+03   -0.10759E-06   -0.70596E-07  5288   0.105E-02
   1 F= -.52218185E+03 E0= -.52218185E+03  d E =-.459901E-12  mag=    24.0000
  in kB      -2.77265    -3.01546    -5.42353     0.40434    -1.90677     0.56971
  largest force 5.9 meV/Å
point 10
DAV:  14    -0.522181860212E+03   -0.20066E-06   -0.77286E-07  5144   0.117E-02
   1 F= -.52218186E+03 E0= -.52218186E+03  d E =-.111802E-11  mag=    24.0000
  in kB      -2.78865    -3.02394    -5.40411     0.40875    -1.90334     0.56876
  largest force 5.8 meV/Å
point 11
DAV:  14    -0.522181861106E+03   -0.17622E-07   -0.17011E-07  5120   0.582E-03
   1 F= -.52218186E+03 E0= -.52218186E+03  d E =-.224249E-11  mag=    24.0000
  in kB      -2.78781    -3.02139    -5.40243     0.40862    -1.90310     0.56854
  largest force 3.5 meV/Å
```

The last point's cell, positions and forces are:

```
  volume of cell :     1474.15
      direct lattice vectors                 reciprocal lattice vectors
     0.000000000 10.310970200  0.077332300     0.040978294  0.096914370  0.009295189
    -2.863780300  0.087014000 11.717881900     0.000050145 -0.000640175  0.085356664
    12.203333800 -5.155538300 -0.045835700     0.081956588 -0.000150231  0.020030816

 POSITION                                       TOTAL-FORCE (eV/Angst)
 -----------------------------------------------------------------------------------
      8.22410      5.42408     10.58635        -0.000569      0.000435     -0.000495
      0.38596      5.32616      4.13966         0.000287     -0.000270      0.000505
     -0.31663      0.18682      7.02435         0.000416     -0.000232      0.000157
     10.38420      0.19841      1.75334        -0.000285      0.000054     -0.000738
      5.31966      1.66074      7.91110        -0.000356     -0.000594     -0.000241
      2.98777      8.29099      7.19898        -0.000766     -0.000425     -0.000205
      6.74713     -1.27176      1.98799         0.000533     -0.000448     -0.000954
      5.01704      1.93840     11.70977        -0.000030     -0.001241     -0.000055
      2.59055      3.96779      9.70024         0.000268     -0.000572      0.000154
      6.44931     -1.44123      5.82406        -0.000375     -0.000979     -0.000054
      5.76086      5.40391      7.56147        -0.000229     -0.001130     -0.000365
      4.41354      2.40524      1.27392         0.000367     -0.000868     -0.000269
     10.46175      3.54052      1.60394        -0.000738     -0.000057      0.000192
      0.34779      8.67534      4.35754         0.000186     -0.000192      0.000431
      0.30949      1.98426      4.28924         0.000590     -0.000673     -0.000306
     10.42339     -3.15103      1.53517        -0.000342     -0.000062     -0.000121
      8.30026     -1.56296     10.32477        -0.000242      0.000094      0.000251
     -0.37721      3.53987      7.23631         0.000771     -0.000080     -0.000034
     -0.39245      7.17351      7.28583         0.000272     -0.000410     -0.000184
      8.28488      2.07030     10.37453        -0.000499     -0.000240      0.000620
      9.65659      5.35785      4.72636        -0.000422     -0.000147     -0.000615
     -1.04476      5.38134      9.99977         0.000516     -0.000005      0.000679
      1.11453      0.16582      1.16652         0.000499      0.000100      0.000703
      8.95262      0.22892      7.61108        -0.000456     -0.000179     -0.000330
      2.15116      0.22391     10.04553        -0.000172     -0.000233     -0.000630
      4.32185      6.98381      0.06916         0.000878     -0.000996     -0.000872
      4.02493      6.81345      3.90472         0.000024     -0.001084      0.000330
      6.35664      3.13221      4.61664         0.000371     -0.000622      0.000020
      3.57000      0.24438      4.17303         0.000019     -0.001570     -0.000414
      7.19886      5.29648      1.72250         0.000671      0.000153     -0.000040
      4.92035     -2.66619     10.41283         0.000615     -0.001265     -0.000123
      2.89136      3.69026      5.90336         0.000225     -0.001192     -0.001062
      8.99132      3.55146      7.42923        -0.001116      0.000101     -0.000069
     -1.12530      8.75195     10.18161         0.000544      0.000032     -0.000210
     -1.08353      2.05923     10.18184         0.001279      0.000041     -0.000560
      9.03221     -3.14095      7.42869         0.000030     -0.000483      0.000475
      9.71322     -1.62662      4.47443        -0.000809      0.000392     -0.000211
      1.03548      3.51759      1.38557         0.000784      0.000313     -0.000150
      1.05759      7.15061      1.41864         0.000821     -0.000794     -0.000258
      9.73499      2.00719      4.50729        -0.000442     -0.000324     -0.000278
     -0.70549      7.06259      2.98692        -0.000674      0.002912      0.000707
     -1.43010      8.78465      5.91805        -0.001849      0.001977      0.000154
     -2.13540      3.66042      8.80860         0.001526      0.001949      0.001022
     12.20149     -3.26085     -0.02501         0.001330      0.002972      0.001270
     10.04303      1.94934      8.80213        -0.002123      0.002388      0.001254
      9.34073      3.69321     11.73131         0.000493      0.002326      0.000783
     11.47597     -1.53832      2.90600        -0.000751      0.003152      0.000790
     10.76965     -3.23832      5.83347        -0.001959      0.002347      0.001045
      4.24731     -1.68235      5.23176        -0.000059     -0.001863      0.000526
      2.81585      2.15463     11.10657        -0.000200     -0.000992      0.000571
      6.52382      7.22321      0.66218         0.000613     -0.001182     -0.001915
      5.09337      3.47261      6.50330         0.000537     -0.000335     -0.000881
 -----------------------------------------------------------------------------------
    total drift:                               -0.009935      0.013399      0.009220
```

Strain 3 reversed is ε₃ = −1%, ε₄ = −1.5%.

```
point 1
DAV:  28    -0.522127014620E+03    0.13509E-05   -0.27861E-06  6804   0.248E-02
   1 F= -.52212701E+03 E0= -.52212701E+03  d E =-.824902E-16  mag=    24.0002
  in kB       1.49200     1.86290     6.31350     2.03306     6.37025    -1.25929
  largest force 394.2 meV/Å
point 2
DAV:  15    -0.522177050069E+03    0.84986E-06   -0.27312E-06  5960   0.227E-02
   1 F= -.52217705E+03 E0= -.52217705E+03  d E =-.835801E-17  mag=    24.0000
  in kB      -1.72487    -0.95773     1.34651    -0.63826     1.84404    -0.71579
  largest force 18.9 meV/Å
point 3
DAV:  11    -0.522177517807E+03    0.19966E-05   -0.18005E-05 10272   0.326E-02
   1 F= -.52217752E+03 E0= -.52217752E+03  d E =-.110356E-14  mag=    24.0000
  in kB      -1.53820    -0.98265     1.56492    -0.46166     2.06832    -0.70997
  largest force 6.5 meV/Å
point 4
DAV:  11    -0.522177543740E+03    0.43732E-06   -0.22143E-06  5920   0.194E-02
   1 F= -.52217754E+03 E0= -.52217754E+03  d E =-.296721E-13  mag=    24.0000
  in kB      -1.45143    -0.94342     1.55278    -0.39719     2.11106    -0.70841
  largest force 7.3 meV/Å
point 5
DAV:  14    -0.522177587581E+03   -0.27707E-06   -0.83940E-07  5144   0.110E-02
   1 F= -.52217759E+03 E0= -.52217759E+03  d E =-.104767E-11  mag=    24.0000
  in kB      -1.48893    -0.94261     1.52490    -0.43844     2.06108    -0.71036
  largest force 7.4 meV/Å
point 6
DAV:  14    -0.522177605052E+03   -0.14198E-06   -0.96377E-07  5120   0.131E-02
   1 F= -.52217761E+03 E0= -.52217761E+03  d E =-.123316E-10  mag=    24.0000
  in kB      -1.50285    -0.94840     1.52742    -0.46234     2.04844    -0.70576
  largest force 5.7 meV/Å
point 7
DAV:  14    -0.522177607246E+03   -0.16731E-06   -0.76908E-07  5096   0.113E-02
   1 F= -.52217761E+03 E0= -.52217761E+03  d E =-.154253E-64  mag=    24.0000
  in kB      -1.47818    -0.94784     1.53810    -0.43463     2.07643    -0.70447
  largest force 4.2 meV/Å
point 8
DAV:  14    -0.522177625972E+03   -0.46188E-07   -0.71607E-07  5096   0.109E-02
   1 F= -.52217763E+03 E0= -.52217763E+03  d E =-.460551E-63  mag=    24.0000
  in kB      -1.46392    -0.94816     1.52439    -0.42893     2.07051    -0.70829
  largest force 7.7 meV/Å
point 9
DAV:  14    -0.522177625423E+03   -0.12349E-06   -0.84423E-07  5072   0.114E-02
   1 F= -.52217763E+03 E0= -.52217763E+03  d E =-.969049E-62  mag=    24.0000
  in kB      -1.48103    -0.94488     1.52308    -0.44528     2.05936    -0.70923
  largest force 5.8 meV/Å
point 10
DAV:  14    -0.522177626033E+03   -0.10768E-07   -0.15970E-07  4904   0.574E-03
   1 F= -.52217763E+03 E0= -.52217763E+03  d E =-.586775E-61  mag=    24.0000
  in kB      -1.47924    -0.94260     1.52510    -0.44514     2.05934    -0.70906
  largest force 3.7 meV/Å
```

The last point's cell, positions and forces are:

```
  volume of cell :     1444.95
      direct lattice vectors                 reciprocal lattice vectors
    -0.000000000 10.310970200 -0.077332300     0.040978295  0.097066228  0.010952521
    -2.863780300 -0.087014000 11.485844700     0.000050145  0.000653109  0.087081139
    12.203333800 -5.155431900  0.031638500     0.081956588  0.000153266  0.020435502

 POSITION                                       TOTAL-FORCE (eV/Angst)
 -----------------------------------------------------------------------------------
      8.22883      5.23622     10.26615         0.000218      0.000780      0.000248
      0.38150      5.29690      4.01218        -0.000255     -0.000341     -0.001040
     -0.32211      0.11285      6.91502         0.000473     -0.001075     -0.000930
     10.38883      0.13896      1.68285        -0.000443      0.000422      0.000310
      5.30428      1.54761      7.71194        -0.000834     -0.000571      0.000131
      2.95595      8.15167      6.94747        -0.000797     -0.001269      0.000323
      6.73525     -1.24879      2.03525        -0.000815      0.001189      0.000859
      7.86411      1.85422      0.02079        -0.000619      0.000374      0.000050
      2.60750      3.82190      9.46813         0.000010      0.000803      0.000637
      6.43071     -1.57900      5.78712        -0.000117     -0.001358      0.001914
      5.76723      5.28945      7.35238         0.000062     -0.000687      0.000523
      4.38976      2.44802      1.26713        -0.000115      0.001037      0.000402
     10.45795      3.51603      1.54123        -0.000419      0.000130     -0.001356
      0.36001      8.62158      4.15796         0.000138      0.000124     -0.001338
      0.31379      1.92080      4.15472        -0.000030      0.000296      0.000546
     10.41105     -3.18589      1.53728         0.000129     -0.000450      0.000652
      8.29502     -1.72006     10.16015         0.001104      0.000421     -0.000246
     -0.36119      3.44232      7.05084         0.000628     -0.000343     -0.000204
     -0.38763      7.06929      7.02084        -0.000216      0.000019     -0.000130
      8.26873      1.90696     10.13062         0.000415      0.000071     -0.000443
      9.65659      5.25231      4.52518         0.000047      0.000897      0.000049
     -1.04917      5.26602      9.75346         0.000614     -0.000118     -0.000380
      1.11497      0.18411      1.16985        -0.000041     -0.000770     -0.000510
      8.95666      0.08319      7.42772         0.000219      0.000384      0.000248
      2.14237      0.08018      9.82388        -0.000818      0.000109      0.000725
      1.47695      6.94609     11.39294        -0.000224      0.001454     -0.000158
      4.03532      6.70426      3.65903        -0.000134     -0.001622      0.000717
      6.38272      3.00706      4.42523        -0.000144     -0.001485     -0.000108
      3.57927      0.13552      4.10251         0.000094     -0.000983      0.000465
      7.19180      5.31918      1.59369        -0.000699      0.000477      0.000749
      4.95131     -2.78463     10.23399         0.000404      0.001434      0.000884
      2.90877      3.59922      5.67310        -0.000204     -0.000178      0.000701
      8.97818      3.43277      7.24647         0.000660     -0.000085     -0.000681
     -1.11312      8.61420      9.86229        -0.000502      0.000118     -0.000338
     -1.07124      1.91630      9.93441        -0.000097     -0.000106      0.001106
      9.01984     -3.26455      7.31813         0.000780     -0.000345      0.000917
      9.70139     -1.70311      4.42677        -0.000143      0.000128      0.000083
      1.04796      3.51137      1.32050        -0.000790      0.000135      0.000497
      1.06948      7.13925      1.26861        -0.000459     -0.000190     -0.000455
      9.72236      1.92467      4.37459         0.000122      0.000109     -0.000274
     -0.70123      7.01038      2.81132        -0.001389      0.000223     -0.002269
     10.76789      3.54697      5.71567         0.001133     -0.000917     -0.002012
     -2.13556      3.53768      8.59100         0.003457     -0.000342      0.001333
     -2.86084      1.80186     11.46516        -0.000008      0.000605      0.001610
     10.04266      1.81109      8.58997         0.000814      0.000924     -0.001094
      0.00009      8.77206     -0.05911        -0.000418     -0.000364     -0.002710
     11.47175     -1.57492      2.88389        -0.001560     -0.000744      0.000517
     10.77107     -3.33571      5.75449         0.001828      0.000725      0.001630
      4.23883     -1.80117      5.15560        -0.000203     -0.000082     -0.000870
      2.80844      2.01117     10.88162        -0.000076      0.000626     -0.000577
      6.53215      7.25553      0.54006        -0.000486      0.000603     -0.000067
      5.10117      3.35706      6.29723        -0.000296     -0.000191     -0.000637
 -----------------------------------------------------------------------------------
    total drift:                               -0.002434     -0.019868     -0.009158
```

Strain 4 is ε₅ = 1.5%, ε₆ = 1.5%.

```
point 1
DAV:  26    -0.522142089470E+03    0.10992E-05   -0.29395E-06  7616   0.255E-02
   1 F= -.52214209E+03 E0= -.52214209E+03  d E =-.214994E-28  mag=    24.0002
  in kB      -1.47473    -3.87271    -0.04345    -3.84528    -1.84231    -5.96500
  largest force 364.2 meV/Å
point 2
DAV:  18    -0.522200061116E+03    0.24318E-05   -0.30956E-06  5592   0.267E-02
   1 F= -.52220006E+03 E0= -.52220006E+03  d E =-.617668E-19  mag=    24.0000
  in kB      -2.22758    -1.36351    -0.96225     0.11820     0.81533    -0.15981
  largest force 32.4 meV/Å
point 3
DAV:  11    -0.522201171132E+03    0.60669E-06   -0.24744E-06  6000   0.192E-02
   1 F= -.52220117E+03 E0= -.52220117E+03  d E =-.403568E-13  mag=    24.0000
  in kB      -2.37261    -1.72148    -1.10189    -0.35413     0.42354    -0.60725
  largest force 9.6 meV/Å
point 4
DAV:  13    -0.522201120733E+03   -0.20354E-06   -0.23008E-06  5784   0.160E-02
   1 F= -.52220112E+03 E0= -.52220112E+03  d E =-.341808E-12  mag=    24.0000
  in kB      -2.33859    -1.78761    -1.10652    -0.58214     0.31499    -0.83490
  largest force 10.4 meV/Å
point 5
DAV:  14    -0.522201056251E+03   -0.26490E-06   -0.11660E-06  5336   0.128E-02
   1 F= -.52220106E+03 E0= -.52220106E+03  d E =-.631783E-12  mag=    24.0000
  in kB      -2.30284    -1.71459    -1.07095    -0.50487     0.41508    -0.76415
  largest force 6.7 meV/Å
point 6
DAV:  27    -0.522201053906E+03   -0.13573E-05   -0.10939E-05  8824   0.231E-02
   1 F= -.52220105E+03 E0= -.52220105E+03  d E =-.557625E-20  mag=    24.0000
  in kB      -2.31614    -1.73099    -1.08762    -0.50256     0.41775    -0.76282
  largest force 7.4 meV/Å
point 7
DAV:  14    -0.522201298592E+03   -0.11081E-05   -0.66375E-06  7200   0.182E-02
   1 F= -.52220130E+03 E0= -.52220130E+03  d E =-.273354E-13  mag=    24.0000
  in kB      -2.25910    -1.67253    -1.05885    -0.42857     0.42659    -0.68995
  largest force 5.4 meV/Å
point 8
DAV:  14    -0.522200897187E+03   -0.35870E-06   -0.18433E-06  5568   0.158E-02
   1 F= -.52220090E+03 E0= -.52220090E+03  d E =-.123940E-12  mag=    24.0000
  in kB      -2.33401    -1.70463    -1.11529    -0.38338     0.41897    -0.67932
  largest force 9.9 meV/Å
point 9
DAV:  14    -0.522201270568E+03   -0.61314E-06   -0.47732E-06  5836   0.171E-02
   1 F= -.52220127E+03 E0= -.52220127E+03  d E =-.132885E-11  mag=    24.0000
  in kB      -2.29689    -1.68900    -1.07745    -0.41172     0.42188    -0.69339
  largest force 11.7 meV/Å
point 10
DAV:  14    -0.522201305807E+03   -0.87755E-07   -0.61333E-07  5288   0.108E-02
   1 F= -.52220131E+03 E0= -.52220131E+03  d E =-.272214E-11  mag=    24.0000
  in kB      -2.32675    -1.70365    -1.08598    -0.40922     0.42561    -0.69621
  largest force 10.2 meV/Å
point 11
DAV:  26    -0.522201299294E+03   -0.13444E-05   -0.62452E-06  8448   0.289E-02
   1 F= -.52220130E+03 E0= -.52220130E+03  d E =-.373424E-17  mag=    24.0007
  in kB      -2.21341    -1.63579    -1.01987    -0.42788     0.42773    -0.68816
  largest force 2.4 meV/Å
point 12
DAV:  14    -0.522201298246E+03   -0.14727E-07   -0.47939E-07  5624   0.800E-03
   1 F= -.52220130E+03 E0= -.52220130E+03  d E =-.790304E-79  mag=    24.0000
  in kB      -2.26362    -1.67295    -1.06043    -0.42795     0.42754    -0.68973
  largest force 3.1 meV/Å
```

The last point's cell, positions and forces are:

```
  volume of cell :     1459.47
      direct lattice vectors                 reciprocal lattice vectors
     0.077332300 10.310970200 -0.000000000     0.040179571  0.096682737  0.009813652
    -2.776766300 -0.021478400 11.580384900    -0.000596463  0.000004473  0.086209903
    12.164614400 -5.063960100  0.084426400     0.081814068 -0.000613606  0.019616392

 POSITION                                       TOTAL-FORCE (eV/Angst)
 -----------------------------------------------------------------------------------
      8.34643      5.41083     10.50133        -0.002279      0.000530     -0.000206
      0.45466      5.30134      4.06213         0.002251     -0.000970      0.001059
     -0.26774      0.13118      6.95336         0.001565      0.000848      0.000080
     10.40007      0.26253      1.81218        -0.001505      0.000081     -0.000990
      5.38653      1.64979      7.84847        -0.000190     -0.000461      0.001153
      3.05849      8.24729      7.10286         0.001095      0.000873      0.000147
      6.72451     -1.21477      2.05571        -0.000460      0.000322      0.000841
      5.12078      1.87432     11.63334         0.000714     -0.000780      0.000414
      2.69725      3.90474      9.60700        -0.000262      0.000427     -0.001917
      6.45907     -1.47936      5.86516        -0.000366     -0.000354     -0.001460
      5.83309      5.38986      7.48221        -0.000143      0.001237      0.001496
      4.43182      2.46947      1.32182        -0.001851     -0.000860      0.002336
     10.49230      3.62205      1.66573        -0.001192      0.000335     -0.000013
      0.45323      8.63590      4.23588         0.000765      0.000839      0.000230
      0.36357      1.94246      4.20894         0.001007      0.000486      0.001129
     10.40215     -3.07230      1.63850        -0.000954     -0.000995     -0.000497
      8.36064     -1.55496     10.33326        -0.002017      0.000351     -0.000903
     -0.28876      3.46963      7.12685         0.002287     -0.000691      0.000353
     -0.28194      7.09676      7.12133         0.001088     -0.000374      0.001066
      8.36785      2.07192     10.32823        -0.002069     -0.000547     -0.000751
      9.73273      5.39841      4.71215        -0.000905     -0.000211      0.000232
     -0.93211      5.30396      9.85395         0.002946      0.000402      0.000339
      1.12288      0.16511      1.16214         0.001241     -0.000703      0.000427
      9.01103      0.23794      7.60087        -0.002742      0.000047     -0.000855
      2.24757      0.16459      9.97146         0.000153     -0.001135     -0.001511
      1.62007      7.03210     11.59130        -0.000194      0.000145      0.001497
      4.13282      6.78688      3.82028        -0.000317     -0.001609     -0.000389
      6.42483      3.10648      4.55165         0.000739      0.001336     -0.001822
      3.60300      0.21609      4.17294        -0.000723      0.000451      0.000462
      7.25292      5.35619      1.70181         0.001271     -0.001482      0.000003
      5.02053     -2.69574     10.35271        -0.000896     -0.000195     -0.000193
      2.95957      3.67694      5.82310        -0.000533      0.000140     -0.000963
      9.06312      3.57868      7.42207        -0.000798     -0.000104     -0.000554
     -0.97576      8.65825      9.98948         0.002254     -0.000132      0.001064
     -0.98430      1.96362     10.03295         0.001901     -0.000492      0.000267
      9.05439     -3.11586      7.46501        -0.002009     -0.000634     -0.000690
      9.72722     -1.56814      4.55030        -0.001036     -0.000773     -0.000431
      1.07764      3.50458      1.34371         0.001607     -0.000243      0.001242
      1.12812      7.13174      1.32432         0.001110      0.000913      0.000282
      9.77718      2.05947      4.53055        -0.001361      0.000590     -0.000582
     -0.62840      7.03114      2.88856        -0.000614      0.001209     -0.000535
     10.84166      3.67227      5.87271         0.000524      0.001043     -0.001984
     -2.04447      3.58641      8.68990         0.000255     -0.000363      0.000098
     12.17833     -3.17283      0.08609        -0.001977      0.000528      0.001275
     10.12324      1.95534      8.76487        -0.000437      0.000972     -0.001525
     -2.71025      8.74720     11.57789         0.001103      0.000969      0.000025
     11.48327     -1.46743      2.98579         0.000852     -0.000217      0.001306
     10.78900     -3.20525      5.87681         0.001144     -0.000021     -0.000504
      4.26740     -1.71396      5.23357        -0.000676     -0.001253      0.001384
      2.92292      2.09742     11.02108        -0.001447     -0.000653     -0.000965
      6.58882      7.28669      0.64181         0.001255      0.001108     -0.000370
      5.15818      3.45625      6.43377         0.000826      0.000069      0.000404
 -----------------------------------------------------------------------------------
    total drift:                               -0.007908     -0.003696     -0.002541
```

Strain 4 reversed is ε₅ = −1.5%, ε₆ = −1.5%.

```
point 1
DAV:  26    -0.522141282831E+03   -0.17199E-05   -0.26074E-06  7572   0.215E-02
   1 F= -.52214128E+03 E0= -.52214128E+03  d E =-.134996E-14  mag=    24.0000
  in kB      -2.31302     0.06193    -3.61727     4.01526     2.02640     5.85013
  largest force 355.0 meV/Å
point 2
DAV:  17    -0.522199927530E+03    0.71251E-06   -0.67944E-06  6392   0.298E-02
   1 F= -.52219993E+03 E0= -.52219993E+03  d E =-.682112E-18  mag=    24.0000
  in kB      -1.53285    -2.50263    -2.86300     0.23309    -0.56219     0.25076
  largest force 23.4 meV/Å
point 3
DAV:   8    -0.522200631335E+03   -0.79829E-06   -0.68775E-06  8880   0.263E-02
   1 F= -.52220063E+03 E0= -.52220063E+03  d E =-.973983E-15  mag=    24.0000
  in kB      -1.97757    -2.41233    -3.06926     0.41652    -0.43755     0.70571
  largest force 6.4 meV/Å
point 4
DAV:  11    -0.522200313212E+03    0.83752E-06   -0.53236E-06  6704   0.256E-02
   1 F= -.52220031E+03 E0= -.52220031E+03  d E =-.941910E-14  mag=    24.0000
  in kB      -2.12420    -2.32358    -3.13337     0.60468    -0.34276     0.95546
  largest force 13.3 meV/Å
point 5
DAV:  14    -0.522200656354E+03   -0.36990E-06   -0.22199E-06  5448   0.171E-02
   1 F= -.52220066E+03 E0= -.52220066E+03  d E =-.854249E-13  mag=    24.0000
  in kB      -1.96534    -2.36284    -3.04916     0.50674    -0.38655     0.77918
  largest force 13.1 meV/Å
point 6
DAV:  14    -0.522200555438E+03   -0.25253E-06   -0.18281E-06  5232   0.173E-02
   1 F= -.52220056E+03 E0= -.52220056E+03  d E =-.105240E-11  mag=    24.0000
  in kB      -1.92825    -2.31656    -3.02288     0.62293    -0.32074     0.87556
  largest force 9.5 meV/Å
point 7
DAV:  27    -0.522200623094E+03    0.63678E-06   -0.23191E-05 10176   0.333E-02
   1 F= -.52220062E+03 E0= -.52220062E+03  d E =-.624580E-25  mag=    24.0007
  in kB      -2.00450    -2.44421    -3.09824     0.41808    -0.44309     0.70093
  largest force 5.5 meV/Å
point 8
DAV:  14    -0.522200655446E+03   -0.13835E-06   -0.71222E-07  5648   0.106E-02
   1 F= -.52220066E+03 E0= -.52220066E+03  d E =-.341066E-79  mag=    24.0000
  in kB      -1.85297    -2.32547    -2.96354     0.49522    -0.41589     0.74009
  largest force 3.8 meV/Å
point 9
DAV:  14    -0.522200453899E+03    0.17689E-05   -0.14241E-05  8544   0.120E-02
   1 F= -.52220045E+03 E0= -.52220045E+03  d E =-.363701E-16  mag=    24.0000
  in kB      -1.79495    -2.28405    -2.93370     0.56844    -0.39322     0.78472
  largest force 7.1 meV/Å
point 10
DAV:  14    -0.522200653711E+03    0.39043E-06   -0.13930E-06  5304   0.119E-02
   1 F= -.52220065E+03 E0= -.52220065E+03  d E =-.573818E-15  mag=    24.0000
  in kB      -1.89142    -2.34603    -2.99489     0.50143    -0.41207     0.74368
  largest force 9.3 meV/Å
point 11
DAV:  14    -0.522200612369E+03   -0.23268E-06   -0.10409E-06  5240   0.135E-02
   1 F= -.52220061E+03 E0= -.52220061E+03  d E =-.507945E-14  mag=    24.0000
  in kB      -2.00344    -2.42293    -3.06478     0.48783    -0.41926     0.73734
  largest force 9.3 meV/Å
point 12
DAV:  14    -0.522200588830E+03   -0.23367E-06   -0.12744E-06  5240   0.145E-02
   1 F= -.52220059E+03 E0= -.52220059E+03  d E =-.377012E-13  mag=    24.0000
  in kB      -1.98586    -2.42324    -3.05639     0.48704    -0.41864     0.74237
  largest force 4.3 meV/Å
point 13
DAV:  14    -0.522200285618E+03    0.20240E-06   -0.19596E-06  5512   0.120E-02
   1 F= -.52220029E+03 E0= -.52220029E+03  d E =-.175676E-12  mag=    24.0000
  in kB      -1.90662    -2.40816    -3.01050     0.47519    -0.42160     0.74948
  largest force 7.0 meV/Å
point 14
DAV:  14    -0.522200571355E+03   -0.81753E-07   -0.16668E-06  5232   0.137E-02
   1 F= -.52220057E+03 E0= -.52220057E+03  d E =-.505460E-12  mag=    24.0000
  in kB      -1.91104    -2.38689    -3.00250     0.47813    -0.42049     0.74016
  largest force 12.2 meV/Å
point 15
DAV:  14    -0.522200579701E+03   -0.21279E-06   -0.89835E-07  5256   0.111E-02
   1 F= -.52220058E+03 E0= -.52220058E+03  d E =-.104942E-11  mag=    24.0000
  in kB      -1.77512    -2.32538    -2.91561     0.45694    -0.42690     0.73369
  largest force 10.3 meV/Å
point 16
DAV:  14    -0.522200645129E+03   -0.10047E-06   -0.93831E-07  5160   0.125E-02
   1 F= -.52220065E+03 E0= -.52220065E+03  d E =-.291393E-11  mag=    24.0000
  in kB      -1.97079    -2.41257    -3.03373     0.49008    -0.41188     0.73418
  largest force 5.6 meV/Å
point 17
DAV:  26    -0.522200652956E+03   -0.14376E-05   -0.22319E-05 10600   0.303E-02
   1 F= -.52220065E+03 E0= -.52220065E+03  d E =-.125773E-14  mag=    24.0005
  in kB      -1.89655    -2.35934    -2.99991     0.49558    -0.41325     0.73568
  largest force 4.9 meV/Å
point 18
DAV:  14    -0.522200655290E+03   -0.36147E-07   -0.33071E-07  5672   0.766E-03
   1 F= -.52220066E+03 E0= -.52220066E+03  d E =-.120502E-17  mag=    24.0000
  in kB      -1.86263    -2.33176    -2.97129     0.49565    -0.41319     0.73858
  largest force 4.2 meV/Å
```

The last point's cell, positions and forces are:

```
  volume of cell :     1459.47
      direct lattice vectors                 reciprocal lattice vectors
    -0.077332300 10.310970200  0.000000000     0.041786238  0.097297481  0.010428395
    -2.950794300  0.021478400 11.623341700     0.000696764  0.000005226  0.086210655
    12.242053200 -5.247010100 -0.098623600     0.082117551  0.000615882  0.020845879

 POSITION                                       TOTAL-FORCE (eV/Angst)
 -----------------------------------------------------------------------------------
      8.10878      5.25017     10.35175        -0.003553      0.000008     -0.001913
      0.31129      5.32135      4.09031         0.003420      0.000252      0.001805
     -0.37304      0.16956      6.98547         0.003408      0.000067      0.001720
     10.37404      0.07667      1.62347        -0.003246     -0.000006     -0.001852
      5.23835      1.55470      7.77320        -0.001337     -0.000731      0.000333
      2.87732      8.20143      7.04273         0.001176     -0.000407      0.001315
      6.76532     -1.31380      1.96772        -0.000969      0.000812      0.000415
      7.85079      1.80469     -0.04943        -0.000940     -0.000187     -0.000245
      2.50072      3.88612      9.56075         0.001389      0.000876     -0.000568
      6.41663     -1.54410      5.74841        -0.000836      0.000313     -0.000336
      5.69851      5.29915      7.43163        -0.001329      0.000998      0.000233
      4.38112      2.39169      1.22190         0.000964      0.000153      0.002004
     10.42907      3.43716      1.48204        -0.003396      0.000185     -0.000270
      0.25310      8.66148      4.28023         0.003777      0.000695      0.000536
      0.25785      1.96164      4.23233         0.003620     -0.000515      0.000469
     10.43345     -3.26359      1.43345        -0.003693     -0.000760     -0.000616
      8.23550     -1.72606     10.15173        -0.003418      0.000571     -0.000795
     -0.45165      3.51302      7.15786         0.003927      0.001007      0.000253
     -0.49899      7.14627      7.18565         0.003758     -0.000139      0.000495
      8.18750      1.90616     10.17923        -0.003466     -0.001429     -0.000512
      9.58020      5.21144      4.53876        -0.003308     -0.000348     -0.002091
     -1.16281      5.34291      9.89942         0.002984      0.000795      0.001848
      1.10672      0.18657      1.17482         0.003110      0.000388      0.002051
      8.89951      0.07631      7.43766        -0.003545     -0.000618     -0.001831
      2.03918      0.14137      9.90127         0.001020     -0.000744     -0.000411
      1.31981      6.98323     11.58661         0.000721     -0.000371      0.000334
      3.91973      6.73330      3.74528         0.000970     -0.000776     -0.000377
      6.30632      3.02755      4.48765        -0.000972     -0.000137     -0.001605
      3.54528      0.16692      4.10131         0.001065      0.001081     -0.000270
      7.14125      5.25234      1.61283        -0.001331     -0.000796      0.000223
      4.85933     -2.76039     10.29478        -0.000790      0.000602     -0.001847
      2.83690      3.61341      5.76120         0.001053      0.000049     -0.000267
      8.90683      3.40730      7.25602        -0.003405      0.000351     -0.000565
     -1.26231      8.70788     10.05567         0.004006      0.000438      0.000407
     -1.17116      2.01185     10.08112         0.003447     -0.000155      0.000385
      8.99737     -3.28803      7.28082        -0.004182     -0.000405     -0.000330
      9.68696     -1.76094      4.34953        -0.003948      0.000956     -0.000456
      1.00566      3.52612      1.36108         0.003677      0.000752      0.000340
      0.99881      7.15834      1.36411         0.003496     -0.000745      0.000166
      9.68031      1.87215      4.35313        -0.003557     -0.000775     -0.000703
     -0.77861      7.04264      2.91081        -0.000454      0.000074      0.000076
     10.69853      3.50416      5.71626         0.000514     -0.000465     -0.000073
     -2.22664      3.61246      8.70862        -0.000532      0.000047      0.000702
     -2.96266      1.91553     11.62112         0.000275      0.000287      0.000417
      9.96258      1.80617      8.62851        -0.000357     -0.000206      0.000636
     -0.06405      8.76596      0.00450         0.000054     -0.000329      0.000164
     11.46429     -1.64499      2.80312        -0.000145     -0.000209      0.000133
     10.75044     -3.36824      5.70927         0.000210     -0.000453      0.000427
      4.21417     -1.76640      5.15437         0.001554      0.000034      0.000656
      2.70334      2.06944     10.96579         0.001618     -0.000249      0.000385
      6.47243      7.18534      0.55909        -0.000981     -0.000131     -0.000506
      5.03411      3.37086      6.36775        -0.001523      0.000295     -0.000487
 -----------------------------------------------------------------------------------
    total drift:                               -0.009439     -0.026544      0.005079
```

### From the stresses to their changes

With a finite basis, VASP's normal stresses carry an offset, which its energies don't, and which falls as one over the volume. It can be read from any strain that changes the volume, provided that both its cells settled and stayed in the same state. Between the two signs, Simpson's rule gives the work per volume as (σ₊ + 4σ₀ + σ₋)·ε/3, and the excess of that over the rise in energy per volume, divided by the change in relative volume, is the offset.

| strain | work (MPa) | rise in energy (MPa) | change in relative volume | offset (GPa) |
| --- | --- | --- | --- | --- |
| 1 | 4.17 | -0.09 | 0.020 | 0.213 |
| 2 | 4.02 | -0.40 | 0.020 | 0.221 |
| 3 | 3.99 | -0.46 | 0.020 | 0.223 |

Their median, 0.221 GPa, times the unstrained volume over the cell's own, is taken off every normal stress from here on. The values span 0.010 GPa. That leaves the unstrained cell with a stress of -0.006 -0.015 -0.013 0.000 0.002 0.000 GPa.

Strain 1. Less the offset, the relaxed stress is 0.145 0.008 0.045 0.000 0.014 0.000 GPa, and the opposite strain's -0.201 -0.054 -0.086 0.000 -0.007 0.000. Half their difference is 0.173 0.031 0.065 0.000 0.011 0.000 GPa. From the first points, with the atoms clamped, it is 0.901 0.222 0.355 0.000 -0.029 0.000 GPa. The atoms relaxed away from where the strain put them. Taking half the difference between the two signs, the root mean square and the largest shift of each element are, in mÅ: Cl 14.4 and 20.5; Cr 1.5 and 2.0; Sn 10.0 and 10.2.

Strain 2. Less the offset, the relaxed stress is 0.031 0.358 0.089 0.000 -0.018 0.000 GPa, and the opposite strain's -0.038 -0.420 -0.125 0.000 0.026 0.000. Half their difference is 0.035 0.389 0.107 0.000 -0.022 0.000 GPa. From the first points, with the atoms clamped, it is 0.223 0.955 0.368 0.000 0.130 0.000 GPa. The atoms relaxed away from where the strain put them. Taking half the difference between the two signs, the root mean square and the largest shift of each element are, in mÅ: Cl 15.0 and 32.5; Cr 4.2 and 4.7; Sn 14.4 and 14.7.

Strain 3. Less the offset, the relaxed stress is 0.060 0.083 0.321 0.190 -0.057 -0.041 GPa, and the opposite strain's -0.076 -0.129 -0.376 -0.206 0.071 0.045. Half their difference is 0.068 0.106 0.349 0.198 -0.064 -0.043 GPa. From the first points, with the atoms clamped, it is 0.348 0.362 0.807 0.613 -0.121 0.193 GPa. The atoms relaxed away from where the strain put them. Taking half the difference between the two signs, the root mean square and the largest shift of each element are, in mÅ: Cl 23.1 and 43.8; Cr 7.5 and 8.4; Sn 19.2 and 21.1.

Strain 4. Less the offset, the relaxed stress is 0.005 -0.054 -0.115 -0.043 0.069 0.043 GPa, and the opposite strain's -0.035 0.012 0.076 0.041 -0.074 -0.050. Half their difference is 0.020 -0.033 -0.096 -0.042 0.071 0.046 GPa. From the first points, with the atoms clamped, it is -0.042 0.197 -0.179 0.193 0.591 0.393 GPa. The atoms relaxed away from where the strain put them. Taking half the difference between the two signs, the root mean square and the largest shift of each element are, in mÅ: Cl 24.9 and 36.9; Cr 5.3 and 7.4; Sn 11.9 and 15.2.

### Checks

The energies give a second estimate of each strain's stiffness, ε·Cε/|ε|², which owes nothing to the stresses. It can be much noisier, since the number of plane waves changes in steps with the cell, and so is only a check against gross errors. The sag is the work done on a cell, by the trapezoid rule, less its rise in energy, as a mean over the two signs. It is near zero if the response is linear, and large if the atoms or electrons fell into another state.

| strain | stiffness from the stresses (GPa) | from the energies (GPa) | mean sag (meV/atom) | largest shift of an atom (mÅ) | largest stress that the fit misses (GPa) |
| --- | --- | --- | --- | --- | --- |
| 1 | 17.3 | 15.9 | 0.013 | 23.3 | 0.002 |
| 2 | 38.9 | 38.2 | 0.006 | 37.3 | 0.002 |
| 3 | 19.9 | 19.3 | 0.015 | 44.6 | 0.001 |
| 4 | 3.9 | 3.6 | 0.012 | 37.4 | 0.001 |

To test the k-mesh, strain 1's relaxed cells were calculated again on a 3×2×2 mesh, without relaxing further. Less the offset, the stress came out, in GPa, as:

```
strain 1          0.1488 0.0114 0.0474 0.0000 0.0146 0.0000
strain 1 reversed -0.1992 -0.0514 -0.0846 0.0000 -0.0066 0.0000
```

Divided by the strain's smallest component, 1%, the change in half their difference moves a constant by at most 0.06 GPa.

To test the strain's size, strain 4 was repeated at half of it.

For ε₅ = 0.75%, ε₆ = 0.75%, the points were:

```
point 1
DAV:  27    -0.522191936097E+03    0.79288E-06   -0.30776E-06  7520   0.196E-02
   1 F= -.52219194E+03 E0= -.52219194E+03  d E =-.388230E-13  mag=    24.0004
  in kB      -1.93523    -3.04560    -1.15951    -1.94499    -0.94143    -2.99170
  largest force 180.2 meV/Å
point 2
DAV:  16    -0.522206505060E+03   -0.16856E-05   -0.21249E-05  8336   0.252E-02
   1 F= -.52220651E+03 E0= -.52220651E+03  d E =-.128066E-17  mag=    24.0000
  in kB      -2.28602    -1.73648    -1.54559     0.00604     0.37637    -0.13867
  largest force 11.9 meV/Å
point 3
DAV:   8    -0.522206717985E+03    0.60303E-07   -0.30723E-06  6680   0.186E-02
   1 F= -.52220672E+03 E0= -.52220672E+03  d E =-.303086E-16  mag=    24.0000
  in kB      -2.29939    -1.86655    -1.59463    -0.16105     0.24328    -0.30542
  largest force 6.3 meV/Å
point 4
DAV:  12    -0.522206168962E+03    0.81499E-06   -0.13760E-06  5696   0.131E-02
   1 F= -.52220617E+03 E0= -.52220617E+03  d E =-.343737E-15  mag=    24.0000
  in kB      -2.28288    -2.04809    -1.61137    -0.48656     0.02900    -0.68534
  largest force 19.2 meV/Å
point 5
DAV:  14    -0.522206726717E+03   -0.12276E-06   -0.14644E-06  5408   0.124E-02
   1 F= -.52220673E+03 E0= -.52220673E+03  d E =-.319205E-14  mag=    24.0000
  in kB      -2.27578    -1.89747    -1.57856    -0.24859     0.18455    -0.41774
  largest force 7.0 meV/Å
point 6
DAV:  14    -0.522206715505E+03   -0.79621E-07   -0.77035E-07  5192   0.119E-02
   1 F= -.52220672E+03 E0= -.52220672E+03  d E =-.106430E-13  mag=    24.0000
  in kB      -2.24907    -1.91114    -1.57532    -0.29792     0.16108    -0.47938
  largest force 7.1 meV/Å
point 7
DAV:  14    -0.522206634912E+03   -0.14227E-05   -0.99180E-06  6432   0.141E-02
   1 F= -.52220663E+03 E0= -.52220663E+03  d E =-.368054E-13  mag=    24.0000
  in kB      -2.26827    -1.90427    -1.57962    -0.28146     0.19204    -0.44518
  largest force 5.7 meV/Å
point 8
DAV:  14    -0.522206281115E+03   -0.26997E-06   -0.17117E-06  5488   0.158E-02
   1 F= -.52220628E+03 E0= -.52220628E+03  d E =-.122293E-12  mag=    24.0000
  in kB      -2.30054    -1.86040    -1.57733    -0.19602     0.26856    -0.31245
  largest force 6.2 meV/Å
point 9
DAV:  14    -0.522206606515E+03   -0.12421E-05   -0.97842E-06  6524   0.139E-02
   1 F= -.52220661E+03 E0= -.52220661E+03  d E =-.133812E-12  mag=    24.0000
  in kB      -2.29013    -1.86269    -1.58614    -0.20431     0.24837    -0.33347
  largest force 10.2 meV/Å
point 10
DAV:  27    -0.522206634761E+03    0.24737E-05   -0.13639E-05  9208   0.237E-02
   1 F= -.52220663E+03 E0= -.52220663E+03  d E =-.870817E-16  mag=    24.0003
  in kB      -2.28123    -1.88855    -1.56640    -0.28065     0.19272    -0.45225
  largest force 6.0 meV/Å
point 11
DAV:  14    -0.522206736137E+03   -0.50466E-07   -0.11358E-06  5640   0.125E-02
   1 F= -.52220674E+03 E0= -.52220674E+03  d E =-.348430E-79  mag=    24.0000
  in kB      -2.32216    -1.90259    -1.60122    -0.21482     0.22083    -0.38076
  largest force 4.7 meV/Å
point 12
DAV:  18    -0.522175981389E+03    0.24634E-05   -0.82267E-06  7080   0.167E-02
   1 F= -.52217598E+03 E0= -.52217598E+03  d E =-.681929E-17  mag=    24.0000
  in kB      -3.33412    -2.20439    -2.18646     0.55456     0.61315     0.26013
  largest force 102.5 meV/Å
point 13
DAV:  27    -0.522206736005E+03   -0.21745E-05   -0.11650E-05  9120   0.251E-02
   1 F= -.52220674E+03 E0= -.52220674E+03  d E =-.673442E-13  mag=    24.0002
  in kB      -2.27148    -1.84865    -1.55150    -0.21468     0.22199    -0.38005
  largest force 2.4 meV/Å
point 14
DAV:  14    -0.522206736116E+03   -0.57094E-07   -0.30427E-07  5600   0.646E-03
   1 F= -.52220674E+03 E0= -.52220674E+03  d E =-.659765E-19  mag=    24.0000
  in kB      -2.32172    -1.90064    -1.60218    -0.21475     0.22222    -0.37922
  largest force 3.0 meV/Å
```

For ε₅ = −0.75%, ε₆ = −0.75%, the points were:

```
point 1
DAV:  27    -0.522191749731E+03   -0.92016E-06   -0.35060E-06  7176   0.203E-02
   1 F= -.52219175E+03 E0= -.52219175E+03  d E =-.683479E-19  mag=    24.0002
  in kB      -2.31701    -1.06995    -2.93300     1.99032     0.99114     2.92491
  largest force 179.7 meV/Å
point 2
DAV:  17    -0.522206481180E+03    0.96186E-06   -0.36095E-06  5752   0.226E-02
   1 F= -.52220648E+03 E0= -.52220648E+03  d E =-.204173E-16  mag=    24.0000
  in kB      -1.82025    -2.21131    -2.43766     0.08342    -0.29752     0.10454
  largest force 13.0 meV/Å
point 3
DAV:   8    -0.522206664662E+03   -0.43358E-06   -0.24187E-06  6296   0.186E-02
   1 F= -.52220666E+03 E0= -.52220666E+03  d E =-.112302E-14  mag=    24.0000
  in kB      -2.09555    -2.25477    -2.59716     0.18504    -0.21919     0.28108
  largest force 4.7 meV/Å
point 4
DAV:  15    -0.522205071301E+03   -0.15416E-05   -0.16403E-05  8984   0.283E-02
   1 F= -.52220507E+03 E0= -.52220507E+03  d E =-.932320E-13  mag=    24.0000
  in kB      -2.72525    -2.18883    -2.86493     0.52495     0.03500     0.81178
  largest force 31.4 meV/Å
point 5
DAV:  27    -0.522206656522E+03    0.15693E-05   -0.86125E-06  8352   0.311E-02
   1 F= -.52220666E+03 E0= -.52220666E+03  d E =-.114044E-23  mag=    24.0005
  in kB      -2.13624    -2.30493    -2.64767     0.18751    -0.22073     0.28552
  largest force 4.9 meV/Å
point 6
DAV:  14    -0.522206682361E+03   -0.11413E-06   -0.62336E-07  5672   0.103E-02
   1 F= -.52220668E+03 E0= -.52220668E+03  d E =-.933422E-80  mag=    24.0000
  in kB      -1.96464    -2.14048    -2.49219     0.24525    -0.20135     0.34740
  largest force 4.8 meV/Å
point 7
DAV:  14    -0.522206663358E+03    0.12762E-07   -0.67669E-07  5336   0.112E-02
   1 F= -.52220666E+03 E0= -.52220666E+03  d E =-.341087E-20  mag=    24.0000
  in kB      -1.99632    -2.15481    -2.51311     0.26487    -0.19631     0.35874
  largest force 5.5 meV/Å
point 8
DAV:  14    -0.522206694281E+03    0.84103E-07   -0.76893E-07  5264   0.113E-02
   1 F= -.52220669E+03 E0= -.52220669E+03  d E =-.154412E-18  mag=    24.0000
  in kB      -2.08998    -2.22168    -2.57243     0.23749    -0.20316     0.32799
  largest force 4.3 meV/Å
point 9
DAV:  35    -0.522206692771E+03   -0.20945E-05   -0.14462E-05  7624   0.252E-02
   1 F= -.52220669E+03 E0= -.52220669E+03  d E =-.194097E-16  mag=    24.0001
  in kB      -2.28846    -2.42957    -2.78155     0.23752    -0.20316     0.32977
  largest force 2.0 meV/Å
point 10
DAV:  14    -0.522206693784E+03   -0.79264E-07   -0.37390E-07  5432   0.916E-03
   1 F= -.52220669E+03 E0= -.52220669E+03  d E =-.205744E-19  mag=    24.0000
  in kB      -2.09994    -2.23271    -2.58258     0.23723    -0.20373     0.32754
  largest force 2.8 meV/Å
point 11
DAV:  14    -0.522206694062E+03    0.97425E-08   -0.62008E-08  5312   0.361E-03
   1 F= -.52220669E+03 E0= -.52220669E+03  d E =-.148062E-16  mag=    24.0000
  in kB      -2.09399    -2.22618    -2.57614     0.23737    -0.20336     0.32753
  largest force 2.8 meV/Å
```

Less the offset, the relaxed stress is 0.011 -0.031 -0.061 -0.022 0.038 0.021 GPa, and the opposite strain's -0.012 0.001 0.036 0.020 -0.033 -0.024. Half their difference is 0.011 -0.016 -0.049 -0.021 0.035 0.023 GPa. Doubled, that is 0.023 -0.033 -0.097 -0.043 0.071 0.045 GPa, against the whole strain's 0.020 -0.033 -0.096 -0.042 0.071 0.046. The difference has a part of 0.0004 GPa that is common to the three normal stresses, and at most 0.0023 GPa besides. The first is read as noise in the pressure, which any strain would have, and over a normal strain of 1% it is 0.04 GPa in a constant. The second holds noise as well as any curvature, and over the whole strain's smallest component, 1.5%, it is 0.15 GPa.

### The tensor

A least-squares fit of a tensor with the crystal's symmetry to all these stresses has 7 to spare. It leaves at most 0.19 GPa unexplained in a constant, and a standard deviation of 0.14 GPa. With the atoms relaxed it is, in GPa:

```
    17.3      3.3      6.7      0.0      1.3      0.0
     3.3     38.9     10.6      0.0     -2.2      0.0
     6.7     10.6     34.9      0.0     -6.4      0.0
     0.0      0.0      0.0     13.2      0.0     -2.8
     1.3     -2.2     -6.4      0.0      4.8      0.0
     0.0      0.0      0.0     -2.8      0.0      3.1
```

With the atoms clamped it is:

```
    90.1     22.3     35.2      0.0     -2.8      0.0
    22.3     95.5     36.5      0.0     13.1      0.0
    35.2     36.5     80.7      0.0    -12.0      0.0
     0.0      0.0      0.0     40.9      0.0     12.9
    -2.8     13.1    -12.0      0.0     39.4      0.0
     0.0      0.0      0.0     12.9      0.0     26.2
```

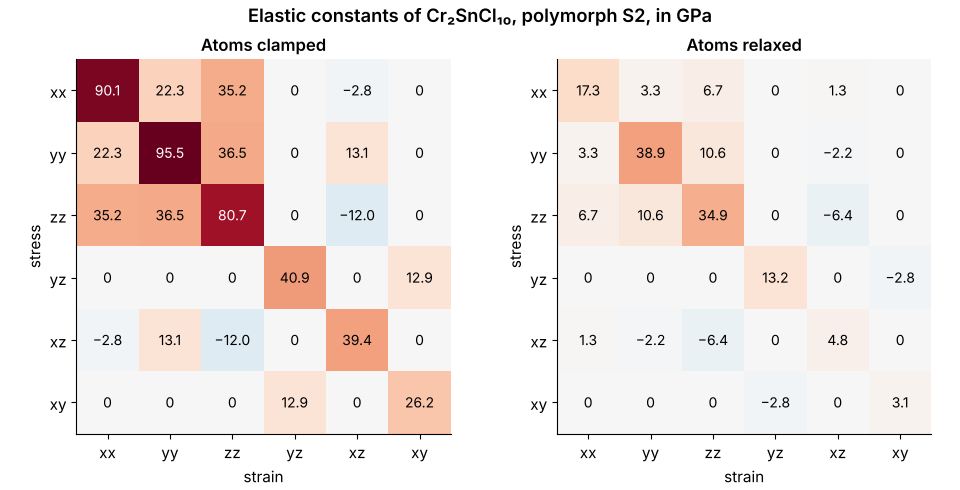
The elastic constants of polymorph S2 in GPa, with the atoms carried along by the strain (left) and after they relax (right). The atoms' own relaxation lowers the six diagonal constants by 57 to 88%.

The error bar of a constant is taken as the root of the summed squares of the fit's scatter, the change with the mesh and the change with the size of the strain, which is √(0.14² + 0.06² + 0.15²) = 0.22 GPa. A constant with an index of 1, 2 or 3 also has the noise in the pressure, which makes √(0.22² + 0.04²) = 0.22 GPa. It covers those alone, as far as the runs here test them. It leaves out the cutoff, the Fourier grids, the limit on forces, the stress left in the unstrained cell, the functional's error and the effect of temperature.

A crystal is mechanically stable if every strain costs energy, which needs all six eigenvalues to be positive in Kelvin's form, where each shear's row and column is multiplied by √2. They are 4.7, 5.4, 17.0, 27.6, 27.9 and 50.7 GPa. It is mechanically stable, since the tensor's least eigenvalue is 4.7 GPa, for a strain in the proportions ε₄ = 0.26, ε₆ = 1. This tests uniform strains only. The atoms relax within each strained cell's own size and symmetry, so an unstable vibration need not show.

### A polycrystal's moduli

The compliance is the tensor's inverse. In 1/TPa it is:

```
   69.83    -2.77   -21.30     0.00   -48.23     0.00
   -2.77    28.16    -7.36     0.00     3.85     0.00
  -21.30    -7.36    46.89     0.00    65.01     0.00
    0.00     0.00     0.00    94.18     0.00    86.40
  -48.23     3.85    65.01     0.00   311.59     0.00
    0.00     0.00     0.00    86.40     0.00   404.07
```

Voigt's bound gives every grain the same strain. With A = C₁₁ + C₂₂ + C₃₃ = 91.1, B = C₁₂ + C₁₃ + C₂₃ = 20.6 and D = C₄₄ + C₅₅ + C₆₆ = 21.0 GPa, the bulk modulus is (A + 2B)/9 = 14.7 GPa and the shear modulus (A − B + 3D)/15 = 8.9 GPa. Reuss's bound gives every grain the same stress. The same sums of the compliance are A′ = 144.89, B′ = -31.43 and D′ = 809.85 per TPa, so the bulk modulus is 1/(A′ + 2B′) = 12.2 GPa and the shear modulus 15/(4A′ − 4B′ + 3D′) = 4.8 GPa.

Hill's means of the two bounds are K = 13.4 GPa and G = 6.8 GPa. Young's modulus is then 9KG/(3K + G) = 17.6 GPa, and Poisson's ratio (3K − 2G)/(6K + 2G) = 0.282. The universal index of anisotropy comes from the ratios of the bounds, as 5 × 8.913/4.785 + 14.695/12.192 − 6 = 4.52, where an isotropic solid has 0. The bounds are so far apart that the means are only a rough guide.

Pugh's ratio K/G is 1.96. The larger it is, the more easily the crystal shears for its resistance to compression.

### How it depends on direction

Written with four indices, C_ijkl is the entry of Voigt's matrix, and S_ijkl is that of the compliance above, halved for each of its two pairs of indices that is a shear. Along a unit vector n, Young's modulus is 1/(S_ijkl n_i n_j n_k n_l), and the linear compressibility, by which a pressure shortens that direction, is S_ijkk n_i n_j. The shear modulus and Poisson's ratio also depend on a second direction at right angles, so the table has their ranges. The squares of the three sound speeds are the eigenvalues of C_ijkl n_j n_l over the density. The directions are those of the conventional cell.

| direction | Young's modulus (GPa) | linear compressibility (1/TPa) | shear modulus (GPa) | Poisson's ratio | sound speeds (km/s) |
| --- | --- | --- | --- | --- | --- |
| [1 0 0] | 14.3 | 45.75 | 2.5 to 3.2 | 0.04 to 0.31 | 1.08, 1.33, 2.58 |
| [0 1 0] | 35.5 | 18.03 | 2.3 to 13.9 | 0.07 to 0.29 | 0.94, 2.30, 3.85 |
| [0 0 1] | 34.2 | 15.01 | 2.7 to 13.9 | 0.21 to 0.27 | 1.01, 2.30, 3.82 |
| [1 1 0] | 9.8 | 41.55 | 3.1 to 4.9 | 0.05 to 0.54 | 1.35, 1.85, 2.46 |
| [1 0 1] | 13.9 | 48.19 | 2.5 to 3.2 | 0.03 to 0.30 | 1.07, 1.31, 2.56 |
| [1 0 −1] | 9.2 | 34.09 | 3.4 to 8.4 | 0.04 to 0.64 | 1.59, 1.97, 2.64 |
| [0 1 1] | 35.2 | 16.30 | 2.5 to 13.6 | 0.16 to 0.27 | 0.98, 2.28, 3.84 |
| [1 1 1] | 9.6 | 43.64 | 3.1 to 4.9 | 0.06 to 0.53 | 1.36, 1.84, 2.44 |
| [1 1 −1] | 8.8 | 32.36 | 3.8 to 9.9 | 0.05 to 0.67 | 1.67, 1.96, 2.75 |

Over all directions, given as Cartesian unit vectors, Young's modulus runs from 7.8 GPa along (0.70, -0.67, 0.24) to 35.6 GPa along (-0.11, 0.90, 0.42), and the linear compressibility runs from 14.79 per TPa along (-0.32, 0.00, 0.95) to 49.20 per TPa along (0.95, 0.00, 0.32). The shear modulus runs from 2.3 to 13.9 GPa, and Poisson's ratio from 0.03 to 0.70.

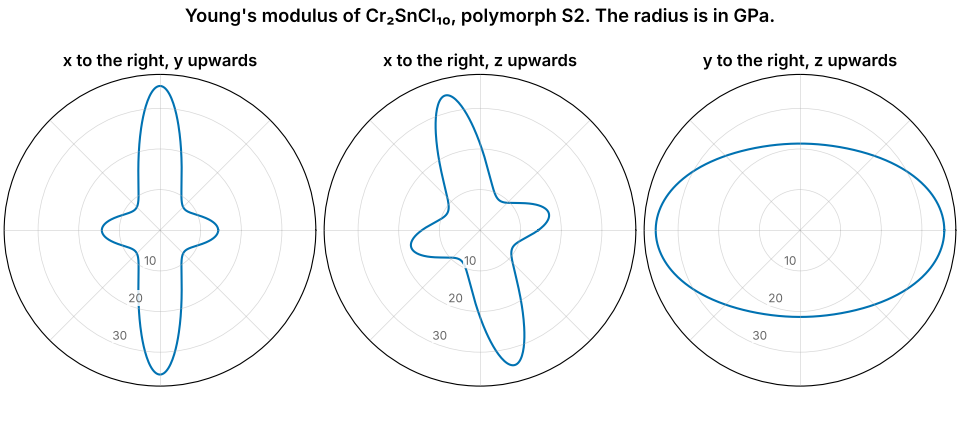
Young's modulus of polymorph S2 along each direction in the three Cartesian planes. An isotropic solid would give three equal circles. Over all directions, in these planes or not, it runs from 7.8 to 35.6 GPa.

### Sound and the Debye temperature

With the standard atomic masses, the cell's 2308.81 u in 1459.63 Å³ make a density ρ of 2.627 g/cm³. In a polycrystal the longitudinal speed is √((K + 4G/3)/ρ) = 2.932 km/s and the transverse √(G/ρ) = 1.615 km/s. With these as v_l and v_t, Debye's mean speed is v = [(2/v_t³ + 1/v_l³)/3]^(−1/3) = 1.800 km/s. Averaging the single crystal's own 1/v³ over directions gives 1.640 km/s instead. With 52 atoms in the cell, Debye's wave number is k_D = (6π² N/V)^(1/3) = 1.2825 per Å, and the Debye temperature is ħ k_D v/k_B = 176 K. It governs the lattice's heat capacity at low temperatures, and ignores the optical branches.

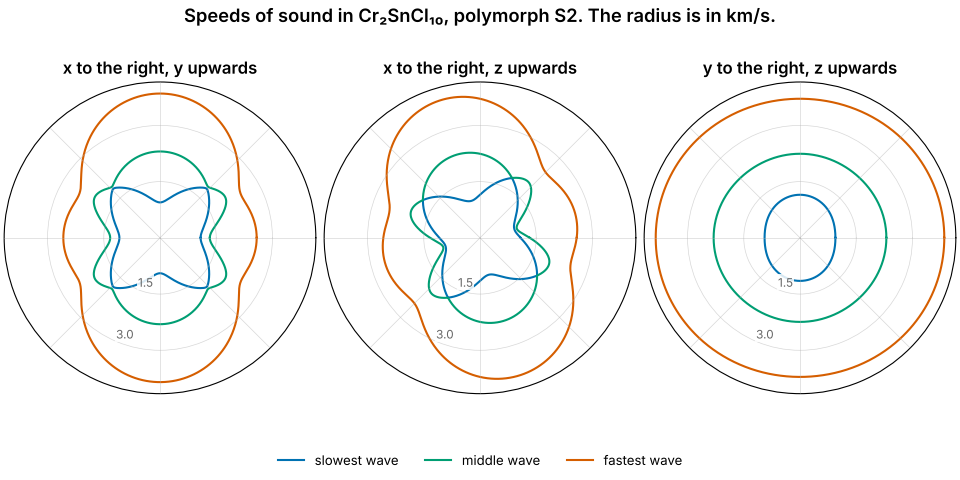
The phase speeds of the three sound waves of polymorph S2 along each direction in the three Cartesian planes. In these planes the slowest falls to 0.94 km/s, and the fastest reaches 3.85 km/s.

For error bars, the working above was repeated on 1,000 tensors. In each, every independent constant was shifted by a Gaussian draw with a standard deviation of 0.22 GPa. The noise in the pressure, 0.04 GPa, was drawn once for all the constants whose indices are both at most 3, and separately for each that has one such index. Half the range that holds the middle 68% of the results gives K = 13.4 ± 0.1 GPa, G = 6.8 ± 0.1 GPa, a Young's modulus of 17.6 ± 0.3 GPa, a Poisson's ratio of 0.282 ± 0.004, a longitudinal speed of 2.93 ± 0.02 km/s, a transverse speed of 1.61 ± 0.02 km/s and a Debye temperature of 176 ± 2 K. These leave out the uncertainty of Hill's mean itself, which the bounds put within ±1.3 GPa for K and ±2.1 GPa for G.

### Films

A film that is held to a substrate has an equal strain e in its plane and no stress on its faces. Its energy per volume is M e², where M is the plane's biaxial modulus, and its strain along the normal is proportional to e. The tensor gives these for the low-index planes:

| plane | biaxial modulus (GPa) | normal strain over e | energy at a misfit of 2% (meV/atom) |
| --- | --- | --- | --- |
| (1 0 0) | 48.3 | -0.40 | 3.4 |
| (0 1 0) | 30.3 | -0.36 | 2.1 |
| (0 0 1) | 26.4 | -0.61 | 1.9 |
| (1 1 0) | 24.9 | -0.89 | 1.7 |
| (1 0 1) | 24.2 | -0.95 | 1.7 |
| (1 0 −1) | 25.8 | -0.62 | 1.8 |
| (0 1 1) | 28.3 | -0.50 | 2.0 |
| (1 1 1) | 24.7 | -0.90 | 1.7 |
| (1 1 −1) | 28.1 | -0.50 | 2.0 |

### How far to trust it

These are the constants of a perfect crystal at 0 K without vibrations. Warming usually softens a crystal, and pores soften a polycrystal much more. No error bar here covers the functional's own error. The cell has no centre of inversion, so a strain may polarise it. These constants are at zero electric field, and the sound speeds leave out the stiffening that such a polarisation would bring.

## Compression and biaxial strain of Cr2SnCl10, polymorph S2

The elastic constants hold for small strains. These calculations go further, to see how the crystal stiffens under pressure, which of its bonds give way, and what it would cost to hold it to a substrate. They also follow its gap.

### The set-up

The settings and the unstrained structure are those of the elastic constants: VASP with plane waves up to 600 eV and r²SCAN+rVV10 with a Hubbard U of 2.3 eV on Cr's d shell (fitted to HSE06's moment), in a cell of 52 atoms with a 2×2×2 k-mesh. There is no spin–orbit coupling. The spins are in the lowest collinear order that was found for this structure. Normal stresses first have the finite basis's offset taken off, which the strained cells put at 0.221 GPa, with tension positive, times the unstrained volume over the cell's own. The unstrained cell keeps a stress of -0.006 -0.015 -0.013 0.000 0.002 0.000 GPa, with tension positive and in the order xx, yy, zz, yz, xz, xy. All pressures, stresses and energies here are counted from the unstrained cell's. A gap is the least over the k-mesh and the two k-points at which an earlier k-mesh had its band edges, so an edge that moved elsewhere, or to another k-point that was equivalent before the strain, would be missed. That earlier run had no U, so the true gap may be smaller even at rest. The k-points are in the calculated cell's reciprocal vectors. A relaxation starts from a guess in the open learned potential PET-OMat, as far as that stays near the start, and DFT takes it to forces under 10 meV/Å, or 20 after eight points. One that doesn't get there may end by repeating its best geometry. For each point the listings have VASP's last cycle, its energy in eV and its stress, and then the largest force. The stress is in kbar, in the order xx, yy, zz, xy, yz, zx, and is positive in compression, so a tenth of the mean of the first three is a pressure in GPa. The unstrained cell's last point was:

```
DAV:  14    -0.522208366024E+03   -0.29817E-07   -0.45745E-07  4172   0.937E-03
   1 F= -.52220837E+03 E0= -.52220837E+03  d E =-.209127E-21  mag=    24.0000
  in kB      -2.15845    -2.06637    -2.07899    -0.00000    -0.00000    -0.02377
```

The levels, in eV, are:

```
on the mesh  k = 0.5000 0.0000 0.0000  spin 1  highest filled -0.4532  lowest empty 2.8228
on the mesh  k = 0.5000 0.5000 0.0000  spin 1  highest filled -0.4682  lowest empty 2.8008
at an edge   k = 0.0000 0.0000 0.0000  spin 1  highest filled -0.4675  lowest empty 2.8092
at an edge   k = 0.0000 0.0000 0.0000  spin 2  highest filled -0.7108  lowest empty 3.2575
```

The gap is 2.8008 − (-0.4532) = 3.2540 eV.

### Under pressure

At each pressure the cell and the atoms relax to the least enthalpy, E + PV. The cell keeps its atoms and whatever symmetry it has, so a transition that needs a larger or less symmetric one would not show. Space groups are those found within 0.01 Å.

At a target of 0.50 GPa the points were:

```
point 1
DAV:  24    -0.522141802281E+03    0.61640E-06   -0.12746E-05  6744   0.374E-02
   1 F= -.52214180E+03 E0= -.52214180E+03  d E =-.383250E-29  mag=    23.9994
  in kB       2.30068     2.44450     2.34895     0.00000     0.00000    -0.04697
  largest force 11.3 meV/Å
point 2
DAV:  11    -0.522124062581E+03    0.23695E-05   -0.51451E-06  5656   0.270E-02
   1 F= -.52212406E+03 E0= -.52212406E+03  d E =-.146906E-16  mag=    24.0000
  in kB       2.39811     2.62417     2.60044     0.00000     0.00000    -0.10962
  largest force 5.9 meV/Å
point 3
DAV:  14    -0.522100166886E+03   -0.20775E-05   -0.29468E-06  4576   0.188E-02
   1 F= -.52210017E+03 E0= -.52210017E+03  d E =-.726254E-11  mag=    24.0000
  in kB       3.68174     3.62568     3.63373    -0.00000    -0.00000     0.12508
  largest force 10.7 meV/Å
point 4
DAV:  11    -0.522119973427E+03   -0.62737E-06   -0.31603E-06  5376   0.260E-02
   1 F= -.52211997E+03 E0= -.52211997E+03  d E =-.725586E-20  mag=    24.0000
  in kB       3.29213     3.31928     3.27521     0.00000    -0.00000     0.02228
  largest force 4.3 meV/Å
point 5
DAV:  10    -0.522123148065E+03    0.57770E-06   -0.10711E-05  5344   0.290E-02
   1 F= -.52212315E+03 E0= -.52212315E+03  d E =-.773267E-18  mag=    24.0000
  in kB       3.04120     3.11925     3.08160     0.00000     0.00000    -0.01190
  largest force 4.7 meV/Å
point 6
DAV:  26    -0.522123146826E+03    0.37024E-06   -0.61904E-06  6168   0.305E-02
   1 F= -.52212315E+03 E0= -.52212315E+03  d E =-.175703E-26  mag=    24.0005
  in kB       3.01578     3.09248     3.06617     0.00000    -0.00000    -0.02020
  largest force 2.4 meV/Å
point 7
DAV:  11    -0.522129929073E+03   -0.12727E-05   -0.26451E-06  4272   0.186E-02
   1 F= -.52212993E+03 E0= -.52212993E+03  d E =-.467216E-80  mag=    24.0000
  in kB       2.84896     2.91126     2.90098     0.00000    -0.00000    -0.00300
  largest force 5.1 meV/Å
point 8
DAV:  14    -0.522178478844E+03    0.20856E-05   -0.12010E-05  7256   0.389E-02
   1 F= -.52217848E+03 E0= -.52217848E+03  d E =-.965488E-18  mag=    24.0000
  in kB       0.02004    -0.23972     0.20428     0.00000     0.00000    -0.09019
  largest force 64.4 meV/Å
point 9
DAV:  25    -0.522137545571E+03   -0.16795E-05   -0.28828E-06  4280   0.224E-02
   1 F= -.52213755E+03 E0= -.52213755E+03  d E =-.994182E-14  mag=    24.0000
  in kB       2.49911     2.65156     2.63499     0.00000    -0.00000    -0.03227
  largest force 6.2 meV/Å
point 10
DAV:  10    -0.522135158833E+03    0.12676E-05   -0.24029E-06  4272   0.191E-02
   1 F= -.52213516E+03 E0= -.52213516E+03  d E =-.252277E-13  mag=    24.0000
  in kB       2.64774     2.76372     2.76790     0.00000    -0.00000    -0.05812
  largest force 4.6 meV/Å
point 11
DAV:  15    -0.522076714760E+03    0.72763E-06   -0.24665E-06  4832   0.217E-02
   1 F= -.52207671E+03 E0= -.52207671E+03  d E =-.565192E-16  mag=    24.0000
  in kB       4.11074     3.70911     3.79170     0.00000    -0.00000     0.07025
  largest force 62.6 meV/Å
point 12
DAV:  11    -0.522129447225E+03    0.16992E-05   -0.14565E-05  6864   0.418E-02
   1 F= -.52212945E+03 E0= -.52212945E+03  d E =-.550800E-13  mag=    24.0000
  in kB       3.10160     3.15679     3.10289     0.00000    -0.00000    -0.01274
  largest force 8.3 meV/Å
point 13
DAV:  12    -0.522132852053E+03    0.11348E-06   -0.40671E-06  4688   0.196E-02
   1 F= -.52213285E+03 E0= -.52213285E+03  d E =-.290313E-12  mag=    24.0000
  in kB       2.80301     2.85556     2.84497     0.00000    -0.00000    -0.01870
  largest force 5.2 meV/Å
```

The last point's cell, positions and forces are:

```
  volume of cell :     1409.60
      direct lattice vectors                 reciprocal lattice vectors
     0.000000000 10.224940743 -0.000000000     0.041780882  0.097800078  0.010380715
    -2.862145853 -0.000000000 11.519724705     0.000433620  0.000000000  0.086915365
    11.982048241 -5.112470371 -0.059778267     0.083561764  0.000000000  0.020761430

 POSITION                                       TOTAL-FORCE (eV/Angst)
 -----------------------------------------------------------------------------------
      8.00045      5.29169     10.28712         0.000146     -0.000829     -0.000392
      0.38275      5.26834      4.06315         0.000349     -0.000775     -0.000159
     -0.31174      0.14630      6.93269        -0.000008     -0.000372      0.000610
     10.16743      0.16953      1.63690        -0.000370     -0.000319     -0.000027
      5.19129      1.55694      7.73895         0.001122     -0.002095     -0.001334
      2.88899      8.15759      7.01546        -0.002127     -0.001285      0.002935
      6.61864     -1.22375      1.98078         0.002104      0.001599     -0.000958
      7.76054      1.83373     -0.03654         0.002972     -0.001509      0.001155
      2.50127      3.88872      9.47916        -0.002104      0.001599      0.000958
      6.32972     -1.50242      5.72275         0.003014      0.001009      0.001600
      5.62733      5.31509      7.40229         0.004253      0.000188      0.001461
      4.31966      2.40382      1.25364        -0.002130     -0.000190      0.002873
     10.24397      3.52093      1.51757        -0.001061     -0.000891      0.001643
      0.36087      8.58622      4.22952         0.000783     -0.001097     -0.001974
      0.30717      1.91741      4.18271         0.001276     -0.000146     -0.001505
     10.19002     -3.14840      1.47042        -0.001038      0.000001      0.001583
      8.07671     -1.61009     10.11533        -0.000419     -0.000358      0.000921
     -0.36390      3.47125      7.09234         0.000449     -0.000909     -0.001011
     -0.38733      7.04835      7.10450         0.000819     -0.000697     -0.000707
      8.05307      1.96643     10.12755        -0.000565     -0.000133      0.000550
      9.43165      5.25877      4.52726         0.000008     -0.000372     -0.000610
     -1.04752      5.28200      9.82305         0.000370     -0.000319      0.000027
      1.11945      0.17922      1.17282        -0.000146     -0.000829      0.000392
      8.73715      0.15587      7.39679        -0.000349     -0.000775      0.000159
      2.06072      0.13106      9.81704        -0.004219     -0.000946     -0.001109
      1.35936      6.94620     11.49649        -0.002972     -0.001509     -0.001155
      3.92861      6.66941      3.72100        -0.001122     -0.002095      0.001334
      6.23091      3.04512      4.44449         0.002127     -0.001285     -0.002935
      3.49257      0.20262      4.05765        -0.004253      0.000188     -0.001461
      7.05919      5.24353      1.64291         0.004219     -0.000946      0.001109
      4.80024     -2.70866     10.20630         0.002130     -0.000190     -0.002873
      2.79019      3.61005      5.73719        -0.003014      0.001009     -0.001600
      8.75903      3.47375      7.23043        -0.000783     -0.001097      0.001974
     -1.12407      8.63340      9.94238         0.001061     -0.000891     -0.001643
     -1.07012      1.96407      9.98952         0.001038      0.000001     -0.001583
      8.81273     -3.19507      7.27724        -0.001276     -0.000146      0.001505
      9.48380     -1.64122      4.36761        -0.000449     -0.000909      0.001011
      1.04319      3.50238      1.34462         0.000419     -0.000358     -0.000921
      1.06683      7.07890      1.33240         0.000565     -0.000133     -0.000550
      9.50723      1.93588      4.35544        -0.000819     -0.000697      0.000707
     -0.70022      6.97973      2.87804         0.000735      0.002363     -0.000111
     -1.43107      8.66780      5.75986         0.000000      0.003514     -0.000000
     -2.13079      3.57022      8.63798        -0.000104      0.003158     -0.000035
      0.00000      1.88241     -0.00000         0.000000      0.002297     -0.000000
      9.82012      1.86726      8.58190        -0.000735      0.002363      0.000111
      0.00000      8.69937     -0.00000         0.000000      0.002323     -0.000000
     11.25069     -1.54225      2.82197         0.000104      0.003158      0.000035
     -1.43107      1.85078      5.75986         0.000000      0.003305     -0.000000
      4.13454     -1.73405      5.11807         0.004340     -0.000388      0.000508
      2.70386      2.06749     10.87705         0.004995     -0.001099      0.000615
      6.41605      7.17996      0.58290        -0.004995     -0.001099     -0.000615
      4.98537      3.37842      6.34188        -0.004340     -0.000388     -0.000508
 -----------------------------------------------------------------------------------
    total drift:                                0.000215     -0.000547      0.000031
```

The levels, in eV, are:

```
on the mesh  k = 0.5000 0.0000 0.0000  spin 1  highest filled -0.1461  lowest empty 3.1152
on the mesh  k = 0.5000 0.5000 0.0000  spin 1  highest filled -0.1658  lowest empty 3.0918
at an edge   k = 0.0000 0.0000 0.0000  spin 1  highest filled -0.1665  lowest empty 3.1046
at an edge   k = 0.0000 0.0000 0.0000  spin 2  highest filled -0.4026  lowest empty 3.5316
```

The gap is 3.0918 − (-0.1461) = 3.2379 eV.

At a target of 1.50 GPa the points were:

```
point 1
DAV:  26    -0.521736515926E+03   -0.60558E-07   -0.78786E-06  6448   0.232E-02
   1 F= -.52173652E+03 E0= -.52173652E+03  d E =-.665449E-18  mag=    24.0001
  in kB      12.32328    12.50296    12.24308    -0.00000     0.00000    -0.08866
  largest force 22.3 meV/Å
point 2
DAV:  11    -0.521693625549E+03   -0.22844E-06   -0.37447E-06  5552   0.267E-02
   1 F= -.52169363E+03 E0= -.52169363E+03  d E =-.157352E-12  mag=    24.0000
  in kB      12.50555    12.59237    12.60914    -0.00000     0.00000    -0.04405
  largest force 3.4 meV/Å
```

The last point's cell, positions and forces are:

```
  volume of cell :     1337.30
      direct lattice vectors                 reciprocal lattice vectors
    -0.000000000 10.080128847  0.000000000     0.042893626  0.099205081  0.010708886
    -2.841421490  0.000000000 11.381097076     0.000837590 -0.000000000  0.088074106
    11.684485949 -5.040064424 -0.111120101     0.085787252 -0.000000000  0.021417772

 POSITION                                       TOTAL-FORCE (eV/Angst)
 -----------------------------------------------------------------------------------
      7.71135      5.22298     10.09276         0.000142     -0.000848      0.001399
      0.38859      5.19507      4.03917        -0.000067     -0.000831     -0.001152
     -0.28922      0.13914      6.86773        -0.000033      0.001400     -0.001348
      9.87456      0.16687      1.54015         0.000331      0.001694      0.001113
      5.03304      1.47860      7.63556        -0.000702     -0.000318     -0.002594
      2.78522      8.02573      6.94221         0.002926     -0.000035      0.001168
      6.45060     -1.15086      1.94525        -0.000306      0.000001     -0.002393
      4.75687      1.81742     11.30857        -0.002925      0.000039     -0.000418
      2.39247      3.88920      9.32473         0.000306      0.000001      0.002393
      6.17753     -1.49254      5.61708        -0.003361      0.000052      0.000079
      5.45534      5.26230      7.30388        -0.002266     -0.001659     -0.000265
      4.20589      2.38168      1.25034         0.002604      0.000331      0.001571
      9.95540      3.50302      1.46141         0.001528     -0.001072      0.000471
      0.37806      8.47850      4.17938        -0.000716     -0.001463     -0.000738
      0.30847      1.85945      4.11819        -0.001718      0.001581     -0.000729
      9.88576     -3.11669      1.40002         0.000739      0.002477      0.000742
      7.79330     -1.56116      9.94158         0.001410     -0.001350      0.000048
     -0.34600      3.43545      7.00540        -0.001151     -0.002004      0.000023
     -0.37057      6.92342      7.01904        -0.001614      0.001684     -0.000593
      7.76873      1.92646      9.95530         0.001113      0.002630     -0.000252
      9.13229      5.17920      4.40224         0.000033      0.001400      0.001348
     -1.03150      5.20694      9.72983        -0.000331      0.001694     -0.001113
      1.13172      0.18292      1.17721        -0.000142     -0.000848     -0.001399
      8.45448      0.15501      7.23081         0.000067     -0.000831      0.001152
      1.96721      0.10564      9.65484         0.002206      0.001194      0.000386
      4.08619      6.85749     -0.03859         0.002925      0.000039      0.000418
      3.81003      6.51867      3.63442         0.000702     -0.000318      0.002594
      6.05785      2.98566      4.32776        -0.002926     -0.000035     -0.001168
      3.38772      0.22223      3.96610         0.002266     -0.001659      0.000265
      6.87586      5.14571      1.61514        -0.002206      0.001194     -0.000386
      4.63717     -2.65838     10.01964        -0.002604      0.000331     -0.001571
      2.66553      3.54752      5.65289         0.003361      0.000052     -0.000079
      8.46501      3.43844      7.09060         0.000716     -0.001463      0.000738
     -1.11233      8.54309      9.80857        -0.001528     -0.001072     -0.000471
     -1.04270      1.92338      9.86996        -0.000739      0.002477     -0.000742
      8.53460     -3.18061      7.15179         0.001718      0.001581      0.000729
      9.18907     -1.60462      4.26457         0.001151     -0.002004     -0.000023
      1.04977      3.47890      1.32839        -0.001410     -0.001350     -0.000048
      1.07433      6.96652      1.31467        -0.001113      0.002630      0.000252
      9.21363      1.88336      4.25094         0.001614      0.001684      0.000593
     -0.69406      6.88161      2.84245        -0.001993     -0.000472     -0.001114
     -1.42071      8.53888      5.69055         0.000000      0.000178      0.000000
     -2.11439      3.52041      8.53313        -0.001940     -0.000578     -0.001213
      0.00000      1.86319      0.00000         0.000000     -0.001328     -0.000000
      9.53713      1.84154      8.42753         0.001993     -0.000472      0.001114
      0.00000      8.58196      0.00000         0.000000     -0.000328     -0.000000
     10.95745     -1.51965      2.73684         0.001940     -0.000578      0.001213
     -1.42071      1.82032      5.69055         0.000000     -0.001895     -0.000000
      3.98761     -1.72952      5.01898         0.000613     -0.002372     -0.000527
      2.56769      2.05665     10.70878         0.000935      0.001606     -0.000357
      6.27537      7.09672      0.56120        -0.000935      0.001606      0.000357
      4.85545      3.31055      6.25099        -0.000613     -0.002372      0.000527
 -----------------------------------------------------------------------------------
    total drift:                               -0.000042     -0.012387      0.000126
```

The levels, in eV, are:

```
on the mesh  k = 0.5000 0.0000 0.0000  spin 1  highest filled 0.3479  lowest empty 3.5667
on the mesh  k = 0.5000 0.5000 0.0000  spin 1  highest filled 0.3221  lowest empty 3.5498
at an edge   k = 0.0000 0.0000 0.0000  spin 1  highest filled 0.3193  lowest empty 3.5596
at an edge   k = 0.0000 0.0000 0.0000  spin 2  highest filled 0.1065  lowest empty 3.9580
```

The gap is 3.5498 − 0.3479 = 3.2019 eV.

At a target of 3.00 GPa the points were:

```
point 1
DAV:  26    -0.520709805345E+03    0.14193E-05   -0.34166E-06  5700   0.253E-02
   1 F= -.52070981E+03 E0= -.52070981E+03  d E =-.565674E-19  mag=    24.0005
  in kB      27.70760    27.75666    27.44334     0.00000    -0.00000    -0.02634
  largest force 29.8 meV/Å
point 2
DAV:  11    -0.520672030868E+03   -0.48144E-06   -0.24233E-06  4896   0.212E-02
   1 F= -.52067203E+03 E0= -.52067203E+03  d E =-.708406E-14  mag=    24.0000
  in kB      27.36733    27.49001    27.47078     0.00000    -0.00000    -0.03198
  largest force 5.9 meV/Å
```

The last point's cell, positions and forces are:

```
  volume of cell :     1263.48
      direct lattice vectors                 reciprocal lattice vectors
     0.000000000  9.906614919 -0.000000000     0.043978996  0.100942654  0.011086351
    -2.827879232 -0.000000000 11.218054239     0.001289106  0.000000000  0.089466980
    11.410508855 -4.953307460 -0.164411028     0.087957991  0.000000000  0.022172702

 POSITION                                       TOTAL-FORCE (eV/Angst)
 -----------------------------------------------------------------------------------
      7.43678      5.14075      9.87274         0.001168     -0.001002      0.002154
      0.39039      5.10625      4.01253        -0.001742     -0.001871     -0.002168
     -0.26828      0.12952      6.78990        -0.001154      0.000896     -0.002045
      9.60590      0.16470      1.43210         0.001778      0.001800      0.002327
      4.86498      1.36172      7.51956        -0.004670      0.001266     -0.003434
      2.69111      7.85210      6.85303         0.002468      0.000234     -0.000312
      6.27550     -1.04156      1.91179        -0.003537     -0.000402     -0.003106
      7.43878      1.82217     -0.10518        -0.000618      0.000193     -0.000840
      2.30713      3.91175      9.14186         0.003537     -0.000402      0.003106
      6.02518     -1.50564      5.50333        -0.001158      0.001410     -0.000336
      5.27260      5.17953      7.19502        -0.001396     -0.000786      0.000504
      4.10491      2.37702      1.24218         0.002214      0.000222      0.000936
      9.69422      3.48187      1.40300         0.003011     -0.001852     -0.000952
      0.39584      8.34638      4.12346        -0.002856     -0.001158      0.000082
      0.30223      1.78906      4.04153        -0.002729      0.001627      0.001125
      9.60091     -3.07553      1.32122         0.002418      0.001520     -0.000501
      7.52835     -1.50400      9.74114         0.002618     -0.001848      0.000973
     -0.33119      3.38909      6.90514        -0.003228     -0.001718     -0.001328
     -0.35935      6.77451      6.92158        -0.002664      0.002210     -0.000628
      7.50002      1.88123      9.75759         0.003247      0.002198      0.000939
      8.85091      5.08283      4.26374         0.001154      0.000896      0.002045
     -1.02327      5.11800      9.62154        -0.001778      0.001800     -0.002327
      1.14585      0.18744      1.18090        -0.001168     -0.001002     -0.002154
      8.19224      0.15294      7.04111         0.001742     -0.001871      0.002168
      1.89508      0.09432      9.46680         0.001787      0.001850     -0.000125
      1.14385      6.77547     11.15882         0.000618      0.000193      0.000840
      3.71765      6.31502      3.53409         0.004670      0.001266      0.003434
      5.89152      2.89879      4.20061        -0.002468      0.000234      0.000312
      3.31003      0.22622      3.85863         0.001396     -0.000786     -0.000504
      6.68755      5.04763      1.58685        -0.001787      0.001850      0.000125
      4.47772     -2.57628      9.81146        -0.002214      0.000222     -0.000936
      2.55745      3.44767      5.55031         0.001158      0.001410      0.000336
      8.18679      3.39307      6.93018         0.002856     -0.001158     -0.000082
     -1.11160      8.43517      9.65064        -0.003011     -0.001852      0.000952
     -1.01828      1.87778      9.73243        -0.002418      0.001520      0.000501
      8.28040     -3.16425      7.01211         0.002729      0.001627     -0.001125
      8.91382     -1.56422      4.14850         0.003228     -0.001718      0.001328
      1.05428      3.44931      1.31250        -0.002618     -0.001848     -0.000973
      1.08261      6.83454      1.29605        -0.003247      0.002198     -0.000939
      8.94197      1.82121      4.13207         0.002664      0.002210      0.000628
     -0.68812      6.76386      2.80040        -0.001741     -0.002826     -0.000888
     -1.41394      8.38266      5.60903        -0.000000     -0.002079      0.000000
     -2.10190      3.46052      8.40944        -0.000990     -0.001313     -0.001127
      0.00000      1.84073     -0.00000        -0.000000      0.001055     -0.000000
      9.27075      1.81055      8.25324         0.001741     -0.002826      0.000888
      0.00000      8.44133     -0.00000        -0.000000      0.002952     -0.000000
     10.68453     -1.49278      2.64420         0.000990     -0.001313      0.001127
     -1.41394      1.78215      5.60903        -0.000000     -0.003616      0.000000
      3.84449     -1.74626      4.90189        -0.001979     -0.000693     -0.001045
      2.43106      2.06645     10.50990        -0.002118      0.000888     -0.000911
      6.15157      7.01976      0.54374         0.002118      0.000888      0.000911
      4.73814      3.20705      6.15175         0.001979     -0.000693      0.001045
 -----------------------------------------------------------------------------------
    total drift:                               -0.000013     -0.014342     -0.000219
```

The levels, in eV, are:

```
on the mesh  k = 0.5000 0.0000 0.0000  spin 1  highest filled 0.9169  lowest empty 4.0662
on the mesh  k = 0.0000 0.0000 0.5000  spin 1  highest filled 0.9022  lowest empty 4.0588
at an edge   k = 0.0000 0.0000 0.0000  spin 1  highest filled 0.8857  lowest empty 4.0637
at an edge   k = 0.0000 0.0000 0.0000  spin 2  highest filled 0.6990  lowest empty 4.4336
```

The gap is 4.0588 − 0.9169 = 3.1419 eV.

Together, the points are:

| pressure (GPa) | volume (Å³/atom) | energy (meV/atom) | a, b, c (Å) | space group | gap (eV) | cell's moment (μB) | largest atom's moment (μB) | Cr–Cl (Å) | Sn–Cl (Å) |
| --- | --- | --- | --- | --- | --- | --- | --- | --- | --- |
| 0.000 | 28.070 | 0.00 | 24.4067, 10.3110, 11.9501 | C2 | 3.254 | 24.00 | 2.77 | 2.3566 | 2.2986 |
| 0.501 | 27.108 | 1.45 | 23.9644, 10.2249, 11.8700 | C2/c | 3.238 | 24.00 | 2.76 | 2.3505 | 2.2967 |
| 1.487 | 25.717 | 9.90 | 23.3700, 10.0801, 11.7304 | C2/c | 3.202 | 24.00 | 2.75 | 2.3403 | 2.2936 |
| 2.989 | 24.298 | 29.54 | 22.8234, 9.9066, 11.5690 | C2/c | 3.142 | 24.00 | 2.73 | 2.3277 | 2.2893 |

By 2.99 GPa the crystal's lengths have changed by -4.70% on average, and its mean bond lengths by -1.23% for Cr–Cl and -0.40% for Sn–Cl. The columns of bonds follow the same pairs of atoms at every pressure, those that at rest are within 1.2 times an atom's nearest distance and under 1 Å longer than the sum of the covalent radii, or else under 1.1 times that sum, counting only a cation's distances to anions. No kind of bond shortens nearly as much as the cell, so the volume is lost largely by bending or from the spaces between the polyhedra.

The Birch–Murnaghan equation of third order is P = (3K/2)(x⁷ − x⁵)[1 + (3/4)(K′ − 4)(x² − 1)], with x = (V₀/V)^(1/3). With V₀ held at 28.070 Å³/atom, a fit to 4 points gives K = 12.5 ± 0.2 GPa and K′ = 7.13 ± 0.23, where the error bars are the standard errors of the fit. It returns the pressures 0.000 0.495 1.492 2.988 GPa, and misses none by more than 0.007. A single crystal under pressure has the same stress everywhere, so K should equal Reuss's bound from the elastic tensor, which is 12.2 GPa.

The parabola through the three points nearest to zero pressure gives the gap a slope of -30.6 ± 1.9 meV/GPa. Against the logarithm of the volume the slope, which is the gap's deformation potential, is +0.37 ± 0.05 eV. The error bar is the largest change as further points join the fit.

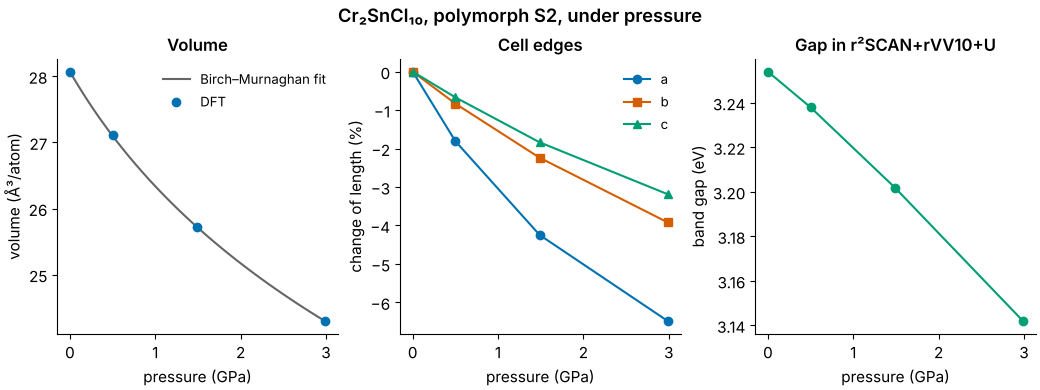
The volume of polymorph S2 against pressure (left), and the change in its cell's edges (middle) and its gap in DFT (right). That is the conventional C2 cell of these runs, whose a, b and c at rest are 24.41, 10.31 and 11.95 Å. At 2.99 GPa the volume is 13.4% smaller than at rest.

### As a strained film

The (1 0 0) planes are the lattice's most widely spaced, with the normal (0.97, 0.00, 0.24), and are the one orientation tried for a film. That plane is stretched or squeezed equally in all directions, as a substrate would hold it, with a positive misfit for a stretch, while the atoms, the thickness and the tilt of the cell's third axis relax. The cell is bulk crystal, with no surface or interface.

At a misfit of -2.0% the points were:

```
point 1
DAV:  28    -0.521724295061E+03    0.57502E-07   -0.27696E-06  5224   0.200E-02
   1 F= -.52172430E+03 E0= -.52172430E+03  d E =-.151778E-21  mag=    24.0001
  in kB      11.62029    25.56940    24.62081    -0.00000     0.00000    -3.73742
  largest force 740.1 meV/Å
point 2
DAV:  15    -0.522015598793E+03   -0.33009E-06   -0.98224E-06  5808   0.214E-02
   1 F= -.52201560E+03 E0= -.52201560E+03  d E =-.699608E-11  mag=    24.0000
  in kB      -2.07257     8.77928     7.66289    -0.00000     0.00000    -2.53291
  largest force 39.7 meV/Å
point 3
DAV:  11    -0.522019272635E+03    0.40656E-06   -0.93700E-06  6720   0.335E-02
   1 F= -.52201927E+03 E0= -.52201927E+03  d E =-.138620E-20  mag=    24.0000
  in kB      -1.70975     8.68150     7.67371    -0.00000     0.00000    -2.53240
  largest force 7.2 meV/Å
point 4
DAV:  11    -0.522019004086E+03    0.43891E-06   -0.41980E-06  4896   0.233E-02
   1 F= -.52201900E+03 E0= -.52201900E+03  d E =-.151610E-18  mag=    24.0000
  in kB      -1.65807     8.72628     7.66356    -0.00000     0.00000    -2.46631
  largest force 9.2 meV/Å
point 5
DAV:  26    -0.522019270487E+03   -0.24897E-06   -0.51312E-06  5936   0.260E-02
   1 F= -.52201927E+03 E0= -.52201927E+03  d E =-.599398E-23  mag=    24.0005
  in kB      -1.65555     8.73858     7.72394     0.00000    -0.00000    -2.53216
  largest force 5.5 meV/Å
```

The last point's cell, positions and forces are:

```
  volume of cell :     1414.07
      direct lattice vectors                 reciprocal lattice vectors
     0.000000000 10.104750800 -0.000000000     0.040608496  0.098963351  0.010088916
    -2.823704300 -0.000000000 11.365580500    -0.000416265  0.000000000  0.087881529
    12.298221900 -5.052375400  0.058252500     0.081216992  0.000000000  0.020177832

 POSITION                                       TOTAL-FORCE (eV/Angst)
 -----------------------------------------------------------------------------------
      8.34819      5.22490     10.24076         0.002306     -0.000043     -0.002046
      0.40701      5.20572      4.03175        -0.001515     -0.000200      0.002051
     -0.28568      0.14782      6.86585        -0.002262      0.000484      0.002069
     10.47878      0.16699      1.70907         0.001440      0.000668     -0.002023
      5.34577      1.49542      7.73017        -0.001134     -0.002329      0.000709
      3.00877      7.95622      6.98069        -0.001165     -0.001682      0.001137
      6.75620     -1.16281      2.04796        -0.001244      0.002045      0.000364
      7.91275      1.84767      0.08893         0.000563     -0.000868      0.000943
      2.71832      3.88956      9.37587         0.001244      0.002045     -0.000364
      6.50030     -1.51578      5.77233         0.000703      0.000609      0.000705
      5.84964      5.22109      7.33416        -0.004792     -0.001702      0.000608
      4.42037      2.47867      1.29567        -0.000407      0.001400      0.000774
     10.54189      3.48114      1.60678         0.000813      0.000848      0.001463
      0.38744      8.49786      4.17098        -0.002542      0.001825     -0.001764
      0.34470      1.89219      4.13458        -0.000893     -0.001136     -0.001562
     10.49885     -3.12518      1.56990         0.002458     -0.001881      0.001831
      8.41228     -1.58226     10.09960        -0.000273      0.001920      0.001040
     -0.32407      3.44425      6.99781        -0.000383      0.002085     -0.001393
     -0.34932      6.95500      7.00696         0.000417     -0.001743     -0.001180
      8.38701      1.92837     10.10889         0.000446     -0.002034      0.001404
      9.76020      5.20019      4.55798         0.002262      0.000484     -0.002069
     -1.00426      5.21936      9.71477        -0.001440      0.000668      0.002023
      1.12633      0.17252      1.18307        -0.002306     -0.000043      0.002046
      9.06751      0.15334      7.39208         0.001515     -0.000200     -0.002051
      2.21503      0.16329      9.76914         0.004770      0.001525     -0.000195
      1.56177      6.90005     11.33491        -0.000563     -0.000868     -0.000943
      4.12875      6.54779      3.69367         0.001134     -0.002329     -0.000709
      6.46575      2.90385      4.44314         0.001165     -0.001682     -0.001137
      3.62488      0.16872      4.08967         0.004792     -0.001702     -0.000608
      7.25948      5.21567      1.65469        -0.004770      0.001525      0.000195
      5.05415     -2.57371     10.12816         0.000407      0.001400     -0.000774
      2.97422      3.53659      5.65150        -0.000703      0.000609     -0.000705
      9.08707      3.44549      7.25286         0.002542      0.001825      0.001764
     -1.06737      8.53351      9.81706        -0.000813      0.000848     -0.001463
     -1.02433      1.92720      9.85393        -0.002458     -0.001881     -0.001831
      9.12982     -3.16018      7.28925         0.000893     -0.001136      0.001562
      9.79859     -1.60813      4.42603         0.000383      0.002085      0.001393
      1.06224      3.47012      1.32423         0.000273      0.001920     -0.001040
      1.08750      6.98075      1.31494        -0.000446     -0.002034     -0.001404
      9.82384      1.90262      4.41687        -0.000417     -0.001743      0.001180
     -0.69234      6.89659      2.84005        -0.000136      0.000481     -0.000269
     -1.41185      8.56930      5.68279        -0.000000      0.000419     -0.000000
     -2.10380      3.52835      8.52298        -0.000303     -0.000460     -0.000458
      0.00000      1.85573     -0.00000        -0.000000      0.000058     -0.000000
     10.16686      1.84421      8.58378         0.000136      0.000481      0.000269
      0.00000      8.59261     -0.00000         0.000000      0.001288     -0.000000
     11.57832     -1.52402      2.90085         0.000303     -0.000460      0.000458
     -1.41185      1.83253      5.68279        -0.000000     -0.001383      0.000000
      4.31350     -1.76362      5.13175        -0.003836     -0.002482      0.000551
      2.90257      2.09519     10.81280        -0.004924      0.002480      0.000561
      6.57195      7.14757      0.61103         0.004924      0.002480     -0.000561
      5.16102      3.28875      6.29208         0.003836     -0.002482     -0.000551
 -----------------------------------------------------------------------------------
    total drift:                                0.000150     -0.005050     -0.000039
```

The levels, in eV, are:

```
on the mesh  k = 0.5000 0.0000 0.0000  spin 1  highest filled -0.1350  lowest empty 3.1325
on the mesh  k = 0.5000 0.5000 0.0000  spin 1  highest filled -0.1403  lowest empty 3.1067
at an edge   k = 0.0000 0.0000 0.0000  spin 1  highest filled -0.1524  lowest empty 3.1297
at an edge   k = 0.0000 0.0000 0.0000  spin 2  highest filled -0.3309  lowest empty 3.4718
```

The gap is 3.1067 − (-0.1350) = 3.2417 eV.

At a misfit of +2.0% the points were:

```
point 1
DAV:  25    -0.521781269020E+03   -0.19260E-06   -0.36864E-06  5768   0.263E-02
   1 F= -.52178127E+03 E0= -.52178127E+03  d E =-.141734E-14  mag=    23.9998
  in kB     -13.01146   -24.46060   -23.67963     0.00000    -0.00000     3.03817
  largest force 605.8 meV/Å
point 2
DAV:  14    -0.522040189257E+03   -0.65882E-06   -0.39963E-06  5152   0.221E-02
   1 F= -.52204019E+03 E0= -.52204019E+03  d E =-.119111E-13  mag=    24.0000
  in kB      -1.06323    -9.20582    -8.43200     0.00000     0.00000     2.00035
  largest force 91.6 meV/Å
point 3
DAV:  10    -0.522046023868E+03   -0.34670E-07   -0.25350E-05  8960   0.447E-02
   1 F= -.52204602E+03 E0= -.52204602E+03  d E =-.438064E-12  mag=    24.0000
  in kB      -2.54941   -11.10563   -10.49373     0.00000     0.00000     2.08695
  largest force 12.5 meV/Å
point 4
DAV:  11    -0.522046731178E+03   -0.17769E-05   -0.15997E-05  7256   0.314E-02
   1 F= -.52204673E+03 E0= -.52204673E+03  d E =-.231455E-11  mag=    24.0000
  in kB      -2.79697   -11.19422   -10.54066     0.00000    -0.00000     2.04703
  largest force 8.5 meV/Å
point 5
DAV:  10    -0.522047088614E+03    0.90440E-08   -0.29014E-06  4272   0.230E-02
   1 F= -.52204709E+03 E0= -.52204709E+03  d E =-.605307E-11  mag=    24.0000
  in kB      -2.53755   -10.92982   -10.26961     0.00000    -0.00000     2.03251
  largest force 7.7 meV/Å
```

The last point's cell, positions and forces are:

```
  volume of cell :     1505.53
      direct lattice vectors                 reciprocal lattice vectors
    -0.000000000 10.517189600 -0.000000000     0.041346383  0.095082435  0.010152389
    -2.906627086  0.000000000 11.837462179     0.000525955  0.000000000  0.084606712
    12.111443435 -5.258594800 -0.075290410     0.082692766  0.000000000  0.020304777

 POSITION                                       TOTAL-FORCE (eV/Angst)
 -----------------------------------------------------------------------------------
      8.10152      5.43799     10.60972        -0.000055      0.000575     -0.001857
      0.36264      5.41989      4.11799         0.001066     -0.000457      0.002163
     -0.34980      0.15523      7.07090        -0.000203     -0.000739      0.001777
     10.29359      0.17338      1.72530         0.000751      0.000417     -0.001670
      5.27180      1.70408      7.89305         0.000362      0.000120      0.000400
      2.93768      8.46955      7.16555         0.000314      0.001877      0.002215
      6.72366     -1.36006      1.97497         0.000378     -0.000145     -0.000046
      4.92718      1.84606     11.74782        -0.001631      0.001480      0.002333
      2.48116      3.89853      9.78721        -0.000378     -0.000145      0.000046
      6.38027     -1.50399      5.83039         0.000380     -0.000682      0.001102
      5.69812      5.45636      7.57340        -0.001491      0.000153      0.000082
      4.39086      2.39071      1.24529         0.000816     -0.001560      0.001233
     10.37760      3.57542      1.53373        -0.000027     -0.000201      0.000471
      0.32153      8.79920      4.34517         0.000163     -0.000273     -0.000312
      0.28011      2.01844      4.30948         0.000955     -0.000506      0.000122
     10.33607     -3.20626      1.49783         0.000911      0.000309      0.000635
      8.18336     -1.69881     10.37997        -0.001001      0.000041      0.000405
     -0.41258      3.53901      7.29126        -0.001077     -0.000659     -0.000318
     -0.43073      7.29265      7.30092        -0.000106     -0.000485     -0.000041
      8.16514      2.05360     10.38962        -0.000077      0.000678      0.000295
      9.55462      5.41382      4.69127         0.000203     -0.000739     -0.001777
     -1.08878      5.43197     10.03687        -0.000751      0.000417      0.001670
      1.10330      0.17939      1.15245         0.000055      0.000575      0.001857
      8.84218      0.16129      7.64419        -0.001066     -0.000457     -0.002163
      2.05381      0.14602     10.10508         0.001557      0.000482      0.000449
      4.27763      7.10466      0.01435         0.001631      0.001480     -0.002333
      3.93302      6.96268      3.86912        -0.000362      0.000120     -0.000400
      6.26714      3.21095      4.59662        -0.000314      0.001877     -0.002215
      3.50670      0.19776      4.18877         0.001491      0.000153     -0.000082
      7.15101      5.40461      1.65710        -0.001557      0.000482     -0.000449
      4.81395     -2.86789     10.51688        -0.000816     -0.001560     -0.001233
      2.82455      3.75461      5.93178        -0.000380     -0.000682     -0.001102
      8.88329      3.54060      7.41700        -0.000163     -0.000273      0.000312
     -1.17278      8.83402     10.22844         0.000027     -0.000201     -0.000471
     -1.13125      2.05233     10.26434        -0.000911      0.000309     -0.000635
      8.92471     -3.24015      7.45269        -0.000955     -0.000506     -0.000122
      9.61739     -1.71958      4.47091         0.001077     -0.000659      0.000318
      1.02146      3.55979      1.38220         0.001001      0.000041     -0.000405
      1.03968      7.31219      1.37255         0.000077      0.000678     -0.000295
      9.63555      2.03405      4.46126         0.000106     -0.000485      0.000041
     -0.71489      7.17869      2.95788        -0.000194      0.002173     -0.000084
     -1.45331      8.92161      5.91873         0.000000     -0.003418      0.000000
     -2.16663      3.67311      8.87692        -0.007174     -0.002576     -0.001140
     -0.00000      1.93025     -0.00000        -0.000000      0.002466     -0.000000
      9.91971      1.92010      8.80430         0.000194      0.002173      0.000084
     -0.00000      8.94323     -0.00000         0.000000      0.000147     -0.000000
     11.37145     -1.58549      2.88525         0.007174     -0.002576      0.001140
     -1.45331      1.90850      5.91873         0.000000     -0.000371     -0.000000
      4.17220     -1.72868      5.25594         0.000806      0.003159     -0.000175
      2.71919      2.07194     11.17331         0.001091     -0.002594      0.000497
      6.48563      7.33054      0.58886        -0.001091     -0.002594     -0.000497
      5.03262      3.52991      6.50623        -0.000806      0.003159      0.000175
 -----------------------------------------------------------------------------------
    total drift:                               -0.000145     -0.012932     -0.000070
```

The levels, in eV, are:

```
on the mesh  k = 0.5000 0.0000 0.0000  spin 1  highest filled -0.7474  lowest empty 2.4722
at an edge   k = 0.0000 0.0000 0.0000  spin 1  highest filled -0.7616  lowest empty 2.4734
at an edge   k = 0.0000 0.0000 0.0000  spin 2  highest filled -0.9955  lowest empty 3.0550
```

The gap is 2.4722 − (-0.7474) = 3.2196 eV.

The stress that the unstrained cell keeps does work on any strain, which would favour one sign. So the strain energy is the energy less V₀ σ₀:ε, where ε is the whole strain of the relaxed cell. Together, the points are:

| misfit (%) | energy (meV/atom) | strain energy (meV/atom) | from the elastic tensor (meV/atom) | mean tension in the plane (GPa) | strain along the normal (%) | space group | gap (eV) | cell's moment (μB) | largest atom's moment (μB) |
| --- | --- | --- | --- | --- | --- | --- | --- | --- | --- |
| -2.0 | 3.64 | 3.54 | 3.39 | -1.069 | 0.87 | C2 | 3.242 | 24.00 | 2.75 |
| 0.0 | 0.00 | 0.00 | 0.00 | 0.000 | 0.00 | C2 | 3.254 | 24.00 | 2.77 |
| 2.0 | 3.10 | 3.20 | 3.39 | 0.885 | -0.86 | C2/c | 3.220 | 24.00 | 2.79 |

The elastic tensor gives this plane a biaxial modulus M of 48.3 GPa, an energy of M e² per volume, and a strain along the normal of -0.40 e. The strain energies depart from that as the response stops being linear.

A strain can split a band edge or change which band it is, so the gap's slope is given for each side, from the unstrained point and the nearest other. For each 1% by which the misfit rises it is +6 meV when squeezed and -17 meV when stretched.

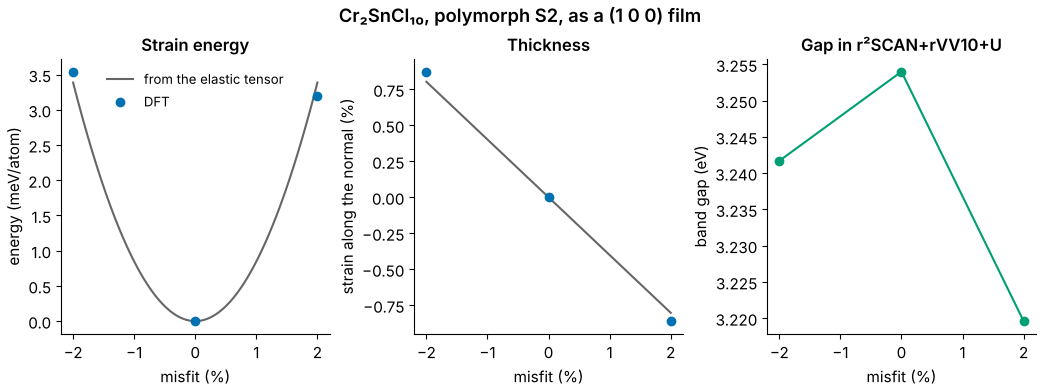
The strain energy of polymorph S2 when its (1 0 0) plane is stretched or squeezed equally in all directions (left), and its strain along the normal (middle) and its gap in DFT (right). The grey lines are what the elastic tensor predicts.

### How far to trust it

The error bars are those of the fits, and leave out the functional's error and the effect of temperature. These runs follow this polymorph alone, in its own cell and symmetry, so they would miss most transitions. These gaps are those of r²SCAN+rVV10+U, which are usually too small, so their changes mean more than their sizes.

## Ideal strength of Cr2SnCl10, polymorph S2

The ideal strength is the highest stress that a perfect crystal bears before it gives way. A real one fails at its flaws far sooner, but the ideal strength sets the limit, and shows which bonds go first and whether shear or tension is the easier way to fail.

The settings and the unstrained structure are those of the elastic constants: VASP with plane waves up to 600 eV and r²SCAN+rVV10 with a Hubbard U of 2.3 eV on Cr's d shell (fitted to HSE06's moment), in a cell of 52 atoms with a 2×2×2 k-mesh. There is no spin–orbit coupling. The spins are in the lowest collinear order that was found for this structure. A load is applied in steps, each to the last one's relaxed cell. One strain is imposed, and the other five and the atoms relax until those stresses match the unstrained cell's, to forces under 10 meV/Å, or 20 after eight points. A relaxation starts from a guess in the open learned potential PET-OMat, where that stays near the start. That guess could break a bond too soon, so where the stress falls by over 3% straight after its highest, the step is done again without it. So only the first peak is found, which may be a slip or a change of structure rather than a fracture. The first pull is across the most widely spaced planes. The shear slides the most widely spaced planes along their shortest repeat, in one sense only. The cell keeps whatever symmetry the load leaves it, so a weaker way of failing that breaks that symmetry, or needs a larger cell, would be missed. The numbers of k-points and of points in the Fourier grids stay as they were, so along a stretch the k-mesh gets finer and the grids coarser.

For each point the listings have VASP's last cycle, its energy in eV and its stress, and then the largest force. The stress is in kbar, in the order xx, yy, zz, xy, yz, zx, and is positive in compression. In the tables it is multiplied by −0.1 and resolved on the load. It is the true stress, and the strain is the engineering one. Normal stresses first have the finite basis's offset taken off, which is 0.221 GPa, with tension positive, times the unstrained volume over the cell's own. The unstrained cell keeps a stress of -0.006 -0.015 -0.013 0.000 0.002 0.000 GPa, with tension positive and in the order xx, yy, zz, yz, xz, xy. Indices are the conventional cell's, and Cartesian directions refer to the frame that has x along a and y along b. The unstrained cell's last point was:

```
DAV:  14    -0.522208366024E+03   -0.29817E-07   -0.45745E-07  4172   0.937E-03
   1 F= -.52220837E+03 E0= -.52220837E+03  d E =-.209127E-21  mag=    24.0000
  in kB      -2.15845    -2.06637    -2.07899    -0.00000    -0.00000    -0.02377
```

Gaps are followed on the k-mesh alone, whose points are in the calculated cell's reciprocal vectors, so the true one may be smaller.

The levels, in eV, are:

```
on the mesh  k = 0.5000 0.0000 0.0000  spin 1  highest filled -0.4532  lowest empty 2.8228
on the mesh  k = 0.5000 0.5000 0.0000  spin 1  highest filled -0.4682  lowest empty 2.8008
```

The gap is 2.8008 − (-0.4532) = 3.2540 eV.

### The pull across (1 0 0)

In Cartesian axes the pull is along (0.97, 0.00, 0.24). Each step adds a strain of 4% to the last cell.

Step 1:

```
point 1
DAV:  27    -0.521607369622E+03   -0.72479E-06   -0.42468E-06  5776   0.193E-02
   1 F= -.52160737E+03 E0= -.52160737E+03  d E =-.146085E-60  mag=    24.0003
  in kB     -32.34808   -12.05661   -13.30648    -0.00000    -0.00000    -5.29800
  largest force 1108.5 meV/Å
point 2
DAV:  13    -0.522081659180E+03    0.19948E-05   -0.83749E-06  6056   0.330E-02
   1 F= -.52208166E+03 E0= -.52208166E+03  d E =-.164505E-15  mag=    24.0000
  in kB      -1.52760     0.25391     0.23797    -0.00000     0.00000    -0.16111
  largest force 315.3 meV/Å
point 3
DAV:  13    -0.522104655913E+03   -0.19810E-05   -0.26807E-06  4320   0.203E-02
   1 F= -.52210466E+03 E0= -.52210466E+03  d E =-.688945E-12  mag=    24.0000
  in kB      -7.61045    -1.97099    -2.35730    -0.00000    -0.00000    -1.41762
  largest force 79.2 meV/Å
point 4
DAV:  12    -0.522105732624E+03   -0.62392E-06   -0.17830E-06  4200   0.172E-02
   1 F= -.52210573E+03 E0= -.52210573E+03  d E =-.178102E-65  mag=    24.0000
  in kB      -6.98807    -2.11946    -2.38919    -0.00000    -0.00000    -1.20392
  largest force 9.8 meV/Å
point 5
DAV:  12    -0.522106731506E+03    0.12209E-07   -0.23339E-06  4536   0.177E-02
   1 F= -.52210673E+03 E0= -.52210673E+03  d E =-.242482E-62  mag=    24.0000
  in kB      -6.71804    -1.99972    -2.29893    -0.00000    -0.00000    -1.13464
  largest force 24.2 meV/Å
point 6
DAV:   8    -0.522106687204E+03   -0.13498E-05   -0.20691E-06  4392   0.186E-02
   1 F= -.52210669E+03 E0= -.52210669E+03  d E =-.477012E-61  mag=    24.0000
  in kB      -6.75808    -1.85569    -2.15847    -0.00000    -0.00000    -1.23393
  largest force 6.8 meV/Å
```

The last point's cell, positions and forces are:

```
  volume of cell :     1511.32
      direct lattice vectors                 reciprocal lattice vectors
    -0.000000000 10.301467515  0.000000000     0.039400628  0.097073548  0.009732355
    -2.855647114  0.000000000 11.560849212    -0.000781013 -0.000000000  0.086305918
    12.661850105 -5.150733757  0.114581593     0.078801257 -0.000000000  0.019464710

 POSITION                                       TOTAL-FORCE (eV/Angst)
 -----------------------------------------------------------------------------------
      8.69581      5.31953     10.50185        -0.000830      0.000361      0.000170
      0.39058      5.30552      4.06717         0.001153      0.000050     -0.000367
     -0.31740      0.15328      6.95398         0.000769     -0.000143     -0.000028
     10.84319      0.16747      1.82772        -0.001006      0.000356      0.000169
      5.51253      1.57893      7.85986        -0.000162     -0.000221      0.000922
      3.14997      8.14545      7.08770        -0.001983     -0.003219     -0.001344
      6.93940     -1.23256      2.07970        -0.000326      0.002496      0.000346
      8.10185      1.89091      0.12938         0.002020      0.004326      0.002419
      2.86680      3.91817      9.59573         0.000326      0.002496     -0.000346
      6.67302     -1.54573      5.91129         0.001849     -0.001292      0.002050
      6.01134      5.29797      7.47141        -0.000225     -0.000021     -0.000026
      4.57890      2.49940      1.30579        -0.002001      0.006376     -0.001322
     10.90394      3.51285      1.67867        -0.001125      0.000651      0.000912
      0.36034      8.64237      4.24120         0.001695     -0.000211     -0.000981
      0.33041      1.96058      4.21666         0.001191     -0.000623     -0.000968
     10.87352     -3.16917      1.65361        -0.001361      0.000064      0.001109
      8.75636     -1.64558     10.32853        -0.001042      0.000663      0.000830
     -0.35800      3.49045      7.11997         0.001544     -0.000078     -0.000516
     -0.37775      7.11848      7.12735         0.000780     -0.000781     -0.001042
      8.73636      1.98251     10.33579        -0.001434     -0.000014      0.000725
     10.12360      5.30402      4.72145        -0.000769     -0.000143      0.000028
     -1.03699      5.31821      9.84771         0.001006      0.000356     -0.000169
      1.11039      0.16880      1.17358         0.000830      0.000361     -0.000170
      9.41563      0.15479      7.60826        -0.001153      0.000050      0.000367
      2.36892      0.19831      9.98133        -0.000014      0.002064     -0.000128
      1.70435      7.04165     11.54606        -0.002020      0.004326     -0.002419
      4.29367      6.72967      3.81557         0.000162     -0.000221     -0.000922
      6.65624      2.99472      4.58773         0.001983     -0.003219      0.001344
      3.79486      0.14724      4.20402         0.000225     -0.000021      0.000026
      7.43728      5.34905      1.69411         0.000014      0.002064      0.000128
      5.22730     -2.65133     10.36964         0.002001      0.006376      0.001322
      3.13318      3.60500      5.76414        -0.001849     -0.001292     -0.002050
      9.44586      3.49164      7.43423        -0.001695     -0.000211      0.000981
     -1.09774      8.66358      9.99676         0.001125      0.000651     -0.000912
     -1.06731      1.98156     10.02182         0.001361      0.000064     -0.001109
      9.47580     -3.19016      7.45877        -0.001191     -0.000623      0.000968
     10.16420     -1.66029      4.55546        -0.001544     -0.000078      0.000516
      1.04985      3.50516      1.34690         0.001042      0.000663     -0.000830
      1.06984      7.13324      1.33964         0.001434     -0.000014     -0.000725
     10.18395      1.96775      4.54808        -0.000780     -0.000781      0.001042
     -0.70213      7.02845      2.88969         0.002649     -0.003796     -0.000423
     -1.42782      8.73967      5.78042         0.000000     -0.004908     -0.000000
     -2.12979      3.59502      8.67015         0.001673     -0.002663     -0.000084
      0.00000      1.88379      0.00000         0.000000     -0.002026     -0.000000
     10.50833      1.87771      8.78574        -0.002649     -0.003796      0.000423
      0.00000      8.75339      0.00000         0.000000     -0.000222     -0.000000
     11.93600     -1.55571      3.00528        -0.001673     -0.002663      0.000084
     -1.42782      1.87001      5.78042         0.000000     -0.006372     -0.000000
      4.48511     -1.78037      5.25610        -0.001687     -0.000782     -0.000593
      3.05840      2.12548     11.03471        -0.001481      0.003202     -0.000638
      6.74780      7.27621      0.64072         0.001481      0.003202      0.000638
      5.32110      3.37036      6.41934         0.001687     -0.000782      0.000593
 -----------------------------------------------------------------------------------
    total drift:                               -0.000144     -0.051613     -0.000358
```

The levels, in eV, are:

```
on the mesh  k = 0.5000 0.0000 0.0000  spin 1  highest filled -0.7182  lowest empty 2.5863
on the mesh  k = 0.5000 0.5000 0.0000  spin 1  highest filled -0.7210  lowest empty 2.5516
```

The gap is 2.5516 − (-0.7182) = 3.2698 eV.

Step 2:

```
point 1
DAV:  27    -0.521339030917E+03    0.15251E-05   -0.54620E-06  6280   0.300E-02
   1 F= -.52133903E+03 E0= -.52133903E+03  d E =-.191596E-59  mag=    24.0002
  in kB     -34.78990   -11.21581   -12.87769     0.00000     0.00000    -6.12654
  largest force 1117.0 meV/Å
point 2
DAV:  18    -0.521846398345E+03   -0.38429E-06   -0.15402E-06  4272   0.149E-02
   1 F= -.52184640E+03 E0= -.52184640E+03  d E =-.119969E-12  mag=    24.0000
  in kB      -3.05906     0.25334     0.09663     0.00000     0.00000    -0.61971
  largest force 346.7 meV/Å
point 3
DAV:  12    -0.521872644515E+03   -0.30395E-06   -0.29939E-06  4784   0.293E-02
   1 F= -.52187264E+03 E0= -.52187264E+03  d E =-.129280E-59  mag=    24.0000
  in kB      -9.57852    -2.11722    -2.53646     0.00000     0.00000    -1.90886
  largest force 90.4 meV/Å
point 4
DAV:  12    -0.521874907205E+03    0.41914E-06   -0.23323E-06  4464   0.214E-02
   1 F= -.52187491E+03 E0= -.52187491E+03  d E =-.269761E-50  mag=    24.0000
  in kB      -8.82543    -1.83437    -2.26124     0.00000     0.00000    -1.73587
  largest force 10.4 meV/Å
point 5
DAV:  11    -0.521875317327E+03   -0.13617E-05   -0.60515E-06  5120   0.258E-02
   1 F= -.52187532E+03 E0= -.52187532E+03  d E =-.446269E-46  mag=    24.0000
  in kB      -8.44995    -1.78549    -2.20404     0.00000     0.00000    -1.65723
  largest force 11.1 meV/Å
point 6
DAV:  26    -0.521875326057E+03    0.25152E-05   -0.43915E-06  5952   0.285E-02
   1 F= -.52187533E+03 E0= -.52187533E+03  d E =-.164079E-17  mag=    24.0001
  in kB      -8.40274    -1.75970    -2.18063     0.00000     0.00000    -1.64088
  largest force 12.2 meV/Å
point 7
DAV:  15    -0.521875726213E+03    0.62635E-06   -0.23740E-06  4424   0.185E-02
   1 F= -.52187573E+03 E0= -.52187573E+03  d E =-.675653E-63  mag=    24.0000
  in kB      -8.46136    -1.92616    -2.35154     0.00000     0.00000    -1.62827
  largest force 4.4 meV/Å
```

The last point's cell, positions and forces are:

```
  volume of cell :     1570.25
      direct lattice vectors                 reciprocal lattice vectors
     0.000000020 10.303715688  0.000000005     0.037882251  0.097052367  0.009370082
    -2.855926223  0.000000000 11.546208549    -0.001524973 -0.000000000  0.086231319
    13.141309657 -5.151857869  0.232399802     0.075764503 -0.000000000  0.018740163

 POSITION                                       TOTAL-FORCE (eV/Angst)
 -----------------------------------------------------------------------------------
      9.17877      5.31331     10.60250        -0.003156     -0.000888     -0.001906
      0.39091      5.30558      4.06409         0.003613     -0.000977      0.002303
     -0.32159      0.15335      6.94938         0.002898     -0.000511      0.001847
     11.32250      0.16125      1.94145        -0.003593     -0.000584     -0.002330
      5.69542      1.54540      7.90962        -0.001537     -0.000301     -0.000695
      3.35875      8.06544      7.12441         0.001958      0.001235      0.000121
      7.11990     -1.18582      2.13532        -0.001276     -0.000720     -0.001318
      8.34989      1.94633      0.25847        -0.001891      0.000570     -0.001109
      3.16548      3.96604      9.64329         0.001276     -0.000720      0.001318
      6.92138     -1.58931      6.03073        -0.001881     -0.000652     -0.001025
      6.24214      5.24732      7.48882        -0.000492      0.000471     -0.000457
      4.78583      2.59266      1.34882         0.002340     -0.001226      0.000231
     11.37286      3.50167      1.78593        -0.003573     -0.000270     -0.000450
      0.35724      8.64253      4.23316         0.003981     -0.000057      0.000496
      0.34124      1.96559      4.22027         0.003862     -0.000926      0.000676
     11.35633     -3.17602      1.77250        -0.003993     -0.000988     -0.000446
      9.22878     -1.65433     10.43498        -0.003770     -0.000220     -0.000397
     -0.36060      3.49015      7.11327         0.003984     -0.000205      0.000312
     -0.37123      7.12104      7.11696         0.003791     -0.001010      0.000434
      9.21780      1.97642     10.43851        -0.004105     -0.001033     -0.000298
     10.60697      5.30521      4.82922        -0.002898     -0.000511     -0.001847
     -1.03712      5.31310      9.83716         0.003593     -0.000584      0.002330
      1.10661      0.16145      1.17610         0.003156     -0.000888      0.001906
      9.89448      0.15372      7.71452        -0.003613     -0.000977     -0.002303
      2.61816      0.26267     10.05852         0.000745     -0.000545      0.000008
      1.93549      7.09819     11.52014         0.001891      0.000570      0.001109
      4.58997      6.69726      3.86899         0.001537     -0.000301      0.000695
      6.92663      2.91358      4.65420        -0.001958      0.001235     -0.000121
      4.04324      0.09546      4.28979         0.000492      0.000471      0.000457
      7.66722      5.41453      1.72009        -0.000745     -0.000545     -0.000008
      5.49955     -2.55919     10.42979        -0.002340     -0.001226     -0.000231
      3.36400      3.56255      5.74788         0.001881     -0.000652      0.001025
      9.92814      3.49067      7.54545        -0.003981     -0.000057     -0.000496
     -1.08747      8.65353      9.99268         0.003573     -0.000270      0.000450
     -1.07094      1.97583     10.00610         0.003993     -0.000988      0.000446
      9.94414     -3.18627      7.55834        -0.003862     -0.000926     -0.000676
     10.64599     -1.66171      4.66534        -0.003984     -0.000205     -0.000312
      1.05661      3.49752      1.34363         0.003770     -0.000220      0.000397
      1.06759      7.12828      1.34010         0.004105     -0.001033      0.000298
     10.65662      1.96919      4.66165        -0.003791     -0.001010     -0.000434
     -0.70780      7.02611      2.88656        -0.001419      0.002160     -0.000426
     -1.42796      8.74142      5.77310         0.000000      0.002605      0.000000
     -2.13602      3.59201      8.65963         0.000855      0.002088     -0.000193
      0.00000      1.87666      0.00000         0.000000      0.002192      0.000000
     10.99318      1.87425      8.89205         0.001419      0.002160      0.000426
      0.00000      8.74817      0.00000         0.000000      0.001905      0.000000
     12.42140     -1.55985      3.11897        -0.000855      0.002088      0.000193
     -1.42796      1.86997      5.77310         0.000000      0.002400      0.000000
      4.74471     -1.83235      5.33608         0.000726      0.000189      0.000676
      3.31799      2.18945     11.10779         0.000803     -0.000150     -0.000198
      6.96739      7.34131      0.67082        -0.000803     -0.000150      0.000198
      5.54068      3.31951      6.44253        -0.000726      0.000189     -0.000676
 -----------------------------------------------------------------------------------
    total drift:                               -0.000594     -0.017406      0.000436
```

The levels, in eV, are:

```
on the mesh  k = 0.5000 0.5000 0.0000  spin 1  highest filled -0.9912  lowest empty 2.2837
```

The gap is 2.2837 − (-0.9912) = 3.2749 eV.

Step 3:

```
point 1
DAV:  26    -0.521041683664E+03    0.39858E-06   -0.23913E-06  5696   0.363E-02
   1 F= -.52104168E+03 E0= -.52104168E+03  d E =-.166900E-13  mag=    24.0001
  in kB     -34.80451   -10.72611   -12.60684     0.00000     0.00000    -6.23282
  largest force 1128.2 meV/Å
point 2
DAV:  16    -0.521569199351E+03   -0.33640E-06   -0.41633E-06  4848   0.258E-02
   1 F= -.52156920E+03 E0= -.52156920E+03  d E =-.973064E-64  mag=    24.0000
  in kB      -2.80896     0.38656     0.30780     0.00000     0.00000    -0.58139
  largest force 372.2 meV/Å
point 3
DAV:  11    -0.521598168592E+03   -0.10695E-05   -0.24161E-05  8288   0.376E-02
   1 F= -.52159817E+03 E0= -.52159817E+03  d E =-.209116E-46  mag=    24.0000
  in kB      -9.72195    -2.07481    -2.53099     0.00000     0.00000    -1.96134
  largest force 98.2 meV/Å
point 4
DAV:  12    -0.521599861060E+03   -0.12103E-05   -0.20029E-06  4416   0.183E-02
   1 F= -.52159986E+03 E0= -.52159986E+03  d E =-.185985E-40  mag=    24.0000
  in kB      -8.76904    -1.67992    -2.11886     0.00000     0.00000    -1.75599
  largest force 6.5 meV/Å
```

The last point's cell, positions and forces are:

```
  volume of cell :     1631.32
      direct lattice vectors                 reciprocal lattice vectors
     0.000000019 10.299983317  0.000000005     0.036418090  0.097087536  0.009038824
    -2.863145405  0.000000000 11.535824137    -0.002195288 -0.000000000  0.086141619
    13.643145275 -5.149991683  0.347690628     0.072836179 -0.000000000  0.018077648

 POSITION                                       TOTAL-FORCE (eV/Angst)
 -----------------------------------------------------------------------------------
      9.67545      5.30979     10.70479         0.004089      0.000102      0.003915
      0.38918      5.30572      4.06318        -0.004735     -0.000548     -0.004104
     -0.32724      0.15650      6.94682        -0.004228     -0.000137     -0.004010
     11.82286      0.16062      2.05257         0.004485      0.000569      0.004099
      5.88791      1.51282      7.94827        -0.002086     -0.001247     -0.000426
      3.62100      8.01506      7.18078         0.000274     -0.000140     -0.000370
      7.31734     -1.15634      2.17928        -0.002269      0.001748     -0.000709
      8.63405      1.98023      0.35759        -0.001243      0.000891      0.000816
      3.46266      3.99365      9.70424         0.002269      0.001748      0.000709
      7.20115     -1.62372      6.12443        -0.000950     -0.001254      0.000894
      6.45368      5.20917      7.51325         0.000525     -0.001976     -0.000344
      5.05187      2.63481      1.41037         0.000339      0.000692     -0.000403
     11.86732      3.49699      1.89397         0.005113     -0.002658     -0.000028
      0.35337      8.64249      4.22879        -0.005313     -0.001876      0.000531
      0.34479      1.96956      4.22209        -0.005337      0.002772      0.000257
     11.85857     -3.17620      1.88710         0.005035      0.002223     -0.000574
      9.71950     -1.65502     10.54074         0.005231     -0.002711      0.000167
     -0.36554      3.49228      7.10907        -0.005674     -0.002387     -0.000513
     -0.37132      7.12134      7.11080        -0.005037      0.002803     -0.000012
      9.71363      1.97414     10.54241         0.005796      0.002593      0.000549
     11.10724      5.30650      4.93669         0.004228     -0.000137      0.004010
     -1.04286      5.31061      9.83095        -0.004485      0.000569     -0.004099
      1.10455      0.15980      1.17873        -0.004089      0.000102     -0.003915
     10.39082      0.15573      7.82033         0.004735     -0.000548      0.004104
      2.89998      0.29566     10.13344        -0.000346      0.002371      0.000173
      2.14595      7.13022     11.52593         0.001243      0.000891     -0.000816
      4.89209      6.66281      3.93524         0.002086     -0.001247      0.000426
      7.15900      2.86507      4.70274        -0.000274     -0.000140      0.000370
      4.32632      0.05917      4.37026        -0.000525     -0.001976      0.000344
      7.88002      5.44565      1.75008         0.000346      0.002371     -0.000173
      5.72813     -2.51518     10.47315        -0.000339      0.000692      0.000403
      3.57885      3.52627      5.75908         0.000950     -0.001254     -0.000894
     10.42663      3.49250      7.65472         0.005313     -0.001876     -0.000531
     -1.08732      8.64699      9.98954        -0.005113     -0.002658      0.000028
     -1.07857      1.97379      9.99642        -0.005035      0.002223      0.000574
     10.43521     -3.18043      7.66142         0.005337      0.002772     -0.000257
     11.14554     -1.65771      4.77444         0.005674     -0.002387      0.000513
      1.06050      3.49497      1.34278        -0.005231     -0.002711     -0.000167
      1.06637      7.12413      1.34110        -0.005796      0.002593     -0.000549
     11.15132      1.97134      4.77271         0.005037      0.002803      0.000012
     -0.71197      7.02471      2.88450        -0.002748     -0.001677     -0.001907
     -1.43157      8.74133      5.76791        -0.000000     -0.000686     -0.000000
     -2.14411      3.59154      8.65225         0.000636      0.001342     -0.001427
      0.00000      1.87493      0.00000         0.000000      0.000750      0.000000
     11.49197      1.87472      8.99901         0.002748     -0.001677      0.001907
      0.00000      8.74370      0.00000        -0.000000     -0.000427     -0.000000
     12.92411     -1.55845      3.23126        -0.000636      0.001342      0.001427
     -1.43157      1.87260      5.76791        -0.000000     -0.000018     -0.000000
      5.03018     -1.87014      5.41258        -0.006292     -0.001668     -0.000621
      3.60049      2.22442     11.17906        -0.006035      0.000364     -0.000820
      7.17951      7.37441      0.70446         0.006035      0.000364      0.000820
      5.74982      3.27985      6.47093         0.006292     -0.001668      0.000621
 -----------------------------------------------------------------------------------
    total drift:                               -0.000013     -0.006168      0.000303
```

The levels, in eV, are:

```
on the mesh  k = 0.5000 0.5000 0.0000  spin 1  highest filled -1.2497  lowest empty 2.0236
```

The gap is 2.0236 − (-1.2497) = 3.2733 eV.

Step 4:

```
point 1
DAV:  27    -0.520749946291E+03    0.13965E-06   -0.21645E-06  5484   0.199E-02
   1 F= -.52074995E+03 E0= -.52074995E+03  d E =-.389676E-58  mag=    24.0003
  in kB     -33.48941   -10.01530   -11.95599     0.00000     0.00000    -6.03061
  largest force 1139.1 meV/Å
point 2
DAV:  18    -0.521301938798E+03    0.23712E-05   -0.37568E-06  4664   0.158E-02
   1 F= -.52130194E+03 E0= -.52130194E+03  d E =-.892079E-43  mag=    24.0000
  in kB      -1.59909     0.42460     0.40876     0.00000     0.00000    -0.28169
  largest force 388.9 meV/Å
point 3
DAV:  14    -0.521333202611E+03    0.19269E-05   -0.41173E-06  5064   0.270E-02
   1 F= -.52133320E+03 E0= -.52133320E+03  d E =-.677904E-35  mag=    24.0000
  in kB      -8.11667    -1.69996    -2.06117     0.00000     0.00000    -1.66311
  largest force 103.9 meV/Å
point 4
DAV:   8    -0.521334812421E+03    0.75474E-07   -0.30711E-06  4792   0.205E-02
   1 F= -.52133481E+03 E0= -.52133481E+03  d E =-.238239E-33  mag=    24.0000
  in kB      -7.64002    -1.71355    -2.09813     0.00000     0.00000    -1.44790
  largest force 11.7 meV/Å
point 5
DAV:  15    -0.521327665569E+03    0.14275E-05   -0.14345E-06  4552   0.136E-02
   1 F= -.52132767E+03 E0= -.52132767E+03  d E =-.602018E-32  mag=    24.0000
  in kB      -6.47347    -1.73265    -1.93052     0.00000     0.00000    -1.02629
  largest force 210.7 meV/Å
point 6
DAV:  14    -0.521335170411E+03    0.17379E-05   -0.75232E-06  5312   0.229E-02
   1 F= -.52133517E+03 E0= -.52133517E+03  d E =-.161200E-30  mag=    24.0000
  in kB      -7.29542    -1.56987    -1.90838     0.00000     0.00000    -1.38701
  largest force 25.0 meV/Å
point 7
DAV:  27    -0.521335160969E+03   -0.82898E-06   -0.23294E-06  5472   0.216E-02
   1 F= -.52133516E+03 E0= -.52133516E+03  d E =-.381404E-33  mag=    24.0003
  in kB      -7.41746    -1.68166    -2.01806    -0.00000    -0.00000    -1.39595
  largest force 27.0 meV/Å
point 8
DAV:   8    -0.521335256340E+03   -0.10465E-05   -0.24424E-06  4656   0.219E-02
   1 F= -.52133526E+03 E0= -.52133526E+03  d E =-.301586E-27  mag=    24.0000
  in kB      -7.45720    -1.53333    -1.90860    -0.00000    -0.00000    -1.43936
  largest force 4.7 meV/Å
```

The last point's cell, positions and forces are:

```
  volume of cell :     1699.41
      direct lattice vectors                 reciprocal lattice vectors
     0.000000000 10.306395509  0.000000000     0.035018775  0.097027132  0.008685546
    -2.864305290  0.000000000 11.548434910    -0.002881601 -0.000000000  0.085877110
    14.160207291 -5.153197755  0.475144788     0.070037549 -0.000000000  0.017371092

 POSITION                                       TOTAL-FORCE (eV/Angst)
 -----------------------------------------------------------------------------------
     10.19391      5.31922     10.84513         0.000403      0.001111     -0.000346
      0.38728      5.31754      4.06555        -0.001042      0.001136      0.000403
     -0.33019      0.16504      6.95269        -0.000475      0.001114      0.000356
     12.34092      0.16670      2.18383         0.001017      0.001082     -0.000403
      6.08179      1.46944      7.98482        -0.000449     -0.002097      0.001513
      3.92114      7.97843      7.27764        -0.002249     -0.000460      0.001849
      7.50729     -1.13683      2.20968        -0.000224      0.001906      0.000611
      8.94485      2.00166      0.46730         0.001164      0.000780      0.000750
      3.78861      4.01636      9.81390         0.000224      0.001906     -0.000611
      7.51131     -1.67135      6.23826         0.001826      0.000263      0.000914
      6.65689      5.16066      7.55239         0.000207     -0.000060     -0.000609
      5.35310      2.65789      1.50099        -0.002202      0.001404      0.001647
     12.38231      3.50246      2.01970         0.000833      0.001319     -0.000367
      0.34874      8.65498      4.23177        -0.001234      0.001446      0.000195
      0.34557      1.98165      4.22954        -0.000848      0.000316      0.000287
     12.37960     -3.17082      2.01783         0.001444      0.000104      0.000023
     10.23525     -1.65083     10.67954         0.000550      0.001185     -0.000304
     -0.36913      3.50184      7.11724        -0.000848      0.001223      0.000266
     -0.37177      7.13497      7.11812        -0.001010      0.000345     -0.000000
     10.23300      1.98235     10.68070         0.001075      0.000337      0.000072
     11.62609      5.31823      5.07089         0.000475      0.001114     -0.000356
     -1.04502      5.31990      9.83974        -0.001017      0.001082      0.000403
      1.10199      0.16602      1.17844        -0.000403      0.001111      0.000346
     10.90862      0.16434      7.95803         0.001042      0.001136     -0.000403
      3.21086      0.32485     10.24207        -0.001129     -0.000569     -0.000407
      2.35105      7.15486     11.55628        -0.001164      0.000780     -0.000750
      5.21411      6.62264      4.03876         0.000449     -0.002097     -0.001513
      7.37476      2.82523      4.74594         0.002249     -0.000460     -0.001849
      4.63901      0.00746      4.47119        -0.000207     -0.000060      0.000609
      8.08504      5.47805      1.78151         0.001129     -0.000569      0.000407
      5.94280     -2.49530     10.52259         0.002202      0.001404     -0.001647
      3.78459      3.48185      5.78532        -0.001826      0.000263     -0.000914
     10.94716      3.50178      7.79181         0.001234      0.001446     -0.000195
     -1.08640      8.65566     10.00388        -0.000833      0.001319      0.000367
     -1.08370      1.98237     10.00575        -0.001444      0.000104     -0.000023
     10.95033     -3.17154      7.79404         0.000848      0.000316     -0.000287
     11.66503     -1.65135      4.90634         0.000848      0.001223     -0.000266
      1.06065      3.50237      1.34404        -0.000550      0.001185      0.000304
      1.06290      7.13555      1.34288        -0.001075      0.000337     -0.000072
     11.66767      1.98178      4.90546         0.001010      0.000345      0.000000
     -0.71461      7.03673      2.88720        -0.000314     -0.004021      0.000027
     -1.43215      8.75477      5.77422        -0.000000     -0.003309     -0.000000
     -2.14688      3.60129      8.66138        -0.000408     -0.003534     -0.000248
      0.00000      1.88325      0.00000        -0.000000     -0.004675     -0.000000
     12.01051      1.88353      9.13638         0.000314     -0.004021     -0.000027
      0.00000      8.75531      0.00000        -0.000000     -0.003840     -0.000000
     13.44279     -1.55190      3.36220         0.000408     -0.003534      0.000248
     -1.43215      1.88271      5.77422        -0.000000     -0.003814     -0.000000
      5.34327     -1.91892      5.51949        -0.000136      0.002379     -0.000550
      3.91379      2.25013     11.29333         0.000792      0.001111     -0.000057
      7.38212      7.40332      0.73025        -0.000792      0.001111      0.000057
      5.95263      3.23428      6.50409         0.000136      0.002379      0.000550
 -----------------------------------------------------------------------------------
    total drift:                                0.000146     -0.016707      0.000532
```

The levels, in eV, are:

```
on the mesh  k = 0.5000 0.5000 0.0000  spin 1  highest filled -1.5211  lowest empty 1.7586
```

The gap is 1.7586 − (-1.5211) = 3.2797 eV.

The table follows the longest of each kind of bond that the unstrained crystal has, which are the contacts within 1.2 times an atom's nearest distance and under 1 Å longer than the sum of the covalent radii, or else under 1.1 times that sum, counting only a cation's distances to anions. Together, the steps are:

| strain (%) | stress (GPa) | energy (meV/atom) | volume (Å³/atom) | space group | gap on the mesh (eV) | cell's moment (μB) | largest atom's moment (μB) | longest Cr–Cl (Å) | longest Sn–Cl (Å) |
| --- | --- | --- | --- | --- | --- | --- | --- | --- | --- |
| 0.00 | -0.005 | 0.00 | 28.070 | C2 | 3.254 | 24.00 | 2.77 | 2.363 | 2.306 |
| 4.00 | 0.493 | 1.96 | 29.064 | C2 | 3.270 | 24.00 | 2.77 | 2.361 | 2.307 |
| 8.16 | 0.681 | 6.40 | 30.197 | C2 | 3.275 | 24.00 | 2.77 | 2.360 | 2.307 |
| 12.49 | 0.722 | 11.70 | 31.371 | C2 | 3.273 | 24.00 | 2.77 | 2.359 | 2.307 |
| 16.99 | 0.591 | 16.79 | 32.681 | C2/c | 3.280 | 24.00 | 2.77 | 2.358 | 2.307 |

In the relaxed steps the other five stresses stay within 0.022 GPa of the unstrained cell's. The first step's rise in stress over its strain is 12.4 GPa, where the elastic tensor, calculated separately, gives 17.4 for a very small one. The work of a step is the mean of stress times volume at its two ends, times its logarithmic strain, summed over the components. Up to step 3 that comes to 11.3 meV per atom, against a rise in energy of 11.7.

The highest stress is 0.72 GPa, at step 3, so the peak lies at a strain between 8.2 and 17.0%. If the curve bends downwards, no step rises by more than the one before it, so the peak is at most 2 × 0.681 − 0.493 = 0.87 GPa. The strength is then 0.72 to 0.87 GPa. At step 4 the bond that has stretched most in proportion, which need not be the longest, is Sn–Cl, from 2.29 Å at rest to 2.30.

### The shear on (−1 0 0) along [0 1 0]

In Cartesian axes the plane's normal is (-0.97, 0.00, -0.24), and the side that it faces slides along (0.00, 1.00, 0.00). Each step adds a strain of 5.3% to the last cell.

Step 1:

```
point 1
DAV:  26    -0.521779213523E+03   -0.53049E-07   -0.67594E-06  8348   0.337E-02
   1 F= -.52177921E+03 E0= -.52177921E+03  d E =-.134667E-14  mag=    24.0003
  in kB      -1.06435    -1.07702    -0.99902    15.23748    11.92289     1.05528
  largest force 765.6 meV/Å
point 2
DAV:  19    -0.522163653729E+03    0.12373E-06   -0.11018E-05  8232   0.275E-02
   1 F= -.52216365E+03 E0= -.52216365E+03  d E =-.719653E-12  mag=    24.0000
  in kB      -0.72182    -0.35239    -0.83303    -0.73439    -1.39676     1.16011
  largest force 127.8 meV/Å
point 3
DAV:  17    -0.522178154747E+03   -0.14512E-05   -0.33820E-06  5576   0.238E-02
   1 F= -.52217815E+03 E0= -.52217815E+03  d E =-.874609E-18  mag=    24.0000
  in kB      -2.54636    -2.49090    -2.42456     1.33387     0.38055    -0.35742
  largest force 36.5 meV/Å
point 4
DAV:  12    -0.522178745759E+03    0.24329E-05   -0.17145E-05  8936   0.166E-02
   1 F= -.52217875E+03 E0= -.52217875E+03  d E =-.194552E-14  mag=    24.0000
  in kB      -2.20953    -2.16739    -2.13486     1.10982     0.31901    -0.05974
  largest force 8.1 meV/Å
```

The last point's cell, positions and forces are:

```
  volume of cell :     1463.84
      direct lattice vectors                 reciprocal lattice vectors
     0.000931627 10.311666895 -0.003774245     0.045863220  0.096977540  0.011344607
    -2.860343311 -0.004505517 11.602119228    -0.000029831  0.000031547  0.086183808
    12.234078392 -5.786559431  0.006352801     0.081728424 -0.000000009  0.020149022

 POSITION                                       TOTAL-FORCE (eV/Angst)
 -----------------------------------------------------------------------------------
      8.26499      4.68769     10.43721        -0.000096      0.000577     -0.000073
      0.38534      5.29974      4.07843        -0.002464      0.001945     -0.002248
     -0.31970      0.15370      6.96862        -0.000436      0.000248     -0.000576
     10.41977     -0.45355      1.72512         0.001951     -0.001521      0.001717
      5.27464      1.21392      7.79784        -0.000244     -0.000483     -0.000572
      3.01842      7.95133      7.07042         0.000170     -0.000012     -0.001121
      6.79899     -1.61686      2.04733        -0.002061      0.002432      0.001086
      7.85815      1.49430      0.02187         0.000807     -0.000034     -0.000471
      2.66936      3.64905      9.60769        -0.000201      0.000714      0.000214
      6.49007     -1.89903      5.78380        -0.000018     -0.001443     -0.000123
      5.84466      4.94198      7.49429        -0.003318     -0.001305      0.001052
      4.39274      2.18214      1.26549         0.000165      0.002803      0.000976
     10.49836      2.90794      1.60518         0.000370     -0.000676      0.000292
      0.35613      8.63743      4.27318        -0.000694     -0.000219      0.000198
      0.30804      1.93894      4.19871        -0.000684      0.000898     -0.000556
     10.44943     -3.79129      1.53038         0.000741      0.000097     -0.000431
      8.33677     -2.28306     10.24233         0.000653     -0.000211     -0.000059
     -0.36456      3.49251      7.12598         0.000320     -0.000535     -0.000044
     -0.39117      7.12469      7.16346        -0.001008      0.000324     -0.000268
      8.30981      1.34878     10.27958        -0.000380      0.000221     -0.000134
      9.69026      4.66747      4.63325         0.000218      0.001105      0.000566
     -1.04583      5.31121      9.87204        -0.000612     -0.000275     -0.000554
      1.11603      0.17838      1.17003        -0.001182      0.000176     -0.001476
      8.99172     -0.46991      7.53368         0.000359      0.000592      0.000054
      2.09913     -0.07981      9.90997         0.002837      0.001512     -0.000958
      4.31387      6.76780      0.01706        -0.000217      0.001400      0.000466
      4.00250      6.48568      3.75688         0.001696     -0.002252     -0.001166
      6.41216      2.68313      4.53736         0.000374     -0.001996     -0.001263
      3.65852     -0.07821      4.14829         0.001539     -0.004333      0.000795
      7.14166      4.94645      1.65874        -0.001622      0.004631     -0.000504
      4.92680     -3.08911     10.33836        -0.000072      0.000535      0.001025
      2.94654      3.37228      5.77928        -0.000867      0.000812      0.000595
      9.01752      2.86728      7.36602         0.000510      0.000041      0.000503
     -1.10947      8.66473     10.04122        -0.001521     -0.000704      0.000102
     -1.07234      1.97418     10.03968        -0.000932     -0.000008     -0.000542
      9.05427     -3.82256      7.36358         0.001525      0.000471     -0.000410
      9.73953     -2.30220      4.44529         0.001116     -0.000292      0.000968
      1.04980      3.51644      1.33883        -0.000415     -0.000270     -0.000457
      1.06576      7.14793      1.35818        -0.001331      0.000203     -0.001223
      9.75520      1.33019      4.46463         0.000318      0.000026      0.000463
     -0.70347      7.03424      2.91058         0.003828     -0.003214      0.003662
     10.79862      2.95555      5.81531        -0.000970     -0.002170      0.003062
     -2.12919      3.59399      8.68588         0.001921     -0.001321     -0.001174
     -2.85339      1.88584     11.59056         0.002439      0.000087     -0.001582
     10.07456      1.24688      8.71973        -0.000485      0.000570      0.002380
      0.00125      8.76529      0.01091         0.005296     -0.001375      0.003420
     11.50874     -2.18831      2.89297        -0.002581      0.001727     -0.002693
     10.80462     -3.91962      5.79234        -0.004509      0.000475     -0.002698
      4.28178     -2.03632      5.18585        -0.002021      0.007646     -0.001554
      2.81604      1.81487     10.99833        -0.005223      0.002448      0.001549
      6.52103      6.90430      0.61915         0.002676     -0.007023      0.001139
      5.12801      3.04718      6.40601         0.004336     -0.003043     -0.001355
 -----------------------------------------------------------------------------------
    total drift:                                0.003596     -0.025804      0.001896
```

The levels, in eV, are:

```
on the mesh  k = 0.5000 0.0000 0.0000  spin 1  highest filled -0.4722  lowest empty 2.8036
on the mesh  k = 0.5000 0.5000 0.0000  spin 1  highest filled -0.4875  lowest empty 2.7788
```

The gap is 2.7788 − (-0.4722) = 3.2510 eV.

Step 2:

```
point 1
DAV:  29    -0.521693912659E+03    0.16391E-05   -0.51129E-06  6984   0.197E-02
   1 F= -.52169391E+03 E0= -.52169391E+03  d E =-.180439E-13  mag=    24.0001
  in kB      -1.17131    -0.98614    -0.80054    16.28855    12.23531     1.18998
  largest force 796.5 meV/Å
point 2
DAV:  23    -0.522088244213E+03    0.99141E-06   -0.24665E-06  5576   0.188E-02
   1 F= -.52208824E+03 E0= -.52208824E+03  d E =-.193991E-18  mag=    24.0000
  in kB      -0.60319    -0.27407    -0.84467     0.06966    -1.24055     1.20243
  largest force 125.5 meV/Å
point 3
DAV:  26    -0.522088242779E+03   -0.92843E-06   -0.95105E-06  8895   0.176E-02
   1 F= -.52208824E+03 E0= -.52208824E+03  d E =-.319323E-37  mag=    23.9998
  in kB      -0.68904    -0.34233    -0.91250     0.06149    -1.25980     1.19880
  largest force 127.2 meV/Å
point 4
DAV:  11    -0.522104497385E+03    0.13939E-06   -0.99139E-06  9765   0.312E-02
   1 F= -.52210450E+03 E0= -.52210450E+03  d E =-.256850E-28  mag=    24.0000
  in kB      -2.19628    -2.13220    -2.12339     1.97906     0.66612    -0.15080
  largest force 13.8 meV/Å
point 5
DAV:  12    -0.522105060052E+03    0.23606E-05   -0.18649E-06  6000   0.154E-02
   1 F= -.52210506E+03 E0= -.52210506E+03  d E =-.414698E-24  mag=    24.0000
  in kB      -2.10463    -2.08713    -2.08700     1.79869     0.46934    -0.08323
  largest force 5.2 meV/Å
point 6
DAV:  16    -0.522105672921E+03   -0.16401E-05   -0.26740E-06  6210   0.204E-02
   1 F= -.52210567E+03 E0= -.52210567E+03  d E =-.971407E-21  mag=    24.0000
  in kB      -2.11016    -1.98454    -2.04374     1.57974     0.24967     0.04928
  largest force 9.0 meV/Å
point 7
DAV:  24    -0.522101730168E+03    0.64822E-05   -0.15561E-04 11445   0.966E-02
   1 F= -.52210173E+03 E0= -.52210173E+03  d E =-.203951E-29  mag=    23.9968
  in kB      -2.13046    -1.68973    -1.96871     0.90268    -0.25004     0.30440
  largest force 37.2 meV/Å
point 8
DAV:  18    -0.522106343642E+03   -0.19424E-05   -0.22490E-05 10830   0.237E-02
   1 F= -.52210634E+03 E0= -.52210634E+03  d E =-.959454E-20  mag=    24.0000
  in kB      -2.07996    -1.95086    -2.02871     1.50907     0.22339     0.05911
  largest force 9.8 meV/Å
point 9
DAV:  16    -0.522105548445E+03    0.23395E-05   -0.34790E-06  6930   0.224E-02
   1 F= -.52210555E+03 E0= -.52210555E+03  d E =-.530506E-16  mag=    24.0000
  in kB      -2.10487    -1.97683    -2.02557     1.46285     0.27084     0.07315
  largest force 15.7 meV/Å
point 10
DAV:   9    -0.522106236057E+03    0.22469E-06   -0.35454E-06  8340   0.240E-02
   1 F= -.52210624E+03 E0= -.52210624E+03  d E =-.159252E-15  mag=    24.0000
  in kB      -1.90173    -1.69848    -1.77577     1.55365     0.34203     0.05073
  largest force 23.6 meV/Å
point 11
DAV:  18    -0.522102696798E+03   -0.21404E-05   -0.22866E-05 12360   0.289E-02
   1 F= -.52210270E+03 E0= -.52210270E+03  d E =-.924034E-16  mag=    24.0000
  in kB      -2.57770    -2.52704    -2.42507     1.87369     0.49917    -0.10890
  largest force 27.3 meV/Å
point 12
DAV:  26    -0.522102692238E+03   -0.14623E-05   -0.15573E-05  9495   0.176E-02
   1 F= -.52210269E+03 E0= -.52210269E+03  d E =-.105315E-24  mag=    23.9998
  in kB      -2.65024    -2.59746    -2.48718     1.87611     0.50366    -0.11300
  largest force 25.2 meV/Å
point 13
DAV:  13    -0.522104655316E+03    0.45758E-07   -0.38289E-06  6450   0.233E-02
   1 F= -.52210466E+03 E0= -.52210466E+03  d E =-.174895E-19  mag=    24.0000
  in kB      -2.12216    -1.98677    -2.05876     1.76995     0.44777    -0.03646
  largest force 11.3 meV/Å
point 14
DAV:  19    -0.522100878211E+03   -0.43065E-06   -0.25192E-06  6210   0.237E-02
   1 F= -.52210088E+03 E0= -.52210088E+03  d E =-.131651E-17  mag=    24.0000
  in kB      -1.43090    -1.29497    -1.54584     1.53753     0.37402     0.04220
  largest force 42.4 meV/Å
point 15
DAV:  11    -0.522104751876E+03   -0.26716E-06   -0.19508E-06  6195   0.157E-02
   1 F= -.52210475E+03 E0= -.52210475E+03  d E =-.203516E-17  mag=    24.0000
  in kB      -1.68595    -1.60583    -1.70851     1.57783     0.36190     0.01946
  largest force 22.4 meV/Å
point 16
DAV:  18    -0.522095583898E+03   -0.71574E-06   -0.42352E-06  7215   0.160E-02
   1 F= -.52209558E+03 E0= -.52209558E+03  d E =-.460391E-18  mag=    24.0000
  in kB      -3.13652    -3.14897    -2.83875     1.82775     0.49887    -0.12882
  largest force 61.1 meV/Å
point 17
DAV:  20    -0.522106434160E+03    0.14733E-05   -0.22700E-06  6090   0.137E-02
   1 F= -.52210643E+03 E0= -.52210643E+03  d E =-.535651E-17  mag=    24.0000
  in kB      -2.14706    -2.04413    -2.08316     1.64663     0.40454    -0.03950
  largest force 10.2 meV/Å
```

The last point's cell, positions and forces are:

```
  volume of cell :     1473.65
      direct lattice vectors                 reciprocal lattice vectors
     0.001668226 10.306917118 -0.006760450     0.050441969  0.097022400  0.012719209
    -2.905404196 -0.008250967 11.585219854     0.000114796  0.000056617  0.086345707
    12.344423702 -6.416268881 -0.012204709     0.081028439  0.000000214  0.020320751

 POSITION                                       TOTAL-FORCE (eV/Angst)
 -----------------------------------------------------------------------------------
      8.34251      4.04981     10.39583         0.000254      0.000621     -0.000622
      0.36485      5.29811      4.08407         0.000154      0.000821      0.000611
     -0.35586      0.16743      6.96292        -0.001388     -0.000265     -0.000022
     10.52829     -1.07223      1.68980        -0.000712     -0.000669     -0.001069
      5.29661      0.77106      7.77459         0.002468     -0.005747      0.001976
      3.02971      7.55680      6.98416        -0.003178     -0.002379     -0.001049
      6.85687     -1.90370      2.09998        -0.000741      0.002575      0.002936
      7.87951      1.22868      0.03004         0.002255      0.000705     -0.000825
      2.70512      3.43849      9.59292        -0.001350      0.001637     -0.003138
      6.53675     -2.38233      5.78220        -0.000119      0.000582      0.000483
      5.89575      4.48926      7.52140         0.000485     -0.004120      0.000032
      4.40112      1.94675      1.23299         0.000037      0.002620      0.002779
     10.61240      2.28787      1.58970        -0.000814      0.000023     -0.000434
      0.33653      8.63716      4.28286        -0.000411      0.000207     -0.001204
      0.27939      1.93739      4.18368         0.000020     -0.000094      0.000240
     10.55558     -4.41100      1.49115        -0.000346     -0.000054      0.000270
      8.41118     -2.91730     10.19609        -0.001379      0.000337      0.001818
     -0.39099      3.50140      7.10894         0.001118      0.000256      0.000300
     -0.42491      7.13475      7.16268        -0.000158     -0.000330     -0.002108
      8.37814      0.71559     10.25040        -0.001990     -0.000171     -0.000801
      9.77692      4.04085      4.59626        -0.002014      0.000201     -0.001099
     -1.08806      5.30963      9.86059         0.000749      0.001044      0.000867
      1.11447      0.18491      1.17762         0.001208     -0.000088      0.000433
      9.07434     -1.09239      7.49781        -0.001256     -0.000316     -0.000877
      2.09002     -0.27682      9.82462        -0.001694     -0.002485      0.000355
      4.35502      6.58487      0.00045        -0.001815      0.005779     -0.002710
      4.04353      6.09718      3.67832         0.002501     -0.007540     -0.003762
      6.49110      2.25954      4.53890         0.001037     -0.000637     -0.003309
      3.77946     -0.46366      4.09518        -0.001820      0.000776     -0.004288
      7.12278      4.65967      1.66605        -0.001099     -0.000769      0.005321
      4.95097     -3.35612     10.36868         0.007716      0.001241     -0.001212
      3.01268      2.96630      5.74861        -0.001788     -0.001901      0.002050
      9.09436      2.24585      7.33914        -0.002753     -0.000011     -0.000513
     -1.14183      8.65390     10.04377         0.000252      0.000436     -0.000561
     -1.10776      1.97166     10.01985         0.001458      0.000217      0.000149
      9.12903     -4.43742      7.31572        -0.000943      0.000009      0.000355
      9.82405     -2.92563      4.40013        -0.001035     -0.000024      0.000708
      1.05288      3.52032      1.33863         0.001454      0.000335      0.000605
      1.06899      7.15190      1.37416         0.000038      0.000264     -0.001227
      9.83988      0.70495      4.43501        -0.002448     -0.000222     -0.000858
     -0.71418      7.03747      2.91313         0.000196     -0.000124      0.002521
     10.87782      2.33219      5.78969         0.006456      0.000253      0.005268
     -2.16092      3.59661      8.66592        -0.001721     -0.000650     -0.002686
     -2.89139      1.88538     11.56898        -0.004953     -0.000360     -0.003541
     10.14735      0.62080      8.69276         0.003377     -0.000424      0.003576
      0.00602      8.76456      0.01753        -0.000119     -0.000765      0.002054
     11.60696     -2.81141      2.86075        -0.000782      0.000121     -0.002244
     10.88612     -4.53887      5.75622         0.001495      0.000124     -0.001332
      4.33989     -2.44082      5.13218        -0.003264      0.002048     -0.001691
      2.80580      1.58714     10.96406        -0.000567     -0.000274      0.000169
      6.55485      6.64029      0.63968         0.007149      0.002952      0.006640
      5.18497      2.61524      6.39493         0.000780      0.004234      0.000669
 -----------------------------------------------------------------------------------
    total drift:                               -0.000909      0.011403     -0.002171
```

The levels, in eV, are:

```
on the mesh  k = 0.5000 0.0000 0.0000  spin 1  highest filled -0.5247  lowest empty 2.7594
on the mesh  k = 0.5000 0.5000 0.0000  spin 1  highest filled -0.5342  lowest empty 2.7317
```

The gap is 2.7317 − (-0.5247) = 3.2564 eV.

Step 3:

```
point 1
DAV:  27    -0.521602396915E+03    0.67081E-06   -0.27215E-06  7224   0.250E-02
   1 F= -.52160240E+03 E0= -.52160240E+03  d E =-.441472E-15  mag=    24.0004
  in kB      -1.25531    -0.90990    -0.60938    16.41180    12.19393     1.23802
  largest force 798.0 meV/Å
point 2
DAV:  19    -0.522003285709E+03    0.19938E-06   -0.32377E-06  6072   0.223E-02
   1 F= -.52200329E+03 E0= -.52200329E+03  d E =-.200936E-11  mag=    24.0000
  in kB      -0.58904    -0.34790    -0.81557     0.08596    -1.25439     1.18304
  largest force 127.7 meV/Å
point 3
DAV:  24    -0.522003281308E+03    0.13261E-05   -0.35740E-06  8385   0.239E-02
   1 F= -.52200328E+03 E0= -.52200328E+03  d E =-.902511E-21  mag=    23.9995
  in kB      -0.63469    -0.34669    -0.81631     0.08412    -1.25525     1.17940
  largest force 130.0 meV/Å
point 4
DAV:  11    -0.522020235925E+03   -0.86036E-06   -0.77505E-06  8895   0.270E-02
   1 F= -.52202024E+03 E0= -.52202024E+03  d E =-.463385E-14  mag=    24.0000
  in kB      -2.18636    -2.11683    -2.09839     1.94032     0.66712    -0.17712
  largest force 14.5 meV/Å
point 5
DAV:  12    -0.522021838797E+03   -0.19306E-05   -0.34122E-06  7200   0.168E-02
   1 F= -.52202184E+03 E0= -.52202184E+03  d E =-.477713E-11  mag=    24.0000
  in kB      -2.18202    -2.16846    -2.16828     1.77945     0.47374    -0.12766
  largest force 6.9 meV/Å
point 6
DAV:  13    -0.522023961908E+03   -0.16406E-05   -0.11954E-05  8505   0.203E-02
   1 F= -.52202396E+03 E0= -.52202396E+03  d E =-.173701E-20  mag=    24.0000
  in kB      -2.04162    -1.94230    -2.01323     1.58507     0.31765     0.02113
  largest force 9.4 meV/Å
point 7
DAV:  21    -0.522026286308E+03    0.73304E-06   -0.29306E-06  6060   0.172E-02
   1 F= -.52202629E+03 E0= -.52202629E+03  d E =-.103289E-17  mag=    24.0000
  in kB      -1.99389    -1.79112    -1.92033     1.36589     0.24380     0.15438
  largest force 15.5 meV/Å
point 8
DAV:  21    -0.522025497474E+03    0.42178E-06   -0.16434E-05 11895   0.311E-02
   1 F= -.52202550E+03 E0= -.52202550E+03  d E =-.118915E-15  mag=    24.0000
  in kB      -1.98533    -1.84282    -1.91348     1.18883     0.24128     0.21498
  largest force 68.4 meV/Å
point 9
DAV:  19    -0.522027079957E+03   -0.24799E-05   -0.19143E-05 12270   0.293E-02
   1 F= -.52202708E+03 E0= -.52202708E+03  d E =-.218263E-15  mag=    24.0000
  in kB      -2.03225    -1.91986    -1.94801     1.44952     0.35437     0.00352
  largest force 7.2 meV/Å
point 10
DAV:  13    -0.522027300543E+03    0.17390E-07   -0.54735E-06  7725   0.236E-02
   1 F= -.52202730E+03 E0= -.52202730E+03  d E =-.364736E-15  mag=    24.0000
  in kB      -2.47586    -2.42465    -2.26538     1.51646     0.53573    -0.18547
  largest force 17.0 meV/Å
point 11
DAV:  16    -0.522026850929E+03    0.97920E-06   -0.20206E-06  6645   0.134E-02
   1 F= -.52202685E+03 E0= -.52202685E+03  d E =-.599447E-16  mag=    24.0000
  in kB      -2.56460    -2.56193    -2.36679     1.44961     0.56409    -0.29880
  largest force 25.8 meV/Å
point 12
DAV:  12    -0.522028325848E+03    0.12655E-05   -0.52871E-06  7335   0.185E-02
   1 F= -.52202833E+03 E0= -.52202833E+03  d E =-.184872E-15  mag=    24.0000
  in kB      -2.30149    -2.21459    -2.13047     1.38604     0.42308    -0.18519
  largest force 25.1 meV/Å
point 13
DAV:  19    -0.522020973903E+03    0.19903E-05   -0.38092E-06  6330   0.219E-02
   1 F= -.52202097E+03 E0= -.52202097E+03  d E =-.719394E-15  mag=    24.0000
  in kB      -1.53758    -1.32578    -1.56653     1.16586    -0.04113     0.39057
  largest force 37.1 meV/Å
point 14
DAV:  26    -0.522028327121E+03   -0.23182E-06   -0.20826E-06  7005   0.155E-02
   1 F= -.52202833E+03 E0= -.52202833E+03  d E =-.348869E-22  mag=    23.9998
  in kB      -2.34107    -2.26556    -2.16672     1.38222     0.41439    -0.17832
  largest force 20.5 meV/Å
point 15
DAV:  10    -0.522028407708E+03    0.18938E-05   -0.68202E-06  6945   0.256E-02
   1 F= -.52202841E+03 E0= -.52202841E+03  d E =-.146619E-13  mag=    24.0000
  in kB      -2.20273    -2.07653    -2.11365     1.25895     0.30458    -0.00750
  largest force 3.8 meV/Å
```

The last point's cell, positions and forces are:

```
  volume of cell :     1480.27
      direct lattice vectors                 reciprocal lattice vectors
     0.001650609 10.297422510 -0.006622308     0.054948022  0.097112272  0.014616303
    -3.059307775 -0.005725162 11.539093900     0.001002604  0.000055743  0.086927761
    12.494840017 -7.048814774 -0.139592382     0.080271262  0.000000820  0.021281957

 POSITION                                       TOTAL-FORCE (eV/Angst)
 -----------------------------------------------------------------------------------
      8.36972      3.40751     10.21313        -0.002191      0.001244     -0.000981
      0.30382      5.29595      4.09618         0.001322     -0.000699      0.001144
     -0.46578      0.18148      6.95215         0.001800     -0.000512      0.000902
     10.66184     -1.70064      1.52970        -0.001375      0.001407     -0.001192
      5.37071      0.19415      7.65277        -0.000233     -0.000894      0.000352
      2.94164      6.91454      6.80082         0.001754     -0.000287      0.001934
      6.93019     -2.08149      2.16160         0.000779      0.001727     -0.003332
      7.91128      1.11698     -0.07246         0.001139      0.001323     -0.001377
      2.55692      3.35681      9.50791         0.000843      0.001102     -0.000187
      6.50049     -3.01879      5.74391         0.001162     -0.001924      0.000112
      5.92685      3.91265      7.49689         0.000071     -0.000406     -0.000044
      4.43544      1.77446      1.17888         0.000787      0.000167      0.001058
     10.75377      1.65323      1.44338        -0.001333      0.001740     -0.000433
      0.27286      8.63794      4.29344         0.001262      0.001057      0.000523
      0.20986      1.94172      4.18283         0.001598     -0.001065      0.000473
     10.69062     -5.04215      1.33317        -0.001152     -0.000587     -0.000534
      8.42609     -3.55349     10.00910        -0.001617      0.001541     -0.000725
     -0.49248      3.50798      7.08898         0.001244      0.000754      0.000282
     -0.52185      7.14262      7.15622         0.001202     -0.000938      0.000633
      8.39689      0.08062     10.07644        -0.001116     -0.000135     -0.000193
      9.85376      3.40505      4.42690        -0.001855      0.001439     -0.000974
     -1.22029      5.30802      9.84135         0.001371     -0.000264      0.001254
      1.10877      0.18956      1.19950         0.001545     -0.000642      0.000966
      9.12341     -1.71955      7.32323        -0.001747      0.000899     -0.001322
      1.98338     -0.35824      9.65376         0.000730      0.000561     -0.000754
      1.40639      6.56773     11.42892        -0.000908      0.002653      0.000482
      4.05617      5.61363      3.46219        -0.001157     -0.002045      0.002848
      6.53049      1.78505      4.43451        -0.000765     -0.001339     -0.000497
      3.82418     -0.96528      4.05902        -0.000930     -0.000053     -0.001073
      7.14964      4.50171      1.54739         0.000326      0.000738      0.000836
      4.95671     -3.37597     10.34525        -0.001932     -0.000111     -0.001340
      3.05670      2.42235      5.70111        -0.001389     -0.002005      0.000734
      9.14176      1.61416      7.17194        -0.001797      0.001670     -0.001059
     -1.26499      8.64800     10.02961         0.000975      0.001340      0.000293
     -1.23759      1.97467      9.99329         0.001441     -0.000837      0.001070
      9.16960     -5.06046      7.13626        -0.000946     -0.000640     -0.000175
      9.90031     -3.55141      4.22518        -0.001437      0.001052     -0.001136
      1.04137      3.52125      1.35641         0.001192      0.001014      0.000479
      1.06460      7.14681      1.40142         0.001073     -0.000546      0.001488
      9.92340      0.07278      4.26965        -0.001238     -0.000417     -0.000434
     -0.75027      7.03614      2.90823        -0.000374     -0.000909      0.000182
     10.94087      1.70045      5.63950         0.000865     -0.000714     -0.000267
     -2.27801      3.59875      8.62872        -0.001156     -0.000947     -0.000891
     -3.03667      1.88863     11.52558        -0.000554     -0.000759      0.000221
     10.18186     -0.01021      8.53608         0.002922     -0.001117      0.001283
      0.01987      8.75733      0.02650         0.001078     -0.001372      0.001772
     11.71496     -3.44072      2.71807        -0.000499     -0.001069     -0.001022
     10.94354     -5.16275      5.59953        -0.001276     -0.000275     -0.001359
      4.32661     -2.99826      5.01696         0.001440      0.000623      0.000878
      2.67493      1.48318     10.84400         0.000486      0.000901      0.000687
      6.64330     -3.75826      0.60662        -0.000588     -0.001865     -0.000733
      5.23887      2.06485      6.31425        -0.000841      0.000421     -0.000852
 -----------------------------------------------------------------------------------
    total drift:                               -0.001444     -0.013440     -0.002998
```

The levels, in eV, are:

```
on the mesh  k = 0.0000 0.0000 0.0000  spin 1  highest filled -0.5557  lowest empty 2.7192
on the mesh  k = 0.5000 0.5000 0.0000  spin 1  highest filled -0.5665  lowest empty 2.7032
```

The gap is 2.7032 − (-0.5557) = 3.2589 eV.

The table follows the longest of each kind of bond that the unstrained crystal has, which are the contacts within 1.2 times an atom's nearest distance and under 1 Å longer than the sum of the covalent radii, or else under 1.1 times that sum, counting only a cation's distances to anions. Together, the steps are:

| strain (%) | stress (GPa) | energy (meV/atom) | volume (Å³/atom) | space group | gap on the mesh (eV) | cell's moment (μB) | largest atom's moment (μB) | longest Cr–Cl (Å) | longest Sn–Cl (Å) |
| --- | --- | --- | --- | --- | --- | --- | --- | --- | --- |
| 0.00 | 0.000 | 0.00 | 28.070 | C2 | 3.254 | 24.00 | 2.77 | 2.363 | 2.306 |
| 5.33 | 0.115 | 0.57 | 28.151 | P1 | 3.251 | 24.00 | 2.77 | 2.363 | 2.306 |
| 10.68 | 0.170 | 1.96 | 28.339 | P1 | 3.256 | 24.00 | 2.77 | 2.364 | 2.306 |
| 16.05 | 0.130 | 3.46 | 28.467 | P1 | 3.259 | 24.00 | 2.77 | 2.365 | 2.305 |

In the relaxed steps the other five stresses stay within 0.011 GPa of the unstrained cell's. The first step's rise in stress over its strain is 2.2 GPa, where the elastic tensor, calculated separately, gives 2.3 for a very small one. The work of a step is the mean of stress times volume at its two ends, times its logarithmic strain, summed over the components. Up to step 2 that comes to 1.9 meV per atom, against a rise in energy of 2.0.

The highest stress is 0.17 GPa, at step 2, so the peak lies at a strain between 5.3 and 16.1%. If the curve bends downwards, no step rises by more than the one before it, so the peak is at most 2 × 0.115 − 0.000 = 0.23 GPa. The strength is then 0.17 to 0.23 GPa. At step 3 the bond that has stretched most in proportion, which need not be the longest, is Cr–Cl, from 2.35 Å at rest to 2.36.

### All the loads

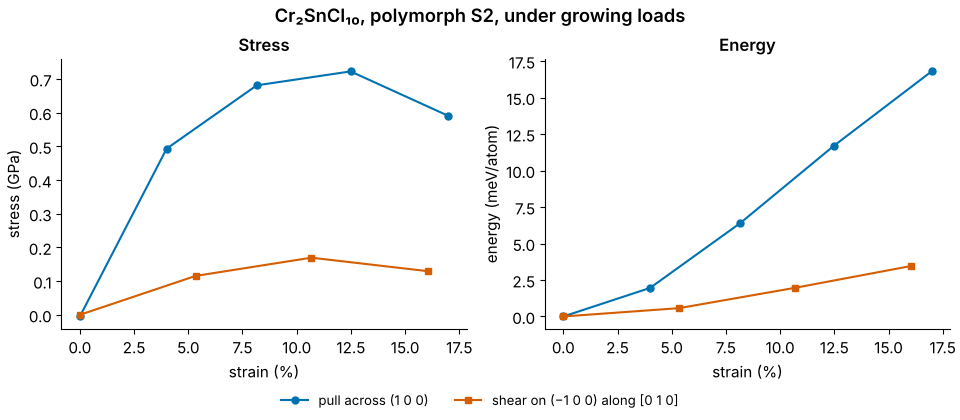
The stress (left) and the energy (right) of polymorph S2 along each load, with the other strains and the atoms relaxed at every step. A curve's peak, which lies near its highest point, is its ideal strength.

These strengths are for a perfect crystal at 0 K, with its symmetry kept, and along these loads alone. The weakest direction may be another, and vibrations and flaws would lower them all. Their ranges come from the steps' size alone, and leave out the k-mesh and the functional's error.

## Vibrations at the zone centre, in DFT: polymorph S2 of Cr2SnCl10

### The relaxed cell

A calculation with spin can converge on a state that isn't the lowest. With a U, here 3.54 eV on Cr, several fillings of a partly filled shell can each be self-consistent too. So a single point in r²SCAN+rVV10+U came before the relaxation, on a coarse k-mesh and with scf.lower_state_search set to standard. At that setting our DFT code can try other magnetic orders of the same cell and keep a lower one. It doesn't always try any, and no setting proves that a state is the lowest.

That run ended at an energy of -94571.9542 eV, with a net moment of 24.00 μB in its cell. The magnetic atoms kept the relative signs that they started with. The relaxed cell has a net moment of 24.00 μB, with parallel moments on 8 Cr. The table has each atom that was given a starting moment or ended either run with at least 0.3 μB. These moments needn't add up to the cell's.

| Atom | Start (μB) | After the single point (μB) | Relaxed (μB) |
|---|---:|---:|---:|
| Cr1 | 2.86 | 2.86 | 2.86 |
| Cr2 | 2.86 | 2.86 | 2.86 |
| Cr3 | 2.86 | 2.86 | 2.86 |
| Cr4 | 2.86 | 2.86 | 2.86 |
| Cr5 | 2.86 | 2.86 | 2.86 |
| Cr6 | 2.86 | 2.86 | 2.86 |
| Cr7 | 2.86 | 2.86 | 2.86 |
| Cr8 | 2.86 | 2.86 | 2.86 |

Frequencies are curvatures of the energy at its minimum, and a low one moves a lot with a small error in the structure. So the cell and the atoms were relaxed again with the settings that give the forces: r²SCAN+rVV10 with a Hubbard U of 3.54 eV on Cr in our DFT code, with projector-augmented waves up to 500 eV and a mesh of 3×2×2 k-points through Γ. All the runs here are without spin–orbit coupling. Our DFT code's steps follow, between which the energy can also shift slightly as the basis follows the cell. The aim was forces under 0.004 eV/Å and stresses under 0.01 GPa.

| Step | Energy above the lowest (meV/atom) | Largest force component (eV/Å) | Pressure (GPa) |
| --- | --- | --- | --- |
| 1 | 0.431 | 0.0265 | -0.182 |
| 2 | 0.181 | 0.0627 | 0.022 |
| 3 | 0.012 | 0.0132 | -0.007 |
| 4 | 0.000 | 0.0016 | 0.000 |
| 5 | 0.062 | 0.0016 | -0.001 |

The volume went from 28.757 to 28.230 Å³ per atom. The total energy at rest is -1818.6918 eV per atom, which compares only with runs of the same build and settings and the same U. The space group is C2/c and the point group 2/m. The gap on this mesh is 2.94 eV. The primitive cell that it returned, averaged over that symmetry, has these vectors, as rows in Å. They fix the Cartesian axes x, y and z of every tensor below:

```
 0.0000  10.3424   0.0000
-2.8590   0.0000  11.6405
12.1990  -5.1712  -0.0223
```

The conventional cell, to whose axes a, b and c the modes' labels refer, is:

```
24.3980   0.0000  -0.0445
 0.0000  10.3424   0.0000
-2.8590   0.0000  11.6405
```

| Atom | Fractional coordinates in the primitive cell | Moment (μB) |
| --- | --- | --- |
| Cl1 | 0.44366 0.64908 0.88491 | -0.06 |
| Cl2 | 0.05642 0.10150 0.11414 | -0.06 |
| Cl3 | 0.55634 0.35092 0.11509 | -0.06 |
| Cl4 | 0.94358 0.89850 0.88586 | -0.06 |
| Cl5 | 0.93683 0.42333 0.59382 | 0.00 |
| Cl6 | 0.47549 0.35933 0.38642 | 0.00 |
| Cl7 | 0.65698 0.92333 0.59382 | 0.00 |
| Cl8 | 0.98569 0.75049 0.64512 | 0.00 |
| Cl9 | 0.06317 0.57667 0.40618 | 0.00 |
| Cl10 | 0.65943 0.25049 0.64512 | 0.00 |
| Cl11 | 0.31351 0.39336 0.62309 | 0.00 |
| Cl12 | 0.91093 0.85933 0.38642 | 0.00 |
| Cl13 | 0.27102 0.88626 0.88889 | -0.06 |
| Cl14 | 0.38089 0.11692 0.11539 | -0.06 |
| Cl15 | 0.72898 0.11374 0.11111 | -0.06 |
| Cl16 | 0.61911 0.88308 0.88461 | -0.06 |
| Cl17 | 0.76881 0.63347 0.88707 | -0.06 |
| Cl18 | 0.88022 0.36572 0.11452 | -0.06 |
| Cl19 | 0.23119 0.36653 0.11293 | -0.06 |
| Cl20 | 0.11978 0.63428 0.88548 | -0.06 |
| Cl21 | 0.44125 0.14908 0.88491 | -0.06 |
| Cl22 | 0.05772 0.60150 0.11414 | -0.06 |
| Cl23 | 0.55875 0.85092 0.11509 | -0.06 |
| Cl24 | 0.94228 0.39850 0.88586 | -0.06 |
| Cl25 | 0.68649 0.60664 0.37691 | 0.00 |
| Cl26 | 0.34057 0.74951 0.35488 | 0.00 |
| Cl27 | 0.34302 0.07667 0.40618 | 0.00 |
| Cl28 | 0.08907 0.14067 0.61358 | 0.00 |
| Cl29 | 0.69043 0.10664 0.37691 | 0.00 |
| Cl30 | 0.30957 0.89336 0.62309 | 0.00 |
| Cl31 | 0.52451 0.64067 0.61358 | 0.00 |
| Cl32 | 0.01431 0.24951 0.35488 | 0.00 |
| Cl33 | 0.26550 0.38308 0.88461 | -0.06 |
| Cl34 | 0.38213 0.61374 0.11111 | -0.06 |
| Cl35 | 0.73450 0.61692 0.11539 | -0.06 |
| Cl36 | 0.61787 0.38626 0.88889 | -0.06 |
| Cl37 | 0.76570 0.13428 0.88548 | -0.06 |
| Cl38 | 0.88173 0.86653 0.11293 | -0.06 |
| Cl39 | 0.23430 0.86572 0.11452 | -0.06 |
| Cl40 | 0.11827 0.13347 0.88707 | -0.06 |
| Cr1 | 0.16723 0.99991 0.00109 | 2.86 |
| Cr2 | 0.33227 0.25000 0.00000 | 2.86 |
| Cr3 | 0.83386 0.49991 0.00109 | 2.86 |
| Cr4 | 0.66773 0.75000 0.00000 | 2.86 |
| Cr5 | 0.16614 0.50009 0.99891 | 2.86 |
| Cr6 | 0.33449 0.75000 0.00000 | 2.86 |
| Cr7 | 0.83277 0.00009 0.99891 | 2.86 |
| Cr8 | 0.66551 0.25000 0.00000 | 2.86 |
| Sn1 | 0.54143 0.19771 0.45255 | 0.00 |
| Sn2 | 0.91112 0.69771 0.45255 | 0.00 |
| Sn3 | 0.45857 0.80229 0.54745 | 0.00 |
| Sn4 | 0.08888 0.30229 0.54745 | 0.00 |

The spins are collinear and parallel, with 24.0 μB in the cell: parallel moments on 8 Cr; started from the lowest order of the magnetic calculations.

The U is the same as in the magnetic calculations, where it is calculated by linear response. A U belongs to its program's projectors, so this one is our DFT code's alone.

### Displaced cells and force constants

Each atom that symmetry doesn't relate to an earlier one was moved by 0.015 Å, in as many directions as its site's symmetry needs, and in both senses unless symmetry turns one into the other. That takes 78 cells, where there would be 312 without symmetry. Our DFT code returned these energies in eV (at zero smearing) and forces along x, y and z in eV/Å, with the shifts in Å:

```
at rest; energy -94571.974001
Cl1 -0.00091 -0.00015 -0.00003
Cl2 0.00093 -0.00038 0.00025
Cl3 0.00091 0.00015 0.00003
Cl4 -0.00093 0.00038 -0.00025
Cl5 0.00025 0.00042 -0.00020
Cl6 0.00119 0.00065 -0.00019
Cl7 0.00025 -0.00042 -0.00020
Cl8 0.00143 -0.00001 -0.00014
Cl9 -0.00025 -0.00042 0.00020
Cl10 0.00143 0.00001 -0.00013
Cl11 -0.00015 0.00050 0.00037
Cl12 0.00119 -0.00065 -0.00019
Cl13 0.00062 -0.00037 0.00018
Cl14 0.00016 0.00030 0.00081
Cl15 -0.00062 0.00037 -0.00018
Cl16 -0.00016 -0.00030 -0.00081
Cl17 -0.00023 -0.00010 -0.00022
Cl18 -0.00047 -0.00006 -0.00016
Cl19 0.00023 0.00010 0.00022
Cl20 0.00047 0.00006 0.00016
Cl21 -0.00091 0.00015 -0.00003
Cl22 0.00093 0.00038 0.00025
Cl23 0.00091 -0.00015 0.00003
Cl24 -0.00093 -0.00038 -0.00025
Cl25 0.00015 -0.00050 -0.00037
Cl26 -0.00143 -0.00001 0.00013
Cl27 -0.00025 0.00042 0.00020
Cl28 -0.00119 0.00065 0.00019
Cl29 0.00016 0.00050 -0.00037
Cl30 -0.00016 -0.00050 0.00037
Cl31 -0.00119 -0.00065 0.00019
Cl32 -0.00143 0.00001 0.00014
Cl33 -0.00016 0.00030 -0.00081
Cl34 -0.00062 -0.00037 -0.00019
Cl35 0.00016 -0.00030 0.00081
Cl36 0.00062 0.00037 0.00019
Cl37 0.00048 -0.00006 0.00016
Cl38 0.00022 -0.00010 0.00022
Cl39 -0.00048 0.00006 -0.00016
Cl40 -0.00022 0.00010 -0.00022
Cr1 0.00095 0.00053 -0.00085
Cr2 0.00000 -0.00163 0.00000
Cr3 0.00095 -0.00053 -0.00085
Cr4 0.00000 0.00163 0.00000
Cr5 -0.00095 0.00053 0.00085
Cr6 0.00000 -0.00106 0.00000
Cr7 -0.00095 -0.00053 0.00085
Cr8 0.00000 0.00106 0.00000
Sn1 -0.00120 -0.00096 0.00106
Sn2 -0.00120 0.00096 0.00106
Sn3 0.00120 0.00096 -0.00106
Sn4 0.00120 -0.00096 -0.00106

Cl1 moved by 0.00000 0.01500 0.00000; energy -94571.973101
Cl1 -0.00166 -0.11979 -0.00243
Cl2 0.00090 0.00192 0.00029
Cl3 0.00091 -0.00059 0.00005
Cl4 -0.00091 0.00178 -0.00024
Cl5 0.00034 0.00031 -0.00012
Cl6 0.00113 0.00060 -0.00020
Cl7 0.00008 -0.00047 -0.00020
Cl8 0.00178 -0.00017 -0.00006
Cl9 -0.00006 -0.00044 0.00020
Cl10 0.00126 -0.00006 -0.00018
Cl11 0.00004 0.00041 0.00057
Cl12 0.00148 -0.00072 -0.00041
Cl13 0.00124 0.00363 -0.00587
Cl14 0.00010 0.00021 0.00054
Cl15 -0.00057 0.00026 0.00009
Cl16 -0.00095 0.00389 0.00551
Cl17 0.00115 0.01119 -0.00187
Cl18 -0.00021 -0.00010 -0.00063
Cl19 -0.00004 0.00007 0.00069
Cl20 -0.00093 0.01095 0.00184
Cl21 -0.00091 -0.00049 -0.00004
Cl22 0.00091 0.00165 0.00024
Cl23 0.00085 -0.00598 -0.00006
Cl24 -0.00093 0.00100 -0.00026
Cl25 0.00038 -0.00062 -0.00041
Cl26 -0.00189 -0.00016 0.00006
Cl27 -0.00038 0.00024 0.00003
Cl28 -0.00111 0.00062 0.00017
Cl29 0.00010 0.00042 -0.00037
Cl30 -0.00039 -0.00066 0.00042
Cl31 -0.00193 -0.00043 0.00051
Cl32 -0.00127 -0.00004 0.00017
Cl33 -0.00077 0.00092 0.00042
Cl34 -0.00547 0.00303 0.00195
Cl35 0.00465 0.00269 -0.00125
Cl36 0.00139 0.00108 -0.00136
Cl37 0.00007 -0.00014 0.00094
Cl38 0.00340 0.00463 0.00671
Cl39 -0.00356 0.00480 -0.00650
Cl40 0.00018 0.00005 -0.00098
Cr1 -0.00001 -0.00251 0.00218
Cr2 0.00027 -0.00047 0.00003
Cr3 0.00007 -0.00295 0.00158
Cr4 0.01935 0.04389 0.02100
Cr5 -0.00007 -0.00200 -0.00160
Cr6 -0.01770 0.03843 -0.01878
Cr7 0.00004 -0.00336 -0.00220
Cr8 -0.00030 0.00227 -0.00003
Sn1 -0.00081 -0.00060 0.00125
Sn2 -0.00246 0.00122 0.00122
Sn3 0.00252 0.00137 -0.00136
Sn4 0.00073 -0.00078 -0.00126

Cl1 moved by 0.00000 -0.01500 0.00000; energy -94571.973106
Cl1 -0.00365 0.11948 -0.00121
Cl2 0.00095 -0.00268 0.00021
Cl3 0.00090 0.00088 0.00001
Cl4 -0.00095 -0.00101 -0.00026
Cl5 0.00017 0.00053 -0.00028
Cl6 0.00125 0.00069 -0.00018
Cl7 0.00043 -0.00037 -0.00022
Cl8 0.00109 0.00015 -0.00022
Cl9 -0.00044 -0.00039 0.00020
Cl10 0.00160 0.00009 -0.00009
Cl11 -0.00034 0.00061 0.00019
Cl12 0.00091 -0.00058 0.00003
Cl13 -0.00002 -0.00439 0.00631
Cl14 0.00022 0.00039 0.00108
Cl15 -0.00068 0.00048 -0.00045
Cl16 0.00060 -0.00448 -0.00704
Cl17 -0.00155 -0.01094 0.00143
Cl18 -0.00074 -0.00002 0.00031
Cl19 0.00049 0.00013 -0.00026
Cl20 0.00193 -0.01128 -0.00152
Cl21 -0.00090 0.00079 -0.00002
Cl22 0.00095 -0.00089 0.00026
Cl23 0.00084 0.00568 -0.00001
Cl24 -0.00092 -0.00177 -0.00024
Cl25 -0.00007 -0.00038 -0.00034
Cl26 -0.00097 0.00014 0.00021
Cl27 -0.00012 0.00059 0.00038
Cl28 -0.00127 0.00069 0.00021
Cl29 0.00022 0.00058 -0.00038
Cl30 0.00007 -0.00035 0.00033
Cl31 -0.00046 -0.00086 -0.00013
Cl32 -0.00159 0.00006 0.00011
Cl33 0.00045 -0.00032 -0.00206
Cl34 0.00428 -0.00378 -0.00234
Cl35 -0.00428 -0.00329 0.00285
Cl36 -0.00014 -0.00033 0.00171
Cl37 0.00088 0.00002 -0.00062
Cl38 -0.00290 -0.00478 -0.00617
Cl39 0.00267 -0.00473 0.00628
Cl40 -0.00063 0.00016 0.00056
Cr1 0.00193 0.00357 -0.00391
Cr2 -0.00026 -0.00279 -0.00004
Cr3 0.00183 0.00192 -0.00328
Cr4 -0.01769 -0.03829 -0.01928
Cr5 -0.00183 0.00303 0.00331
Cr6 0.01936 -0.04288 0.02050
Cr7 -0.00192 0.00230 0.00389
Cr8 0.00030 -0.00015 0.00002
Sn1 -0.00159 -0.00133 0.00086
Sn2 0.00005 0.00071 0.00090
Sn3 -0.00013 0.00055 -0.00075
Sn4 0.00167 -0.00116 -0.00088

Cl1 moved by -0.00358 0.00000 0.01457; energy -94571.973492
Cl1 -0.02916 -0.00099 -0.07718
Cl2 0.00117 -0.00039 0.00063
Cl3 0.00096 0.00016 0.00004
Cl4 -0.00107 0.00039 -0.00028
Cl5 0.00028 0.00044 -0.00014
Cl6 0.00118 0.00062 -0.00007
Cl7 0.00028 -0.00055 -0.00040
Cl8 0.00156 0.00004 -0.00015
Cl9 -0.00024 -0.00034 0.00012
Cl10 0.00152 0.00002 -0.00008
Cl11 0.00029 0.00082 0.00104
Cl12 0.00130 -0.00066 -0.00043
Cl13 0.00180 -0.00662 0.00685
Cl14 -0.00004 0.00053 0.00118
Cl15 -0.00085 0.00015 0.00022
Cl16 0.00082 0.00630 0.00630
Cl17 -0.00119 -0.00225 -0.00137
Cl18 -0.00057 0.00002 -0.00003
Cl19 0.00012 0.00002 0.00036
Cl20 -0.00051 0.00215 -0.00096
Cl21 -0.00088 0.00016 0.00002
Cl22 0.00080 0.00038 0.00028
Cl23 0.00800 -0.00012 0.00552
Cl24 -0.00087 -0.00037 -0.00021
Cl25 0.00019 -0.00051 -0.00042
Cl26 -0.00124 -0.00001 0.00011
Cl27 -0.00020 0.00047 0.00031
Cl28 -0.00121 0.00072 0.00033
Cl29 0.00023 0.00042 -0.00027
Cl30 -0.00006 -0.00048 0.00019
Cl31 -0.00088 -0.00062 -0.00029
Cl32 -0.00120 0.00006 0.00023
Cl33 -0.00113 0.00138 0.00120
Cl34 -0.00398 0.00339 -0.00161
Cl35 -0.00275 -0.00356 -0.00064
Cl36 -0.00058 -0.00102 0.00274
Cl37 0.00021 -0.00019 0.00074
Cl38 0.00200 0.00244 0.00036
Cl39 0.00127 -0.00248 -0.00001
Cl40 -0.00048 0.00021 0.00035
Cr1 0.00079 0.00094 -0.00194
Cr2 0.00062 -0.00164 -0.00084
Cr3 0.00127 -0.00002 -0.00126
Cr4 0.01248 0.02052 0.03011
Cr5 -0.00068 0.00002 0.00037
Cr6 0.01246 -0.01967 0.02976
Cr7 -0.00115 -0.00087 -0.00029
Cr8 0.00068 0.00099 -0.00088
Sn1 -0.00143 -0.00091 0.00068
Sn2 -0.00142 0.00086 0.00144
Sn3 0.00063 0.00104 -0.00018
Sn4 0.00081 -0.00142 -0.00156

Cl1 moved by 0.00358 0.00000 -0.01457; energy -94571.973487
Cl1 0.02638 0.00066 0.07677
Cl2 0.00069 -0.00038 -0.00014
Cl3 0.00085 0.00013 0.00002
Cl4 -0.00079 0.00037 -0.00022
Cl5 0.00022 0.00039 -0.00027
Cl6 0.00120 0.00067 -0.00031
Cl7 0.00022 -0.00028 0.00000
Cl8 0.00130 -0.00007 -0.00012
Cl9 -0.00027 -0.00050 0.00028
Cl10 0.00134 0.00000 -0.00019
Cl11 -0.00062 0.00018 -0.00032
Cl12 0.00109 -0.00064 0.00005
Cl13 -0.00055 0.00565 -0.00627
Cl14 0.00037 0.00008 0.00043
Cl15 -0.00040 0.00060 -0.00059
Cl16 -0.00115 -0.00668 -0.00768
Cl17 0.00074 0.00202 0.00096
Cl18 -0.00037 -0.00015 -0.00029
Cl19 0.00032 0.00018 0.00008
Cl20 0.00146 -0.00200 0.00130
Cl21 -0.00093 0.00014 -0.00008
Cl22 0.00105 0.00038 0.00022
Cl23 -0.00605 -0.00017 -0.00541
Cl24 -0.00099 -0.00039 -0.00029
Cl25 0.00011 -0.00050 -0.00033
Cl26 -0.00162 -0.00002 0.00016
Cl27 -0.00031 0.00036 0.00010
Cl28 -0.00117 0.00058 0.00004
Cl29 0.00009 0.00059 -0.00048
Cl30 -0.00026 -0.00053 0.00056
Cl31 -0.00150 -0.00068 0.00068
Cl32 -0.00167 -0.00004 0.00004
Cl33 0.00084 -0.00085 -0.00291
Cl34 0.00277 -0.00415 0.00125
Cl35 0.00309 0.00296 0.00228
Cl36 0.00187 0.00184 -0.00248
Cl37 0.00075 0.00007 -0.00043
Cl38 -0.00154 -0.00263 0.00005
Cl39 -0.00221 0.00259 -0.00033
Cl40 0.00004 -0.00001 -0.00078
Cr1 0.00108 0.00011 0.00026
Cr2 -0.00063 -0.00163 0.00085
Cr3 0.00062 -0.00104 -0.00045
Cr4 -0.01210 -0.01676 -0.03012
Cr5 -0.00123 0.00104 0.00133
Cr6 -0.01207 0.01706 -0.02977
Cr7 -0.00077 -0.00018 0.00201
Cr8 -0.00070 0.00113 0.00089
Sn1 -0.00097 -0.00102 0.00145
Sn2 -0.00099 0.00107 0.00067
Sn3 0.00176 0.00089 -0.00194
Sn4 0.00160 -0.00048 -0.00055

Cl1 moved by 0.01381 -0.00585 -0.00003; energy -94571.973343
Cl1 -0.07428 0.04872 -0.04470
Cl2 0.00042 -0.00128 0.00033
Cl3 0.00082 0.00044 0.00006
Cl4 -0.00105 -0.00016 -0.00023
Cl5 0.00025 0.00054 -0.00024
Cl6 0.00121 0.00064 -0.00011
Cl7 0.00039 -0.00048 -0.00031
Cl8 0.00145 -0.00002 -0.00013
Cl9 -0.00023 -0.00033 0.00013
Cl10 0.00161 0.00005 -0.00006
Cl11 0.00030 0.00094 0.00103
Cl12 0.00125 -0.00063 -0.00025
Cl13 -0.00185 0.00084 0.00042
Cl14 -0.00005 0.00037 0.00110
Cl15 -0.00087 0.00039 -0.00007
Cl16 -0.00209 -0.00478 -0.00561
Cl17 -0.00239 -0.00608 -0.00048
Cl18 -0.00069 -0.00011 -0.00002
Cl19 0.00021 0.00018 -0.00001
Cl20 -0.00073 -0.00243 -0.00135
Cl21 -0.00092 0.00040 0.00000
Cl22 0.00059 -0.00011 0.00006
Cl23 0.00743 0.00213 0.00838
Cl24 -0.00104 -0.00091 -0.00040
Cl25 0.00015 -0.00045 -0.00036
Cl26 -0.00089 0.00010 0.00021
Cl27 -0.00016 0.00052 0.00037
Cl28 -0.00124 0.00075 0.00034
Cl29 0.00025 0.00043 -0.00027
Cl30 0.00001 -0.00054 0.00035
Cl31 -0.00014 -0.00114 -0.00020
Cl32 -0.00126 0.00010 0.00022
Cl33 -0.00049 0.00001 -0.00143
Cl34 0.00705 -0.00732 -0.00144
Cl35 0.00347 0.00336 0.00137
Cl36 -0.00025 0.00023 0.00055
Cl37 0.00041 -0.00013 0.00007
Cl38 -0.00197 0.00071 0.00016
Cl39 -0.00020 -0.00449 0.00479
Cl40 -0.00060 0.00022 0.00030
Cr1 0.00311 0.00092 -0.00262
Cr2 0.00057 -0.00210 -0.00046
Cr3 0.00252 0.00048 -0.00116
Cr4 0.02286 0.00589 0.01101
Cr5 0.00003 0.00146 0.00241
Cr6 0.03811 -0.03835 0.02730
Cr7 0.00054 0.00139 0.00150
Cr8 0.00077 0.00059 -0.00047
Sn1 -0.00159 -0.00100 0.00064
Sn2 -0.00143 0.00076 0.00118
Sn3 -0.00034 0.00101 -0.00041
Sn4 0.00097 -0.00171 -0.00147

Cl1 moved by -0.01381 0.00585 0.00003; energy -94571.973378
Cl1 0.07104 -0.04651 0.04274
Cl2 0.00144 0.00051 0.00017
Cl3 0.00099 -0.00014 0.00001
Cl4 -0.00080 0.00092 -0.00027
Cl5 0.00025 0.00028 -0.00016
Cl6 0.00117 0.00066 -0.00027
Cl7 0.00012 -0.00035 -0.00009
Cl8 0.00141 -0.00001 -0.00014
Cl9 -0.00027 -0.00050 0.00027
Cl10 0.00125 -0.00002 -0.00021
Cl11 -0.00062 0.00005 -0.00030
Cl12 0.00113 -0.00067 -0.00013
Cl13 0.00307 -0.00152 -0.00011
Cl14 0.00038 0.00024 0.00052
Cl15 -0.00038 0.00036 -0.00029
Cl16 0.00181 0.00419 0.00404
Cl17 0.00199 0.00594 0.00004
Cl18 -0.00026 -0.00002 -0.00030
Cl19 0.00024 0.00002 0.00044
Cl20 0.00167 0.00257 0.00166
Cl21 -0.00089 -0.00011 -0.00006
Cl22 0.00126 0.00088 0.00044
Cl23 -0.00552 -0.00241 -0.00813
Cl24 -0.00081 0.00015 -0.00010
Cl25 0.00016 -0.00056 -0.00039
Cl26 -0.00197 -0.00013 0.00006
Cl27 -0.00035 0.00031 0.00004
Cl28 -0.00114 0.00055 0.00004
Cl29 0.00007 0.00057 -0.00048
Cl30 -0.00033 -0.00047 0.00040
Cl31 -0.00229 -0.00012 0.00058
Cl32 -0.00161 -0.00008 0.00005
Cl33 0.00016 0.00059 -0.00019
Cl34 -0.00798 0.00631 0.00105
Cl35 -0.00308 -0.00390 0.00025
Cl36 0.00149 0.00050 -0.00015
Cl37 0.00054 0.00001 0.00025
Cl38 0.00240 -0.00093 0.00024
Cl39 -0.00075 0.00455 -0.00503
Cl40 0.00016 -0.00001 -0.00073
Cr1 -0.00120 0.00014 0.00090
Cr2 -0.00057 -0.00116 0.00045
Cr3 -0.00064 -0.00151 -0.00055
Cr4 -0.02316 -0.00268 -0.01107
Cr5 -0.00192 -0.00043 -0.00070
Cr6 -0.03683 0.03386 -0.02551
Cr7 -0.00246 -0.00245 0.00022
Cr8 -0.00077 0.00152 0.00046
Sn1 -0.00081 -0.00093 0.00148
Sn2 -0.00096 0.00117 0.00094
Sn3 0.00276 0.00091 -0.00172
Sn4 0.00144 -0.00020 -0.00064

Cl2 moved by 0.00000 0.01500 0.00000; energy -94571.973085
Cl1 -0.00090 0.00215 -0.00004
Cl2 0.00441 -0.12174 0.00315
Cl3 0.00091 0.00154 0.00004
Cl4 -0.00092 -0.00546 -0.00020
Cl5 0.00001 0.00064 -0.00037
Cl6 0.00136 0.00068 -0.00020
Cl7 0.00044 -0.00034 -0.00015
Cl8 0.00112 0.00011 -0.00017
Cl9 -0.00034 -0.00035 0.00016
Cl10 0.00177 0.00012 0.00000
Cl11 -0.00033 0.00043 0.00035
Cl12 0.00099 -0.00058 -0.00001
Cl13 -0.00244 0.00453 -0.00636
Cl14 -0.00114 0.01171 0.00245
Cl15 0.00069 0.01065 -0.00173
Cl16 0.00304 0.00425 0.00552
Cl17 -0.00016 -0.00019 0.00004
Cl18 0.00023 0.00064 -0.00160
Cl19 -0.00050 0.00076 0.00160
Cl20 0.00040 -0.00006 -0.00011
Cl21 -0.00091 0.00142 -0.00003
Cl22 0.00093 -0.00024 0.00025
Cl23 0.00089 0.00124 0.00002
Cl24 -0.00092 -0.00110 -0.00025
Cl25 0.00004 -0.00048 -0.00038
Cl26 -0.00111 0.00007 0.00020
Cl27 0.00048 0.00093 0.00034
Cl28 -0.00152 0.00072 0.00049
Cl29 0.00032 0.00069 -0.00039
Cl30 0.00012 -0.00024 0.00031
Cl31 -0.00088 -0.00061 0.00020
Cl32 -0.00349 0.00069 -0.00078
Cl33 -0.00047 0.00026 -0.00036
Cl34 -0.00020 -0.00046 -0.00095
Cl35 -0.00027 -0.00037 0.00152
Cl36 0.00090 0.00033 -0.00027
Cl37 0.00495 0.00313 -0.00190
Cl38 -0.00040 0.00403 0.00654
Cl39 0.00029 0.00392 -0.00608
Cl40 -0.00511 0.00350 0.00184
Cr1 -0.01892 0.04360 -0.02230
Cr2 0.00090 -0.00412 -0.00247
Cr3 0.00066 0.00063 -0.00087
Cr4 0.00094 -0.00133 -0.00296
Cr5 -0.00065 0.00169 0.00087
Cr6 -0.00097 -0.00393 0.00318
Cr7 0.01700 0.03923 0.02014
Cr8 -0.00084 -0.00145 0.00246
Sn1 -0.00217 -0.00162 0.00070
Sn2 -0.00047 0.00071 0.00097
Sn3 -0.00001 0.00064 -0.00109
Sn4 0.00225 -0.00096 -0.00133

Cl2 moved by 0.00000 -0.01500 0.00000; energy -94571.973097
Cl1 -0.00091 -0.00245 -0.00003
Cl2 0.00092 0.12086 0.00096
Cl3 0.00091 -0.00125 0.00002
Cl4 -0.00081 0.00623 -0.00017
Cl5 0.00049 0.00019 -0.00003
Cl6 0.00102 0.00061 -0.00018
Cl7 0.00007 -0.00049 -0.00026
Cl8 0.00174 -0.00013 -0.00011
Cl9 -0.00016 -0.00048 0.00024
Cl10 0.00108 -0.00010 -0.00027
Cl11 0.00002 0.00058 0.00040
Cl12 0.00139 -0.00072 -0.00037
Cl13 0.00364 -0.00523 0.00662
Cl14 0.00142 -0.01065 -0.00083
Cl15 -0.00199 -0.01032 0.00136
Cl16 -0.00342 -0.00491 -0.00723
Cl17 -0.00029 0.00000 -0.00048
Cl18 -0.00118 -0.00077 0.00130
Cl19 0.00094 -0.00055 -0.00115
Cl20 0.00054 0.00018 0.00042
Cl21 -0.00091 -0.00112 -0.00003
Cl22 0.00092 0.00101 0.00025
Cl23 0.00092 -0.00153 0.00004
Cl24 -0.00093 0.00033 -0.00025
Cl25 0.00027 -0.00053 -0.00037
Cl26 -0.00174 -0.00010 0.00007
Cl27 -0.00098 -0.00011 0.00006
Cl28 -0.00087 0.00058 -0.00010
Cl29 0.00000 0.00031 -0.00036
Cl30 -0.00044 -0.00077 0.00044
Cl31 -0.00150 -0.00068 0.00018
Cl32 0.00064 -0.00067 0.00106
Cl33 0.00015 0.00034 -0.00126
Cl34 -0.00104 -0.00029 0.00057
Cl35 0.00059 -0.00023 0.00009
Cl36 0.00034 0.00042 0.00064
Cl37 -0.00405 -0.00325 0.00224
Cl38 0.00088 -0.00424 -0.00619
Cl39 -0.00121 -0.00378 0.00568
Cl40 0.00461 -0.00330 -0.00226
Cr1 0.01915 -0.04014 0.01881
Cr2 -0.00090 0.00088 0.00246
Cr3 0.00123 -0.00168 -0.00082
Cr4 -0.00097 0.00459 0.00298
Cr5 -0.00125 -0.00063 0.00085
Cr6 0.00096 0.00182 -0.00316
Cr7 -0.02056 -0.04262 -0.02017
Cr8 0.00083 0.00354 -0.00247
Sn1 -0.00023 -0.00029 0.00142
Sn2 -0.00193 0.00122 0.00115
Sn3 0.00242 0.00129 -0.00103
Sn4 0.00018 -0.00097 -0.00078

Cl2 moved by -0.00358 0.00000 0.01457; energy -94571.973489
Cl1 -0.00067 -0.00010 0.00035
Cl2 -0.02744 0.00027 -0.07706
Cl3 0.00096 0.00015 0.00005
Cl4 0.00624 0.00038 0.00550
Cl5 0.00048 0.00013 0.00010
Cl6 0.00113 0.00067 -0.00011
Cl7 0.00034 -0.00045 -0.00029
Cl8 0.00163 -0.00004 -0.00008
Cl9 -0.00022 -0.00052 0.00032
Cl10 0.00157 0.00009 -0.00007
Cl11 0.00003 0.00068 0.00053
Cl12 0.00126 -0.00067 -0.00021
Cl13 0.00234 -0.00298 0.00038
Cl14 -0.00084 0.00240 -0.00038
Cl15 -0.00160 -0.00152 -0.00138
Cl16 0.00162 0.00224 -0.00055
Cl17 -0.00045 -0.00034 0.00020
Cl18 -0.00159 -0.00141 0.00229
Cl19 -0.00093 0.00139 0.00258
Cl20 0.00025 0.00031 0.00057
Cl21 -0.00102 0.00015 0.00000
Cl22 0.00097 0.00038 0.00032
Cl23 0.00077 -0.00014 0.00002
Cl24 -0.00085 -0.00038 -0.00022
Cl25 0.00019 -0.00048 -0.00033
Cl26 -0.00133 -0.00002 0.00011
Cl27 -0.00021 0.00069 0.00042
Cl28 -0.00099 0.00063 0.00015
Cl29 0.00013 0.00064 -0.00039
Cl30 0.00001 -0.00057 0.00039
Cl31 -0.00110 -0.00067 0.00020
Cl32 0.00020 -0.00042 0.00058
Cl33 -0.00024 0.00020 -0.00068
Cl34 -0.00088 -0.00023 0.00040
Cl35 -0.00013 -0.00044 0.00138
Cl36 0.00054 0.00046 0.00032
Cl37 -0.00257 -0.00354 -0.00140
Cl38 0.00129 0.00627 0.00712
Cl39 0.00052 -0.00567 0.00593
Cl40 -0.00347 0.00380 -0.00180
Cr1 0.01326 -0.01837 0.02954
Cr2 0.00028 -0.00214 -0.00040
Cr3 0.00160 -0.00056 -0.00180
Cr4 -0.00017 0.00123 -0.00116
Cr5 -0.00032 0.00056 -0.00008
Cr6 -0.00011 -0.00075 -0.00118
Cr7 0.01141 0.01766 0.03113
Cr8 0.00028 0.00155 -0.00038
Sn1 -0.00148 -0.00171 0.00064
Sn2 -0.00152 0.00108 0.00085
Sn3 0.00077 0.00112 -0.00099
Sn4 0.00004 -0.00103 -0.00144

Cl2 moved by 0.00358 0.00000 -0.01457; energy -94571.973487
Cl1 -0.00115 -0.00019 -0.00041
Cl2 0.03030 -0.00102 0.07794
Cl3 0.00085 0.00014 0.00001
Cl4 -0.00824 0.00038 -0.00606
Cl5 0.00003 0.00069 -0.00049
Cl6 0.00126 0.00062 -0.00027
Cl7 0.00017 -0.00038 -0.00012
Cl8 0.00124 0.00001 -0.00019
Cl9 -0.00028 -0.00032 0.00009
Cl10 0.00129 -0.00006 -0.00020
Cl11 -0.00034 0.00033 0.00022
Cl12 0.00112 -0.00063 -0.00017
Cl13 -0.00111 0.00224 0.00000
Cl14 0.00117 -0.00182 0.00197
Cl15 0.00035 0.00229 0.00100
Cl16 -0.00197 -0.00285 -0.00105
Cl17 -0.00001 0.00014 -0.00062
Cl18 0.00061 0.00122 -0.00251
Cl19 0.00134 -0.00112 -0.00204
Cl20 0.00069 -0.00018 -0.00024
Cl21 -0.00079 0.00014 -0.00007
Cl22 0.00088 0.00038 0.00018
Cl23 0.00104 -0.00016 0.00004
Cl24 -0.00100 -0.00038 -0.00029
Cl25 0.00011 -0.00052 -0.00042
Cl26 -0.00153 0.00000 0.00016
Cl27 -0.00030 0.00014 -0.00002
Cl28 -0.00138 0.00067 0.00023
Cl29 0.00019 0.00036 -0.00036
Cl30 -0.00033 -0.00043 0.00036
Cl31 -0.00128 -0.00063 0.00018
Cl32 -0.00304 0.00045 -0.00032
Cl33 -0.00008 0.00040 -0.00094
Cl34 -0.00037 -0.00051 -0.00077
Cl35 0.00045 -0.00017 0.00024
Cl36 0.00070 0.00029 0.00005
Cl37 0.00351 0.00342 0.00170
Cl38 -0.00084 -0.00669 -0.00693
Cl39 -0.00147 0.00599 -0.00646
Cl40 0.00301 -0.00359 0.00135
Cr1 -0.01177 0.01996 -0.03126
Cr2 -0.00027 -0.00113 0.00041
Cr3 0.00031 -0.00050 0.00008
Cr4 0.00018 0.00201 0.00115
Cr5 -0.00156 0.00050 0.00177
Cr6 0.00013 -0.00136 0.00117
Cr7 -0.01370 -0.01922 -0.02942
Cr8 -0.00028 0.00057 0.00039
Sn1 -0.00093 -0.00022 0.00148
Sn2 -0.00089 0.00085 0.00126
Sn3 0.00163 0.00080 -0.00113
Sn4 0.00233 -0.00090 -0.00069

Cl2 moved by 0.01381 -0.00585 -0.00003; energy -94571.973363
Cl1 -0.00143 -0.00107 0.00007
Cl2 -0.07306 0.04734 -0.04467
Cl3 0.00079 -0.00038 -0.00014
Cl4 0.00554 0.00260 0.00811
Cl5 0.00058 0.00008 0.00010
Cl6 0.00112 0.00066 -0.00019
Cl7 0.00029 -0.00042 -0.00022
Cl8 0.00177 -0.00008 -0.00007
Cl9 -0.00016 -0.00054 0.00033
Cl10 0.00155 0.00007 -0.00006
Cl11 0.00007 0.00065 0.00045
Cl12 0.00131 -0.00066 -0.00027
Cl13 0.00081 -0.00482 0.00502
Cl14 -0.00104 -0.00218 -0.00066
Cl15 -0.00273 -0.00531 -0.00051
Cl16 -0.00229 0.00060 -0.00078
Cl17 -0.00048 -0.00009 -0.00013
Cl18 -0.00134 -0.00026 0.00024
Cl19 -0.00011 -0.00021 -0.00046
Cl20 0.00027 0.00015 0.00048
Cl21 -0.00125 -0.00033 -0.00023
Cl22 0.00092 0.00062 0.00029
Cl23 0.00079 -0.00068 0.00007
Cl24 -0.00100 -0.00011 -0.00020
Cl25 0.00026 -0.00050 -0.00032
Cl26 -0.00143 -0.00004 0.00014
Cl27 0.00031 0.00094 0.00039
Cl28 -0.00078 0.00059 -0.00015
Cl29 0.00008 0.00055 -0.00037
Cl30 -0.00012 -0.00067 0.00045
Cl31 -0.00124 -0.00067 0.00026
Cl32 0.00179 -0.00138 0.00188
Cl33 -0.00014 0.00037 -0.00101
Cl34 -0.00099 -0.00023 0.00033
Cl35 0.00011 -0.00037 0.00074
Cl36 0.00043 0.00034 0.00033
Cl37 0.00383 0.00373 0.00068
Cl38 -0.00178 -0.00462 -0.00468
Cl39 -0.00284 0.00121 0.00006
Cl40 0.00708 -0.00660 -0.00126
Cr1 0.03751 -0.03522 0.02522
Cr2 0.00094 -0.00074 0.00160
Cr3 0.00169 -0.00096 -0.00134
Cr4 0.00147 0.00358 0.00060
Cr5 -0.00043 0.00007 0.00033
Cr6 0.00210 -0.00069 -0.00180
Cr7 0.02187 0.00378 0.01213
Cr8 0.00153 0.00206 -0.00028
Sn1 -0.00115 -0.00139 0.00079
Sn2 -0.00192 0.00119 0.00089
Sn3 0.00115 0.00113 -0.00120
Sn4 -0.00024 -0.00108 -0.00096

Cl2 moved by -0.01381 0.00585 0.00003; energy -94571.973323
Cl1 -0.00039 0.00077 -0.00014
Cl2 0.07618 -0.05057 0.04700
Cl3 0.00102 0.00067 0.00019
Cl4 -0.00748 -0.00185 -0.00880
Cl5 -0.00007 0.00074 -0.00049
Cl6 0.00126 0.00064 -0.00018
Cl7 0.00022 -0.00041 -0.00019
Cl8 0.00109 0.00006 -0.00020
Cl9 -0.00034 -0.00029 0.00008
Cl10 0.00131 -0.00005 -0.00020
Cl11 -0.00037 0.00037 0.00030
Cl12 0.00107 -0.00064 -0.00011
Cl13 0.00044 0.00414 -0.00473
Cl14 0.00137 0.00277 0.00229
Cl15 0.00143 0.00600 0.00015
Cl16 0.00198 -0.00119 -0.00080
Cl17 0.00003 -0.00011 -0.00031
Cl18 0.00040 0.00015 -0.00059
Cl19 0.00057 0.00041 0.00090
Cl20 0.00067 -0.00003 -0.00016
Cl21 -0.00056 0.00063 0.00017
Cl22 0.00093 0.00014 0.00021
Cl23 0.00102 0.00039 0.00000
Cl24 -0.00086 -0.00066 -0.00031
Cl25 0.00005 -0.00051 -0.00042
Cl26 -0.00142 0.00001 0.00013
Cl27 -0.00079 -0.00009 0.00002
Cl28 -0.00160 0.00071 0.00052
Cl29 0.00024 0.00046 -0.00037
Cl30 -0.00020 -0.00033 0.00030
Cl31 -0.00114 -0.00062 0.00012
Cl32 -0.00453 0.00134 -0.00152
Cl33 -0.00018 0.00023 -0.00061
Cl34 -0.00025 -0.00052 -0.00071
Cl35 0.00021 -0.00022 0.00088
Cl36 0.00081 0.00042 0.00004
Cl37 -0.00294 -0.00391 -0.00036
Cl38 0.00219 0.00440 0.00508
Cl39 0.00192 -0.00115 -0.00032
Cl40 -0.00784 0.00706 0.00084
Cr1 -0.03682 0.03864 -0.02871
Cr2 -0.00094 -0.00250 -0.00159
Cr3 0.00021 -0.00009 -0.00036
Cr4 -0.00146 -0.00032 -0.00061
Cr5 -0.00147 0.00099 0.00138
Cr6 -0.00211 -0.00143 0.00181
Cr7 -0.02348 -0.00479 -0.01037
Cr8 -0.00152 0.00003 0.00028
Sn1 -0.00126 -0.00055 0.00132
Sn2 -0.00049 0.00074 0.00123
Sn3 0.00124 0.00079 -0.00092
Sn4 0.00261 -0.00086 -0.00116

Cl5 moved by 0.00000 0.01500 0.00000; energy -94571.972942
Cl1 -0.00081 -0.00026 0.00002
Cl2 0.00066 -0.00016 -0.00010
Cl3 0.00099 0.00013 0.00013
Cl4 -0.00104 0.00045 -0.00038
Cl5 0.01879 -0.14260 0.10140
Cl6 0.00126 0.00146 -0.00006
Cl7 0.00022 -0.00015 -0.00009
Cl8 0.00218 -0.00051 -0.00102
Cl9 -0.00067 -0.00100 0.00107
Cl10 0.00121 0.00245 0.00098
Cl11 0.00090 0.01113 -0.00177
Cl12 0.00162 -0.00095 -0.00067
Cl13 0.00060 -0.00023 -0.00002
Cl14 0.00023 0.00031 0.00078
Cl15 -0.00090 0.00043 -0.00025
Cl16 -0.00014 -0.00036 -0.00093
Cl17 -0.00023 -0.00009 -0.00019
Cl18 -0.00063 0.00007 0.00006
Cl19 0.00014 -0.00007 0.00044
Cl20 0.00025 -0.00048 0.00021
Cl21 -0.00082 0.00010 0.00013
Cl22 0.00090 0.00046 0.00028
Cl23 0.00087 -0.00033 -0.00004
Cl24 -0.00170 0.00014 -0.00073
Cl25 0.00091 -0.00069 -0.00119
Cl26 -0.00154 0.00007 0.00009
Cl27 -0.00017 0.00126 0.00058
Cl28 -0.00011 0.00055 -0.00370
Cl29 0.00044 0.00105 0.00036
Cl30 -0.00029 -0.00025 0.00029
Cl31 -0.00134 -0.00072 0.00034
Cl32 -0.00536 0.00192 -0.00365
Cl33 0.00018 0.00017 -0.00065
Cl34 -0.00068 -0.00047 -0.00024
Cl35 0.00018 -0.00021 0.00070
Cl36 0.00069 0.00056 0.00032
Cl37 0.00041 -0.00004 0.00016
Cl38 0.00023 -0.00016 0.00013
Cl39 -0.00045 0.00011 -0.00034
Cl40 -0.00011 0.00019 -0.00027
Cr1 0.00102 0.00009 -0.00031
Cr2 -0.00036 -0.00155 -0.00016
Cr3 0.00131 -0.00152 -0.00096
Cr4 -0.00014 0.00153 0.00022
Cr5 -0.00009 0.00129 0.00036
Cr6 0.00005 -0.00024 0.00052
Cr7 -0.00060 -0.00055 0.00125
Cr8 -0.00001 0.00103 -0.00017
Sn1 -0.00213 -0.00503 -0.00090
Sn2 -0.00418 0.00370 0.00320
Sn3 0.00159 0.00031 -0.00109
Sn4 -0.01332 0.12765 -0.09415

Cl5 moved by 0.00000 -0.01500 0.00000; energy -94571.972959
Cl1 -0.00100 -0.00004 -0.00008
Cl2 0.00120 -0.00060 0.00060
Cl3 0.00082 0.00017 -0.00007
Cl4 -0.00082 0.00032 -0.00012
Cl5 -0.01734 0.13745 -0.09568
Cl6 0.00111 -0.00018 -0.00033
Cl7 0.00029 -0.00069 -0.00031
Cl8 0.00069 0.00050 0.00072
Cl9 0.00017 0.00017 -0.00067
Cl10 0.00166 -0.00249 -0.00130
Cl11 -0.00116 -0.00978 0.00248
Cl12 0.00077 -0.00035 0.00029
Cl13 0.00064 -0.00052 0.00039
Cl14 0.00010 0.00029 0.00083
Cl15 -0.00034 0.00032 -0.00011
Cl16 -0.00019 -0.00024 -0.00068
Cl17 -0.00022 -0.00011 -0.00024
Cl18 -0.00031 -0.00020 -0.00039
Cl19 0.00031 0.00027 -0.00001
Cl20 0.00068 0.00059 0.00010
Cl21 -0.00099 0.00020 -0.00020
Cl22 0.00096 0.00031 0.00022
Cl23 0.00094 0.00003 0.00010
Cl24 -0.00014 -0.00090 0.00023
Cl25 -0.00061 -0.00031 0.00045
Cl26 -0.00132 -0.00010 0.00018
Cl27 -0.00033 -0.00044 -0.00018
Cl28 -0.00227 0.00072 0.00404
Cl29 -0.00013 -0.00003 -0.00112
Cl30 -0.00002 -0.00076 0.00046
Cl31 -0.00105 -0.00058 0.00005
Cl32 0.00241 -0.00189 0.00386
Cl33 -0.00050 0.00043 -0.00097
Cl34 -0.00056 -0.00028 -0.00013
Cl35 0.00015 -0.00040 0.00092
Cl36 0.00055 0.00019 0.00005
Cl37 0.00054 -0.00008 0.00016
Cl38 0.00022 -0.00004 0.00030
Cl39 -0.00050 0.00001 0.00002
Cl40 -0.00034 0.00001 -0.00016
Cr1 0.00088 0.00097 -0.00140
Cr2 0.00037 -0.00171 0.00015
Cr3 0.00058 0.00047 -0.00074
Cr4 0.00014 0.00173 -0.00022
Cr5 -0.00179 -0.00025 0.00134
Cr6 -0.00004 -0.00186 -0.00051
Cr7 -0.00130 -0.00051 0.00046
Cr8 0.00000 0.00109 0.00017
Sn1 -0.00024 0.00312 0.00308
Sn2 0.00174 -0.00182 -0.00105
Sn3 0.00081 0.00162 -0.00104
Sn4 0.01480 -0.12385 0.08607

Cl5 moved by -0.00358 0.00000 0.01457; energy -94571.973389
Cl1 -0.00092 -0.00009 0.00002
Cl2 0.00111 -0.00049 0.00054
Cl3 0.00081 0.00010 -0.00008
Cl4 -0.00083 0.00036 -0.00012
Cl5 -0.00754 0.08991 -0.08530
Cl6 0.00124 0.00039 -0.00072
Cl7 0.00029 -0.00053 -0.00010
Cl8 0.00100 -0.00007 0.00287
Cl9 -0.00188 0.00054 0.00166
Cl10 0.00095 0.00060 -0.00025
Cl11 0.00024 -0.00039 -0.00150
Cl12 0.00062 -0.00050 0.00076
Cl13 0.00063 -0.00054 0.00042
Cl14 0.00015 0.00031 0.00081
Cl15 -0.00046 0.00029 -0.00016
Cl16 -0.00020 -0.00022 -0.00065
Cl17 -0.00017 -0.00014 -0.00023
Cl18 -0.00035 -0.00022 -0.00041
Cl19 0.00031 0.00027 -0.00005
Cl20 0.00136 0.00061 0.00064
Cl21 -0.00103 0.00010 -0.00027
Cl22 0.00091 0.00037 0.00014
Cl23 0.00100 -0.00001 0.00015
Cl24 -0.00089 -0.00034 -0.00004
Cl25 -0.00064 -0.00080 0.00054
Cl26 -0.00129 -0.00004 0.00033
Cl27 -0.00033 0.00007 -0.00012
Cl28 -0.00378 -0.00492 0.00885
Cl29 0.00021 0.00111 -0.00045
Cl30 0.00008 -0.00094 0.00067
Cl31 -0.00125 -0.00066 0.00046
Cl32 0.00176 -0.00277 0.00057
Cl33 -0.00052 0.00048 -0.00102
Cl34 -0.00059 -0.00033 -0.00018
Cl35 0.00009 -0.00030 0.00086
Cl36 0.00065 0.00026 0.00001
Cl37 0.00048 -0.00007 0.00016
Cl38 0.00021 0.00001 0.00037
Cl39 -0.00052 -0.00005 0.00013
Cl40 -0.00047 -0.00005 -0.00012
Cr1 0.00107 0.00082 -0.00164
Cr2 0.00041 -0.00160 0.00049
Cr3 0.00071 -0.00009 -0.00053
Cr4 0.00003 0.00158 -0.00043
Cr5 -0.00159 -0.00003 0.00159
Cr6 -0.00018 -0.00165 -0.00067
Cr7 -0.00114 -0.00056 0.00039
Cr8 -0.00003 0.00127 0.00046
Sn1 -0.00077 -0.00074 0.00317
Sn2 0.00158 0.00091 -0.00326
Sn3 0.00086 0.00154 -0.00200
Sn4 0.00862 -0.08279 0.07325

Cl5 moved by 0.00358 0.00000 -0.01457; energy -94571.973391
Cl1 -0.00089 -0.00021 -0.00008
Cl2 0.00074 -0.00027 -0.00003
Cl3 0.00100 0.00019 0.00014
Cl4 -0.00103 0.00040 -0.00038
Cl5 0.00880 -0.09279 0.08643
Cl6 0.00115 0.00091 0.00033
Cl7 0.00022 -0.00030 -0.00031
Cl8 0.00185 0.00005 -0.00302
Cl9 0.00135 -0.00134 -0.00124
Cl10 0.00192 -0.00058 -0.00001
Cl11 -0.00056 0.00136 0.00227
Cl12 0.00176 -0.00080 -0.00114
Cl13 0.00062 -0.00021 -0.00006
Cl14 0.00017 0.00029 0.00081
Cl15 -0.00078 0.00045 -0.00020
Cl16 -0.00012 -0.00039 -0.00097
Cl17 -0.00028 -0.00006 -0.00020
Cl18 -0.00059 0.00009 0.00008
Cl19 0.00014 -0.00007 0.00048
Cl20 -0.00040 -0.00047 -0.00031
Cl21 -0.00078 0.00020 0.00021
Cl22 0.00094 0.00039 0.00036
Cl23 0.00082 -0.00029 -0.00008
Cl24 -0.00097 -0.00042 -0.00047
Cl25 0.00092 -0.00022 -0.00127
Cl26 -0.00157 0.00002 -0.00006
Cl27 -0.00017 0.00077 0.00054
Cl28 0.00148 0.00635 -0.00871
Cl29 0.00010 -0.00011 -0.00030
Cl30 -0.00040 -0.00006 0.00008
Cl31 -0.00113 -0.00064 -0.00008
Cl32 -0.00466 0.00281 -0.00027
Cl33 0.00019 0.00012 -0.00059
Cl34 -0.00065 -0.00042 -0.00019
Cl35 0.00023 -0.00030 0.00075
Cl36 0.00058 0.00049 0.00037
Cl37 0.00047 -0.00005 0.00016
Cl38 0.00024 -0.00021 0.00006
Cl39 -0.00043 0.00017 -0.00045
Cl40 0.00002 0.00025 -0.00031
Cr1 0.00082 0.00024 -0.00007
Cr2 -0.00040 -0.00166 -0.00050
Cr3 0.00119 -0.00097 -0.00116
Cr4 -0.00003 0.00168 0.00043
Cr5 -0.00031 0.00108 0.00013
Cr6 0.00018 -0.00047 0.00067
Cr7 -0.00075 -0.00050 0.00131
Cr8 0.00003 0.00085 -0.00046
Sn1 -0.00166 -0.00121 -0.00107
Sn2 -0.00394 0.00101 0.00533
Sn3 0.00154 0.00038 -0.00012
Sn4 -0.00699 0.08447 -0.07681

Cl5 moved by 0.01381 -0.00585 -0.00003; energy -94571.973644
Cl1 -0.00091 -0.00003 -0.00001
Cl2 0.00126 -0.00069 0.00066
Cl3 0.00097 0.00033 0.00003
Cl4 -0.00083 0.00027 -0.00015
Cl5 -0.02177 0.07105 -0.04934
Cl6 0.00108 0.00039 -0.00037
Cl7 0.00023 -0.00049 -0.00022
Cl8 0.00085 0.00034 -0.00004
Cl9 0.00085 -0.00056 -0.00142
Cl10 0.00131 -0.00139 -0.00096
Cl11 -0.00226 -0.00172 0.00091
Cl12 0.00107 -0.00046 -0.00026
Cl13 0.00064 -0.00053 0.00036
Cl14 0.00030 0.00026 0.00064
Cl15 -0.00028 0.00031 -0.00021
Cl16 -0.00013 -0.00022 -0.00068
Cl17 -0.00024 -0.00007 -0.00025
Cl18 -0.00022 -0.00006 -0.00034
Cl19 0.00040 0.00013 0.00009
Cl20 0.00144 0.00059 0.00091
Cl21 -0.00087 0.00033 -0.00005
Cl22 0.00104 0.00018 0.00035
Cl23 0.00097 0.00004 0.00012
Cl24 0.00024 -0.00127 0.00019
Cl25 0.00011 0.00002 -0.00040
Cl26 -0.00148 -0.00007 0.00011
Cl27 -0.00038 0.00001 -0.00004
Cl28 -0.00254 0.00246 -0.00192
Cl29 0.00000 0.00065 -0.00054
Cl30 -0.00019 -0.00053 0.00036
Cl31 -0.00120 -0.00064 0.00017
Cl32 0.00290 -0.00561 0.00617
Cl33 0.00073 0.00027 -0.00122
Cl34 -0.00055 -0.00028 -0.00007
Cl35 0.00021 -0.00043 0.00092
Cl36 0.00067 0.00029 0.00006
Cl37 0.00058 -0.00006 0.00013
Cl38 0.00026 0.00001 0.00032
Cl39 -0.00044 0.00000 -0.00002
Cl40 -0.00018 0.00006 -0.00028
Cr1 0.00065 0.00114 -0.00114
Cr2 -0.00054 -0.00177 0.00065
Cr3 0.00053 0.00030 -0.00096
Cr4 -0.00004 0.00146 -0.00021
Cr5 -0.00208 0.00060 0.00063
Cr6 -0.00012 -0.00170 -0.00049
Cr7 -0.00140 -0.00055 0.00044
Cr8 -0.00044 0.00079 0.00016
Sn1 0.00001 0.00015 0.00232
Sn2 0.00029 -0.00128 0.00169
Sn3 0.00136 0.00117 -0.00100
Sn4 0.01813 -0.06318 0.04423

Cl5 moved by -0.01381 0.00585 0.00003; energy -94571.973643
Cl1 -0.00090 -0.00027 -0.00005
Cl2 0.00059 -0.00007 -0.00016
Cl3 0.00084 -0.00004 0.00003
Cl4 -0.00102 0.00049 -0.00034
Cl5 0.02157 -0.07113 0.04990
Cl6 0.00130 0.00091 -0.00001
Cl7 0.00028 -0.00034 -0.00018
Cl8 0.00200 -0.00036 -0.00025
Cl9 -0.00139 -0.00024 0.00186
Cl10 0.00155 0.00138 0.00067
Cl11 0.00198 0.00272 -0.00016
Cl12 0.00132 -0.00084 -0.00012
Cl13 0.00060 -0.00022 0.00001
Cl14 0.00002 0.00035 0.00098
Cl15 -0.00097 0.00044 -0.00015
Cl16 -0.00020 -0.00039 -0.00094
Cl17 -0.00021 -0.00013 -0.00018
Cl18 -0.00072 -0.00006 0.00001
Cl19 0.00006 0.00008 0.00034
Cl20 -0.00047 -0.00045 -0.00056
Cl21 -0.00094 -0.00003 -0.00001
Cl22 0.00081 0.00058 0.00016
Cl23 0.00085 -0.00033 -0.00006
Cl24 -0.00204 0.00047 -0.00068
Cl25 0.00020 -0.00103 -0.00035
Cl26 -0.00138 0.00005 0.00016
Cl27 -0.00012 0.00082 0.00045
Cl28 0.00013 -0.00118 0.00235
Cl29 0.00032 0.00036 -0.00020
Cl30 -0.00012 -0.00048 0.00039
Cl31 -0.00118 -0.00066 0.00021
Cl32 -0.00588 0.00574 -0.00604
Cl33 -0.00104 0.00034 -0.00041
Cl34 -0.00069 -0.00047 -0.00030
Cl35 0.00011 -0.00018 0.00070
Cl36 0.00057 0.00045 0.00031
Cl37 0.00037 -0.00006 0.00018
Cl38 0.00019 -0.00021 0.00011
Cl39 -0.00052 0.00012 -0.00030
Cl40 -0.00027 0.00014 -0.00015
Cr1 0.00124 -0.00008 -0.00057
Cr2 0.00054 -0.00149 -0.00064
Cr3 0.00137 -0.00134 -0.00076
Cr4 0.00004 0.00180 0.00021
Cr5 0.00017 0.00044 0.00108
Cr6 0.00012 -0.00043 0.00048
Cr7 -0.00050 -0.00051 0.00127
Cr8 0.00043 0.00133 -0.00016
Sn1 -0.00239 -0.00208 -0.00019
Sn2 -0.00270 0.00322 0.00047
Sn3 0.00104 0.00076 -0.00112
Sn4 -0.01496 0.06210 -0.04730

Cl6 moved by 0.00000 0.01500 0.00000; energy -94571.973890
Cl1 -0.00093 -0.00019 -0.00006
Cl2 0.00095 -0.00035 0.00028
Cl3 0.00043 0.00037 -0.00005
Cl4 -0.00094 0.00042 -0.00027
Cl5 0.00031 0.00123 -0.00045
Cl6 -0.01609 -0.01535 0.02561
Cl7 0.00018 -0.00071 -0.00038
Cl8 0.00141 -0.00005 -0.00020
Cl9 -0.00027 -0.00048 0.00019
Cl10 0.00319 -0.00204 -0.00100
Cl11 -0.00068 0.00208 0.00050
Cl12 0.00141 -0.00073 -0.00057
Cl13 0.00064 -0.00039 0.00018
Cl14 0.00013 0.00016 0.00072
Cl15 -0.00065 0.00042 -0.00018
Cl16 -0.00018 -0.00029 -0.00080
Cl17 -0.00024 -0.00008 -0.00023
Cl18 -0.00047 -0.00006 -0.00012
Cl19 0.00172 0.00030 -0.00009
Cl20 0.00054 0.00003 0.00006
Cl21 -0.00089 0.00008 -0.00002
Cl22 0.00091 0.00045 0.00027
Cl23 0.00081 -0.00018 -0.00006
Cl24 -0.00089 -0.00031 -0.00022
Cl25 -0.00024 -0.00026 0.00032
Cl26 -0.00151 -0.00006 0.00030
Cl27 -0.00218 0.00034 0.00553
Cl28 -0.00123 0.00096 0.00036
Cl29 0.00186 0.00324 -0.00729
Cl30 -0.00023 -0.00050 0.00039
Cl31 -0.00120 -0.00056 -0.00016
Cl32 -0.00153 0.00038 0.00016
Cl33 -0.00018 0.00027 -0.00077
Cl34 -0.00059 -0.00038 -0.00022
Cl35 0.00017 -0.00030 0.00081
Cl36 0.00070 0.00041 0.00028
Cl37 0.00056 -0.00005 0.00008
Cl38 0.00023 -0.00011 0.00020
Cl39 -0.00043 0.00001 -0.00016
Cl40 -0.00022 0.00008 -0.00023
Cr1 0.00077 0.00073 -0.00081
Cr2 -0.00001 -0.00137 -0.00018
Cr3 0.00088 -0.00063 -0.00094
Cr4 0.00010 0.00155 0.00010
Cr5 -0.00115 0.00042 0.00112
Cr6 0.00002 -0.00082 0.00012
Cr7 -0.00102 -0.00087 0.00097
Cr8 0.00003 0.00107 -0.00008
Sn1 0.01461 0.01306 -0.02241
Sn2 -0.00126 0.00135 0.00165
Sn3 0.00145 0.00129 -0.00090
Sn4 0.00120 -0.00359 -0.00132

Cl6 moved by 0.00000 -0.01500 0.00000; energy -94571.973868
Cl1 -0.00088 -0.00010 0.00000
Cl2 0.00090 -0.00042 0.00022
Cl3 0.00136 -0.00007 0.00011
Cl4 -0.00092 0.00035 -0.00023
Cl5 0.00019 -0.00040 0.00005
Cl6 0.01897 0.01715 -0.02664
Cl7 0.00033 -0.00011 -0.00003
Cl8 0.00146 0.00003 -0.00008
Cl9 -0.00023 -0.00035 0.00022
Cl10 -0.00037 0.00204 0.00075
Cl11 0.00040 -0.00110 0.00025
Cl12 0.00098 -0.00057 0.00019
Cl13 0.00061 -0.00036 0.00019
Cl14 0.00020 0.00045 0.00090
Cl15 -0.00059 0.00032 -0.00018
Cl16 -0.00015 -0.00032 -0.00081
Cl17 -0.00021 -0.00012 -0.00021
Cl18 -0.00047 -0.00006 -0.00020
Cl19 -0.00129 -0.00009 0.00053
Cl20 0.00040 0.00010 0.00027
Cl21 -0.00092 0.00022 -0.00004
Cl22 0.00094 0.00031 0.00023
Cl23 0.00100 -0.00011 0.00012
Cl24 -0.00097 -0.00046 -0.00029
Cl25 0.00054 -0.00075 -0.00104
Cl26 -0.00134 0.00003 -0.00003
Cl27 0.00167 0.00051 -0.00513
Cl28 -0.00115 0.00034 0.00001
Cl29 -0.00153 -0.00221 0.00646
Cl30 -0.00008 -0.00051 0.00036
Cl31 -0.00118 -0.00073 0.00055
Cl32 -0.00134 -0.00036 0.00011
Cl33 -0.00015 0.00033 -0.00085
Cl34 -0.00065 -0.00037 -0.00015
Cl35 0.00015 -0.00031 0.00081
Cl36 0.00054 0.00034 0.00010
Cl37 0.00039 -0.00007 0.00024
Cl38 0.00022 -0.00009 0.00024
Cl39 -0.00052 0.00011 -0.00016
Cl40 -0.00022 0.00012 -0.00021
Cr1 0.00112 0.00033 -0.00089
Cr2 0.00001 -0.00190 0.00019
Cr3 0.00102 -0.00042 -0.00077
Cr4 -0.00011 0.00170 -0.00010
Cr5 -0.00074 0.00064 0.00058
Cr6 -0.00002 -0.00129 -0.00012
Cr7 -0.00087 -0.00019 0.00073
Cr8 -0.00004 0.00104 0.00008
Sn1 -0.01749 -0.01551 0.02521
Sn2 -0.00114 0.00058 0.00047
Sn3 0.00096 0.00063 -0.00125
Sn4 0.00120 0.00167 -0.00079

Cl6 moved by -0.00358 0.00000 0.01457; energy -94571.972526
Cl1 -0.00082 -0.00014 0.00011
Cl2 0.00092 -0.00043 0.00035
Cl3 0.00042 0.00063 -0.00065
Cl4 -0.00087 0.00032 -0.00024
Cl5 0.00014 0.00053 -0.00076
Cl6 0.11203 0.02910 -0.17257
Cl7 -0.00003 0.00015 0.00082
Cl8 0.00168 0.00012 0.00019
Cl9 -0.00020 -0.00023 0.00050
Cl10 -0.00406 -0.00113 0.00066
Cl11 -0.00033 0.00020 -0.00017
Cl12 0.00055 -0.00022 0.00117
Cl13 0.00064 -0.00042 0.00032
Cl14 0.00130 0.00017 0.00115
Cl15 -0.00052 0.00042 -0.00033
Cl16 -0.00013 -0.00023 -0.00067
Cl17 -0.00021 -0.00021 -0.00012
Cl18 -0.00058 -0.00010 -0.00021
Cl19 -0.00248 0.00029 0.00068
Cl20 0.00025 0.00024 0.00063
Cl21 -0.00111 0.00043 -0.00034
Cl22 0.00091 0.00016 0.00021
Cl23 0.00106 -0.00011 0.00022
Cl24 -0.00123 -0.00075 -0.00042
Cl25 0.00051 0.00139 0.00105
Cl26 -0.00172 -0.00004 0.00081
Cl27 -0.00380 0.00435 0.00861
Cl28 -0.00111 0.00047 -0.00051
Cl29 -0.00147 -0.00507 0.00531
Cl30 -0.00042 -0.00074 0.00107
Cl31 -0.00172 -0.00099 0.00276
Cl32 -0.00139 -0.00013 -0.00034
Cl33 -0.00030 0.00040 -0.00090
Cl34 -0.00067 -0.00031 0.00002
Cl35 0.00002 -0.00032 0.00088
Cl36 0.00028 0.00033 0.00007
Cl37 0.00013 0.00027 0.00008
Cl38 0.00023 0.00000 0.00035
Cl39 -0.00028 -0.00017 -0.00009
Cl40 -0.00025 -0.00009 -0.00058
Cr1 0.00058 0.00060 -0.00074
Cr2 0.00091 -0.00219 0.00202
Cr3 0.00132 -0.00027 -0.00063
Cr4 -0.00012 0.00176 -0.00056
Cr5 0.00021 0.00078 -0.00047
Cr6 -0.00006 -0.00114 -0.00084
Cr7 -0.00088 -0.00050 0.00045
Cr8 0.00050 0.00003 0.00111
Sn1 -0.10096 -0.02696 0.15560
Sn2 -0.00149 -0.00068 -0.00127
Sn3 0.00319 0.00093 -0.00519
Sn4 0.00142 -0.00045 0.00143

Cl6 moved by 0.00358 0.00000 -0.01457; energy -94571.972482
Cl1 -0.00099 -0.00015 -0.00017
Cl2 0.00093 -0.00033 0.00015
Cl3 0.00140 -0.00034 0.00071
Cl4 -0.00098 0.00045 -0.00025
Cl5 0.00036 0.00030 0.00036
Cl6 -0.11741 -0.03006 0.18227
Cl7 0.00054 -0.00098 -0.00122
Cl8 0.00119 -0.00014 -0.00046
Cl9 -0.00030 -0.00059 -0.00010
Cl10 0.00703 0.00118 -0.00092
Cl11 0.00002 0.00083 0.00093
Cl12 0.00183 -0.00107 -0.00154
Cl13 0.00061 -0.00033 0.00005
Cl14 -0.00097 0.00045 0.00046
Cl15 -0.00072 0.00033 -0.00003
Cl16 -0.00019 -0.00037 -0.00094
Cl17 -0.00024 0.00001 -0.00031
Cl18 -0.00036 -0.00002 -0.00011
Cl19 0.00292 -0.00009 -0.00027
Cl20 0.00070 -0.00011 -0.00031
Cl21 -0.00071 -0.00013 0.00028
Cl22 0.00094 0.00061 0.00029
Cl23 0.00075 -0.00019 -0.00016
Cl24 -0.00062 -0.00002 -0.00009
Cl25 -0.00020 -0.00235 -0.00176
Cl26 -0.00113 0.00001 -0.00054
Cl27 0.00339 -0.00368 -0.00848
Cl28 -0.00128 0.00083 0.00090
Cl29 0.00181 0.00626 -0.00621
Cl30 0.00011 -0.00027 -0.00032
Cl31 -0.00064 -0.00031 -0.00233
Cl32 -0.00147 0.00015 0.00061
Cl33 -0.00002 0.00021 -0.00072
Cl34 -0.00057 -0.00044 -0.00039
Cl35 0.00030 -0.00028 0.00073
Cl36 0.00096 0.00041 0.00030
Cl37 0.00082 -0.00039 0.00024
Cl38 0.00022 -0.00020 0.00008
Cl39 -0.00067 0.00029 -0.00023
Cl40 -0.00020 0.00029 0.00015
Cr1 0.00131 0.00045 -0.00099
Cr2 -0.00093 -0.00107 -0.00201
Cr3 0.00058 -0.00078 -0.00107
Cr4 0.00012 0.00150 0.00056
Cr5 -0.00210 0.00027 0.00219
Cr6 0.00007 -0.00097 0.00084
Cr7 -0.00102 -0.00057 0.00125
Cr8 -0.00051 0.00209 -0.00111
Sn1 0.10610 0.02721 -0.16319
Sn2 -0.00093 0.00259 0.00339
Sn3 -0.00080 0.00100 0.00306
Sn4 0.00098 -0.00149 -0.00357

Cl6 moved by 0.01381 -0.00585 -0.00003; energy -94571.973567
Cl1 -0.00090 -0.00019 -0.00003
Cl2 0.00091 -0.00024 0.00017
Cl3 0.00186 -0.00060 0.00055
Cl4 -0.00085 0.00066 -0.00014
Cl5 0.00015 0.00017 -0.00008
Cl6 -0.06759 -0.00962 0.08115
Cl7 0.00033 -0.00069 -0.00066
Cl8 0.00124 -0.00006 -0.00026
Cl9 -0.00031 -0.00052 0.00013
Cl10 0.00959 0.00278 -0.00477
Cl11 0.00031 -0.00083 0.00031
Cl12 0.00133 -0.00082 -0.00059
Cl13 0.00065 -0.00038 0.00032
Cl14 0.00173 0.00088 0.00194
Cl15 -0.00056 0.00033 -0.00018
Cl16 -0.00015 -0.00030 -0.00083
Cl17 -0.00019 -0.00015 -0.00018
Cl18 -0.00036 -0.00007 -0.00019
Cl19 0.00357 0.00086 -0.00061
Cl20 0.00062 0.00003 -0.00004
Cl21 -0.00074 -0.00008 0.00010
Cl22 0.00098 0.00054 0.00032
Cl23 0.00092 -0.00021 0.00005
Cl24 -0.00066 -0.00011 -0.00001
Cl25 -0.00008 -0.00140 -0.00109
Cl26 -0.00138 -0.00001 -0.00031
Cl27 -0.00043 -0.00056 -0.00463
Cl28 -0.00124 0.00056 0.00019
Cl29 -0.00208 0.00016 0.00125
Cl30 -0.00009 -0.00049 0.00012
Cl31 -0.00088 -0.00069 -0.00012
Cl32 -0.00176 -0.00007 0.00016
Cl33 0.00011 0.00029 -0.00094
Cl34 -0.00065 -0.00035 -0.00016
Cl35 0.00027 -0.00035 0.00086
Cl36 0.00100 0.00042 0.00017
Cl37 0.00092 -0.00031 0.00007
Cl38 0.00029 -0.00012 0.00014
Cl39 -0.00059 0.00011 -0.00009
Cl40 -0.00007 0.00024 -0.00012
Cr1 0.00078 -0.00049 -0.00142
Cr2 -0.00139 -0.00156 -0.00014
Cr3 0.00050 -0.00061 -0.00118
Cr4 -0.00009 0.00174 0.00002
Cr5 -0.00155 0.00022 0.00146
Cr6 0.00001 -0.00103 0.00002
Cr7 -0.00130 -0.00066 0.00115
Cr8 -0.00070 0.00199 -0.00048
Sn1 0.05655 0.00871 -0.07313
Sn2 -0.00073 0.00167 0.00179
Sn3 0.00076 0.00111 0.00092
Sn4 0.00197 0.00009 -0.00098

Cl6 moved by -0.01381 0.00585 0.00003; energy -94571.973542
Cl1 -0.00091 -0.00011 -0.00003
Cl2 0.00094 -0.00053 0.00033
Cl3 -0.00009 0.00093 -0.00050
Cl4 -0.00100 0.00011 -0.00036
Cl5 0.00035 0.00066 -0.00032
Cl6 0.06964 0.01008 -0.07938
Cl7 0.00018 -0.00014 0.00026
Cl8 0.00163 0.00004 -0.00002
Cl9 -0.00019 -0.00030 0.00027
Cl10 -0.00654 -0.00268 0.00442
Cl11 -0.00059 0.00181 0.00044
Cl12 0.00105 -0.00048 0.00022
Cl13 0.00059 -0.00036 0.00005
Cl14 -0.00143 -0.00028 -0.00036
Cl15 -0.00068 0.00042 -0.00019
Cl16 -0.00018 -0.00031 -0.00078
Cl17 -0.00026 -0.00005 -0.00025
Cl18 -0.00058 -0.00005 -0.00013
Cl19 -0.00323 -0.00070 0.00106
Cl20 0.00032 0.00010 0.00037
Cl21 -0.00107 0.00038 -0.00017
Cl22 0.00088 0.00022 0.00018
Cl23 0.00089 -0.00009 0.00002
Cl24 -0.00120 -0.00065 -0.00049
Cl25 0.00040 0.00041 0.00035
Cl26 -0.00147 -0.00002 0.00059
Cl27 -0.00011 0.00138 0.00500
Cl28 -0.00115 0.00074 0.00019
Cl29 0.00239 0.00081 -0.00196
Cl30 -0.00023 -0.00051 0.00063
Cl31 -0.00149 -0.00061 0.00050
Cl32 -0.00110 0.00010 0.00011
Cl33 -0.00043 0.00031 -0.00068
Cl34 -0.00058 -0.00039 -0.00021
Cl35 0.00005 -0.00025 0.00076
Cl36 0.00024 0.00033 0.00021
Cl37 0.00003 0.00019 0.00025
Cl38 0.00016 -0.00008 0.00029
Cl39 -0.00036 0.00001 -0.00023
Cl40 -0.00038 -0.00005 -0.00031
Cr1 0.00111 0.00157 -0.00029
Cr2 0.00140 -0.00170 0.00015
Cr3 0.00140 -0.00044 -0.00053
Cr4 0.00009 0.00152 -0.00002
Cr5 -0.00034 0.00083 0.00023
Cr6 0.00000 -0.00109 -0.00002
Cr7 -0.00060 -0.00040 0.00056
Cr8 0.00069 0.00012 0.00049
Sn1 -0.05862 -0.00978 0.07317
Sn2 -0.00168 0.00023 0.00032
Sn3 0.00162 0.00082 -0.00303
Sn4 0.00044 -0.00203 -0.00114

Cl8 moved by 0.00000 0.01500 0.00000; energy -94571.973891
Cl1 -0.00098 -0.00030 0.00001
Cl2 0.00090 -0.00026 0.00022
Cl3 0.00098 0.00010 0.00010
Cl4 -0.00211 0.00106 -0.00098
Cl5 0.00042 -0.00009 -0.00021
Cl6 0.00112 0.00061 -0.00008
Cl7 0.00070 0.00202 -0.00068
Cl8 0.02101 -0.01458 0.00554
Cl9 -0.00564 0.00149 -0.00401
Cl10 0.00145 0.00001 -0.00015
Cl11 -0.00007 0.00044 0.00031
Cl12 -0.00088 -0.00270 0.00048
Cl13 0.00179 0.00042 0.00097
Cl14 0.00016 0.00033 0.00077
Cl15 -0.00062 0.00036 -0.00017
Cl16 -0.00018 -0.00035 -0.00082
Cl17 -0.00017 -0.00017 -0.00021
Cl18 -0.00060 -0.00019 -0.00020
Cl19 0.00018 0.00011 0.00025
Cl20 0.00050 -0.00008 0.00024
Cl21 -0.00091 0.00007 -0.00004
Cl22 0.00082 0.00049 0.00015
Cl23 0.00084 -0.00030 0.00001
Cl24 -0.00093 -0.00030 -0.00024
Cl25 0.00578 0.00022 0.00277
Cl26 -0.00137 0.00034 0.00017
Cl27 -0.00022 0.00050 0.00024
Cl28 -0.00118 0.00061 0.00022
Cl29 0.00020 0.00043 -0.00035
Cl30 -0.00067 0.00200 0.00057
Cl31 -0.00112 -0.00028 0.00006
Cl32 -0.00126 -0.00007 0.00004
Cl33 -0.00015 0.00031 -0.00082
Cl34 -0.00062 -0.00031 -0.00011
Cl35 0.00011 -0.00029 0.00086
Cl36 0.00059 0.00035 0.00018
Cl37 0.00045 -0.00008 0.00019
Cl38 0.00015 -0.00015 0.00022
Cl39 -0.00051 0.00011 -0.00019
Cl40 -0.00021 0.00012 -0.00025
Cr1 0.00112 -0.00009 -0.00060
Cr2 -0.00007 -0.00166 0.00002
Cr3 0.00121 -0.00050 -0.00093
Cr4 0.00008 0.00176 0.00004
Cr5 -0.00079 0.00023 0.00066
Cr6 0.00038 -0.00083 -0.00016
Cr7 -0.00095 -0.00040 0.00073
Cr8 0.00002 0.00135 0.00004
Sn1 -0.00124 -0.00095 0.00092
Sn2 -0.01947 0.01172 -0.00407
Sn3 0.00127 -0.00221 -0.00092
Sn4 0.00069 -0.00044 -0.00079

Cl8 moved by 0.00000 -0.01500 0.00000; energy -94571.973889
Cl1 -0.00083 0.00001 -0.00007
Cl2 0.00095 -0.00050 0.00028
Cl3 0.00083 0.00020 -0.00003
Cl4 0.00028 -0.00030 0.00050
Cl5 0.00008 0.00092 -0.00018
Cl6 0.00126 0.00069 -0.00030
Cl7 -0.00021 -0.00291 0.00031
Cl8 -0.01915 0.01491 -0.00612
Cl9 0.00508 -0.00231 0.00436
Cl10 0.00141 0.00001 -0.00012
Cl11 -0.00024 0.00057 0.00044
Cl12 0.00331 0.00138 -0.00087
Cl13 -0.00052 -0.00116 -0.00060
Cl14 0.00016 0.00028 0.00084
Cl15 -0.00062 0.00038 -0.00020
Cl16 -0.00014 -0.00026 -0.00080
Cl17 -0.00028 -0.00003 -0.00022
Cl18 -0.00035 0.00007 -0.00012
Cl19 0.00027 0.00009 0.00018
Cl20 0.00044 0.00021 0.00008
Cl21 -0.00090 0.00022 -0.00002
Cl22 0.00104 0.00027 0.00036
Cl23 0.00097 0.00000 0.00005
Cl24 -0.00092 -0.00047 -0.00026
Cl25 -0.00550 -0.00121 -0.00353
Cl26 -0.00149 -0.00037 0.00009
Cl27 -0.00028 0.00033 0.00017
Cl28 -0.00121 0.00069 0.00016
Cl29 0.00012 0.00058 -0.00040
Cl30 0.00034 -0.00294 0.00021
Cl31 -0.00126 -0.00102 0.00032
Cl32 -0.00161 0.00010 0.00023
Cl33 -0.00018 0.00029 -0.00080
Cl34 -0.00062 -0.00044 -0.00026
Cl35 0.00021 -0.00032 0.00076
Cl36 0.00065 0.00040 0.00020
Cl37 0.00050 -0.00004 0.00013
Cl38 0.00031 -0.00005 0.00021
Cl39 -0.00044 0.00001 -0.00013
Cl40 -0.00024 0.00008 -0.00018
Cr1 0.00076 0.00114 -0.00112
Cr2 0.00007 -0.00160 -0.00002
Cr3 0.00068 -0.00055 -0.00078
Cr4 -0.00009 0.00149 -0.00004
Cr5 -0.00112 0.00082 0.00106
Cr6 -0.00038 -0.00130 0.00016
Cr7 -0.00095 -0.00065 0.00097
Cr8 -0.00003 0.00076 -0.00005
Sn1 -0.00115 -0.00098 0.00120
Sn2 0.01812 -0.01016 0.00646
Sn3 0.00114 0.00414 -0.00118
Sn4 0.00172 -0.00149 -0.00133

Cl8 moved by -0.00358 0.00000 0.01457; energy -94571.973890
Cl1 -0.00091 -0.00015 -0.00007
Cl2 0.00093 -0.00034 0.00025
Cl3 0.00095 0.00014 0.00009
Cl4 -0.00012 -0.00002 0.00000
Cl5 0.00009 -0.00060 0.00275
Cl6 0.00109 0.00059 0.00005
Cl7 -0.00008 -0.00159 -0.00029
Cl8 -0.00231 0.00092 -0.01529
Cl9 0.00389 -0.00314 0.00087
Cl10 0.00145 0.00003 0.00000
Cl11 -0.00024 0.00035 0.00054
Cl12 -0.00632 0.00063 0.00012
Cl13 0.00153 0.00010 0.00057
Cl14 0.00013 0.00031 0.00082
Cl15 -0.00064 0.00036 -0.00012
Cl16 -0.00015 -0.00029 -0.00082
Cl17 -0.00015 -0.00009 -0.00031
Cl18 -0.00038 0.00002 -0.00015
Cl19 0.00029 0.00008 0.00019
Cl20 -0.00099 0.00001 0.00060
Cl21 -0.00087 0.00015 0.00001
Cl22 0.00099 0.00033 0.00029
Cl23 0.00086 -0.00018 -0.00005
Cl24 -0.00092 -0.00037 -0.00030
Cl25 0.00374 0.00113 -0.00104
Cl26 -0.00168 -0.00004 -0.00018
Cl27 -0.00028 0.00043 0.00036
Cl28 -0.00160 0.00047 0.00083
Cl29 0.00024 0.00038 -0.00022
Cl30 -0.00040 0.00025 0.00003
Cl31 -0.00106 -0.00060 -0.00026
Cl32 -0.00132 -0.00012 0.00041
Cl33 -0.00017 0.00031 -0.00081
Cl34 -0.00051 -0.00034 -0.00025
Cl35 0.00018 -0.00022 0.00068
Cl36 0.00062 0.00038 0.00019
Cl37 0.00045 -0.00012 0.00027
Cl38 -0.00012 -0.00018 0.00032
Cl39 -0.00050 0.00005 -0.00013
Cl40 -0.00029 0.00013 -0.00028
Cr1 0.00114 0.00057 -0.00077
Cr2 -0.00004 -0.00167 -0.00018
Cr3 0.00080 -0.00064 -0.00069
Cr4 0.00016 0.00175 0.00036
Cr5 -0.00126 0.00061 0.00108
Cr6 -0.00008 -0.00112 0.00002
Cr7 -0.00073 -0.00069 0.00063
Cr8 -0.00008 0.00105 -0.00025
Sn1 -0.00117 -0.00084 0.00029
Sn2 0.00274 0.00026 0.01194
Sn3 0.00160 0.00106 0.00093
Sn4 0.00149 0.00050 -0.00302

Cl8 moved by 0.00358 0.00000 -0.01457; energy -94571.973905
Cl1 -0.00090 -0.00014 0.00001
Cl2 0.00093 -0.00043 0.00025
Cl3 0.00086 0.00016 -0.00002
Cl4 -0.00172 0.00078 -0.00050
Cl5 0.00042 0.00144 -0.00327
Cl6 0.00129 0.00070 -0.00043
Cl7 0.00058 0.00074 -0.00012
Cl8 0.00400 -0.00083 0.01465
Cl9 -0.00440 0.00231 -0.00044
Cl10 0.00140 -0.00001 -0.00027
Cl11 -0.00007 0.00066 0.00021
Cl12 0.00864 -0.00192 -0.00051
Cl13 -0.00026 -0.00085 -0.00021
Cl14 0.00019 0.00030 0.00080
Cl15 -0.00061 0.00039 -0.00024
Cl16 -0.00017 -0.00032 -0.00080
Cl17 -0.00030 -0.00011 -0.00013
Cl18 -0.00056 -0.00015 -0.00017
Cl19 0.00016 0.00012 0.00025
Cl20 0.00197 0.00011 -0.00028
Cl21 -0.00094 0.00015 -0.00007
Cl22 0.00087 0.00043 0.00021
Cl23 0.00096 -0.00011 0.00012
Cl24 -0.00093 -0.00039 -0.00020
Cl25 -0.00341 -0.00213 0.00032
Cl26 -0.00118 0.00001 0.00045
Cl27 -0.00023 0.00040 0.00005
Cl28 -0.00078 0.00083 -0.00046
Cl29 0.00008 0.00063 -0.00053
Cl30 0.00008 -0.00124 0.00071
Cl31 -0.00132 -0.00069 0.00064
Cl32 -0.00155 0.00015 -0.00013
Cl33 -0.00015 0.00029 -0.00080
Cl34 -0.00073 -0.00041 -0.00013
Cl35 0.00015 -0.00038 0.00094
Cl36 0.00062 0.00037 0.00018
Cl37 0.00050 -0.00001 0.00006
Cl38 0.00057 -0.00002 0.00011
Cl39 -0.00045 0.00007 -0.00020
Cl40 -0.00016 0.00007 -0.00015
Cr1 0.00075 0.00049 -0.00095
Cr2 0.00004 -0.00159 0.00017
Cr3 0.00109 -0.00041 -0.00102
Cr4 -0.00017 0.00151 -0.00036
Cr5 -0.00064 0.00045 0.00062
Cr6 0.00007 -0.00100 0.00000
Cr7 -0.00117 -0.00035 0.00107
Cr8 0.00008 0.00106 0.00024
Sn1 -0.00122 -0.00108 0.00182
Sn2 -0.00397 0.00155 -0.00938
Sn3 0.00081 0.00087 -0.00303
Sn4 0.00092 -0.00245 0.00089

Cl8 moved by 0.01381 -0.00585 -0.00003; energy -94571.972518
Cl1 -0.00073 0.00023 0.00011
Cl2 0.00115 -0.00072 0.00050
Cl3 0.00111 0.00032 0.00028
Cl4 0.00195 -0.00182 0.00220
Cl5 -0.00010 0.00130 -0.00066
Cl6 0.00101 0.00064 -0.00005
Cl7 -0.00013 -0.00116 -0.00052
Cl8 -0.20416 0.02392 -0.05349
Cl9 0.00465 -0.00465 0.00549
Cl10 0.00111 -0.00001 -0.00018
Cl11 -0.00038 0.00062 0.00038
Cl12 0.01062 -0.00148 -0.00348
Cl13 0.00433 0.00049 0.00142
Cl14 0.00035 0.00053 0.00115
Cl15 -0.00048 -0.00002 0.00016
Cl16 0.00008 -0.00035 -0.00105
Cl17 0.00001 -0.00005 -0.00023
Cl18 -0.00019 0.00020 -0.00007
Cl19 0.00060 0.00007 -0.00005
Cl20 0.00391 0.00049 -0.00157
Cl21 -0.00079 0.00034 0.00008
Cl22 0.00123 0.00002 0.00049
Cl23 0.00130 0.00033 0.00031
Cl24 -0.00081 -0.00071 -0.00014
Cl25 0.00324 0.00286 0.00231
Cl26 -0.00212 -0.00021 -0.00028
Cl27 -0.00036 0.00048 0.00030
Cl28 -0.00118 0.00074 -0.00010
Cl29 -0.00005 0.00072 -0.00040
Cl30 -0.00022 -0.00160 -0.00016
Cl31 -0.00159 -0.00088 0.00019
Cl32 -0.00202 0.00020 0.00016
Cl33 -0.00014 0.00030 -0.00080
Cl34 -0.00008 -0.00024 -0.00049
Cl35 0.00085 -0.00058 0.00070
Cl36 0.00070 0.00042 0.00028
Cl37 0.00055 -0.00019 0.00030
Cl38 0.00103 0.00003 -0.00007
Cl39 -0.00019 0.00000 -0.00023
Cl40 -0.00013 0.00039 0.00004
Cr1 -0.00017 0.00100 -0.00198
Cr2 -0.00031 -0.00225 -0.00057
Cr3 -0.00002 -0.00002 -0.00103
Cr4 -0.00127 0.00115 0.00006
Cr5 -0.00208 0.00094 0.00180
Cr6 -0.00181 -0.00196 0.00059
Cr7 -0.00169 0.00085 0.00056
Cr8 -0.00035 0.00090 -0.00061
Sn1 -0.00041 -0.00120 0.00095
Sn2 0.17855 -0.02065 0.04796
Sn3 0.00305 0.00242 0.00004
Sn4 0.00258 -0.00219 -0.00062

Cl8 moved by -0.01381 0.00585 0.00003; energy -94571.972422
Cl1 -0.00109 -0.00053 -0.00018
Cl2 0.00070 -0.00005 -0.00001
Cl3 0.00070 -0.00002 -0.00022
Cl4 -0.00370 0.00251 -0.00261
Cl5 0.00060 -0.00047 0.00028
Cl6 0.00137 0.00066 -0.00033
Cl7 0.00064 0.00034 0.00012
Cl8 0.21901 -0.02454 0.05711
Cl9 -0.00528 0.00397 -0.00527
Cl10 0.00175 0.00003 -0.00009
Cl11 0.00007 0.00038 0.00037
Cl12 -0.00854 0.00021 0.00326
Cl13 -0.00302 -0.00119 -0.00101
Cl14 -0.00002 0.00008 0.00046
Cl15 -0.00077 0.00076 -0.00051
Cl16 -0.00041 -0.00026 -0.00057
Cl17 -0.00046 -0.00014 -0.00021
Cl18 -0.00075 -0.00032 -0.00025
Cl19 -0.00014 0.00014 0.00048
Cl20 -0.00285 -0.00035 0.00183
Cl21 -0.00102 -0.00004 -0.00015
Cl22 0.00063 0.00074 0.00001
Cl23 0.00052 -0.00063 -0.00025
Cl24 -0.00105 -0.00006 -0.00037
Cl25 -0.00299 -0.00396 -0.00312
Cl26 -0.00072 0.00018 0.00055
Cl27 -0.00015 0.00035 0.00011
Cl28 -0.00120 0.00056 0.00048
Cl29 0.00038 0.00028 -0.00035
Cl30 -0.00009 0.00059 0.00093
Cl31 -0.00080 -0.00041 0.00020
Cl32 -0.00083 -0.00018 0.00012
Cl33 -0.00019 0.00030 -0.00082
Cl34 -0.00115 -0.00051 0.00011
Cl35 -0.00052 -0.00003 0.00091
Cl36 0.00054 0.00033 0.00010
Cl37 0.00039 0.00007 0.00002
Cl38 -0.00058 -0.00023 0.00050
Cl39 -0.00076 0.00012 -0.00009
Cl40 -0.00032 -0.00020 -0.00047
Cr1 0.00207 0.00006 0.00027
Cr2 0.00032 -0.00101 0.00057
Cr3 0.00192 -0.00103 -0.00068
Cr4 0.00128 0.00212 -0.00005
Cr5 0.00018 0.00011 -0.00008
Cr6 0.00181 -0.00016 -0.00058
Cr7 -0.00019 -0.00189 0.00114
Cr8 0.00035 0.00122 0.00060
Sn1 -0.00200 -0.00072 0.00116
Sn2 -0.19275 0.02306 -0.04975
Sn3 -0.00067 -0.00048 -0.00219
Sn4 -0.00020 0.00028 -0.00151

Cl11 moved by 0.00000 0.01500 0.00000; energy -94571.972815
Cl1 -0.00047 -0.00026 0.00040
Cl2 0.00105 -0.00046 0.00046
Cl3 0.00092 0.00003 0.00003
Cl4 -0.00091 0.00041 -0.00022
Cl5 0.00225 0.01070 -0.00058
Cl6 0.00041 0.00225 -0.00071
Cl7 0.00017 -0.00016 0.00023
Cl8 0.00154 -0.00008 -0.00027
Cl9 0.00023 -0.00060 0.00002
Cl10 0.00157 0.00252 -0.00089
Cl11 -0.04965 -0.15728 -0.08012
Cl12 0.00118 -0.00064 0.00004
Cl13 0.00058 -0.00050 0.00036
Cl14 0.00007 0.00024 0.00082
Cl15 0.00006 0.00039 -0.00030
Cl16 -0.00009 -0.00016 -0.00063
Cl17 -0.00020 -0.00014 -0.00032
Cl18 -0.00013 0.00007 -0.00033
Cl19 0.00014 0.00014 0.00022
Cl20 0.00038 -0.00019 0.00009
Cl21 -0.00080 -0.00001 -0.00003
Cl22 0.00100 0.00065 0.00034
Cl23 0.00102 -0.00023 0.00015
Cl24 -0.00105 -0.00019 -0.00043
Cl25 0.00037 -0.00038 -0.00048
Cl26 -0.00164 -0.00009 0.00021
Cl27 -0.00064 0.00095 -0.00052
Cl28 -0.00197 0.00336 0.00577
Cl29 -0.00006 0.00158 -0.00077
Cl30 -0.00007 -0.00089 0.00063
Cl31 -0.00207 -0.00040 0.00192
Cl32 0.00255 0.00073 0.00278
Cl33 -0.00170 0.00117 -0.00057
Cl34 -0.00063 -0.00044 -0.00026
Cl35 0.00028 -0.00027 0.00080
Cl36 0.00203 0.00122 0.00009
Cl37 0.00057 -0.00005 0.00006
Cl38 0.00035 0.00013 0.00039
Cl39 -0.00053 -0.00011 0.00007
Cl40 -0.00045 -0.00007 -0.00016
Cr1 0.00119 0.00085 -0.00135
Cr2 0.00019 -0.00128 -0.00006
Cr3 0.00049 -0.00154 -0.00110
Cr4 -0.00049 0.00090 -0.00051
Cr5 -0.00066 0.00043 0.00096
Cr6 -0.00019 0.00000 -0.00031
Cr7 -0.00133 -0.00066 0.00057
Cr8 -0.00116 0.00120 0.00101
Sn1 0.00023 -0.00568 0.00354
Sn2 -0.00185 0.00119 0.00127
Sn3 0.00203 0.00157 -0.00264
Sn4 0.04590 0.14009 0.07036

Cl11 moved by 0.00000 -0.01500 0.00000; energy -94571.972761
Cl1 -0.00135 -0.00005 -0.00047
Cl2 0.00080 -0.00031 0.00004
Cl3 0.00089 0.00027 0.00003
Cl4 -0.00095 0.00036 -0.00027
Cl5 -0.00179 -0.01021 0.00023
Cl6 0.00193 -0.00093 0.00032
Cl7 0.00033 -0.00067 -0.00063
Cl8 0.00133 0.00006 -0.00001
Cl9 -0.00074 -0.00022 0.00037
Cl10 0.00129 -0.00242 0.00058
Cl11 0.05273 0.16614 0.08629
Cl12 0.00121 -0.00066 -0.00043
Cl13 0.00066 -0.00025 0.00001
Cl14 0.00025 0.00036 0.00079
Cl15 -0.00131 0.00036 -0.00006
Cl16 -0.00024 -0.00044 -0.00098
Cl17 -0.00025 -0.00006 -0.00011
Cl18 -0.00081 -0.00020 0.00001
Cl19 0.00030 0.00006 0.00021
Cl20 0.00057 0.00031 0.00023
Cl21 -0.00101 0.00030 -0.00003
Cl22 0.00086 0.00012 0.00016
Cl23 0.00080 -0.00007 -0.00008
Cl24 -0.00080 -0.00057 -0.00007
Cl25 -0.00006 -0.00062 -0.00026
Cl26 -0.00122 0.00006 0.00006
Cl27 0.00013 -0.00013 0.00092
Cl28 -0.00039 -0.00209 -0.00551
Cl29 0.00038 -0.00057 0.00001
Cl30 -0.00025 -0.00012 0.00012
Cl31 -0.00033 -0.00089 -0.00150
Cl32 -0.00548 -0.00070 -0.00255
Cl33 0.00139 -0.00056 -0.00105
Cl34 -0.00061 -0.00031 -0.00011
Cl35 0.00004 -0.00033 0.00082
Cl36 -0.00076 -0.00046 0.00028
Cl37 0.00038 -0.00007 0.00026
Cl38 0.00010 -0.00033 0.00004
Cl39 -0.00042 0.00023 -0.00039
Cl40 0.00000 0.00027 -0.00027
Cr1 0.00070 0.00021 -0.00035
Cr2 -0.00017 -0.00197 0.00005
Cr3 0.00140 0.00048 -0.00061
Cr4 0.00049 0.00237 0.00051
Cr5 -0.00123 0.00061 0.00076
Cr6 0.00020 -0.00212 0.00032
Cr7 -0.00057 -0.00039 0.00114
Cr8 0.00115 0.00093 -0.00100
Sn1 -0.00260 0.00374 -0.00137
Sn2 -0.00055 0.00071 0.00086
Sn3 0.00039 0.00038 0.00051
Sn4 -0.04681 -0.14961 -0.07779

Cl11 moved by -0.00358 0.00000 0.01457; energy -94571.973685
Cl1 -0.00025 -0.00001 0.00071
Cl2 0.00096 -0.00036 0.00036
Cl3 0.00088 0.00006 -0.00003
Cl4 -0.00089 0.00040 -0.00021
Cl5 0.00038 -0.00187 -0.00216
Cl6 0.00111 0.00090 -0.00072
Cl7 0.00023 -0.00036 0.00002
Cl8 0.00146 -0.00010 0.00005
Cl9 -0.00069 -0.00141 0.00120
Cl10 0.00100 -0.00028 -0.00052
Cl11 -0.02045 -0.06744 -0.04882
Cl12 0.00092 -0.00068 0.00050
Cl13 0.00060 -0.00048 0.00034
Cl14 0.00017 0.00029 0.00077
Cl15 -0.00030 0.00035 -0.00021
Cl16 -0.00019 -0.00022 -0.00066
Cl17 -0.00022 -0.00014 -0.00026
Cl18 -0.00029 -0.00009 -0.00035
Cl19 0.00023 0.00018 0.00010
Cl20 0.00056 0.00011 0.00009
Cl21 -0.00094 0.00005 -0.00025
Cl22 0.00094 0.00051 0.00023
Cl23 0.00100 -0.00016 0.00014
Cl24 -0.00093 -0.00033 -0.00026
Cl25 0.00013 -0.00066 -0.00029
Cl26 -0.00139 -0.00002 0.00028
Cl27 -0.00012 -0.00024 0.00015
Cl28 -0.00189 0.00766 0.00611
Cl29 0.00004 0.00083 -0.00071
Cl30 -0.00004 -0.00073 0.00057
Cl31 -0.00157 0.00013 0.00143
Cl32 0.00135 0.00173 -0.00072
Cl33 -0.00074 0.00093 -0.00112
Cl34 -0.00061 -0.00039 -0.00021
Cl35 0.00017 -0.00028 0.00083
Cl36 0.00069 0.00031 -0.00008
Cl37 0.00049 -0.00003 0.00012
Cl38 0.00027 0.00007 0.00039
Cl39 -0.00049 -0.00009 0.00006
Cl40 -0.00048 -0.00008 -0.00015
Cr1 0.00112 0.00068 -0.00135
Cr2 0.00022 -0.00156 0.00047
Cr3 0.00069 -0.00089 -0.00087
Cr4 -0.00016 0.00115 -0.00044
Cr5 -0.00112 0.00031 0.00118
Cr6 -0.00023 -0.00065 -0.00044
Cr7 -0.00107 -0.00059 0.00058
Cr8 -0.00043 0.00133 0.00081
Sn1 -0.00055 -0.00082 0.00318
Sn2 -0.00100 0.00204 -0.00054
Sn3 0.00134 0.00119 -0.00211
Sn4 0.02010 0.05975 0.04282

Cl11 moved by 0.00358 0.00000 -0.01457; energy -94571.973675
Cl1 -0.00154 -0.00029 -0.00075
Cl2 0.00090 -0.00040 0.00013
Cl3 0.00093 0.00024 0.00009
Cl4 -0.00096 0.00036 -0.00029
Cl5 0.00013 0.00275 0.00175
Cl6 0.00127 0.00040 0.00033
Cl7 0.00028 -0.00046 -0.00043
Cl8 0.00141 0.00007 -0.00033
Cl9 0.00017 0.00056 -0.00079
Cl10 0.00186 0.00031 0.00025
Cl11 0.02076 0.06966 0.04932
Cl12 0.00146 -0.00062 -0.00088
Cl13 0.00065 -0.00027 0.00003
Cl14 0.00016 0.00031 0.00085
Cl15 -0.00094 0.00040 -0.00015
Cl16 -0.00013 -0.00038 -0.00095
Cl17 -0.00023 -0.00006 -0.00017
Cl18 -0.00066 -0.00004 0.00003
Cl19 0.00022 0.00002 0.00034
Cl20 0.00039 0.00001 0.00023
Cl21 -0.00088 0.00025 0.00018
Cl22 0.00091 0.00025 0.00027
Cl23 0.00081 -0.00013 -0.00007
Cl24 -0.00092 -0.00044 -0.00024
Cl25 0.00018 -0.00035 -0.00046
Cl26 -0.00146 0.00000 -0.00001
Cl27 -0.00039 0.00107 0.00025
Cl28 -0.00046 -0.00650 -0.00586
Cl29 0.00028 0.00018 -0.00004
Cl30 -0.00028 -0.00027 0.00018
Cl31 -0.00082 -0.00138 -0.00101
Cl32 -0.00422 -0.00170 0.00103
Cl33 0.00041 -0.00033 -0.00050
Cl34 -0.00063 -0.00036 -0.00016
Cl35 0.00015 -0.00032 0.00078
Cl36 0.00055 0.00043 0.00045
Cl37 0.00046 -0.00009 0.00020
Cl38 0.00018 -0.00027 0.00005
Cl39 -0.00046 0.00021 -0.00038
Cl40 0.00004 0.00028 -0.00028
Cr1 0.00077 0.00038 -0.00036
Cr2 -0.00021 -0.00170 -0.00048
Cr3 0.00120 -0.00017 -0.00083
Cr4 0.00016 0.00210 0.00044
Cr5 -0.00078 0.00074 0.00054
Cr6 0.00023 -0.00145 0.00044
Cr7 -0.00082 -0.00047 0.00112
Cr8 0.00042 0.00079 -0.00081
Sn1 -0.00187 -0.00110 -0.00107
Sn2 -0.00141 -0.00010 0.00266
Sn3 0.00107 0.00073 -0.00001
Sn4 -0.01831 -0.06283 -0.04464

Cl11 moved by 0.01381 -0.00585 -0.00003; energy -94571.973876
Cl1 -0.00054 0.00007 0.00037
Cl2 0.00103 -0.00052 0.00038
Cl3 0.00098 0.00040 0.00009
Cl4 -0.00087 0.00026 -0.00020
Cl5 -0.00226 -0.00270 -0.00008
Cl6 0.00171 -0.00045 -0.00010
Cl7 0.00020 -0.00039 -0.00016
Cl8 0.00120 0.00009 -0.00021
Cl9 -0.00019 0.00035 -0.00041
Cl10 0.00111 -0.00048 -0.00014
Cl11 -0.01076 0.01614 0.00565
Cl12 0.00124 -0.00058 -0.00052
Cl13 0.00065 -0.00043 0.00023
Cl14 0.00045 0.00027 0.00053
Cl15 -0.00023 0.00036 -0.00010
Cl16 -0.00012 -0.00027 -0.00074
Cl17 -0.00022 -0.00013 -0.00026
Cl18 -0.00035 -0.00001 -0.00023
Cl19 0.00050 -0.00003 0.00019
Cl20 0.00046 0.00023 0.00027
Cl21 -0.00086 0.00042 0.00008
Cl22 0.00105 0.00002 0.00041
Cl23 0.00093 -0.00006 0.00007
Cl24 -0.00089 -0.00060 -0.00022
Cl25 0.00007 -0.00035 -0.00035
Cl26 -0.00155 -0.00002 0.00013
Cl27 -0.00015 -0.00006 0.00052
Cl28 -0.00247 -0.00198 -0.00397
Cl29 0.00012 0.00029 -0.00037
Cl30 -0.00026 -0.00043 0.00037
Cl31 -0.00124 -0.00110 -0.00023
Cl32 0.00231 0.00490 0.00378
Cl33 0.00321 -0.00154 -0.00097
Cl34 -0.00060 -0.00029 -0.00005
Cl35 0.00017 -0.00036 0.00081
Cl36 0.00139 0.00086 0.00031
Cl37 0.00053 -0.00006 0.00016
Cl38 0.00024 -0.00003 0.00028
Cl39 -0.00042 0.00003 -0.00017
Cl40 -0.00010 0.00011 -0.00035
Cr1 0.00063 0.00086 -0.00079
Cr2 -0.00092 -0.00200 0.00087
Cr3 0.00082 -0.00009 -0.00068
Cr4 -0.00001 0.00151 -0.00003
Cr5 -0.00132 0.00141 0.00003
Cr6 -0.00003 -0.00135 -0.00023
Cr7 -0.00122 -0.00040 0.00056
Cr8 -0.00027 0.00058 -0.00013
Sn1 -0.00075 0.00082 0.00082
Sn2 -0.00063 0.00005 0.00168
Sn3 0.00159 0.00091 -0.00108
Sn4 0.00662 -0.01425 -0.00585

Cl11 moved by -0.01381 0.00585 0.00003; energy -94571.973886
Cl1 -0.00126 -0.00036 -0.00041
Cl2 0.00082 -0.00025 0.00012
Cl3 0.00083 -0.00010 -0.00003
Cl4 -0.00098 0.00050 -0.00029
Cl5 0.00275 0.00355 -0.00032
Cl6 0.00064 0.00179 -0.00029
Cl7 0.00031 -0.00044 -0.00024
Cl8 0.00166 -0.00011 -0.00006
Cl9 -0.00032 -0.00119 0.00082
Cl10 0.00174 0.00051 -0.00013
Cl11 0.01019 -0.01612 -0.00541
Cl12 0.00115 -0.00072 0.00014
Cl13 0.00060 -0.00032 0.00014
Cl14 -0.00012 0.00033 0.00108
Cl15 -0.00101 0.00039 -0.00027
Cl16 -0.00021 -0.00034 -0.00087
Cl17 -0.00023 -0.00007 -0.00017
Cl18 -0.00060 -0.00011 -0.00009
Cl19 -0.00005 0.00023 0.00024
Cl20 0.00048 -0.00010 0.00005
Cl21 -0.00095 -0.00013 -0.00015
Cl22 0.00081 0.00074 0.00009
Cl23 0.00088 -0.00023 -0.00001
Cl24 -0.00096 -0.00016 -0.00029
Cl25 0.00024 -0.00066 -0.00040
Cl26 -0.00131 0.00000 0.00014
Cl27 -0.00036 0.00089 -0.00012
Cl28 0.00007 0.00329 0.00434
Cl29 0.00019 0.00072 -0.00038
Cl30 -0.00006 -0.00058 0.00038
Cl31 -0.00114 -0.00019 0.00062
Cl32 -0.00519 -0.00492 -0.00354
Cl33 -0.00340 0.00207 -0.00065
Cl34 -0.00064 -0.00046 -0.00032
Cl35 0.00015 -0.00024 0.00081
Cl36 -0.00013 -0.00009 0.00006
Cl37 0.00042 -0.00006 0.00016
Cl38 0.00021 -0.00016 0.00015
Cl39 -0.00053 0.00009 -0.00015
Cl40 -0.00035 0.00009 -0.00008
Cr1 0.00126 0.00020 -0.00092
Cr2 0.00092 -0.00126 -0.00086
Cr3 0.00108 -0.00096 -0.00102
Cr4 0.00001 0.00175 0.00003
Cr5 -0.00057 -0.00035 0.00166
Cr6 0.00004 -0.00077 0.00023
Cr7 -0.00068 -0.00066 0.00114
Cr8 0.00026 0.00153 0.00013
Sn1 -0.00163 -0.00277 0.00130
Sn2 -0.00178 0.00188 0.00044
Sn3 0.00081 0.00102 -0.00105
Sn4 -0.00404 0.01335 0.00426

Cl13 moved by 0.00000 0.01500 0.00000; energy -94571.973368
Cl1 0.00209 0.00388 -0.00568
Cl2 -0.00184 0.00447 -0.00309
Cl3 0.00087 0.00004 -0.00021
Cl4 -0.00260 0.01066 -0.00258
Cl5 0.00015 0.00056 -0.00040
Cl6 0.00117 0.00063 -0.00024
Cl7 0.00026 -0.00023 -0.00009
Cl8 0.00267 0.00078 0.00065
Cl9 -0.00030 -0.00036 0.00011
Cl10 0.00139 -0.00001 -0.00015
Cl11 -0.00026 0.00038 0.00024
Cl12 0.00113 -0.00061 -0.00017
Cl13 0.03280 -0.08373 0.02979
Cl14 0.00095 -0.00218 0.00118
Cl15 -0.00068 0.00094 -0.00074
Cl16 0.00031 0.00417 0.00012
Cl17 -0.00023 0.00015 -0.00047
Cl18 -0.00021 -0.00010 -0.00045
Cl19 0.00032 0.00016 -0.00021
Cl20 -0.00210 0.00029 0.00334
Cl21 -0.00106 0.00086 0.00142
Cl22 0.00099 0.00034 0.00017
Cl23 0.00692 0.00327 -0.00240
Cl24 -0.00105 -0.00046 -0.00042
Cl25 0.00015 -0.00049 -0.00040
Cl26 -0.00161 0.00006 0.00005
Cl27 -0.00031 0.00032 0.00015
Cl28 -0.00121 0.00065 0.00012
Cl29 0.00009 0.00043 -0.00038
Cl30 -0.00105 0.00035 0.00022
Cl31 -0.00122 -0.00060 0.00022
Cl32 -0.00186 0.00000 0.00002
Cl33 0.00004 0.00039 -0.00121
Cl34 0.00030 -0.00289 -0.00147
Cl35 0.00020 0.00000 0.00060
Cl36 0.00085 0.00035 -0.00010
Cl37 0.00059 0.00018 -0.00011
Cl38 0.00017 0.00048 0.00102
Cl39 -0.00884 0.00174 0.00232
Cl40 0.00122 0.00051 -0.00392
Cr1 -0.02251 0.04593 -0.02371
Cr2 -0.00031 -0.00098 0.00094
Cr3 0.00072 -0.00070 -0.00020
Cr4 -0.00016 -0.00111 -0.00055
Cr5 -0.00063 0.00112 0.00200
Cr6 -0.00652 0.01415 0.00295
Cr7 -0.00104 -0.00398 -0.00013
Cr8 -0.00055 0.00069 0.00068
Sn1 -0.00100 -0.00076 0.00121
Sn2 -0.00042 0.00094 0.00149
Sn3 0.00140 0.00031 -0.00093
Sn4 0.00184 -0.00097 -0.00059

Cl13 moved by 0.00000 -0.01500 0.00000; energy -94571.973370
Cl1 -0.00385 -0.00413 0.00548
Cl2 0.00376 -0.00529 0.00365
Cl3 0.00094 0.00026 0.00028
Cl4 0.00081 -0.01031 0.00218
Cl5 0.00036 0.00027 0.00000
Cl6 0.00121 0.00067 -0.00014
Cl7 0.00025 -0.00060 -0.00032
Cl8 0.00018 -0.00080 -0.00094
Cl9 -0.00020 -0.00047 0.00030
Cl10 0.00147 0.00004 -0.00012
Cl11 -0.00005 0.00063 0.00051
Cl12 0.00126 -0.00069 -0.00022
Cl13 -0.03299 0.08487 -0.03151
Cl14 -0.00067 0.00282 0.00038
Cl15 -0.00056 -0.00020 0.00038
Cl16 -0.00062 -0.00459 -0.00174
Cl17 -0.00022 -0.00036 0.00003
Cl18 -0.00073 -0.00003 0.00014
Cl19 0.00012 0.00005 0.00065
Cl20 0.00305 -0.00017 -0.00306
Cl21 -0.00076 -0.00056 -0.00145
Cl22 0.00086 0.00043 0.00033
Cl23 -0.00499 -0.00354 0.00243
Cl24 -0.00080 -0.00030 -0.00007
Cl25 0.00017 -0.00052 -0.00035
Cl26 -0.00125 -0.00008 0.00022
Cl27 -0.00020 0.00051 0.00026
Cl28 -0.00117 0.00065 0.00026
Cl29 0.00023 0.00057 -0.00037
Cl30 0.00070 -0.00133 0.00053
Cl31 -0.00116 -0.00070 0.00015
Cl32 -0.00100 0.00002 0.00026
Cl33 -0.00036 0.00021 -0.00040
Cl34 -0.00156 0.00215 0.00112
Cl35 0.00012 -0.00060 0.00101
Cl36 0.00039 0.00041 0.00048
Cl37 0.00036 -0.00030 0.00043
Cl38 0.00028 -0.00068 -0.00060
Cl39 0.00798 -0.00161 -0.00263
Cl40 -0.00167 -0.00032 0.00352
Cr1 0.02590 -0.04678 0.02391
Cr2 0.00031 -0.00227 -0.00096
Cr3 0.00118 -0.00037 -0.00151
Cr4 0.00015 0.00437 0.00056
Cr5 -0.00126 -0.00007 -0.00033
Cr6 0.00622 -0.01612 -0.00269
Cr7 -0.00088 0.00293 0.00182
Cr8 0.00054 0.00143 -0.00070
Sn1 -0.00140 -0.00116 0.00091
Sn2 -0.00201 0.00100 0.00063
Sn3 0.00101 0.00160 -0.00118
Sn4 0.00055 -0.00096 -0.00153

Cl13 moved by -0.00358 0.00000 0.01457; energy -94571.973196
Cl1 -0.00252 -0.00613 0.00573
Cl2 0.00367 -0.00598 0.00068
Cl3 0.00119 0.00039 0.00056
Cl4 -0.00152 -0.00141 -0.00136
Cl5 0.00035 0.00022 0.00006
Cl6 0.00132 0.00064 -0.00003
Cl7 0.00015 -0.00053 -0.00042
Cl8 0.00198 0.00047 0.00017
Cl9 -0.00037 -0.00042 0.00015
Cl10 0.00150 0.00002 -0.00011
Cl11 -0.00004 0.00068 0.00057
Cl12 0.00111 -0.00072 -0.00024
Cl13 0.04593 0.02184 -0.09867
Cl14 0.00430 -0.00012 0.00746
Cl15 -0.00069 -0.00015 0.00003
Cl16 -0.00013 -0.00118 -0.00186
Cl17 -0.00021 -0.00041 0.00001
Cl18 -0.00064 0.00028 0.00040
Cl19 -0.00036 -0.00026 0.00209
Cl20 -0.00321 0.00373 0.00851
Cl21 -0.00102 0.00186 0.00291
Cl22 0.00091 0.00089 0.00040
Cl23 -0.00100 -0.00340 -0.00100
Cl24 -0.00064 0.00045 0.00046
Cl25 0.00003 -0.00078 -0.00052
Cl26 -0.00185 -0.00008 -0.00005
Cl27 -0.00017 0.00045 0.00022
Cl28 -0.00117 0.00069 0.00041
Cl29 0.00027 0.00057 -0.00037
Cl30 -0.00040 -0.00008 0.00003
Cl31 -0.00120 -0.00064 0.00001
Cl32 -0.00111 0.00003 0.00027
Cl33 -0.00055 -0.00015 0.00047
Cl34 -0.00675 0.00108 0.00574
Cl35 0.00018 -0.00050 0.00095
Cl36 0.00042 0.00071 0.00076
Cl37 0.00045 -0.00029 0.00034
Cl38 0.00042 -0.00088 -0.00066
Cl39 -0.00408 0.00457 -0.00450
Cl40 -0.00104 -0.00425 0.00984
Cr1 0.00553 -0.01337 0.02400
Cr2 0.00054 -0.00259 -0.00405
Cr3 0.00108 -0.00108 -0.00190
Cr4 -0.00020 0.00446 0.00117
Cr5 -0.00001 -0.00136 -0.00335
Cr6 -0.04015 -0.00045 0.04354
Cr7 -0.00060 0.00237 0.00221
Cr8 -0.00027 0.00053 -0.00114
Sn1 -0.00173 -0.00106 0.00086
Sn2 -0.00026 0.00141 0.00135
Sn3 0.00180 0.00092 -0.00023
Sn4 0.00076 -0.00100 -0.00192

Cl13 moved by 0.00358 0.00000 -0.01457; energy -94571.973180
Cl1 0.00078 0.00600 -0.00600
Cl2 -0.00179 0.00518 -0.00020
Cl3 0.00062 -0.00010 -0.00050
Cl4 -0.00036 0.00223 0.00082
Cl5 0.00015 0.00061 -0.00047
Cl6 0.00106 0.00066 -0.00035
Cl7 0.00035 -0.00030 0.00001
Cl8 0.00091 -0.00050 -0.00043
Cl9 -0.00013 -0.00042 0.00026
Cl10 0.00136 0.00001 -0.00016
Cl11 -0.00027 0.00033 0.00018
Cl12 0.00128 -0.00058 -0.00014
Cl13 -0.04881 -0.02198 0.10128
Cl14 -0.00386 0.00070 -0.00576
Cl15 -0.00055 0.00091 -0.00040
Cl16 -0.00020 0.00056 0.00024
Cl17 -0.00024 0.00021 -0.00044
Cl18 -0.00030 -0.00040 -0.00072
Cl19 0.00081 0.00047 -0.00167
Cl20 0.00426 -0.00374 -0.00844
Cl21 -0.00081 -0.00149 -0.00286
Cl22 0.00094 -0.00013 0.00010
Cl23 0.00276 0.00310 0.00113
Cl24 -0.00122 -0.00123 -0.00097
Cl25 0.00029 -0.00022 -0.00023
Cl26 -0.00100 0.00006 0.00033
Cl27 -0.00034 0.00038 0.00019
Cl28 -0.00121 0.00061 -0.00003
Cl29 0.00005 0.00043 -0.00037
Cl30 0.00009 -0.00093 0.00072
Cl31 -0.00118 -0.00065 0.00037
Cl32 -0.00175 0.00000 0.00000
Cl33 0.00023 0.00076 -0.00209
Cl34 0.00564 -0.00186 -0.00621
Cl35 0.00014 -0.00011 0.00067
Cl36 0.00082 0.00004 -0.00039
Cl37 0.00050 0.00017 -0.00003
Cl38 0.00003 0.00069 0.00109
Cl39 0.00305 -0.00439 0.00421
Cl40 0.00056 0.00423 -0.00994
Cr1 -0.00321 0.01372 -0.02519
Cr2 -0.00054 -0.00068 0.00407
Cr3 0.00082 0.00003 0.00019
Cr4 0.00020 -0.00120 -0.00119
Cr5 -0.00189 0.00243 0.00508
Cr6 0.04360 -0.00146 -0.04634
Cr7 -0.00128 -0.00344 -0.00049
Cr8 0.00025 0.00158 0.00115
Sn1 -0.00067 -0.00086 0.00126
Sn2 -0.00217 0.00052 0.00076
Sn3 0.00059 0.00101 -0.00190
Sn4 0.00164 -0.00093 -0.00019

Cl13 moved by 0.01381 -0.00585 -0.00003; energy -94571.972994
Cl1 -0.00428 -0.00113 0.00274
Cl2 0.00101 -0.00510 0.00298
Cl3 0.00069 0.00024 -0.00015
Cl4 -0.00184 -0.00245 -0.00063
Cl5 0.00030 0.00034 -0.00012
Cl6 0.00123 0.00067 -0.00015
Cl7 0.00033 -0.00055 -0.00020
Cl8 0.00504 0.00073 0.00140
Cl9 0.00000 -0.00069 0.00045
Cl10 0.00152 0.00005 -0.00011
Cl11 -0.00011 0.00051 0.00040
Cl12 0.00162 -0.00073 -0.00042
Cl13 -0.12028 0.06385 0.00735
Cl14 0.00228 0.00042 0.00495
Cl15 -0.00083 0.00010 -0.00009
Cl16 -0.00107 -0.00251 -0.00132
Cl17 -0.00029 -0.00009 -0.00018
Cl18 -0.00069 -0.00028 -0.00024
Cl19 0.00000 0.00015 -0.00030
Cl20 0.00009 -0.00130 -0.00210
Cl21 -0.00141 -0.00083 -0.00188
Cl22 0.00082 0.00015 0.00018
Cl23 0.00420 0.00303 -0.00085
Cl24 -0.00109 -0.00074 -0.00048
Cl25 0.00081 0.00012 0.00010
Cl26 -0.00083 -0.00004 0.00040
Cl27 -0.00019 0.00051 0.00027
Cl28 -0.00121 0.00063 0.00016
Cl29 0.00020 0.00054 -0.00036
Cl30 0.00144 -0.00208 0.00082
Cl31 -0.00113 -0.00069 0.00028
Cl32 -0.00112 0.00001 0.00020
Cl33 -0.00029 0.00045 -0.00103
Cl34 0.00148 -0.00023 -0.00500
Cl35 -0.00001 -0.00038 0.00086
Cl36 0.00050 0.00018 0.00010
Cl37 0.00034 -0.00016 0.00026
Cl38 0.00000 -0.00026 0.00001
Cl39 0.01491 -0.00864 -0.00157
Cl40 -0.00217 0.00262 -0.00322
Cr1 0.04323 -0.04296 0.02490
Cr2 0.00127 -0.00201 0.00120
Cr3 0.00124 -0.00011 -0.00079
Cr4 0.00143 0.00215 0.00014
Cr5 0.00000 0.00177 0.00182
Cr6 0.05530 -0.00963 -0.03210
Cr7 0.00054 0.00129 0.00252
Cr8 0.00095 0.00186 0.00023
Sn1 -0.00148 -0.00115 0.00093
Sn2 -0.00356 0.00149 0.00057
Sn3 0.00041 0.00179 -0.00183
Sn4 0.00069 -0.00088 -0.00113

Cl13 moved by -0.01381 0.00585 0.00003; energy -94571.972993
Cl1 0.00246 0.00081 -0.00274
Cl2 0.00084 0.00428 -0.00242
Cl3 0.00112 0.00005 0.00021
Cl4 -0.00005 0.00326 0.00012
Cl5 0.00020 0.00049 -0.00028
Cl6 0.00115 0.00063 -0.00023
Cl7 0.00018 -0.00028 -0.00021
Cl8 -0.00224 -0.00078 -0.00171
Cl9 -0.00051 -0.00014 -0.00005
Cl10 0.00134 -0.00002 -0.00016
Cl11 -0.00020 0.00050 0.00035
Cl12 0.00075 -0.00056 0.00004
Cl13 0.11794 -0.06241 -0.00664
Cl14 -0.00193 0.00019 -0.00330
Cl15 -0.00042 0.00065 -0.00028
Cl16 0.00077 0.00193 -0.00029
Cl17 -0.00015 -0.00011 -0.00025
Cl18 -0.00025 0.00016 -0.00008
Cl19 0.00045 0.00005 0.00074
Cl20 0.00081 0.00144 0.00246
Cl21 -0.00038 0.00114 0.00185
Cl22 0.00103 0.00062 0.00032
Cl23 -0.00236 -0.00330 0.00091
Cl24 -0.00077 -0.00003 -0.00002
Cl25 -0.00052 -0.00114 -0.00086
Cl26 -0.00204 0.00002 -0.00014
Cl27 -0.00032 0.00032 0.00014
Cl28 -0.00118 0.00067 0.00022
Cl29 0.00012 0.00047 -0.00039
Cl30 -0.00186 0.00115 -0.00008
Cl31 -0.00125 -0.00060 0.00010
Cl32 -0.00174 0.00001 0.00007
Cl33 -0.00003 0.00015 -0.00059
Cl34 -0.00270 -0.00050 0.00455
Cl35 0.00033 -0.00022 0.00076
Cl36 0.00075 0.00057 0.00028
Cl37 0.00061 0.00004 0.00005
Cl38 0.00045 0.00006 0.00042
Cl39 -0.01528 0.00842 0.00119
Cl40 0.00174 -0.00238 0.00273
Cr1 -0.04020 0.04185 -0.02482
Cr2 -0.00130 -0.00124 -0.00120
Cr3 0.00066 -0.00094 -0.00092
Cr4 -0.00146 0.00113 -0.00015
Cr5 -0.00188 -0.00071 -0.00013
Cr6 -0.05328 0.00771 0.03000
Cr7 -0.00243 -0.00237 -0.00080
Cr8 -0.00097 0.00024 -0.00023
Sn1 -0.00091 -0.00077 0.00119
Sn2 0.00120 0.00043 0.00155
Sn3 0.00200 0.00010 -0.00027
Sn4 0.00172 -0.00105 -0.00099

Cl14 moved by 0.00000 0.01500 0.00000; energy -94571.973402
Cl1 -0.00087 -0.00024 0.00021
Cl2 0.00295 0.01057 0.00288
Cl3 -0.00221 0.00436 0.00603
Cl4 0.00196 0.00494 0.00306
Cl5 0.00020 0.00042 -0.00020
Cl6 0.00175 0.00050 -0.00020
Cl7 0.00035 -0.00032 -0.00018
Cl8 0.00169 0.00001 -0.00007
Cl9 -0.00018 -0.00047 0.00031
Cl10 0.00172 0.00003 -0.00014
Cl11 -0.00021 0.00044 0.00035
Cl12 0.00125 -0.00065 -0.00015
Cl13 -0.00029 -0.00286 -0.00045
Cl14 -0.03224 -0.07992 -0.02982
Cl15 -0.00119 0.00485 -0.00122
Cl16 -0.00011 0.00029 -0.00026
Cl17 -0.00048 -0.00014 0.00007
Cl18 -0.00048 0.00018 0.00007
Cl19 0.00300 0.00043 -0.00316
Cl20 0.00040 0.00012 0.00056
Cl21 -0.00616 0.00314 0.00206
Cl22 0.00104 0.00031 0.00041
Cl23 0.00096 0.00047 -0.00112
Cl24 -0.00098 -0.00042 -0.00017
Cl25 0.00025 -0.00037 -0.00027
Cl26 -0.00143 0.00000 0.00012
Cl27 -0.00016 0.00028 0.00004
Cl28 -0.00117 0.00062 0.00010
Cl29 0.00177 0.00137 -0.00063
Cl30 -0.00011 -0.00047 0.00036
Cl31 -0.00118 -0.00063 0.00027
Cl32 -0.00150 -0.00003 0.00014
Cl33 -0.00114 -0.00212 0.00038
Cl34 -0.00082 -0.00029 0.00023
Cl35 -0.00007 -0.00033 0.00108
Cl36 0.00059 0.00067 0.00038
Cl37 0.00056 0.00050 -0.00064
Cl38 0.00013 0.00013 0.00047
Cl39 -0.00183 0.00035 0.00335
Cl40 0.00778 0.00164 -0.00249
Cr1 0.02304 0.04364 0.02165
Cr2 0.00610 0.01318 -0.00252
Cr3 0.00117 -0.00070 -0.00149
Cr4 0.00055 0.00126 -0.00070
Cr5 -0.00130 0.00107 -0.00025
Cr6 0.00027 -0.00046 -0.00096
Cr7 -0.00099 -0.00390 0.00180
Cr8 0.00019 -0.00154 0.00059
Sn1 -0.00332 -0.00069 0.00147
Sn2 -0.00171 0.00086 0.00072
Sn3 0.00103 0.00080 -0.00114
Sn4 0.00142 -0.00090 -0.00094

Cl14 moved by 0.00000 -0.01500 0.00000; energy -94571.973384
Cl1 -0.00094 -0.00006 -0.00027
Cl2 -0.00116 -0.01178 -0.00248
Cl3 0.00396 -0.00401 -0.00581
Cl4 -0.00388 -0.00423 -0.00361
Cl5 0.00030 0.00041 -0.00020
Cl6 0.00061 0.00079 -0.00018
Cl7 0.00016 -0.00051 -0.00023
Cl8 0.00117 -0.00004 -0.00020
Cl9 -0.00032 -0.00036 0.00010
Cl10 0.00114 0.00000 -0.00013
Cl11 -0.00009 0.00057 0.00040
Cl12 0.00114 -0.00065 -0.00023
Cl13 0.00158 0.00214 0.00086
Cl14 0.03394 0.08226 0.03347
Cl15 -0.00008 -0.00391 0.00085
Cl16 -0.00021 -0.00091 -0.00137
Cl17 0.00003 -0.00006 -0.00051
Cl18 -0.00047 -0.00031 -0.00039
Cl19 -0.00255 -0.00023 0.00364
Cl20 0.00055 0.00000 -0.00024
Cl21 0.00424 -0.00283 -0.00209
Cl22 0.00081 0.00046 0.00008
Cl23 0.00085 -0.00076 0.00115
Cl24 -0.00087 -0.00034 -0.00033
Cl25 0.00005 -0.00064 -0.00048
Cl26 -0.00142 -0.00002 0.00015
Cl27 -0.00035 0.00054 0.00037
Cl28 -0.00122 0.00068 0.00028
Cl29 -0.00142 -0.00036 -0.00012
Cl30 -0.00021 -0.00053 0.00039
Cl31 -0.00120 -0.00066 0.00011
Cl32 -0.00137 0.00006 0.00014
Cl33 0.00084 0.00271 -0.00203
Cl34 -0.00042 -0.00047 -0.00061
Cl35 0.00039 -0.00027 0.00053
Cl36 0.00066 0.00008 0.00000
Cl37 0.00039 -0.00063 0.00096
Cl38 0.00032 -0.00034 -0.00005
Cl39 0.00088 -0.00023 -0.00370
Cl40 -0.00830 -0.00142 0.00205
Cr1 -0.02255 -0.04428 -0.02519
Cr2 -0.00581 -0.01628 0.00227
Cr3 0.00072 -0.00037 -0.00021
Cr4 -0.00055 0.00200 0.00071
Cr5 -0.00060 -0.00003 0.00199
Cr6 -0.00026 -0.00165 0.00098
Cr7 -0.00088 0.00285 -0.00007
Cr8 -0.00019 0.00366 -0.00060
Sn1 0.00092 -0.00120 0.00062
Sn2 -0.00069 0.00107 0.00141
Sn3 0.00137 0.00113 -0.00098
Sn4 0.00097 -0.00103 -0.00119

Cl14 moved by -0.00358 0.00000 0.01457; energy -94571.973212
Cl1 -0.00065 -0.00039 0.00046
Cl2 0.00051 0.00155 -0.00076
Cl3 -0.00105 0.00651 0.00642
Cl4 0.00192 0.00579 0.00028
Cl5 0.00002 0.00038 -0.00025
Cl6 0.00197 0.00056 0.00007
Cl7 0.00031 -0.00031 -0.00012
Cl8 0.00173 -0.00004 -0.00004
Cl9 -0.00018 -0.00054 0.00039
Cl10 0.00116 -0.00004 -0.00033
Cl11 -0.00051 0.00054 0.00025
Cl12 0.00122 -0.00064 -0.00007
Cl13 0.00447 -0.00019 0.00671
Cl14 0.04659 -0.02222 -0.09812
Cl15 -0.00059 0.00115 -0.00123
Cl16 -0.00025 0.00023 -0.00057
Cl17 -0.00040 -0.00042 0.00033
Cl18 -0.00047 0.00024 0.00005
Cl19 -0.00398 -0.00370 0.00908
Cl20 -0.00011 0.00047 0.00199
Cl21 -0.00243 0.00320 -0.00118
Cl22 0.00121 -0.00042 0.00097
Cl23 0.00092 -0.00146 0.00228
Cl24 -0.00092 -0.00089 -0.00010
Cl25 0.00028 -0.00035 -0.00019
Cl26 -0.00143 0.00000 0.00013
Cl27 -0.00088 0.00034 -0.00008
Cl28 -0.00139 0.00061 0.00009
Cl29 -0.00062 -0.00010 -0.00073
Cl30 -0.00018 -0.00046 0.00039
Cl31 -0.00122 -0.00064 0.00031
Cl32 -0.00175 0.00000 0.00005
Cl33 -0.00650 -0.00112 0.00463
Cl34 -0.00100 0.00007 0.00109
Cl35 -0.00004 -0.00062 0.00135
Cl36 0.00063 0.00059 0.00032
Cl37 0.00069 0.00073 -0.00069
Cl38 0.00020 0.00013 0.00040
Cl39 -0.00124 0.00390 0.00945
Cl40 -0.00339 -0.00406 -0.00466
Cr1 0.00533 0.01403 0.02366
Cr2 -0.04073 -0.00190 0.04357
Cr3 0.00108 0.00001 -0.00188
Cr4 -0.00016 0.00208 -0.00113
Cr5 0.00002 0.00220 -0.00326
Cr6 0.00050 -0.00013 -0.00399
Cr7 -0.00064 -0.00342 0.00216
Cr8 -0.00017 -0.00173 0.00117
Sn1 0.00016 -0.00039 0.00285
Sn2 -0.00171 0.00097 0.00045
Sn3 0.00121 0.00078 -0.00134
Sn4 0.00246 -0.00085 -0.00060

Cl14 moved by 0.00358 0.00000 -0.01457; energy -94571.973204
Cl1 -0.00116 0.00010 -0.00051
Cl2 0.00138 -0.00225 0.00130
Cl3 0.00278 -0.00605 -0.00614
Cl4 -0.00380 -0.00505 -0.00076
Cl5 0.00048 0.00045 -0.00015
Cl6 0.00042 0.00073 -0.00044
Cl7 0.00019 -0.00052 -0.00029
Cl8 0.00113 0.00002 -0.00023
Cl9 -0.00033 -0.00029 0.00001
Cl10 0.00169 0.00007 0.00006
Cl11 0.00020 0.00047 0.00050
Cl12 0.00117 -0.00065 -0.00031
Cl13 -0.00333 -0.00058 -0.00643
Cl14 -0.04229 0.02344 0.09771
Cl15 -0.00065 -0.00043 0.00087
Cl16 -0.00007 -0.00083 -0.00104
Cl17 -0.00005 0.00022 -0.00076
Cl18 -0.00048 -0.00037 -0.00038
Cl19 0.00430 0.00376 -0.00838
Cl20 0.00105 -0.00033 -0.00165
Cl21 0.00067 -0.00290 0.00106
Cl22 0.00065 0.00117 -0.00046
Cl23 0.00091 0.00123 -0.00231
Cl24 -0.00093 0.00012 -0.00040
Cl25 0.00003 -0.00066 -0.00055
Cl26 -0.00143 -0.00002 0.00014
Cl27 0.00037 0.00049 0.00049
Cl28 -0.00100 0.00069 0.00029
Cl29 0.00092 0.00110 -0.00001
Cl30 -0.00014 -0.00054 0.00036
Cl31 -0.00116 -0.00065 0.00007
Cl32 -0.00112 0.00002 0.00022
Cl33 0.00604 0.00169 -0.00617
Cl34 -0.00024 -0.00082 -0.00146
Cl35 0.00036 0.00002 0.00027
Cl36 0.00061 0.00016 0.00005
Cl37 0.00027 -0.00085 0.00101
Cl38 0.00024 -0.00032 0.00004
Cl39 0.00032 -0.00398 -0.01009
Cl40 0.00302 0.00431 0.00420
Cr1 -0.00391 -0.01370 -0.02593
Cr2 0.03746 -0.00114 -0.04102
Cr3 0.00082 -0.00105 0.00017
Cr4 0.00017 0.00117 0.00112
Cr5 -0.00192 -0.00114 0.00494
Cr6 -0.00049 -0.00200 0.00397
Cr7 -0.00127 0.00236 -0.00047
Cr8 0.00016 0.00385 -0.00116
Sn1 -0.00252 -0.00153 -0.00073
Sn2 -0.00069 0.00095 0.00166
Sn3 0.00119 0.00114 -0.00078
Sn4 -0.00004 -0.00108 -0.00152

Cl14 moved by 0.01381 -0.00585 -0.00003; energy -94571.973383
Cl1 -0.00116 -0.00017 -0.00037
Cl2 -0.00160 -0.00594 -0.00217
Cl3 -0.00013 -0.00221 -0.00192
Cl4 -0.00293 0.00158 -0.00006
Cl5 0.00044 0.00047 -0.00017
Cl6 0.00255 0.00067 0.00130
Cl7 0.00028 -0.00047 -0.00026
Cl8 0.00152 -0.00002 -0.00015
Cl9 -0.00023 -0.00037 0.00013
Cl10 0.00199 0.00005 0.00005
Cl11 0.00012 0.00045 0.00045
Cl12 0.00128 -0.00066 -0.00031
Cl13 0.00339 0.00133 0.00485
Cl14 -0.08839 0.00158 0.02907
Cl15 -0.00115 -0.00091 0.00007
Cl16 -0.00044 -0.00049 -0.00118
Cl17 -0.00025 0.00014 -0.00053
Cl18 -0.00055 -0.00029 -0.00032
Cl19 -0.00207 0.00141 0.00015
Cl20 0.00031 -0.00003 -0.00067
Cl21 0.00599 -0.00505 -0.00232
Cl22 0.00066 0.00081 -0.00015
Cl23 0.00032 0.00017 -0.00059
Cl24 -0.00100 -0.00008 -0.00038
Cl25 0.00019 -0.00049 -0.00042
Cl26 -0.00139 -0.00003 0.00014
Cl27 0.00075 0.00014 0.00018
Cl28 -0.00094 0.00068 0.00016
Cl29 0.00227 0.00161 -0.00015
Cl30 -0.00011 -0.00063 0.00040
Cl31 -0.00118 -0.00067 0.00019
Cl32 -0.00117 0.00001 0.00021
Cl33 0.00295 0.00214 -0.00652
Cl34 -0.00060 -0.00060 -0.00073
Cl35 0.00020 -0.00008 0.00050
Cl36 0.00048 0.00022 0.00009
Cl37 0.00018 -0.00037 0.00059
Cl38 0.00017 -0.00020 0.00011
Cl39 -0.00146 -0.00256 -0.00588
Cl40 0.00814 0.00703 0.00063
Cr1 0.02449 0.00601 0.00559
Cr2 0.04747 -0.00499 -0.02538
Cr3 0.00108 -0.00081 -0.00027
Cr4 0.00053 0.00115 0.00079
Cr5 0.00031 -0.00118 0.00277
Cr6 0.00119 -0.00121 0.00183
Cr7 0.00059 0.00029 0.00188
Cr8 0.00132 0.00275 -0.00025
Sn1 -0.00401 -0.00129 0.00005
Sn2 -0.00143 0.00093 0.00130
Sn3 0.00102 0.00118 -0.00099
Sn4 0.00006 -0.00103 -0.00130

Cl14 moved by -0.01381 0.00585 0.00003; energy -94571.973372
Cl1 -0.00065 -0.00013 0.00032
Cl2 0.00341 0.00514 0.00266
Cl3 0.00196 0.00251 0.00196
Cl4 0.00110 -0.00078 -0.00043
Cl5 0.00007 0.00036 -0.00023
Cl6 -0.00013 0.00062 -0.00163
Cl7 0.00023 -0.00036 -0.00015
Cl8 0.00135 0.00000 -0.00013
Cl9 -0.00027 -0.00046 0.00027
Cl10 0.00088 -0.00003 -0.00031
Cl11 -0.00042 0.00056 0.00030
Cl12 0.00110 -0.00064 -0.00007
Cl13 -0.00219 -0.00211 -0.00457
Cl14 0.09103 -0.00090 -0.02980
Cl15 -0.00010 0.00166 -0.00043
Cl16 0.00011 -0.00011 -0.00044
Cl17 -0.00020 -0.00034 0.00009
Cl18 -0.00040 0.00016 0.00000
Cl19 0.00259 -0.00121 0.00022
Cl20 0.00064 0.00016 0.00100
Cl21 -0.00810 0.00551 0.00236
Cl22 0.00119 -0.00005 0.00064
Cl23 0.00149 -0.00047 0.00068
Cl24 -0.00085 -0.00068 -0.00012
Cl25 0.00012 -0.00052 -0.00032
Cl26 -0.00146 0.00001 0.00013
Cl27 -0.00121 0.00067 0.00022
Cl28 -0.00144 0.00062 0.00022
Cl29 -0.00189 -0.00057 -0.00059
Cl30 -0.00020 -0.00038 0.00035
Cl31 -0.00119 -0.00063 0.00019
Cl32 -0.00169 0.00001 0.00007
Cl33 -0.00330 -0.00157 0.00498
Cl34 -0.00065 -0.00015 0.00036
Cl35 0.00012 -0.00052 0.00112
Cl36 0.00077 0.00053 0.00028
Cl37 0.00077 0.00024 -0.00027
Cl38 0.00028 0.00000 0.00033
Cl39 0.00047 0.00267 0.00550
Cl40 -0.00873 -0.00698 -0.00103
Cr1 -0.02233 -0.00493 -0.00719
Cr2 -0.04967 0.00167 0.02760
Cr3 0.00082 -0.00024 -0.00144
Cr4 -0.00053 0.00211 -0.00080
Cr5 -0.00222 0.00224 -0.00107
Cr6 -0.00116 -0.00092 -0.00186
Cr7 -0.00248 -0.00136 -0.00015
Cr8 -0.00133 -0.00062 0.00027
Sn1 0.00156 -0.00064 0.00204
Sn2 -0.00098 0.00100 0.00082
Sn3 0.00137 0.00075 -0.00113
Sn4 0.00234 -0.00090 -0.00082

Cl17 moved by 0.00000 0.01500 0.00000; energy -94571.973387
Cl1 -0.00272 0.01069 -0.00263
Cl2 0.00090 -0.00048 0.00000
Cl3 0.00097 0.00012 -0.00004
Cl4 -0.00098 0.00104 0.00105
Cl5 0.00029 0.00043 -0.00024
Cl6 0.00115 0.00067 -0.00032
Cl7 0.00026 -0.00033 -0.00004
Cl8 0.00145 -0.00008 -0.00012
Cl9 -0.00030 -0.00058 0.00036
Cl10 0.00110 0.00003 -0.00024
Cl11 -0.00020 0.00047 0.00032
Cl12 0.00104 -0.00067 -0.00003
Cl13 0.00074 -0.00012 -0.00010
Cl14 0.00041 0.00027 0.00054
Cl15 -0.00055 0.00043 -0.00054
Cl16 0.00139 0.00003 -0.00425
Cl17 0.03049 -0.08147 0.03071
Cl18 0.00037 -0.00257 -0.00130
Cl19 0.00026 0.00040 0.00003
Cl20 0.00105 0.00443 0.00120
Cl21 -0.00101 0.00010 -0.00017
Cl22 0.00696 0.00379 -0.00210
Cl23 -0.00195 0.00453 -0.00325
Cl24 0.00224 0.00378 -0.00622
Cl25 0.00002 -0.00046 -0.00032
Cl26 -0.00155 -0.00006 0.00018
Cl27 -0.00035 0.00035 0.00007
Cl28 -0.00117 0.00064 0.00010
Cl29 -0.00001 0.00073 -0.00059
Cl30 -0.00009 -0.00068 0.00057
Cl31 -0.00026 -0.00045 0.00061
Cl32 -0.00147 0.00002 0.00010
Cl33 -0.00015 0.00053 -0.00104
Cl34 -0.00069 0.00020 0.00060
Cl35 -0.00805 0.00124 0.00309
Cl36 -0.00226 0.00079 0.00382
Cl37 0.00068 0.00001 -0.00026
Cl38 0.00105 -0.00260 0.00069
Cl39 -0.00050 0.00068 -0.00072
Cl40 0.00001 0.00009 -0.00050
Cr1 0.00037 0.00013 -0.00014
Cr2 -0.00024 -0.00182 0.00059
Cr3 -0.00553 0.01488 0.00161
Cr4 -0.02264 0.04574 -0.02268
Cr5 -0.00110 -0.00215 0.00027
Cr6 -0.00003 -0.00449 -0.00098
Cr7 -0.00130 0.00007 0.00179
Cr8 0.00036 0.00161 0.00103
Sn1 -0.00054 -0.00115 0.00165
Sn2 -0.00074 0.00116 0.00067
Sn3 0.00153 0.00114 -0.00203
Sn4 0.00130 -0.00105 -0.00080

Cl17 moved by 0.00000 -0.01500 0.00000; energy -94571.973381
Cl1 0.00097 -0.01143 0.00267
Cl2 0.00095 -0.00029 0.00050
Cl3 0.00083 0.00018 0.00010
Cl4 -0.00087 -0.00027 -0.00151
Cl5 0.00021 0.00041 -0.00017
Cl6 0.00123 0.00062 -0.00006
Cl7 0.00025 -0.00050 -0.00036
Cl8 0.00141 0.00006 -0.00015
Cl9 -0.00021 -0.00025 0.00004
Cl10 0.00176 -0.00001 -0.00003
Cl11 -0.00010 0.00054 0.00043
Cl12 0.00134 -0.00063 -0.00035
Cl13 0.00050 -0.00063 0.00047
Cl14 -0.00009 0.00034 0.00108
Cl15 -0.00070 0.00032 0.00018
Cl16 -0.00172 -0.00063 0.00267
Cl17 -0.03235 0.08308 -0.03318
Cl18 -0.00133 0.00245 0.00100
Cl19 0.00019 -0.00019 0.00040
Cl20 -0.00008 -0.00413 -0.00088
Cl21 -0.00080 0.00021 0.00011
Cl22 -0.00498 -0.00301 0.00257
Cl23 0.00382 -0.00489 0.00337
Cl24 -0.00403 -0.00450 0.00557
Cl25 0.00028 -0.00054 -0.00043
Cl26 -0.00130 0.00004 0.00009
Cl27 -0.00016 0.00048 0.00034
Cl28 -0.00121 0.00066 0.00029
Cl29 0.00033 0.00027 -0.00015
Cl30 -0.00022 -0.00033 0.00018
Cl31 -0.00213 -0.00084 -0.00024
Cl32 -0.00140 0.00001 0.00017
Cl33 -0.00017 0.00007 -0.00058
Cl34 -0.00055 -0.00096 -0.00098
Cl35 0.00845 -0.00182 -0.00147
Cl36 0.00350 -0.00004 -0.00350
Cl37 0.00027 -0.00014 0.00058
Cl38 -0.00065 0.00243 -0.00031
Cl39 -0.00045 -0.00057 0.00041
Cl40 -0.00046 0.00012 0.00007
Cr1 0.00152 0.00093 -0.00158
Cr2 0.00025 -0.00145 -0.00060
Cr3 0.00712 -0.01579 -0.00307
Cr4 0.02405 -0.04425 0.02455
Cr5 -0.00080 0.00321 0.00144
Cr6 0.00002 0.00238 0.00097
Cr7 -0.00060 -0.00112 -0.00010
Cr8 -0.00036 0.00050 -0.00107
Sn1 -0.00185 -0.00077 0.00047
Sn2 -0.00165 0.00077 0.00145
Sn3 0.00087 0.00079 -0.00008
Sn4 0.00110 -0.00089 -0.00132

Cl17 moved by -0.00358 0.00000 0.01457; energy -94571.973193
Cl1 -0.00145 -0.00204 -0.00111
Cl2 0.00119 -0.00015 0.00078
Cl3 0.00090 0.00067 0.00019
Cl4 -0.00092 0.00192 0.00239
Cl5 0.00023 0.00044 -0.00024
Cl6 0.00121 0.00064 -0.00009
Cl7 0.00013 -0.00033 -0.00008
Cl8 0.00136 -0.00002 -0.00026
Cl9 -0.00032 -0.00018 -0.00010
Cl10 0.00166 0.00005 -0.00013
Cl11 -0.00025 0.00039 0.00031
Cl12 0.00125 -0.00064 -0.00054
Cl13 0.00058 -0.00062 0.00039
Cl14 -0.00001 0.00064 0.00135
Cl15 -0.00129 -0.00007 0.00167
Cl16 -0.00128 -0.00437 0.00883
Cl17 0.04761 0.02375 -0.09849
Cl18 -0.00651 0.00140 0.00552
Cl19 0.00027 -0.00009 0.00032
Cl20 0.00049 -0.00082 -0.00092
Cl21 -0.00062 0.00099 0.00066
Cl22 -0.00081 -0.00277 -0.00092
Cl23 0.00378 -0.00567 0.00044
Cl24 -0.00283 -0.00663 0.00593
Cl25 0.00006 -0.00048 -0.00052
Cl26 -0.00192 -0.00003 0.00020
Cl27 -0.00019 0.00050 0.00038
Cl28 -0.00130 0.00067 0.00030
Cl29 0.00029 0.00036 -0.00019
Cl30 -0.00029 -0.00061 0.00047
Cl31 -0.00323 -0.00131 0.00082
Cl32 -0.00179 0.00006 0.00001
Cl33 -0.00015 0.00002 -0.00062
Cl34 -0.00044 -0.00117 -0.00106
Cl35 -0.00295 0.00385 -0.00358
Cl36 -0.00361 0.00426 0.00908
Cl37 0.00010 -0.00054 0.00150
Cl38 0.00405 -0.00040 0.00692
Cl39 -0.00061 -0.00049 0.00009
Cl40 -0.00044 0.00043 0.00038
Cr1 0.00077 0.00004 -0.00208
Cr2 0.00014 -0.00221 -0.00101
Cr3 -0.03895 -0.00010 0.04229
Cr4 0.00488 -0.01241 0.02524
Cr5 -0.00109 0.00331 0.00215
Cr6 0.00041 0.00186 0.00135
Cr7 -0.00033 -0.00137 -0.00323
Cr8 0.00098 -0.00063 -0.00432
Sn1 -0.00170 -0.00092 0.00049
Sn2 -0.00096 0.00067 0.00196
Sn3 0.00231 0.00103 -0.00196
Sn4 0.00159 -0.00092 -0.00097

Cl17 moved by 0.00358 0.00000 -0.01457; energy -94571.973183
Cl1 -0.00040 0.00181 0.00100
Cl2 0.00066 -0.00062 -0.00028
Cl3 0.00091 -0.00038 -0.00013
Cl4 -0.00095 -0.00109 -0.00279
Cl5 0.00028 0.00039 -0.00016
Cl6 0.00117 0.00065 -0.00029
Cl7 0.00037 -0.00050 -0.00033
Cl8 0.00151 -0.00001 -0.00001
Cl9 -0.00018 -0.00065 0.00051
Cl10 0.00120 -0.00002 -0.00014
Cl11 -0.00006 0.00062 0.00044
Cl12 0.00114 -0.00066 0.00016
Cl13 0.00068 -0.00013 -0.00003
Cl14 0.00034 -0.00004 0.00026
Cl15 0.00005 0.00082 -0.00205
Cl16 0.00092 0.00355 -0.01012
Cl17 -0.05218 -0.02330 0.10022
Cl18 0.00569 -0.00156 -0.00594
Cl19 0.00018 0.00029 0.00012
Cl20 0.00045 0.00092 0.00124
Cl21 -0.00119 -0.00070 -0.00073
Cl22 0.00261 0.00353 0.00147
Cl23 -0.00194 0.00534 -0.00041
Cl24 0.00105 0.00603 -0.00665
Cl25 0.00024 -0.00053 -0.00023
Cl26 -0.00093 0.00001 0.00007
Cl27 -0.00032 0.00033 0.00003
Cl28 -0.00109 0.00063 0.00009
Cl29 0.00003 0.00065 -0.00056
Cl30 -0.00003 -0.00040 0.00028
Cl31 0.00085 0.00001 -0.00046
Cl32 -0.00107 -0.00004 0.00027
Cl33 -0.00017 0.00057 -0.00100
Cl34 -0.00080 0.00042 0.00069
Cl35 0.00318 -0.00440 0.00522
Cl36 0.00497 -0.00365 -0.00898
Cl37 0.00086 0.00042 -0.00118
Cl38 -0.00349 0.00017 -0.00640
Cl39 -0.00034 0.00062 -0.00041
Cl40 0.00000 -0.00023 -0.00081
Cr1 0.00111 0.00101 0.00039
Cr2 -0.00014 -0.00104 0.00101
Cr3 0.04426 -0.00074 -0.04670
Cr4 -0.00441 0.01493 -0.02466
Cr5 -0.00080 -0.00226 -0.00046
Cr6 -0.00039 -0.00398 -0.00133
Cr7 -0.00157 0.00030 0.00496
Cr8 -0.00098 0.00276 0.00434
Sn1 -0.00071 -0.00101 0.00163
Sn2 -0.00144 0.00126 0.00016
Sn3 0.00009 0.00089 -0.00015
Sn4 0.00080 -0.00100 -0.00115

Cl17 moved by 0.01381 -0.00585 -0.00003; energy -94571.972991
Cl1 -0.00187 -0.00319 -0.00033
Cl2 0.00070 -0.00029 0.00008
Cl3 0.00076 -0.00008 -0.00007
Cl4 -0.00152 -0.00053 -0.00196
Cl5 0.00022 0.00041 -0.00014
Cl6 0.00123 0.00062 -0.00012
Cl7 0.00034 -0.00055 -0.00048
Cl8 0.00168 0.00006 -0.00001
Cl9 -0.00010 -0.00043 0.00026
Cl10 0.00166 -0.00001 -0.00013
Cl11 -0.00012 0.00054 0.00041
Cl12 0.00140 -0.00064 -0.00024
Cl13 0.00051 -0.00048 0.00029
Cl14 -0.00006 0.00008 0.00072
Cl15 -0.00084 0.00045 -0.00064
Cl16 -0.00201 0.00215 -0.00374
Cl17 -0.12060 0.06195 0.00882
Cl18 0.00157 0.00007 -0.00495
Cl19 -0.00001 0.00002 0.00027
Cl20 -0.00054 -0.00217 -0.00043
Cl21 -0.00109 -0.00020 -0.00028
Cl22 0.00417 0.00355 -0.00055
Cl23 0.00107 -0.00490 0.00280
Cl24 -0.00439 -0.00141 0.00253
Cl25 0.00045 -0.00059 -0.00033
Cl26 -0.00062 0.00008 -0.00002
Cl27 -0.00018 0.00043 0.00025
Cl28 -0.00113 0.00065 0.00025
Cl29 0.00029 0.00030 -0.00023
Cl30 -0.00015 -0.00023 0.00006
Cl31 0.00237 0.00064 -0.00154
Cl32 -0.00107 -0.00003 0.00030
Cl33 -0.00026 0.00030 -0.00076
Cl34 -0.00084 -0.00055 -0.00037
Cl35 0.01525 -0.00848 -0.00030
Cl36 0.00034 -0.00112 -0.00234
Cl37 0.00035 0.00010 -0.00006
Cl38 0.00214 0.00010 0.00415
Cl39 -0.00070 -0.00023 -0.00010
Cl40 -0.00036 -0.00011 -0.00032
Cr1 0.00190 0.00133 -0.00059
Cr2 0.00035 -0.00121 0.00011
Cr3 0.05768 -0.00926 -0.03289
Cr4 0.04185 -0.04048 0.02602
Cr5 0.00055 0.00113 0.00096
Cr6 0.00153 0.00079 0.00175
Cr7 0.00036 -0.00091 0.00199
Cr8 0.00104 0.00228 0.00097
Sn1 -0.00175 -0.00074 0.00068
Sn2 -0.00234 0.00102 0.00089
Sn3 0.00012 0.00070 0.00087
Sn4 0.00066 -0.00093 -0.00152

Cl17 moved by -0.01381 0.00585 0.00003; energy -94571.973017
Cl1 0.00002 0.00294 0.00025
Cl2 0.00115 -0.00048 0.00042
Cl3 0.00105 0.00038 0.00013
Cl4 -0.00032 0.00131 0.00149
Cl5 0.00029 0.00042 -0.00027
Cl6 0.00115 0.00067 -0.00026
Cl7 0.00016 -0.00028 0.00007
Cl8 0.00118 -0.00009 -0.00027
Cl9 -0.00041 -0.00040 0.00015
Cl10 0.00119 0.00003 -0.00014
Cl11 -0.00019 0.00047 0.00034
Cl12 0.00098 -0.00066 -0.00014
Cl13 0.00074 -0.00027 0.00007
Cl14 0.00039 0.00053 0.00090
Cl15 -0.00041 0.00030 0.00028
Cl16 0.00171 -0.00272 0.00206
Cl17 0.11645 -0.05999 -0.00896
Cl18 -0.00248 -0.00018 0.00455
Cl19 0.00046 0.00018 0.00016
Cl20 0.00151 0.00232 0.00076
Cl21 -0.00072 0.00050 0.00022
Cl22 -0.00228 -0.00276 0.00104
Cl23 0.00074 0.00455 -0.00268
Cl24 0.00253 0.00061 -0.00297
Cl25 -0.00014 -0.00041 -0.00041
Cl26 -0.00226 -0.00011 0.00029
Cl27 -0.00033 0.00040 0.00015
Cl28 -0.00125 0.00065 0.00013
Cl29 0.00003 0.00071 -0.00052
Cl30 -0.00017 -0.00078 0.00070
Cl31 -0.00488 -0.00199 0.00196
Cl32 -0.00180 0.00005 -0.00003
Cl33 -0.00006 0.00030 -0.00085
Cl34 -0.00040 -0.00020 -0.00001
Cl35 -0.01436 0.00755 0.00187
Cl36 0.00085 0.00188 0.00274
Cl37 0.00061 -0.00022 0.00038
Cl38 -0.00168 -0.00030 -0.00369
Cl39 -0.00025 0.00035 -0.00022
Cl40 -0.00009 0.00031 -0.00010
Cr1 -0.00002 -0.00028 -0.00112
Cr2 -0.00035 -0.00205 -0.00012
Cr3 -0.05366 0.00844 0.02906
Cr4 -0.04073 0.04165 -0.02420
Cr5 -0.00248 -0.00006 0.00073
Cr6 -0.00152 -0.00293 -0.00174
Cr7 -0.00228 -0.00014 -0.00027
Cr8 -0.00102 -0.00016 -0.00099
Sn1 -0.00064 -0.00118 0.00144
Sn2 -0.00004 0.00090 0.00123
Sn3 0.00231 0.00122 -0.00304
Sn4 0.00174 -0.00100 -0.00059

Cl18 moved by 0.00000 0.01500 0.00000; energy -94571.973402
Cl1 -0.00097 -0.00019 0.00004
Cl2 0.00100 0.00032 -0.00110
Cl3 0.00287 0.01105 0.00261
Cl4 -0.00088 0.00026 0.00002
Cl5 0.00031 0.00055 -0.00035
Cl6 0.00117 0.00064 -0.00023
Cl7 0.00030 -0.00036 -0.00008
Cl8 0.00166 -0.00014 0.00001
Cl9 0.00009 -0.00096 0.00084
Cl10 0.00147 0.00006 -0.00012
Cl11 -0.00004 0.00064 0.00038
Cl12 0.00116 -0.00070 0.00004
Cl13 0.00038 -0.00041 0.00047
Cl14 0.00003 0.00054 0.00109
Cl15 -0.00201 0.00061 0.00331
Cl16 -0.00024 -0.00024 -0.00042
Cl17 -0.00114 -0.00261 0.00107
Cl18 -0.03317 -0.07953 -0.02965
Cl19 -0.00041 0.00447 -0.00083
Cl20 0.00043 0.00036 0.00035
Cl21 0.00195 0.00489 0.00325
Cl22 -0.00201 0.00425 0.00560
Cl23 0.00102 -0.00022 0.00019
Cl24 -0.00648 0.00282 0.00200
Cl25 0.00022 -0.00076 -0.00031
Cl26 -0.00128 -0.00003 0.00023
Cl27 -0.00027 0.00044 0.00021
Cl28 -0.00092 0.00066 -0.00008
Cl29 0.00015 0.00052 -0.00040
Cl30 -0.00005 -0.00067 0.00056
Cl31 -0.00124 -0.00068 0.00036
Cl32 -0.00104 -0.00013 0.00019
Cl33 -0.00007 0.00086 -0.00159
Cl34 -0.00061 -0.00013 0.00005
Cl35 0.00287 -0.00001 -0.00256
Cl36 0.00912 0.00205 -0.00233
Cl37 -0.00035 -0.00257 -0.00027
Cl38 0.00002 -0.00003 0.00065
Cl39 -0.00070 0.00004 0.00013
Cl40 -0.00017 0.00072 0.00036
Cr1 0.00151 0.00013 -0.00158
Cr2 0.00002 -0.00512 0.00097
Cr3 0.00681 0.01477 -0.00314
Cr4 -0.00034 0.00221 -0.00110
Cr5 -0.00076 -0.00213 0.00140
Cr6 0.00023 -0.00122 -0.00060
Cr7 -0.00064 0.00018 -0.00017
Cr8 0.02240 0.04407 0.02157
Sn1 -0.00117 -0.00106 0.00112
Sn2 -0.00151 0.00192 0.00022
Sn3 0.00087 0.00109 -0.00162
Sn4 0.00044 -0.00121 -0.00072

Cl18 moved by 0.00000 -0.01500 0.00000; energy -94571.973395
Cl1 -0.00084 -0.00010 -0.00010
Cl2 0.00086 -0.00108 0.00157
Cl3 -0.00112 -0.01119 -0.00265
Cl4 -0.00097 0.00050 -0.00051
Cl5 0.00020 0.00028 -0.00005
Cl6 0.00121 0.00065 -0.00014
Cl7 0.00020 -0.00047 -0.00033
Cl8 0.00121 0.00012 -0.00028
Cl9 -0.00060 0.00011 -0.00044
Cl10 0.00138 -0.00003 -0.00015
Cl11 -0.00027 0.00037 0.00037
Cl12 0.00123 -0.00060 -0.00042
Cl13 0.00087 -0.00034 -0.00011
Cl14 0.00030 0.00006 0.00052
Cl15 0.00076 0.00015 -0.00370
Cl16 -0.00008 -0.00036 -0.00120
Cl17 0.00071 0.00242 -0.00153
Cl18 0.03365 0.08120 0.03133
Cl19 0.00084 -0.00409 0.00127
Cl20 0.00051 -0.00023 -0.00002
Cl21 -0.00383 -0.00464 -0.00338
Cl22 0.00380 -0.00345 -0.00497
Cl23 0.00079 -0.00006 -0.00013
Cl24 0.00451 -0.00357 -0.00247
Cl25 0.00008 -0.00025 -0.00045
Cl26 -0.00157 0.00001 0.00004
Cl27 -0.00024 0.00039 0.00020
Cl28 -0.00146 0.00064 0.00046
Cl29 0.00017 0.00049 -0.00035
Cl30 -0.00026 -0.00033 0.00019
Cl31 -0.00114 -0.00061 0.00002
Cl32 -0.00183 0.00015 0.00010
Cl33 -0.00025 -0.00027 -0.00002
Cl34 -0.00063 -0.00062 -0.00042
Cl35 -0.00255 -0.00059 0.00422
Cl36 -0.00797 -0.00129 0.00270
Cl37 0.00134 0.00249 0.00064
Cl38 0.00043 -0.00018 -0.00023
Cl39 -0.00025 0.00008 -0.00045
Cl40 -0.00028 -0.00053 -0.00081
Cr1 0.00039 0.00093 -0.00012
Cr2 0.00001 0.00186 -0.00095
Cr3 -0.00460 -0.01567 0.00120
Cr4 0.00034 0.00104 0.00114
Cr5 -0.00113 0.00319 0.00030
Cr6 -0.00022 -0.00091 0.00061
Cr7 -0.00125 -0.00124 0.00189
Cr8 -0.02381 -0.04371 -0.02338
Sn1 -0.00123 -0.00087 0.00099
Sn2 -0.00088 0.00002 0.00190
Sn3 0.00153 0.00083 -0.00049
Sn4 0.00195 -0.00071 -0.00141

Cl18 moved by -0.00358 0.00000 0.01457; energy -94571.973187
Cl1 -0.00092 -0.00067 0.00012
Cl2 0.00093 -0.00193 0.00286
Cl3 0.00048 0.00216 -0.00094
Cl4 -0.00064 0.00014 0.00028
Cl5 0.00011 0.00067 -0.00051
Cl6 0.00114 0.00068 -0.00022
Cl7 0.00031 -0.00024 0.00011
Cl8 0.00145 -0.00002 -0.00015
Cl9 0.00032 -0.00031 0.00060
Cl10 0.00127 0.00004 -0.00013
Cl11 -0.00037 0.00026 0.00009
Cl12 0.00129 -0.00064 -0.00015
Cl13 0.00045 -0.00072 0.00074
Cl14 0.00011 0.00053 0.00101
Cl15 -0.00133 0.00400 0.00888
Cl16 -0.00083 0.00011 0.00100
Cl17 -0.00637 -0.00143 0.00556
Cl18 0.05114 -0.02142 -0.09967
Cl19 0.00023 0.00096 -0.00087
Cl20 0.00051 0.00025 0.00028
Cl21 0.00188 0.00559 0.00040
Cl22 -0.00078 0.00635 0.00589
Cl23 0.00119 -0.00101 0.00075
Cl24 -0.00254 0.00270 -0.00148
Cl25 0.00025 -0.00055 -0.00044
Cl26 -0.00129 -0.00005 0.00028
Cl27 -0.00030 0.00040 0.00019
Cl28 -0.00144 0.00075 0.00013
Cl29 0.00010 0.00062 -0.00044
Cl30 -0.00008 -0.00074 0.00062
Cl31 -0.00149 -0.00076 0.00065
Cl32 -0.00405 0.00008 0.00029
Cl33 0.00003 0.00110 -0.00167
Cl34 -0.00060 -0.00009 0.00001
Cl35 -0.00404 -0.00412 0.00989
Cl36 -0.00284 -0.00401 -0.00417
Cl37 0.00407 0.00017 0.00642
Cl38 -0.00016 0.00036 0.00156
Cl39 -0.00069 -0.00028 0.00043
Cl40 -0.00033 0.00064 0.00005
Cr1 0.00074 0.00105 -0.00208
Cr2 0.00035 -0.00459 0.00129
Cr3 -0.04190 -0.00052 0.04459
Cr4 0.00101 0.00343 -0.00420
Cr5 -0.00107 -0.00232 0.00211
Cr6 0.00013 -0.00047 -0.00100
Cr7 -0.00037 0.00041 -0.00327
Cr8 0.00403 0.01364 0.02402
Sn1 -0.00085 -0.00110 0.00119
Sn2 -0.00161 0.00100 0.00109
Sn3 0.00114 0.00108 -0.00217
Sn4 0.00220 -0.00119 0.00019

Cl18 moved by 0.00358 0.00000 -0.01457; energy -94571.973204
Cl1 -0.00089 0.00037 -0.00018
Cl2 0.00094 0.00123 -0.00247
Cl3 0.00136 -0.00179 0.00105
Cl4 -0.00121 0.00062 -0.00078
Cl5 0.00039 0.00016 0.00011
Cl6 0.00124 0.00061 -0.00016
Cl7 0.00019 -0.00060 -0.00052
Cl8 0.00141 0.00000 -0.00013
Cl9 -0.00082 -0.00052 -0.00020
Cl10 0.00158 -0.00001 -0.00014
Cl11 0.00006 0.00075 0.00066
Cl12 0.00110 -0.00066 -0.00024
Cl13 0.00079 -0.00003 -0.00038
Cl14 0.00022 0.00008 0.00061
Cl15 0.00010 -0.00345 -0.00955
Cl16 0.00050 -0.00071 -0.00260
Cl17 0.00579 0.00120 -0.00590
Cl18 -0.04808 0.02185 0.09718
Cl19 0.00022 -0.00078 0.00130
Cl20 0.00044 -0.00013 0.00004
Cl21 -0.00371 -0.00533 -0.00044
Cl22 0.00256 -0.00543 -0.00519
Cl23 0.00062 0.00070 -0.00069
Cl24 0.00074 -0.00347 0.00093
Cl25 0.00006 -0.00046 -0.00031
Cl26 -0.00157 0.00002 -0.00001
Cl27 -0.00021 0.00043 0.00022
Cl28 -0.00094 0.00055 0.00025
Cl29 0.00022 0.00038 -0.00031
Cl30 -0.00024 -0.00026 0.00013
Cl31 -0.00089 -0.00053 -0.00026
Cl32 0.00124 -0.00006 -0.00002
Cl33 -0.00035 -0.00049 0.00005
Cl34 -0.00064 -0.00066 -0.00039
Cl35 0.00425 0.00338 -0.00800
Cl36 0.00416 0.00481 0.00451
Cl37 -0.00322 -0.00031 -0.00618
Cl38 0.00061 -0.00055 -0.00112
Cl39 -0.00026 0.00040 -0.00075
Cl40 -0.00012 -0.00044 -0.00047
Cr1 0.00116 0.00001 0.00036
Cr2 -0.00036 0.00132 -0.00131
Cr3 0.04040 -0.00028 -0.04360
Cr4 -0.00102 -0.00016 0.00417
Cr5 -0.00083 0.00337 -0.00038
Cr6 -0.00012 -0.00164 0.00101
Cr7 -0.00152 -0.00148 0.00496
Cr8 -0.00449 -0.01223 -0.02458
Sn1 -0.00155 -0.00083 0.00092
Sn2 -0.00079 0.00092 0.00105
Sn3 0.00126 0.00085 0.00005
Sn4 0.00021 -0.00073 -0.00232

Cl18 moved by 0.01381 -0.00585 -0.00003; energy -94571.973359
Cl1 -0.00099 0.00011 -0.00018
Cl2 0.00030 -0.00001 -0.00041
Cl3 -0.00165 -0.00553 -0.00237
Cl4 -0.00117 0.00037 -0.00061
Cl5 0.00042 0.00021 0.00002
Cl6 0.00131 0.00065 -0.00025
Cl7 0.00028 -0.00046 -0.00028
Cl8 0.00158 -0.00008 -0.00005
Cl9 0.00050 -0.00040 0.00101
Cl10 0.00169 0.00002 -0.00010
Cl11 0.00006 0.00077 0.00061
Cl12 0.00111 -0.00067 -0.00011
Cl13 0.00060 -0.00012 -0.00012
Cl14 0.00014 0.00020 0.00068
Cl15 -0.00147 -0.00210 -0.00548
Cl16 -0.00033 -0.00040 -0.00156
Cl17 0.00247 0.00165 -0.00589
Cl18 -0.09183 0.00062 0.03184
Cl19 -0.00034 -0.00105 0.00045
Cl20 0.00029 -0.00009 0.00007
Cl21 -0.00297 0.00116 0.00009
Cl22 -0.00002 -0.00182 -0.00140
Cl23 0.00064 0.00026 -0.00034
Cl24 0.00621 -0.00568 -0.00269
Cl25 0.00008 -0.00049 -0.00033
Cl26 -0.00141 0.00002 0.00010
Cl27 -0.00017 0.00047 0.00023
Cl28 -0.00081 0.00056 0.00009
Cl29 0.00025 0.00041 -0.00032
Cl30 -0.00017 -0.00039 0.00030
Cl31 -0.00099 -0.00057 -0.00005
Cl32 0.00188 0.00010 -0.00047
Cl33 -0.00046 0.00000 -0.00037
Cl34 -0.00071 -0.00058 -0.00033
Cl35 -0.00236 0.00085 0.00098
Cl36 0.00902 0.00740 0.00072
Cl37 0.00303 0.00170 0.00429
Cl38 0.00025 -0.00032 -0.00033
Cl39 -0.00042 0.00028 -0.00049
Cl40 -0.00048 -0.00012 -0.00063
Cr1 0.00145 0.00003 -0.00002
Cr2 0.00152 -0.00071 0.00104
Cr3 0.05024 -0.00414 -0.02850
Cr4 0.00134 -0.00004 0.00181
Cr5 0.00037 0.00218 0.00054
Cr6 0.00016 -0.00133 0.00057
Cr7 0.00010 -0.00067 0.00272
Cr8 0.02358 0.00737 0.00674
Sn1 -0.00184 -0.00094 0.00099
Sn2 -0.00131 0.00136 0.00043
Sn3 0.00100 0.00080 -0.00066
Sn4 0.00003 -0.00086 -0.00199

Cl18 moved by -0.01381 0.00585 0.00003; energy -94571.973361
Cl1 -0.00082 -0.00041 0.00012
Cl2 0.00155 -0.00077 0.00093
Cl3 0.00342 0.00578 0.00241
Cl4 -0.00068 0.00040 0.00012
Cl5 0.00009 0.00062 -0.00042
Cl6 0.00107 0.00065 -0.00013
Cl7 0.00022 -0.00037 -0.00012
Cl8 0.00129 0.00005 -0.00022
Cl9 -0.00098 -0.00043 -0.00058
Cl10 0.00117 0.00000 -0.00017
Cl11 -0.00037 0.00024 0.00014
Cl12 0.00127 -0.00063 -0.00026
Cl13 0.00065 -0.00063 0.00049
Cl14 0.00019 0.00040 0.00093
Cl15 0.00019 0.00283 0.00505
Cl16 0.00000 -0.00021 -0.00005
Cl17 -0.00296 -0.00188 0.00554
Cl18 0.09314 -0.00069 -0.03452
Cl19 0.00079 0.00125 -0.00002
Cl20 0.00066 0.00021 0.00025
Cl21 0.00117 -0.00084 -0.00015
Cl22 0.00189 0.00259 0.00188
Cl23 0.00117 -0.00056 0.00040
Cl24 -0.00837 0.00510 0.00229
Cl25 0.00023 -0.00052 -0.00042
Cl26 -0.00144 -0.00004 0.00017
Cl27 -0.00034 0.00037 0.00018
Cl28 -0.00156 0.00073 0.00029
Cl29 0.00007 0.00059 -0.00043
Cl30 -0.00015 -0.00062 0.00045
Cl31 -0.00139 -0.00073 0.00043
Cl32 -0.00461 -0.00006 0.00071
Cl33 0.00014 0.00060 -0.00125
Cl34 -0.00053 -0.00018 -0.00005
Cl35 0.00274 -0.00144 0.00057
Cl36 -0.00791 -0.00680 -0.00030
Cl37 -0.00213 -0.00184 -0.00406
Cl38 0.00019 0.00012 0.00076
Cl39 -0.00053 -0.00016 0.00017
Cl40 0.00003 0.00032 0.00020
Cr1 0.00045 0.00103 -0.00169
Cr2 -0.00151 -0.00256 -0.00102
Cr3 -0.05051 0.00302 0.02906
Cr4 -0.00136 0.00331 -0.00182
Cr5 -0.00227 -0.00111 0.00119
Cr6 -0.00015 -0.00078 -0.00057
Cr7 -0.00197 -0.00040 -0.00104
Cr8 -0.02331 -0.00524 -0.00663
Sn1 -0.00056 -0.00099 0.00112
Sn2 -0.00110 0.00058 0.00167
Sn3 0.00140 0.00112 -0.00147
Sn4 0.00235 -0.00107 -0.00014

Cr1 moved by 0.00000 0.01500 0.00000; energy -94571.972291
Cl1 -0.00177 -0.00318 0.00018
Cl2 -0.02064 0.04024 -0.02411
Cl3 0.00179 -0.00267 -0.00011
Cl4 0.02029 0.04010 0.02331
Cl5 0.00072 -0.00003 0.00022
Cl6 0.00015 0.00084 -0.00037
Cl7 -0.00021 -0.00141 -0.00077
Cl8 0.00170 -0.00063 -0.00003
Cl9 -0.00028 -0.00044 0.00016
Cl10 0.00087 0.00004 -0.00015
Cl11 0.00034 0.00083 0.00065
Cl12 0.00132 -0.00075 -0.00042
Cl13 -0.02658 0.04698 -0.02125
Cl14 0.02549 0.04516 0.02207
Cl15 -0.00009 -0.00309 0.00294
Cl16 -0.00070 -0.00369 -0.00392
Cl17 0.00048 -0.00050 -0.00054
Cl18 -0.00118 -0.00046 0.00020
Cl19 0.00007 0.00070 -0.00069
Cl20 0.00062 0.00077 0.00118
Cl21 -0.00096 -0.00229 -0.00058
Cl22 0.00091 0.00154 0.00028
Cl23 0.00095 -0.00266 0.00058
Cl24 -0.00092 0.00078 -0.00028
Cl25 0.00024 -0.00064 -0.00042
Cl26 -0.00175 -0.00031 -0.00003
Cl27 -0.00067 0.00119 0.00068
Cl28 -0.00082 0.00054 0.00002
Cl29 -0.00076 0.00041 -0.00038
Cl30 -0.00021 -0.00151 0.00074
Cl31 -0.00148 -0.00099 0.00016
Cl32 0.00011 0.00014 0.00034
Cl33 0.00145 0.00085 -0.00212
Cl34 -0.00221 0.00022 0.00136
Cl35 0.00054 -0.00047 0.00036
Cl36 0.00024 0.00021 0.00066
Cl37 -0.00018 -0.00272 0.00292
Cl38 0.00071 -0.00278 -0.00253
Cl39 -0.00321 0.01528 -0.00050
Cl40 0.00308 0.01543 0.00004
Cr1 0.00180 -0.22825 0.00053
Cr2 -0.01239 0.00004 0.01374
Cr3 0.00095 -0.00189 -0.00086
Cr4 -0.00074 0.00800 0.00301
Cr5 -0.00097 -0.00093 0.00075
Cr6 0.01222 0.00086 -0.01448
Cr7 -0.00057 0.03163 0.00086
Cr8 0.00074 0.00720 -0.00298
Sn1 0.00242 -0.00211 0.00057
Sn2 -0.00144 0.00169 0.00137
Sn3 0.00229 0.00353 -0.00063
Sn4 -0.00176 -0.00082 -0.00174

Cr1 moved by 0.00000 -0.01500 0.00000; energy -94571.972267
Cl1 -0.00004 0.00290 -0.00025
Cl2 0.02419 -0.04351 0.02640
Cl3 0.00002 0.00298 0.00017
Cl4 -0.02384 -0.04175 -0.02554
Cl5 -0.00022 0.00086 -0.00062
Cl6 0.00222 0.00045 -0.00001
Cl7 0.00072 0.00058 0.00036
Cl8 0.00119 0.00060 -0.00023
Cl9 -0.00022 -0.00040 0.00024
Cl10 0.00199 -0.00002 -0.00012
Cl11 -0.00065 0.00018 0.00009
Cl12 0.00106 -0.00055 0.00004
Cl13 0.02632 -0.04573 0.01966
Cl14 -0.02375 -0.04276 -0.01859
Cl15 -0.00115 0.00382 -0.00330
Cl16 0.00038 0.00307 0.00230
Cl17 -0.00093 0.00030 0.00011
Cl18 0.00023 0.00034 -0.00053
Cl19 0.00040 -0.00050 0.00111
Cl20 0.00031 -0.00065 -0.00084
Cl21 -0.00086 0.00259 0.00049
Cl22 0.00094 -0.00077 0.00022
Cl23 0.00087 0.00237 -0.00050
Cl24 -0.00093 -0.00155 -0.00022
Cl25 0.00007 -0.00037 -0.00033
Cl26 -0.00110 0.00029 0.00030
Cl27 0.00016 -0.00035 -0.00027
Cl28 -0.00157 0.00076 0.00036
Cl29 0.00108 0.00059 -0.00037
Cl30 -0.00011 0.00051 0.00001
Cl31 -0.00090 -0.00031 0.00022
Cl32 -0.00298 -0.00011 -0.00007
Cl33 -0.00178 -0.00025 0.00052
Cl34 0.00098 -0.00097 -0.00175
Cl35 -0.00022 -0.00014 0.00126
Cl36 0.00100 0.00054 -0.00029
Cl37 0.00113 0.00261 -0.00261
Cl38 -0.00026 0.00259 0.00297
Cl39 0.00191 -0.01517 0.00051
Cl40 -0.00316 -0.01524 -0.00081
Cr1 0.00018 0.23095 -0.00220
Cr2 0.01239 -0.00334 -0.01364
Cr3 0.00094 0.00084 -0.00084
Cr4 0.00072 -0.00475 -0.00302
Cr5 -0.00093 0.00200 0.00095
Cr6 -0.01221 -0.00301 0.01437
Cr7 -0.00133 -0.03317 0.00085
Cr8 -0.00073 -0.00508 0.00300
Sn1 -0.00481 0.00019 0.00155
Sn2 -0.00098 0.00024 0.00074
Sn3 0.00010 -0.00161 -0.00149
Sn4 0.00417 -0.00111 -0.00039

Cr1 moved by -0.00358 0.00000 0.01457; energy -94571.972264
Cl1 -0.00197 0.00304 -0.00136
Cl2 0.01343 -0.01601 0.03065
Cl3 -0.00016 -0.00304 -0.00133
Cl4 0.01133 0.01526 0.02996
Cl5 0.00024 0.00093 -0.00102
Cl6 0.00067 0.00073 -0.00010
Cl7 0.00017 -0.00022 0.00015
Cl8 0.00062 0.00020 -0.00030
Cl9 -0.00044 -0.00011 -0.00025
Cl10 0.00144 0.00015 0.00007
Cl11 -0.00023 -0.00004 -0.00018
Cl12 0.00094 -0.00058 -0.00012
Cl13 0.00850 -0.01736 0.02548
Cl14 0.00847 0.01797 0.02670
Cl15 0.00035 -0.00057 0.00133
Cl16 0.00090 0.00061 0.00069
Cl17 0.00016 0.00074 -0.00132
Cl18 -0.00008 -0.00090 -0.00123
Cl19 0.00150 0.00110 -0.00372
Cl20 0.00172 -0.00102 -0.00379
Cl21 -0.00055 -0.00243 -0.00043
Cl22 0.00024 0.00034 -0.00102
Cl23 0.00120 0.00244 -0.00044
Cl24 -0.00164 -0.00032 -0.00151
Cl25 -0.00016 -0.00069 -0.00069
Cl26 -0.00025 0.00022 0.00073
Cl27 -0.00049 0.00110 0.00103
Cl28 -0.00026 0.00034 -0.00120
Cl29 -0.00059 0.00047 -0.00020
Cl30 0.00000 -0.00038 0.00046
Cl31 -0.00073 -0.00051 -0.00011
Cl32 -0.00159 -0.00011 -0.00018
Cl33 0.00111 0.00131 -0.00483
Cl34 0.00060 -0.00143 -0.00434
Cl35 0.00045 0.00037 -0.00018
Cl36 0.00090 -0.00031 -0.00082
Cl37 -0.00001 -0.00054 0.00131
Cl38 -0.00027 0.00044 0.00144
Cl39 -0.04355 0.00369 0.04162
Cl40 -0.04740 -0.00353 0.04476
Cr1 0.05569 0.00081 -0.22375
Cr2 -0.00046 0.01510 0.02220
Cr3 0.00086 -0.00052 0.00283
Cr4 -0.00022 -0.00152 0.00136
Cr5 -0.00326 0.00062 0.00994
Cr6 0.00003 -0.01757 0.02207
Cr7 -0.00838 -0.00059 -0.01354
Cr8 -0.00019 0.00414 0.00128
Sn1 0.00070 -0.00218 -0.00009
Sn2 0.00041 0.00061 0.00197
Sn3 -0.00055 0.00042 -0.00180
Sn4 0.00078 -0.00068 0.00183

Cr1 moved by 0.00358 0.00000 -0.01457; energy -94571.972296
Cl1 0.00016 -0.00333 0.00129
Cl2 -0.01121 0.01481 -0.03006
Cl3 0.00197 0.00334 0.00140
Cl4 -0.01355 -0.01491 -0.03054
Cl5 0.00026 -0.00010 0.00062
Cl6 0.00171 0.00057 -0.00028
Cl7 0.00033 -0.00061 -0.00056
Cl8 0.00224 -0.00022 0.00002
Cl9 -0.00006 -0.00072 0.00066
Cl10 0.00142 -0.00012 -0.00034
Cl11 -0.00007 0.00105 0.00093
Cl12 0.00145 -0.00072 -0.00026
Cl13 -0.00770 0.01732 -0.02555
Cl14 -0.00765 -0.01662 -0.02458
Cl15 -0.00160 0.00129 -0.00169
Cl16 -0.00122 -0.00123 -0.00231
Cl17 -0.00061 -0.00093 0.00088
Cl18 -0.00086 0.00078 0.00091
Cl19 -0.00104 -0.00091 0.00415
Cl20 -0.00078 0.00113 0.00411
Cl21 -0.00127 0.00271 0.00036
Cl22 0.00162 0.00043 0.00152
Cl23 0.00062 -0.00275 0.00051
Cl24 -0.00021 -0.00044 0.00100
Cl25 0.00047 -0.00032 -0.00006
Cl26 -0.00262 -0.00025 -0.00046
Cl27 -0.00002 -0.00027 -0.00063
Cl28 -0.00212 0.00096 0.00157
Cl29 0.00091 0.00053 -0.00055
Cl30 -0.00032 -0.00063 0.00029
Cl31 -0.00165 -0.00078 0.00049
Cl32 -0.00127 0.00013 0.00045
Cl33 -0.00143 -0.00070 0.00323
Cl34 -0.00184 0.00068 0.00395
Cl35 -0.00013 -0.00097 0.00179
Cl36 0.00034 0.00106 0.00119
Cl37 0.00095 0.00043 -0.00100
Cl38 0.00072 -0.00062 -0.00100
Cl39 0.04607 -0.00324 -0.04477
Cl40 0.04346 0.00401 -0.04235
Cr1 -0.05381 -0.00146 0.22195
Cr2 0.00038 -0.01811 -0.02195
Cr3 0.00103 -0.00054 -0.00454
Cr4 0.00019 0.00477 -0.00136
Cr5 0.00136 0.00043 -0.00823
Cr6 0.00005 0.01570 -0.02231
Cr7 0.00648 -0.00042 0.01525
Cr8 0.00021 -0.00203 -0.00128
Sn1 -0.00311 0.00026 0.00222
Sn2 -0.00281 0.00132 0.00015
Sn3 0.00296 0.00150 -0.00032
Sn4 0.00161 -0.00125 -0.00394

Cr1 moved by 0.01381 -0.00585 -0.00003; energy -94571.972378
Cl1 0.00121 0.00014 0.00019
Cl2 0.04008 -0.03546 0.03013
Cl3 0.00244 0.00217 0.00037
Cl4 0.02057 0.00176 0.00950
Cl5 -0.00020 0.00065 -0.00031
Cl6 0.00136 0.00041 -0.00053
Cl7 0.00016 -0.00037 -0.00028
Cl8 0.00029 0.00039 -0.00025
Cl9 -0.00056 -0.00009 -0.00004
Cl10 0.00078 -0.00025 -0.00048
Cl11 -0.00057 0.00061 0.00038
Cl12 0.00066 -0.00054 0.00013
Cl13 0.04259 -0.03963 0.01930
Cl14 0.02276 0.00400 0.00505
Cl15 0.00062 0.00164 -0.00072
Cl16 0.00156 0.00096 0.00107
Cl17 0.00024 -0.00047 -0.00006
Cl18 0.00052 0.00061 -0.00033
Cl19 0.00147 -0.00046 0.00145
Cl20 0.00157 0.00007 0.00061
Cl21 0.00035 0.00191 0.00079
Cl22 0.00156 0.00019 0.00101
Cl23 0.00221 0.00001 0.00041
Cl24 -0.00029 -0.00111 0.00050
Cl25 -0.00029 -0.00080 -0.00058
Cl26 -0.00237 -0.00005 -0.00035
Cl27 -0.00089 -0.00068 -0.00079
Cl28 -0.00203 0.00088 0.00118
Cl29 0.00026 0.00027 -0.00060
Cl30 -0.00045 0.00031 -0.00008
Cl31 -0.00146 -0.00058 0.00018
Cl32 -0.00279 -0.00004 0.00008
Cl33 0.00034 0.00041 0.00092
Cl34 0.00107 -0.00090 0.00037
Cl35 0.00023 -0.00044 0.00117
Cl36 0.00097 0.00065 0.00017
Cl37 0.00213 0.00082 -0.00069
Cl38 0.00150 0.00109 0.00151
Cl39 0.05420 -0.01102 -0.02714
Cl40 0.05061 -0.00007 -0.02565
Cr1 -0.19716 0.09096 0.00210
Cr2 -0.01170 -0.01369 -0.00988
Cr3 -0.00076 0.00000 -0.00135
Cr4 -0.00206 -0.00013 -0.00198
Cr5 -0.00259 0.00112 -0.00171
Cr6 -0.02095 0.00951 0.00141
Cr7 -0.01339 -0.01284 -0.00917
Cr8 -0.00257 -0.00204 0.00037
Sn1 -0.00031 0.00118 0.00312
Sn2 0.00134 0.00049 0.00142
Sn3 0.00315 0.00006 -0.00014
Sn4 0.00458 -0.00163 -0.00175

Cr1 moved by -0.01381 0.00585 0.00003; energy -94571.972358
Cl1 -0.00302 -0.00043 -0.00025
Cl2 -0.03688 0.03220 -0.02783
Cl3 -0.00063 -0.00185 -0.00031
Cl4 -0.02222 -0.00079 -0.00989
Cl5 0.00070 0.00018 -0.00009
Cl6 0.00102 0.00088 0.00015
Cl7 0.00034 -0.00046 -0.00013
Cl8 0.00259 -0.00042 -0.00002
Cl9 0.00005 -0.00074 0.00045
Cl10 0.00207 0.00027 0.00021
Cl11 0.00026 0.00040 0.00037
Cl12 0.00172 -0.00076 -0.00051
Cl13 -0.04258 0.04104 -0.02073
Cl14 -0.02262 -0.00356 -0.00363
Cl15 -0.00187 -0.00091 0.00036
Cl16 -0.00189 -0.00158 -0.00269
Cl17 -0.00069 0.00027 -0.00037
Cl18 -0.00146 -0.00073 0.00000
Cl19 -0.00103 0.00066 -0.00102
Cl20 -0.00062 0.00005 -0.00027
Cl21 -0.00217 -0.00162 -0.00087
Cl22 0.00029 0.00057 -0.00050
Cl23 -0.00040 -0.00032 -0.00034
Cl24 -0.00156 0.00035 -0.00101
Cl25 0.00060 -0.00021 -0.00017
Cl26 -0.00048 0.00002 0.00063
Cl27 0.00037 0.00149 0.00118
Cl28 -0.00036 0.00042 -0.00080
Cl29 0.00007 0.00073 -0.00015
Cl30 0.00013 -0.00132 0.00083
Cl31 -0.00092 -0.00071 0.00020
Cl32 -0.00008 0.00006 0.00019
Cl33 -0.00066 0.00020 -0.00252
Cl34 -0.00231 0.00015 -0.00075
Cl35 0.00009 -0.00016 0.00045
Cl36 0.00027 0.00010 0.00020
Cl37 -0.00117 -0.00093 0.00101
Cl38 -0.00104 -0.00128 -0.00107
Cl39 -0.05301 0.01136 0.02478
Cl40 -0.05339 0.00026 0.02756
Cr1 0.19916 -0.08976 -0.00414
Cr2 0.01173 0.01041 0.00993
Cr3 0.00265 -0.00106 -0.00035
Cr4 0.00204 0.00338 0.00198
Cr5 0.00069 -0.00006 0.00342
Cr6 0.02094 -0.01166 -0.00136
Cr7 0.01144 0.01176 0.01090
Cr8 0.00258 0.00415 -0.00036
Sn1 -0.00209 -0.00307 -0.00099
Sn2 -0.00375 0.00143 0.00070
Sn3 -0.00075 0.00186 -0.00199
Sn4 -0.00218 -0.00030 -0.00037

Cr2 moved by 0.01381 -0.00585 -0.00003; energy -94571.972410
Cl1 -0.00022 -0.00036 0.00073
Cl2 0.00226 0.00143 0.00105
Cl3 0.02241 0.00101 0.00939
Cl4 0.00058 0.00241 0.00011
Cl5 -0.00039 0.00005 0.00001
Cl6 -0.00029 0.00053 0.00055
Cl7 0.00007 -0.00025 -0.00024
Cl8 0.00136 -0.00007 -0.00018
Cl9 -0.00026 -0.00051 0.00025
Cl10 0.00000 -0.00012 -0.00029
Cl11 -0.00090 0.00054 0.00036
Cl12 0.00118 -0.00072 -0.00025
Cl13 0.00185 -0.00091 0.00139
Cl14 0.05121 0.00002 -0.02505
Cl15 0.00099 0.00130 -0.00111
Cl16 0.00084 0.00035 -0.00089
Cl17 -0.00012 -0.00025 0.00018
Cl18 0.00123 0.00131 0.00178
Cl19 0.04299 -0.03994 0.02134
Cl20 0.00230 -0.00047 0.00086
Cl21 0.03725 -0.03165 0.02772
Cl22 0.00311 0.00065 0.00047
Cl23 0.00157 -0.00084 0.00079
Cl24 0.00032 -0.00024 0.00011
Cl25 0.00013 -0.00067 -0.00034
Cl26 -0.00204 0.00007 -0.00007
Cl27 -0.00099 0.00072 0.00042
Cl28 -0.00251 0.00056 0.00051
Cl29 -0.00079 0.00020 -0.00037
Cl30 -0.00053 0.00023 -0.00006
Cl31 -0.00128 -0.00052 0.00001
Cl32 -0.00249 0.00004 -0.00002
Cl33 0.05067 -0.01102 -0.02434
Cl34 0.00049 -0.00034 0.00021
Cl35 0.00064 -0.00066 0.00096
Cl36 0.00177 0.00157 0.00142
Cl37 0.00181 0.00130 -0.00037
Cl38 0.00062 0.00020 0.00022
Cl39 0.00013 0.00014 0.00167
Cl40 0.02208 0.00407 0.00422
Cr1 -0.01080 -0.01155 -0.01087
Cr2 -0.19403 0.08738 0.00113
Cr3 -0.00108 -0.00233 -0.00281
Cr4 -0.00178 0.00215 -0.00058
Cr5 -0.02231 0.01132 0.00182
Cr6 -0.00177 -0.00049 -0.00266
Cr7 -0.00360 -0.00369 0.00127
Cr8 -0.01258 -0.01159 -0.01021
Sn1 0.00381 -0.00088 0.00025
Sn2 -0.00092 0.00134 0.00119
Sn3 0.00251 -0.00016 -0.00023
Sn4 0.00552 -0.00068 -0.00146

Cr2 moved by -0.01381 0.00585 0.00003; energy -94571.972390
Cl1 -0.00159 0.00006 -0.00080
Cl2 -0.00040 -0.00219 -0.00054
Cl3 -0.02080 -0.00093 -0.00944
Cl4 -0.00243 -0.00167 -0.00061
Cl5 0.00089 0.00079 -0.00042
Cl6 0.00265 0.00076 -0.00092
Cl7 0.00044 -0.00059 -0.00016
Cl8 0.00151 0.00005 -0.00009
Cl9 -0.00024 -0.00033 0.00016
Cl10 0.00285 0.00014 0.00002
Cl11 0.00059 0.00047 0.00038
Cl12 0.00121 -0.00058 -0.00013
Cl13 -0.00060 0.00017 -0.00101
Cl14 -0.04854 0.00055 0.02440
Cl15 -0.00225 -0.00056 0.00075
Cl16 -0.00117 -0.00095 -0.00072
Cl17 -0.00033 0.00005 -0.00062
Cl18 -0.00218 -0.00142 -0.00210
Cl19 -0.04133 0.03807 -0.01911
Cl20 -0.00136 0.00060 -0.00053
Cl21 -0.04048 0.03446 -0.02958
Cl22 -0.00125 0.00011 0.00004
Cl23 0.00024 0.00054 -0.00072
Cl24 -0.00217 -0.00052 -0.00063
Cl25 0.00018 -0.00034 -0.00041
Cl26 -0.00081 -0.00009 0.00034
Cl27 0.00048 0.00011 -0.00001
Cl28 0.00014 0.00074 -0.00013
Cl29 0.00111 0.00080 -0.00037
Cl30 0.00022 -0.00124 0.00081
Cl31 -0.00110 -0.00077 0.00037
Cl32 -0.00037 -0.00002 0.00029
Cl33 -0.05317 0.01142 0.02472
Cl34 -0.00173 -0.00041 -0.00060
Cl35 -0.00032 0.00006 0.00066
Cl36 -0.00054 -0.00084 -0.00105
Cl37 -0.00085 -0.00141 0.00068
Cl38 -0.00018 -0.00040 0.00021
Cl39 -0.00108 -0.00003 -0.00201
Cl40 -0.02233 -0.00369 -0.00443
Cr1 0.01267 0.01263 0.00911
Cr2 0.19405 -0.09092 -0.00085
Cr3 0.00299 0.00129 0.00111
Cr4 0.00178 0.00111 0.00058
Cr5 0.02043 -0.01023 -0.00016
Cr6 0.00177 -0.00163 0.00266
Cr7 0.00169 0.00264 0.00043
Cr8 0.01262 0.01373 0.01018
Sn1 -0.00619 -0.00104 0.00183
Sn2 -0.00148 0.00059 0.00092
Sn3 -0.00011 0.00208 -0.00189
Sn4 -0.00312 -0.00125 -0.00064

Cr2 moved by -0.00358 0.00000 0.01457; energy -94571.972312
Cl1 -0.00155 -0.00018 -0.00119
Cl2 0.00126 -0.00298 -0.00014
Cl3 0.01324 0.01548 0.03015
Cl4 -0.00199 -0.00273 -0.00163
Cl5 0.00105 0.00035 0.00039
Cl6 0.00132 0.00047 0.00163
Cl7 0.00014 -0.00066 -0.00067
Cl8 0.00093 0.00003 -0.00043
Cl9 -0.00036 -0.00017 -0.00026
Cl10 0.00182 -0.00001 0.00028
Cl11 0.00096 0.00041 0.00107
Cl12 0.00127 -0.00072 -0.00070
Cl13 0.00197 0.00063 -0.00368
Cl14 -0.04020 -0.00359 0.04102
Cl15 -0.00105 -0.00013 0.00094
Cl16 0.00019 -0.00112 -0.00181
Cl17 0.00007 0.00053 -0.00119
Cl18 0.00062 0.00088 0.00133
Cl19 0.00894 -0.01762 0.02635
Cl20 0.00161 -0.00094 -0.00399
Cl21 0.01107 -0.01478 0.03001
Cl22 -0.00014 0.00349 -0.00112
Cl23 0.00026 -0.00012 -0.00112
Cl24 -0.00060 0.00223 -0.00065
Cl25 -0.00003 -0.00088 -0.00082
Cl26 -0.00193 -0.00005 -0.00016
Cl27 0.00054 0.00048 0.00079
Cl28 -0.00105 0.00083 0.00201
Cl29 0.00127 0.00060 0.00032
Cl30 -0.00035 -0.00012 -0.00007
Cl31 -0.00111 -0.00058 -0.00032
Cl32 -0.00104 0.00003 0.00055
Cl33 -0.04389 0.00390 0.04211
Cl34 0.00073 -0.00136 -0.00405
Cl35 0.00052 0.00051 -0.00019
Cl36 0.00018 0.00087 0.00131
Cl37 0.00157 -0.00098 0.00164
Cl38 0.00052 -0.00073 -0.00076
Cl39 0.00066 0.00107 -0.00432
Cl40 0.00800 0.01708 0.02542
Cr1 0.00051 0.01666 0.02109
Cr2 0.05096 -0.00074 -0.21934
Cr3 0.00072 -0.00362 0.00050
Cr4 -0.00015 0.00163 0.00337
Cr5 -0.00147 -0.01585 0.02304
Cr6 -0.00233 -0.00106 0.00899
Cr7 -0.00119 0.00258 0.00221
Cr8 -0.00756 0.00103 -0.01410
Sn1 -0.00450 -0.00075 -0.00267
Sn2 -0.00035 0.00113 0.00288
Sn3 0.00205 0.00080 0.00076
Sn4 -0.00211 -0.00118 -0.00479

Cr6 moved by 0.01381 -0.00585 -0.00003; energy -94571.972392
Cl1 0.03722 -0.03179 0.02758
Cl2 0.00297 -0.00016 0.00052
Cl3 0.00156 -0.00060 0.00088
Cl4 0.00026 0.00059 0.00011
Cl5 0.00029 0.00014 -0.00013
Cl6 0.00115 0.00057 -0.00023
Cl7 -0.00031 -0.00041 -0.00029
Cl8 0.00012 0.00025 -0.00051
Cl9 -0.00057 -0.00040 0.00001
Cl10 0.00108 -0.00013 -0.00030
Cl11 -0.00032 -0.00009 -0.00004
Cl12 0.00092 -0.00069 -0.00020
Cl13 0.05256 -0.01223 -0.02574
Cl14 0.00140 0.00032 0.00121
Cl15 -0.00016 0.00001 -0.00010
Cl16 0.00094 0.00088 0.00043
Cl17 0.00106 0.00122 -0.00070
Cl18 -0.00009 0.00021 -0.00018
Cl19 0.00078 0.00021 0.00196
Cl20 0.02307 0.00423 0.00459
Cl21 -0.00025 -0.00005 0.00075
Cl22 0.00215 0.00213 0.00102
Cl23 0.02246 0.00090 0.00949
Cl24 0.00048 0.00163 0.00010
Cl25 -0.00038 -0.00162 -0.00102
Cl26 -0.00345 -0.00045 -0.00045
Cl27 -0.00049 0.00006 -0.00026
Cl28 -0.00113 0.00054 0.00011
Cl29 0.00010 0.00027 -0.00045
Cl30 -0.00105 0.00051 -0.00014
Cl31 -0.00227 -0.00062 0.00082
Cl32 -0.00175 -0.00008 -0.00002
Cl33 0.00116 -0.00018 0.00037
Cl34 0.05113 -0.00041 -0.02846
Cl35 0.00184 0.00054 -0.00006
Cl36 0.00164 0.00102 -0.00001
Cl37 0.00058 -0.00021 0.00054
Cl38 0.00196 0.00127 0.00219
Cl39 0.04256 -0.03935 0.02037
Cl40 0.00155 -0.00044 0.00048
Cr1 -0.02002 0.01106 0.00061
Cr2 -0.00177 -0.00107 -0.00266
Cr3 -0.00164 -0.00361 -0.00044
Cr4 -0.01258 -0.01102 -0.01025
Cr5 -0.01234 -0.01149 -0.00870
Cr6 -0.19645 0.08707 0.00545
Cr7 -0.00293 -0.00224 -0.00106
Cr8 -0.00182 0.00163 -0.00048
Sn1 -0.00047 -0.00015 0.00187
Sn2 0.00139 0.00196 0.00229
Sn3 0.00611 0.00016 -0.00045
Sn4 0.00173 0.00008 -0.00041

Cr6 moved by -0.01381 0.00585 0.00003; energy -94571.972379
Cl1 -0.04045 0.03401 -0.02944
Cl2 -0.00112 -0.00062 -0.00002
Cl3 0.00025 0.00089 -0.00081
Cl4 -0.00211 0.00019 -0.00062
Cl5 0.00021 0.00069 -0.00028
Cl6 0.00123 0.00072 -0.00015
Cl7 0.00081 -0.00043 -0.00012
Cl8 0.00276 -0.00027 0.00023
Cl9 0.00007 -0.00043 0.00040
Cl10 0.00178 0.00015 0.00003
Cl11 0.00001 0.00110 0.00080
Cl12 0.00147 -0.00061 -0.00019
Cl13 -0.05340 0.01130 0.02817
Cl14 -0.00107 0.00029 0.00039
Cl15 -0.00109 0.00073 -0.00026
Cl16 -0.00129 -0.00150 -0.00205
Cl17 -0.00151 -0.00141 0.00027
Cl18 -0.00086 -0.00033 -0.00014
Cl19 -0.00034 -0.00001 -0.00154
Cl20 -0.02194 -0.00395 -0.00406
Cl21 -0.00156 0.00035 -0.00082
Cl22 -0.00028 -0.00136 -0.00051
Cl23 -0.02084 -0.00140 -0.00954
Cl24 -0.00234 -0.00241 -0.00061
Cl25 0.00069 0.00061 0.00027
Cl26 0.00057 0.00043 0.00072
Cl27 -0.00002 0.00078 0.00067
Cl28 -0.00126 0.00076 0.00027
Cl29 0.00022 0.00074 -0.00030
Cl30 0.00074 -0.00151 0.00089
Cl31 -0.00012 -0.00067 -0.00044
Cl32 -0.00112 0.00010 0.00029
Cl33 -0.00147 0.00078 -0.00198
Cl34 -0.05015 -0.00033 0.02579
Cl35 -0.00152 -0.00115 0.00167
Cl36 -0.00041 -0.00028 0.00040
Cl37 0.00037 0.00008 -0.00022
Cl38 -0.00151 -0.00145 -0.00175
Cl39 -0.04225 0.03737 -0.01888
Cl40 -0.00200 0.00065 -0.00090
Cr1 0.02192 -0.00997 -0.00237
Cr2 0.00177 -0.00220 0.00266
Cr3 0.00352 0.00256 -0.00127
Cr4 0.01262 0.01430 0.01022
Cr5 0.01042 0.01257 0.01036
Cr6 0.19647 -0.08946 -0.00519
Cr7 0.00105 0.00119 0.00278
Cr8 0.00181 0.00048 0.00047
Sn1 -0.00193 -0.00177 0.00025
Sn2 -0.00380 -0.00003 -0.00017
Sn3 -0.00369 0.00177 -0.00166
Sn4 0.00067 -0.00202 -0.00171

Cr6 moved by -0.00358 0.00000 0.01457; energy -94571.972279
Cl1 0.01090 -0.01459 0.02962
Cl2 -0.00012 0.00292 -0.00115
Cl3 0.00023 0.00019 -0.00119
Cl4 -0.00052 0.00298 -0.00061
Cl5 -0.00003 0.00090 -0.00090
Cl6 0.00125 0.00076 -0.00100
Cl7 0.00046 -0.00025 0.00032
Cl8 0.00243 -0.00025 0.00013
Cl9 -0.00004 -0.00058 0.00072
Cl10 0.00090 -0.00003 -0.00049
Cl11 -0.00050 0.00025 -0.00010
Cl12 0.00083 -0.00057 0.00070
Cl13 -0.04609 0.00374 0.04585
Cl14 0.00137 -0.00070 -0.00300
Cl15 -0.00029 0.00117 -0.00118
Cl16 -0.00055 0.00023 0.00030
Cl17 0.00083 -0.00103 0.00128
Cl18 -0.00019 -0.00071 -0.00113
Cl19 0.00138 0.00103 -0.00408
Cl20 0.00817 0.01601 0.02513
Cl21 -0.00158 0.00010 -0.00126
Cl22 0.00134 -0.00221 -0.00010
Cl23 0.01306 0.01469 0.02977
Cl24 -0.00198 -0.00369 -0.00166
Cl25 0.00061 0.00074 0.00065
Cl26 -0.00045 0.00023 0.00040
Cl27 -0.00053 -0.00007 -0.00049
Cl28 -0.00113 0.00054 -0.00062
Cl29 -0.00018 0.00076 -0.00085
Cl30 0.00030 -0.00176 0.00140
Cl31 -0.00155 -0.00073 0.00109
Cl32 -0.00196 0.00005 -0.00022
Cl33 0.00105 0.00131 -0.00461
Cl34 -0.04380 -0.00477 0.04252
Cl35 -0.00022 -0.00084 0.00192
Cl36 0.00095 -0.00043 -0.00081
Cl37 0.00076 0.00058 -0.00081
Cl38 0.00127 0.00085 0.00172
Cl39 0.00769 -0.01659 0.02528
Cl40 0.00093 -0.00083 -0.00449
Cr1 0.00066 -0.01652 0.02140
Cr2 -0.00233 -0.00163 0.00899
Cr3 0.00069 0.00256 0.00041
Cr4 -0.00751 0.00160 -0.01408
Cr5 -0.00115 0.01733 0.02286
Cr6 0.05616 -0.00022 -0.22260
Cr7 -0.00119 -0.00360 0.00212
Cr8 -0.00003 0.00106 0.00343
Sn1 -0.00001 -0.00080 0.00345
Sn2 -0.00254 0.00000 -0.00163
Sn3 -0.00013 0.00193 -0.00375
Sn4 0.00238 -0.00112 0.00134

Sn1 moved by 0.00000 0.01500 0.00000; energy -94571.971750
Cl1 -0.00079 0.00022 0.00005
Cl2 0.00020 -0.00104 -0.00070
Cl3 0.00113 0.00056 0.00016
Cl4 -0.00088 0.00006 -0.00007
Cl5 -0.00028 -0.00367 -0.00010
Cl6 0.01751 0.01519 -0.02449
Cl7 0.00152 0.00235 0.00016
Cl8 0.00118 0.00000 -0.00007
Cl9 -0.00030 -0.00107 0.00078
Cl10 0.01996 0.01077 0.00507
Cl11 -0.00021 -0.00419 0.00049
Cl12 0.00025 -0.00027 0.00126
Cl13 0.00050 -0.00017 0.00005
Cl14 -0.00008 0.00055 0.00134
Cl15 0.00003 -0.00027 -0.00006
Cl16 0.00000 -0.00047 -0.00096
Cl17 -0.00006 -0.00029 -0.00013
Cl18 -0.00049 -0.00015 -0.00031
Cl19 0.00001 0.00028 0.00024
Cl20 0.00035 0.00019 0.00025
Cl21 -0.00079 0.00040 0.00010
Cl22 0.00079 0.00013 0.00010
Cl23 0.00165 0.00004 0.00070
Cl24 -0.00081 -0.00037 -0.00015
Cl25 0.00035 0.00009 -0.00009
Cl26 -0.00031 0.00051 -0.00111
Cl27 0.01421 0.12330 0.08708
Cl28 -0.00124 -0.00199 -0.00035
Cl29 -0.04805 0.14913 -0.07758
Cl30 0.00073 -0.00026 -0.00051
Cl31 -0.00089 -0.00032 0.00023
Cl32 -0.00120 -0.00316 0.00029
Cl33 -0.00012 0.00037 -0.00092
Cl34 -0.00071 -0.00038 -0.00017
Cl35 0.00024 -0.00040 0.00082
Cl36 0.00006 0.00034 -0.00041
Cl37 0.00047 -0.00031 0.00039
Cl38 0.00022 -0.00018 0.00017
Cl39 -0.00130 0.00101 -0.00040
Cl40 -0.00037 0.00029 0.00005
Cr1 0.00277 -0.00062 -0.00166
Cr2 -0.00010 -0.00210 0.00019
Cr3 0.00115 0.00020 -0.00044
Cr4 -0.00081 0.00259 -0.00037
Cr5 -0.00028 0.00067 0.00072
Cr6 -0.00013 -0.00344 0.00013
Cr7 -0.00084 0.00204 0.00033
Cr8 -0.00099 0.00081 0.00075
Sn1 -0.00135 -0.29946 0.00924
Sn2 -0.00015 0.00078 -0.00115
Sn3 -0.00347 -0.00264 0.00156
Sn4 0.00173 0.01436 -0.00050

Sn1 moved by 0.00000 -0.01500 0.00000; energy -94571.971789
Cl1 -0.00102 -0.00052 -0.00012
Cl2 0.00167 0.00028 0.00120
Cl3 0.00068 -0.00026 -0.00010
Cl4 -0.00097 0.00071 -0.00042
Cl5 0.00076 0.00447 -0.00033
Cl6 -0.01458 -0.01338 0.02335
Cl7 -0.00102 -0.00318 -0.00057
Cl8 0.00168 -0.00002 -0.00020
Cl9 -0.00020 0.00024 -0.00039
Cl10 -0.01826 -0.01112 -0.00564
Cl11 -0.00012 0.00524 0.00022
Cl12 0.00214 -0.00104 -0.00164
Cl13 0.00074 -0.00058 0.00031
Cl14 0.00041 0.00005 0.00028
Cl15 -0.00126 0.00101 -0.00030
Cl16 -0.00032 -0.00013 -0.00066
Cl17 -0.00038 0.00009 -0.00030
Cl18 -0.00046 0.00003 -0.00002
Cl19 0.00043 -0.00007 0.00020
Cl20 0.00059 -0.00007 0.00007
Cl21 -0.00102 -0.00011 -0.00017
Cl22 0.00106 0.00064 0.00040
Cl23 0.00017 -0.00034 -0.00063
Cl24 -0.00104 -0.00039 -0.00034
Cl25 -0.00004 -0.00110 -0.00066
Cl26 -0.00255 -0.00054 0.00138
Cl27 -0.01563 -0.12820 -0.09254
Cl28 -0.00116 0.00328 0.00074
Cl29 0.04507 -0.14057 0.07160
Cl30 -0.00104 -0.00075 0.00126
Cl31 -0.00149 -0.00098 0.00015
Cl32 -0.00166 0.00319 -0.00002
Cl33 -0.00021 0.00024 -0.00070
Cl34 -0.00053 -0.00037 -0.00020
Cl35 0.00008 -0.00020 0.00080
Cl36 0.00119 0.00041 0.00078
Cl37 0.00049 0.00019 -0.00007
Cl38 0.00023 -0.00002 0.00026
Cl39 0.00036 -0.00089 0.00009
Cl40 -0.00008 -0.00010 -0.00048
Cr1 -0.00087 0.00169 -0.00005
Cr2 0.00012 -0.00116 -0.00020
Cr3 0.00074 -0.00125 -0.00127
Cr4 0.00081 0.00068 0.00037
Cr5 -0.00160 0.00038 0.00098
Cr6 0.00014 0.00132 -0.00013
Cr7 -0.00107 -0.00310 0.00138
Cr8 0.00097 0.00130 -0.00075
Sn1 0.00377 0.29555 0.00509
Sn2 -0.00227 0.00113 0.00328
Sn3 0.00587 0.00459 -0.00367
Sn4 0.00069 -0.01630 -0.00163

Sn1 moved by -0.00358 0.00000 0.01457; energy -94571.971761
Cl1 -0.00121 -0.00005 -0.00043
Cl2 0.00058 -0.00050 -0.00019
Cl3 0.00174 -0.00047 0.00126
Cl4 -0.00095 0.00064 -0.00008
Cl5 0.00054 -0.00130 0.00189
Cl6 -0.10584 -0.02741 0.16410
Cl7 0.00165 -0.00316 -0.00479
Cl8 0.00106 -0.00014 -0.00100
Cl9 -0.00028 -0.00053 -0.00066
Cl10 0.00396 0.00058 0.01026
Cl11 0.00035 0.00256 0.00247
Cl12 0.00210 -0.00124 -0.00223
Cl13 0.00060 -0.00027 0.00010
Cl14 0.00023 0.00122 0.00229
Cl15 -0.00121 0.00045 0.00036
Cl16 -0.00006 -0.00034 -0.00107
Cl17 -0.00030 0.00032 -0.00068
Cl18 -0.00035 -0.00001 -0.00008
Cl19 0.00215 -0.00092 -0.00050
Cl20 0.00075 -0.00041 -0.00087
Cl21 -0.00053 -0.00030 0.00050
Cl22 0.00082 0.00064 0.00010
Cl23 0.00050 -0.00008 -0.00048
Cl24 -0.00067 0.00013 -0.00028
Cl25 -0.00069 -0.00224 -0.00168
Cl26 -0.00116 -0.00039 -0.00182
Cl27 0.00785 0.08279 0.07469
Cl28 -0.00141 0.00091 0.00258
Cl29 0.01903 -0.05979 0.04350
Cl30 0.00049 -0.00084 -0.00112
Cl31 0.00104 -0.00053 -0.00388
Cl32 -0.00069 0.00013 0.00220
Cl33 -0.00009 0.00023 -0.00064
Cl34 -0.00043 -0.00068 -0.00090
Cl35 0.00038 -0.00009 0.00038
Cl36 0.00082 0.00015 0.00030
Cl37 0.00002 -0.00057 0.00105
Cl38 -0.00003 -0.00033 0.00014
Cl39 -0.00142 0.00080 -0.00027
Cl40 -0.00031 0.00059 0.00061
Cr1 0.00232 -0.00081 -0.00213
Cr2 -0.00184 -0.00095 -0.00338
Cr3 0.00082 -0.00089 -0.00038
Cr4 0.00031 0.00108 0.00168
Cr5 -0.00253 0.00047 0.00345
Cr6 0.00062 -0.00119 0.00226
Cr7 -0.00040 -0.00037 0.00068
Cr8 -0.00001 0.00255 -0.00237
Sn1 0.07689 0.00404 -0.29173
Sn2 -0.00096 0.00338 0.00652
Sn3 -0.00286 0.00456 0.01099
Sn4 -0.00138 -0.00139 -0.01075

Sn1 moved by 0.00358 0.00000 -0.01457; energy -94571.971774
Cl1 -0.00061 -0.00024 0.00037
Cl2 0.00127 -0.00026 0.00068
Cl3 0.00008 0.00076 -0.00119
Cl4 -0.00090 0.00012 -0.00042
Cl5 -0.00004 0.00211 -0.00228
Cl6 0.10073 0.02655 -0.15481
Cl7 -0.00120 0.00238 0.00446
Cl8 0.00181 0.00011 0.00073
Cl9 -0.00022 -0.00030 0.00106
Cl10 -0.00239 -0.00068 -0.01098
Cl11 -0.00066 -0.00153 -0.00171
Cl12 0.00030 -0.00007 0.00184
Cl13 0.00064 -0.00047 0.00026
Cl14 0.00010 -0.00062 -0.00066
Cl15 -0.00004 0.00030 -0.00072
Cl16 -0.00027 -0.00027 -0.00055
Cl17 -0.00015 -0.00052 0.00025
Cl18 -0.00059 -0.00011 -0.00024
Cl19 -0.00167 0.00113 0.00093
Cl20 0.00019 0.00053 0.00119
Cl21 -0.00128 0.00060 -0.00057
Cl22 0.00103 0.00012 0.00041
Cl23 0.00132 -0.00022 0.00054
Cl24 -0.00118 -0.00090 -0.00022
Cl25 0.00100 0.00121 0.00091
Cl26 -0.00169 0.00038 0.00210
Cl27 -0.00909 -0.08546 -0.07570
Cl28 -0.00097 0.00040 -0.00219
Cl29 -0.01928 0.06187 -0.04393
Cl30 -0.00081 -0.00014 0.00186
Cl31 -0.00342 -0.00075 0.00425
Cl32 -0.00218 -0.00010 -0.00192
Cl33 -0.00023 0.00037 -0.00098
Cl34 -0.00081 -0.00007 0.00053
Cl35 -0.00006 -0.00051 0.00123
Cl36 0.00043 0.00061 0.00008
Cl37 0.00093 0.00045 -0.00074
Cl38 0.00048 0.00013 0.00028
Cl39 0.00047 -0.00068 -0.00005
Cl40 -0.00013 -0.00039 -0.00104
Cr1 -0.00042 0.00187 0.00044
Cr2 0.00185 -0.00231 0.00336
Cr3 0.00107 -0.00016 -0.00135
Cr4 -0.00030 0.00218 -0.00168
Cr5 0.00063 0.00058 -0.00175
Cr6 -0.00061 -0.00092 -0.00225
Cr7 -0.00149 -0.00069 0.00104
Cr8 0.00000 -0.00043 0.00236
Sn1 -0.06919 -0.00124 0.28571
Sn2 -0.00145 -0.00143 -0.00438
Sn3 0.00524 -0.00275 -0.01316
Sn4 0.00377 -0.00054 0.00858

Sn1 moved by 0.01381 -0.00585 -0.00003; energy -94571.971741
Cl1 -0.00119 0.00007 -0.00034
Cl2 0.00089 -0.00101 0.00028
Cl3 -0.00021 0.00121 -0.00081
Cl4 -0.00147 -0.00060 -0.00085
Cl5 0.00128 0.00114 0.00037
Cl6 0.05863 0.00949 -0.07253
Cl7 0.00010 0.00124 0.00239
Cl8 0.00231 -0.00006 0.00006
Cl9 0.00008 0.00020 -0.00027
Cl10 0.17699 0.01408 0.04633
Cl11 0.00086 0.00367 0.00119
Cl12 0.00202 -0.00075 -0.00091
Cl13 0.00046 -0.00027 -0.00032
Cl14 -0.00330 -0.00173 0.00099
Cl15 -0.00159 0.00081 0.00017
Cl16 -0.00047 -0.00039 -0.00080
Cl17 -0.00059 0.00057 -0.00079
Cl18 -0.00109 0.00000 0.00007
Cl19 -0.00066 0.00034 0.00102
Cl20 0.00019 -0.00029 -0.00001
Cl21 -0.00168 0.00120 -0.00047
Cl22 0.00055 -0.00019 -0.00009
Cl23 0.00020 0.00021 -0.00070
Cl24 -0.00200 -0.00134 -0.00163
Cl25 0.00079 0.00002 -0.00018
Cl26 -0.00067 0.00026 0.00119
Cl27 0.00477 -0.03559 -0.02471
Cl28 -0.00041 0.00168 0.00080
Cl29 0.04166 -0.09672 0.05145
Cl30 -0.00018 0.00000 0.00100
Cl31 -0.00164 -0.00055 0.00199
Cl32 0.00037 0.00130 0.00092
Cl33 -0.00122 0.00007 0.00015
Cl34 -0.00084 -0.00097 -0.00067
Cl35 -0.00030 0.00021 0.00022
Cl36 -0.00123 -0.00034 0.00081
Cl37 -0.00098 0.00074 0.00066
Cl38 -0.00028 -0.00016 0.00048
Cl39 -0.00038 -0.00002 -0.00050
Cl40 -0.00113 -0.00039 -0.00033
Cr1 0.00254 0.00428 0.00181
Cr2 0.00468 -0.00226 -0.00203
Cr3 0.00332 -0.00059 0.00112
Cr4 0.00111 0.00004 0.00115
Cr5 0.00102 0.00320 0.00106
Cr6 0.00069 -0.00036 0.00122
Cr7 0.00138 -0.00053 -0.00002
Cr8 0.00413 -0.00156 -0.00064
Sn1 -0.28090 0.11001 0.00044
Sn2 -0.00380 0.00005 0.00161
Sn3 0.00100 -0.00194 -0.00644
Sn4 -0.00381 -0.00745 -0.00490

Sn1 moved by -0.01381 0.00585 0.00003; energy -94571.971792
Cl1 -0.00063 -0.00036 0.00028
Cl2 0.00096 0.00026 0.00022
Cl3 0.00203 -0.00092 0.00087
Cl4 -0.00039 0.00138 0.00036
Cl5 -0.00078 -0.00031 -0.00078
Cl6 -0.05654 -0.00901 0.07414
Cl7 0.00041 -0.00206 -0.00275
Cl8 0.00056 0.00004 -0.00033
Cl9 -0.00058 -0.00103 0.00067
Cl10 -0.16465 -0.01204 -0.04342
Cl11 -0.00116 -0.00261 -0.00044
Cl12 0.00037 -0.00056 0.00053
Cl13 0.00079 -0.00048 0.00069
Cl14 0.00372 0.00238 0.00064
Cl15 0.00034 -0.00006 -0.00053
Cl16 0.00014 -0.00021 -0.00081
Cl17 0.00014 -0.00077 0.00036
Cl18 0.00015 -0.00013 -0.00040
Cl19 0.00112 -0.00013 -0.00060
Cl20 0.00075 0.00041 0.00033
Cl21 -0.00014 -0.00091 0.00040
Cl22 0.00130 0.00096 0.00059
Cl23 0.00161 -0.00051 0.00077
Cl24 0.00013 0.00057 0.00112
Cl25 -0.00048 -0.00103 -0.00057
Cl26 -0.00217 -0.00028 -0.00092
Cl27 -0.00572 0.03695 0.02539
Cl28 -0.00197 -0.00038 -0.00042
Cl29 -0.04145 0.10138 -0.05452
Cl30 -0.00013 -0.00100 -0.00025
Cl31 -0.00074 -0.00074 -0.00161
Cl32 -0.00323 -0.00129 -0.00064
Cl33 0.00091 0.00053 -0.00178
Cl34 -0.00040 0.00022 0.00030
Cl35 0.00062 -0.00081 0.00140
Cl36 0.00247 0.00109 -0.00044
Cl37 0.00192 -0.00085 -0.00033
Cl38 0.00072 -0.00004 -0.00005
Cl39 -0.00058 0.00014 0.00019
Cl40 0.00069 0.00060 -0.00010
Cr1 -0.00065 -0.00328 -0.00356
Cr2 -0.00472 -0.00101 0.00209
Cr3 -0.00142 -0.00046 -0.00282
Cr4 -0.00111 0.00322 -0.00114
Cr5 -0.00292 -0.00215 0.00065
Cr6 -0.00068 -0.00175 -0.00122
Cr7 -0.00327 -0.00053 0.00172
Cr8 -0.00413 0.00370 0.00064
Sn1 0.26984 -0.11731 -0.00146
Sn2 0.00138 0.00187 0.00051
Sn3 0.00137 0.00385 0.00430
Sn4 0.00618 0.00548 0.00275
```

The force constants are Φ(iα, jβ) = −ΔF(jβ)/Δu(iα), with the forces at rest taken off. In the first cell the force on Cl1 changes by -0.11964 eV/Å along its shift, so its spring that way is 0.11964/0.015 = 7.976 eV/Å² from this one sense. The two senses are averaged, and symmetry supplies the other atoms.

An exact Φ is symmetric, and each row sums to zero over the atoms, since moving the whole crystal costs nothing. The raw one is asymmetric by 0.00036 eV/Å² in root mean square and 0.0078 at most, and its sums miss zero by up to 0.00039. Both faults were taken out. That repair, weighted by the masses and applied to a mode's eigenvector, measures the mode's noise, which is taken as no less than the root-mean-square asymmetry divided by the mode's mean mass, weighted by the squared displacements. For the lowest mode its size is 4.04e-05 eV/Å²/amu, which is worth 521.47 × √4.04e-05 = 3.3 cm⁻¹. A mode whose frequency is under its own noise can't be told from zero.

Each site's own block of Φ gives the springs that hold it when all other atoms stand still, and the frequencies at which it would rattle alone:

| Site | Atoms | Principal springs (eV/Å²) | Lone frequencies (cm⁻¹) |
| --- | --- | --- | --- |
| Cl1 | 4 | 2.43 7.98 8.87 | 137 247 261 |
| Cl2 | 4 | 2.42 8.07 9.08 | 136 249 264 |
| Cl5 | 4 | 0.83 1.03 14.64 | 80 89 335 |
| Cl6 | 4 | 0.77 1.00 15.34 | 77 87 343 |
| Cl8 | 4 | 0.85 0.91 15.96 | 81 84 350 |
| Cl11 | 4 | 0.76 1.02 15.06 | 77 88 340 |
| Cl13 | 4 | 2.67 8.09 9.08 | 143 249 264 |
| Cl14 | 4 | 2.48 7.92 8.85 | 138 246 261 |
| Cl17 | 4 | 2.49 8.14 9.00 | 138 250 263 |
| Cl18 | 4 | 2.39 7.95 9.04 | 135 247 263 |
| Cr1 | 4 | 14.26 15.23 15.38 | 273 282 284 |
| Cr2 | 2 | 14.05 15.05 15.23 | 271 281 282 |
| Cr6 | 2 | 14.11 15.08 15.31 | 272 281 283 |
| Sn1 | 4 | 19.67 19.79 20.18 | 212 213 215 |

### The modes

Dividing Φ by the square roots of the two masses gives the dynamical matrix, whose eigenvalues are the squared frequencies. Three are the crystal's rigid translations, which leaves 153 optical modes. The matrix was first split by the point group's representations, so that each mode has a label however close two frequencies lie. By symmetry the optical modes are 38Ag + 40Bg, allowed in Raman spectra alone; 37Au + 38Bu, allowed in infrared spectra alone.

For the highest mode the eigenvalue is 0.6042 eV/Å²/amu, and 521.47 × √0.6042 = 405.4 cm⁻¹. These are transverse frequencies, without the field of a long polar wave. The number of atoms that take part is the inverse of the sum of the squares of their shares of the kinetic energy.

| Mode | cm⁻¹ | THz | Symmetry | Allowed in | Atoms taking part | Kinetic energy and motion |
| --- | --- | --- | --- | --- | --- | --- |
| 1 | 12.8 | 0.38 | Bu | infrared | 19.5 | Cl 78%, Sn 17% |
| 2 | 18.8 | 0.56 | Au | infrared | 18.4 | Cl 79%, Sn 16% |
| 3 | 19.6 | 0.59 | Au | infrared | 22.5 | Cl 73%, Sn 18% |
| 4 | 21.4 | 0.64 | Bg | Raman | 16.8 | Cl 83%, Sn 17% |
| 5 | 22.2 | 0.66 | Bu | infrared | 28.9 | Cl 69%, Sn 21% |
| 6 | 22.2 | 0.67 | Ag | Raman | 14.9 | Cl 56%, Sn 44% |
| 7 | 23.0 | 0.69 | Bg | Raman | 15.3 | Cl 68%, Sn 32% |
| 8 | 28.0 | 0.84 | Ag | Raman | 14.0 | Cl 59%, Sn 41% |
| 9 | 28.3 | 0.85 | Au | infrared | 16.8 | Cl 63%, Sn 36% |
| 10 | 31.6 | 0.95 | Au | infrared | 12.3 | Cl 77%, Sn 23% |
| 11 | 33.3 | 1.00 | Bu | infrared | 15.7 | Cl 71%, Sn 29% |
| 12 | 35.0 | 1.05 | Ag | Raman | 15.7 | Cl 98% |
| 13 | 35.3 | 1.06 | Bg | Raman | 21.5 | Cl 66%, Sn 31% |
| 14 | 37.9 | 1.14 | Bg | Raman | 18.6 | Cl 60%, Sn 37% |
| 15 | 39.4 | 1.18 | Ag | Raman | 15.4 | Cl 65%, Sn 35% |
| 16 | 42.8 | 1.28 | Au | infrared | 12.5 | Cl 80%, Sn 20% |
| 17 | 43.2 | 1.29 | Ag | Raman | 15.7 | Cl 88% |
| 18 | 43.8 | 1.31 | Bu | infrared | 23.2 | Cl 85% |
| 19 | 44.8 | 1.34 | Bu | infrared | 15.4 | Cl 97% |
| 20 | 45.1 | 1.35 | Bg | Raman | 18.5 | Cl 90% |
| 21 | 46.9 | 1.41 | Au | infrared | 15.0 | Cl 90% |
| 22 | 47.5 | 1.42 | Ag | Raman | 19.4 | Cl 82%, Sn 18% |
| 23 | 49.5 | 1.49 | Bg | Raman | 27.5 | Cl 79%, Sn 15% |
| 24 | 53.5 | 1.60 | Bu | infrared | 31.7 | Cl 69%, Sn 20% |
| 25 | 54.3 | 1.63 | Bg | Raman | 34.6 | Cl 81% |
| 26 | 58.3 | 1.75 | Bg | Raman | 28.4 | Cl 77%, Cr 20% |
| 27 | 60.0 | 1.80 | Au | infrared | 22.7 | Cl 75%, Cr 24% |
| 28 | 73.5 | 2.20 | Bu | infrared | 21.8 | Cl 80%, Cr 19% |
| 29 | 74.0 | 2.22 | Bg | Raman | 25.4 | Cl 61%, Cr 38% |
| 30 | 78.2 | 2.34 | Bu | infrared | 23.2 | Cl 81%, Cr 18% |
| 31 | 78.3 | 2.35 | Ag | Raman | 25.5 | Cl 74%, Cr 26% |
| 32 | 93.4 | 2.80 | Bu | infrared | 44.9 | Cl 76%, Cr 24% |
| 33 | 94.8 | 2.84 | Bu | infrared | 28.3 | Cl 90% |
| 34 | 95.3 | 2.86 | Bg | Raman | 16.8 | Cl 99% |
| 35 | 95.3 | 2.86 | Ag | Raman | 34.8 | Cl 87% |
| 36 | 96.5 | 2.89 | Ag | Raman | 41.2 | Cl 82%, Cr 17% |
| 37 | 97.7 | 2.93 | Au | infrared | 30.0 | Cl 91% |
| 38 | 99.4 | 2.98 | Bu | infrared | 15.0 | Cl 98% |
| 39 | 99.8 | 2.99 | Bg | Raman | 15.3 | Cl 78%, Cr 22% |
| 40 | 99.9 | 3.00 | Au | infrared | 28.1 | Cl 87% |
| 41 | 100.4 | 3.01 | Bg | Raman | 16.2 | Cl 99% |
| 42 | 102.0 | 3.06 | Au | infrared | 16.8 | Cl 98% |
| 43 | 102.2 | 3.06 | Ag | Raman | 17.0 | Cl 98% |
| 44 | 110.6 | 3.32 | Ag | Raman | 27.6 | Cl 79%, Sn 21% |
| 45 | 111.9 | 3.35 | Au | infrared | 31.6 | Cl 79%, Sn 19% |
| 46 | 112.1 | 3.36 | Bg | Raman | 18.6 | Cl 93% |
| 47 | 112.9 | 3.38 | Ag | Raman | 16.6 | Cl 94% |
| 48 | 114.2 | 3.42 | Bg | Raman | 17.3 | Cl 100% |
| 49 | 114.9 | 3.44 | Bu | infrared | 17.1 | Cl 75%, Sn 25% |
| 50 | 115.2 | 3.45 | Au | infrared | 34.7 | Cl 81% |
| 51 | 115.9 | 3.47 | Au | infrared | 29.3 | Cl 80%, Sn 19% |
| 52 | 116.1 | 3.48 | Ag | Raman | 13.5 | Cl 97% |
| 53 | 120.0 | 3.60 | Bg | Raman | 18.3 | Cl 76%, Sn 23% |
| 54 | 120.2 | 3.60 | Ag | Raman | 20.5 | Cl 79%, Sn 20% |
| 55 | 120.6 | 3.62 | Au | infrared | 20.5 | Cl 78%, Sn 22% |
| 56 | 121.1 | 3.63 | Bu | infrared | 18.6 | Cl 76%, Sn 24% |
| 57 | 124.9 | 3.74 | Bu | infrared | 37.2 | Cl 92% |
| 58 | 125.9 | 3.77 | Ag | Raman | 15.9 | Cl 82%, Sn 18% |
| 59 | 125.9 | 3.77 | Bg | Raman | 19.0 | Cl 77%, Sn 23% |
| 60 | 127.2 | 3.81 | Bg | Raman | 17.5 | Cl 80%, Sn 20% |
| 61 | 127.7 | 3.83 | Bu | infrared | 28.6 | Cl 82%, Sn 17% |
| 62 | 135.4 | 4.06 | Bu | infrared | 21.2 | Cl 95% |
| 63 | 135.4 | 4.06 | Ag | Raman | 22.4 | Cl 81%, Cr 19% |
| 64 | 137.2 | 4.11 | Ag | Raman | 17.4 | Cl 85% |
| 65 | 138.9 | 4.16 | Au | infrared | 27.0 | Cl 84%, Cr 16% |
| 66 | 139.6 | 4.19 | Bu | infrared | 23.4 | Cl 87% |
| 67 | 141.3 | 4.24 | Bu | infrared | 23.0 | Cl 72%, Cr 28% |
| 68 | 142.3 | 4.27 | Bu | infrared | 16.1 | Cl 65%, Cr 34% |
| 69 | 142.5 | 4.27 | Bg | Raman | 8.1 | Cl 98% |
| 70 | 143.2 | 4.29 | Au | infrared | 15.2 | Cl 91% |
| 71 | 143.6 | 4.30 | Ag | Raman | 18.1 | Cl 66%, Cr 34% |
| 72 | 145.4 | 4.36 | Au | infrared | 22.0 | Cl 89% |
| 73 | 146.6 | 4.40 | Bg | Raman | 13.5 | Cl 83%, Cr 17% |
| 74 | 150.4 | 4.51 | Au | infrared | 30.0 | Cl 75%, Cr 25% |
| 75 | 161.2 | 4.83 | Bg | Raman | 22.6 | Cl 50%, Cr 50% |
| 76 | 161.4 | 4.84 | Bg | Raman | 23.7 | Cl 76%, Cr 24% |
| 77 | 162.5 | 4.87 | Ag | Raman | 24.0 | Cl 100% |
| 78 | 167.9 | 5.03 | Bu | infrared | 21.1 | Cl 92% |
| 79 | 169.0 | 5.07 | Au | infrared | 19.4 | Cl 92% |
| 80 | 179.1 | 5.37 | Bg | Raman | 15.3 | Cl 86% |
| 81 | 179.3 | 5.37 | Au | infrared | 15.7 | Cl 85%, Cr 15% |
| 82 | 184.7 | 5.54 | Ag | Raman | 28.7 | Cl 88% |
| 83 | 194.4 | 5.83 | Ag | Raman | 29.2 | Cl 71%, Cr 29% |
| 84 | 195.2 | 5.85 | Bu | infrared | 29.4 | Cl 71%, Cr 29% |
| 85 | 195.4 | 5.86 | Au | infrared | 22.1 | Cl 71%, Cr 29% |
| 86 | 197.4 | 5.92 | Bg | Raman | 21.7 | Cl 71%, Cr 29% |
| 87 | 207.7 | 6.23 | Bg | Raman | 28.6 | Cl 61%, Cr 39% |
| 88 | 207.9 | 6.23 | Ag | Raman | 28.4 | Cl 61%, Cr 39% |
| 89 | 210.2 | 6.30 | Bu | infrared | 31.1 | Cl 68%, Cr 32% |
| 90 | 239.3 | 7.17 | Bu | infrared | 14.4 | Cl 100%; stretches Cr–Cl |
| 91 | 239.7 | 7.19 | Ag | Raman | 14.8 | Cl 100%; stretches Cr–Cl |
| 92 | 242.5 | 7.27 | Bg | Raman | 18.7 | Cl 98%; stretches Cr–Cl |
| 93 | 242.7 | 7.28 | Au | infrared | 18.2 | Cl 99%; stretches Cr–Cl |
| 94 | 243.3 | 7.29 | Ag | Raman | 20.1 | Cl 98%; stretches Cr–Cl |
| 95 | 247.9 | 7.43 | Bg | Raman | 13.3 | Cl 99%; stretches Cr–Cl |
| 96 | 251.3 | 7.53 | Au | infrared | 16.7 | Cl 99%; stretches Cr–Cl |
| 97 | 252.5 | 7.57 | Bg | Raman | 15.9 | Cl 99%; stretches Cr–Cl |
| 98 | 254.0 | 7.61 | Ag | Raman | 16.9 | Cl 99%; stretches Cr–Cl |
| 99 | 255.1 | 7.65 | Bu | infrared | 18.3 | Cl 99%; stretches Cr–Cl |
| 100 | 255.1 | 7.65 | Au | infrared | 23.1 | Cl 100%; stretches Cr–Cl |
| 101 | 255.7 | 7.67 | Bu | infrared | 19.6 | Cl 99%; stretches Cr–Cl |
| 102 | 260.2 | 7.80 | Ag | Raman | 22.5 | Cl 100%; stretches Cr–Cl |
| 103 | 260.4 | 7.81 | Bu | infrared | 20.0 | Cl 97%; stretches Cr–Cl |
| 104 | 266.2 | 7.98 | Bg | Raman | 17.1 | Cl 98%; stretches Cr–Cl |
| 105 | 266.5 | 7.99 | Au | infrared | 16.3 | Cl 98%; stretches Cr–Cl |
| 106 | 286.6 | 8.59 | Au | infrared | 13.3 | Cl 100%; stretches Cr–Cl |
| 107 | 288.2 | 8.64 | Au | infrared | 13.8 | Cl 100%; stretches Cr–Cl |
| 108 | 288.4 | 8.65 | Ag | Raman | 14.3 | Cl 100%; stretches Cr–Cl |
| 109 | 289.9 | 8.69 | Bg | Raman | 15.3 | Cl 100%; stretches Cr–Cl |
| 110 | 290.7 | 8.72 | Ag | Raman | 14.1 | Cl 100%; stretches Cr–Cl |
| 111 | 292.4 | 8.77 | Bu | infrared | 19.9 | Cl 100%; stretches Cr–Cl |
| 112 | 293.0 | 8.78 | Ag | Raman | 18.6 | Cl 100%; stretches Cr–Cl |
| 113 | 293.2 | 8.79 | Au | infrared | 23.2 | Cl 100%; stretches Cr–Cl |
| 114 | 303.5 | 9.10 | Bg | Raman | 24.9 | Cl 53%, Cr 47%; stretches Cr–Cl |
| 115 | 305.5 | 9.16 | Ag | Raman | 16.6 | Cr 54%, Cl 46%; stretches Cr–Cl |
| 116 | 305.8 | 9.17 | Bg | Raman | 21.7 | Cr 54%, Cl 46%; stretches Cr–Cl |
| 117 | 305.9 | 9.17 | Bu | infrared | 17.2 | Cr 54%, Cl 46%; stretches Cr–Cl |
| 118 | 321.6 | 9.64 | Bu | infrared | 16.6 | Cr 58%, Cl 42%; stretches Cr–Cl |
| 119 | 322.2 | 9.66 | Au | infrared | 19.5 | Cr 59%, Cl 41%; stretches Cr–Cl |
| 120 | 323.1 | 9.69 | Bu | infrared | 13.3 | Cr 54%, Cl 46%; stretches Cr–Cl |
| 121 | 324.8 | 9.74 | Ag | Raman | 11.4 | Cr 53%, Cl 47%; stretches Cr–Cl |
| 122 | 325.5 | 9.76 | Bu | infrared | 21.3 | Cr 51%, Cl 49%; stretches Cr–Cl |
| 123 | 335.2 | 10.05 | Bg | Raman | 18.3 | Cr 55%, Cl 45%; stretches Cr–Cl |
| 124 | 336.6 | 10.09 | Au | infrared | 19.4 | Cr 55%, Cl 45%; stretches Cr–Cl |
| 125 | 340.9 | 10.22 | Au | infrared | 18.5 | Cr 56%, Cl 44%; stretches Cr–Cl |
| 126 | 344.3 | 10.32 | Bg | Raman | 19.7 | Cr 58%, Cl 42%; stretches Cr–Cl |
| 127 | 345.2 | 10.35 | Ag | Raman | 19.2 | Cr 58%, Cl 42%; stretches Cr–Cl |
| 128 | 356.3 | 10.68 | Ag | Raman | 14.5 | Cl 99%; stretches Sn–Cl |
| 129 | 356.6 | 10.69 | Au | infrared | 15.0 | Cl 99%; stretches Sn–Cl |
| 130 | 356.9 | 10.70 | Bg | Raman | 17.6 | Cl 95%; stretches Sn–Cl |
| 131 | 357.8 | 10.73 | Bu | infrared | 16.2 | Cl 98%; stretches Sn–Cl |
| 132 | 357.8 | 10.73 | Bg | Raman | 20.3 | Cr 56%, Cl 43%; stretches Cr–Cl |
| 133 | 360.2 | 10.80 | Bu | infrared | 16.4 | Cr 61%, Cl 39%; stretches Cr–Cl |
| 134 | 361.7 | 10.84 | Ag | Raman | 15.7 | Cr 60%, Cl 39%; stretches Cr–Cl |
| 135 | 366.2 | 10.98 | Bu | infrared | 16.9 | Cr 63%, Cl 37%; stretches Cr–Cl |
| 136 | 366.6 | 10.99 | Bg | Raman | 11.9 | Cr 59%, Cl 40%; stretches Cr–Cl |
| 137 | 368.1 | 11.04 | Au | infrared | 17.8 | Cr 62%, Cl 38%; stretches Cr–Cl |
| 138 | 369.1 | 11.07 | Ag | Raman | 19.5 | Cr 60%, Cl 39%; stretches Cr–Cl |
| 139 | 369.4 | 11.08 | Bg | Raman | 16.1 | Cr 63%, Cl 37%; stretches Cr–Cl |
| 140 | 370.2 | 11.10 | Au | infrared | 14.8 | Cr 60%, Cl 39%; stretches Cr–Cl |
| 141 | 383.8 | 11.51 | Au | infrared | 14.6 | Cl 73%, Sn 25%; stretches Sn–Cl |
| 142 | 384.8 | 11.54 | Ag | Raman | 13.3 | Cl 73%, Sn 25%; stretches Sn–Cl |
| 143 | 386.3 | 11.58 | Bu | infrared | 31.8 | Cl 55%, Cr 32%; stretches Cr–Cl and Sn–Cl |
| 144 | 387.7 | 11.62 | Bu | infrared | 22.7 | Cl 66%, Sn 21%; stretches Sn–Cl |
| 145 | 388.8 | 11.66 | Ag | Raman | 17.5 | Cl 74%, Sn 26%; stretches Sn–Cl |
| 146 | 389.3 | 11.67 | Bg | Raman | 12.9 | Cl 71%, Sn 28%; stretches Sn–Cl |
| 147 | 390.3 | 11.70 | Au | infrared | 13.8 | Cl 74%, Sn 26%; stretches Sn–Cl |
| 148 | 392.5 | 11.77 | Bu | infrared | 12.1 | Cl 71%, Sn 28%; stretches Sn–Cl |
| 149 | 396.6 | 11.89 | Au | infrared | 10.1 | Cl 73%, Sn 26%; stretches Sn–Cl |
| 150 | 397.0 | 11.90 | Ag | Raman | 12.6 | Cl 73%, Sn 26%; stretches Sn–Cl |
| 151 | 397.7 | 11.92 | Bg | Raman | 8.9 | Cl 73%, Sn 26%; stretches Sn–Cl |
| 152 | 401.6 | 12.04 | Bg | Raman | 12.3 | Cl 71%, Sn 28%; stretches Sn–Cl |
| 153 | 405.4 | 12.15 | Bu | infrared | 15.7 | Cl 64%, Sn 20%, Cr 16%; stretches Sn–Cl |

The eigenvectors of the lowest and highest modes follow, weighted by mass and of unit length, with one partner of any degenerate set:

| Atom | 13 cm⁻¹ (Bu) | 19 cm⁻¹ (Au) | 20 cm⁻¹ (Au) | 402 cm⁻¹ (Bg) | 405 cm⁻¹ (Bu) |
| --- | --- | --- | --- | --- | --- |
| Cl1 | -0.040 -0.004 0.059 | 0.000 -0.061 -0.002 | 0.004 0.091 -0.002 | 0.020 0.001 0.026 | 0.047 0.000 0.037 |
| Cl2 | -0.018 -0.002 0.059 | -0.009 -0.057 -0.004 | 0.010 0.091 0.000 | 0.000 0.001 -0.001 | 0.055 -0.008 0.047 |
| Cl3 | -0.040 -0.004 0.059 | 0.000 -0.061 -0.002 | 0.004 0.091 -0.002 | -0.020 -0.001 -0.026 | 0.047 0.000 0.037 |
| Cl4 | -0.018 -0.002 0.059 | -0.009 -0.057 -0.004 | 0.010 0.091 0.000 | 0.000 -0.001 0.001 | 0.055 -0.008 0.047 |
| Cl5 | 0.172 0.179 0.033 | 0.007 0.175 0.057 | -0.057 -0.044 0.086 | -0.011 0.080 -0.064 | -0.010 0.063 -0.049 |
| Cl6 | -0.030 -0.018 -0.107 | 0.030 -0.142 0.080 | 0.042 -0.289 0.005 | 0.186 0.049 -0.279 | -0.054 -0.014 0.077 |
| Cl7 | 0.172 -0.179 0.033 | -0.007 0.175 -0.057 | 0.057 -0.044 -0.086 | 0.011 0.080 0.064 | -0.010 -0.063 -0.049 |
| Cl8 | -0.007 -0.104 0.016 | 0.015 0.133 -0.015 | -0.002 -0.024 0.021 | 0.031 -0.002 0.011 | -0.320 0.031 -0.089 |
| Cl9 | 0.172 0.179 0.033 | 0.007 0.175 0.057 | -0.057 -0.044 0.086 | 0.011 -0.080 0.064 | -0.010 0.063 -0.049 |
| Cl10 | -0.007 0.104 0.016 | -0.015 0.133 0.015 | 0.002 -0.024 -0.021 | -0.031 -0.002 -0.011 | -0.320 -0.031 -0.089 |
| Cl11 | 0.000 0.173 -0.225 | 0.131 0.129 -0.253 | 0.092 -0.077 -0.136 | -0.064 -0.182 -0.103 | -0.024 -0.064 -0.037 |
| Cl12 | -0.030 0.018 -0.107 | -0.030 -0.142 -0.080 | -0.042 -0.289 -0.005 | -0.186 0.049 0.279 | -0.054 0.014 0.077 |
| Cl13 | -0.031 -0.010 0.058 | 0.001 -0.050 0.003 | -0.002 0.087 -0.002 | -0.015 0.001 0.013 | 0.070 -0.026 0.001 |
| Cl14 | -0.037 0.004 0.057 | -0.001 -0.063 0.001 | -0.001 0.092 0.001 | 0.002 -0.004 -0.011 | 0.054 0.022 0.003 |
| Cl15 | -0.031 -0.010 0.058 | 0.001 -0.050 0.003 | -0.002 0.087 -0.002 | 0.015 -0.001 -0.013 | 0.070 -0.026 0.001 |
| Cl16 | -0.037 0.004 0.057 | -0.001 -0.063 0.001 | -0.001 0.092 0.001 | -0.002 0.004 0.011 | 0.054 0.022 0.003 |
| Cl17 | -0.028 0.007 0.058 | 0.003 -0.061 0.000 | -0.007 0.089 0.001 | 0.022 -0.014 0.009 | 0.059 -0.022 -0.001 |
| Cl18 | -0.018 -0.008 0.065 | 0.007 -0.063 0.002 | -0.005 0.096 -0.001 | -0.002 -0.010 -0.015 | 0.064 0.023 -0.005 |
| Cl19 | -0.028 0.007 0.058 | 0.003 -0.061 0.000 | -0.007 0.089 0.001 | -0.022 0.014 -0.009 | 0.059 -0.022 -0.001 |
| Cl20 | -0.018 -0.008 0.065 | 0.007 -0.063 0.002 | -0.005 0.096 -0.001 | 0.002 0.010 0.015 | 0.064 0.023 -0.005 |
| Cl21 | -0.040 0.004 0.059 | 0.000 -0.061 0.002 | -0.004 0.091 0.002 | -0.020 0.001 -0.026 | 0.047 0.000 0.037 |
| Cl22 | -0.018 0.002 0.059 | 0.009 -0.057 0.004 | -0.010 0.091 0.000 | 0.000 0.001 0.001 | 0.055 0.008 0.047 |
| Cl23 | -0.040 0.004 0.059 | 0.000 -0.061 0.002 | -0.004 0.091 0.002 | 0.020 -0.001 0.026 | 0.047 0.000 0.037 |
| Cl24 | -0.018 0.002 0.059 | 0.009 -0.057 0.004 | -0.010 0.091 0.000 | 0.000 -0.001 -0.001 | 0.055 0.008 0.047 |
| Cl25 | 0.000 0.173 -0.225 | 0.131 0.129 -0.253 | 0.092 -0.077 -0.136 | 0.064 0.182 0.103 | -0.024 -0.064 -0.037 |
| Cl26 | -0.007 0.104 0.016 | -0.015 0.133 0.015 | 0.002 -0.024 -0.021 | 0.031 0.002 0.011 | -0.320 -0.031 -0.089 |
| Cl27 | 0.172 -0.179 0.033 | -0.007 0.175 -0.057 | 0.057 -0.044 -0.086 | -0.011 -0.080 -0.064 | -0.010 -0.063 -0.049 |
| Cl28 | -0.030 0.018 -0.107 | -0.030 -0.142 -0.080 | -0.042 -0.289 -0.005 | 0.186 -0.049 -0.279 | -0.054 0.014 0.077 |
| Cl29 | 0.000 -0.173 -0.225 | -0.131 0.129 0.253 | -0.092 -0.077 0.136 | -0.064 0.182 -0.103 | -0.024 0.064 -0.037 |
| Cl30 | 0.000 -0.173 -0.225 | -0.131 0.129 0.253 | -0.092 -0.077 0.136 | 0.064 -0.182 0.103 | -0.024 0.064 -0.037 |
| Cl31 | -0.030 -0.018 -0.107 | 0.030 -0.142 0.080 | 0.042 -0.289 0.005 | -0.186 -0.049 0.279 | -0.054 -0.014 0.077 |
| Cl32 | -0.007 -0.104 0.016 | 0.015 0.133 -0.015 | -0.002 -0.024 0.021 | -0.031 0.002 -0.011 | -0.320 0.031 -0.089 |
| Cl33 | -0.037 -0.004 0.057 | 0.001 -0.063 -0.001 | 0.001 0.092 -0.001 | 0.002 0.004 -0.011 | 0.054 -0.022 0.003 |
| Cl34 | -0.031 0.010 0.058 | -0.001 -0.050 -0.003 | 0.002 0.087 0.002 | -0.015 -0.001 0.013 | 0.070 0.026 0.001 |
| Cl35 | -0.037 -0.004 0.057 | 0.001 -0.063 -0.001 | 0.001 0.092 -0.001 | -0.002 -0.004 0.011 | 0.054 -0.022 0.003 |
| Cl36 | -0.031 0.010 0.058 | -0.001 -0.050 -0.003 | 0.002 0.087 0.002 | 0.015 0.001 -0.013 | 0.070 0.026 0.001 |
| Cl37 | -0.018 0.008 0.065 | -0.007 -0.063 -0.002 | 0.005 0.096 0.001 | -0.002 0.010 -0.015 | 0.064 -0.023 -0.005 |
| Cl38 | -0.028 -0.007 0.058 | -0.003 -0.061 0.000 | 0.007 0.089 -0.001 | 0.022 0.014 0.009 | 0.059 0.022 -0.001 |
| Cl39 | -0.018 0.008 0.065 | -0.007 -0.063 -0.002 | 0.005 0.096 0.001 | 0.002 -0.010 0.015 | 0.064 -0.023 -0.005 |
| Cl40 | -0.028 -0.007 0.058 | -0.003 -0.061 0.000 | 0.007 0.089 -0.001 | -0.022 -0.014 -0.009 | 0.059 0.022 -0.001 |
| Cr1 | -0.029 -0.003 0.073 | -0.008 -0.071 -0.004 | 0.007 0.111 0.000 | 0.014 0.002 -0.005 | -0.143 0.010 -0.037 |
| Cr2 | -0.045 0.000 0.068 | 0.000 -0.075 0.000 | 0.000 0.111 0.000 | 0.031 0.000 0.060 | -0.127 0.000 -0.035 |
| Cr3 | -0.029 0.003 0.073 | 0.008 -0.071 0.004 | -0.007 0.111 0.000 | -0.014 0.002 0.005 | -0.143 -0.010 -0.037 |
| Cr4 | -0.045 0.000 0.068 | 0.000 -0.075 0.000 | 0.000 0.111 0.000 | -0.031 0.000 -0.060 | -0.127 0.000 -0.035 |
| Cr5 | -0.029 0.003 0.073 | 0.008 -0.071 0.004 | -0.007 0.111 0.000 | 0.014 -0.002 -0.005 | -0.143 -0.010 -0.037 |
| Cr6 | -0.036 0.000 0.073 | 0.000 -0.071 0.000 | 0.000 0.111 0.000 | -0.005 0.000 -0.060 | -0.142 0.000 -0.021 |
| Cr7 | -0.029 -0.003 0.073 | -0.008 -0.071 -0.004 | 0.007 0.111 0.000 | -0.014 -0.002 0.005 | -0.143 0.010 -0.037 |
| Cr8 | -0.036 0.000 0.073 | 0.000 -0.071 0.000 | 0.000 0.111 0.000 | 0.005 0.000 0.060 | -0.142 0.000 -0.021 |
| Sn1 | 0.066 -0.142 -0.135 | -0.049 0.128 0.148 | 0.006 -0.208 0.021 | -0.043 -0.080 0.246 | 0.216 0.025 0.051 |
| Sn2 | 0.066 0.142 -0.135 | 0.049 0.128 -0.148 | -0.006 -0.208 -0.021 | 0.043 -0.080 -0.246 | 0.216 -0.025 0.051 |
| Sn3 | 0.066 -0.142 -0.135 | -0.049 0.128 0.148 | 0.006 -0.208 0.021 | 0.043 0.080 -0.246 | 0.216 0.025 0.051 |
| Sn4 | 0.066 0.142 -0.135 | 0.049 0.128 -0.148 | -0.006 -0.208 -0.021 | -0.043 0.080 0.246 | 0.216 -0.025 0.051 |

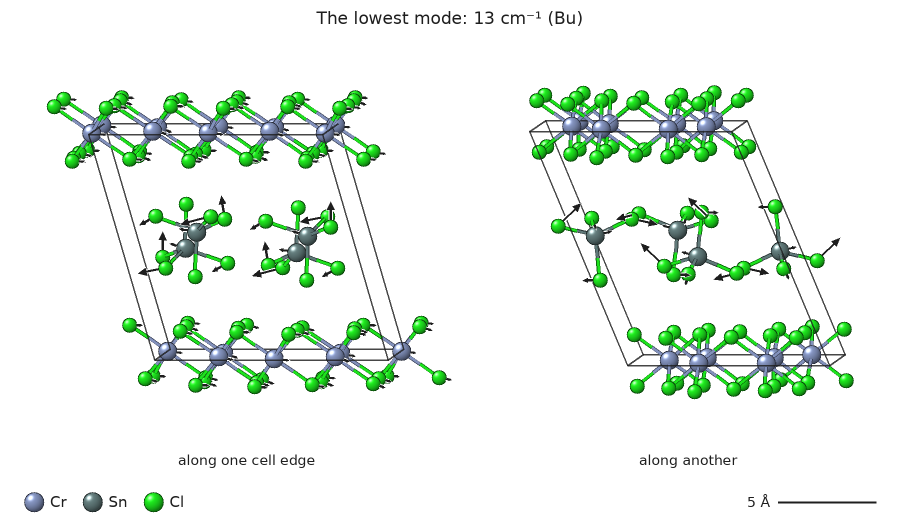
The lowest mode of polymorph S2 of Cr2SnCl10, at 13 cm⁻¹ (Bu). Its kinetic energy and motion: Cl 78%, Sn 17%. The arrows give the atoms' displacements, much enlarged and seen along two edges of the cell. Those under 15% of the largest are left out.

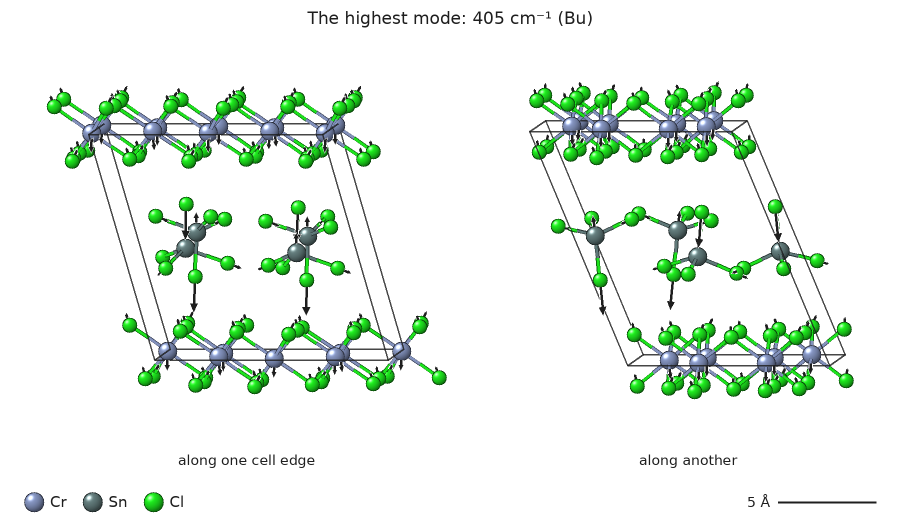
The highest mode of polymorph S2 of Cr2SnCl10, at 405 cm⁻¹ (Bu). Its kinetic energy and motion: Cl 64%, Sn 20%, Cr 16%; stretches Sn–Cl. The arrows give the atoms' displacements, much enlarged and seen along two edges of the cell. Those under 15% of the largest are left out.

### Convergence and error bars

To test the settings, a mode was frozen in, by 0.03 Å for the atom that moves most, in both senses. The table has its normal coordinate Q in Å √amu, and the returned forces projected on it, in eV/(Å √amu). The frequency is 521.47 times the root of (F₋ − F₊)/2Q.

| Mode | k-mesh | Cutoff (eV) | Q | F₊ | F₋ | cm⁻¹ |
| --- | --- | --- | --- | --- | --- | --- |
| 322 cm⁻¹ (Au) | 3×2×2 | 500 | 0.72022 | -0.275341 | 0.275341 | 322.43 |
| 322 cm⁻¹ (Au) | 4×3×3 | 500 | 0.72022 | -0.275341 | 0.275341 | 322.43 |
| 322 cm⁻¹ (Au) | 3×2×2 | 650 | 0.72022 | -0.275188 | 0.275188 | 322.34 |
| 405 cm⁻¹ (Bu) | 3×2×2 | 500 | 0.53606 | -0.324687 | 0.324687 | 405.84 |
| 405 cm⁻¹ (Bu) | 4×3×3 | 500 | 0.53606 | -0.324686 | 0.324686 | 405.84 |
| 405 cm⁻¹ (Bu) | 3×2×2 | 650 | 0.53606 | -0.324654 | 0.324654 | 405.82 |

So the mode at 322 cm⁻¹ (Au) moves by 0.00 for the finer mesh, 0.09 for the higher cutoff, 0.23 for freezing the mode in place of single atoms and 0.01 for the noise in the force constants, which add in quadrature to ±0.3 cm⁻¹.

So the mode at 405 cm⁻¹ (Bu) moves by 0.00 for the finer mesh, 0.02 for the higher cutoff, 0.49 for freezing the mode in place of single atoms and 0.02 for the noise in the force constants, which add in quadrature to ±0.5 cm⁻¹.

The error bars are numerical, and rounded up. They leave out the functional's own error, which is usually the larger, and all effects of temperature.

### Against the learned potential

The search for structures calculated the same modes in its learned interatomic potential, which is neither PET-MAD nor PET-OMat, and returned the frequencies in the last column.

| Place | DFT (cm⁻¹) | Potential (cm⁻¹) |
| --- | --- | --- |
| 1 | 13 | 15 |
| 2 | 19 | 17 |
| 3 | 20 | 20 |
| 4 | 21 | 21 |
| 5 | 22 | 22 |
| 6 | 22 | 22 |
| 7 | 23 | 23 |
| 8 | 28 | 29 |
| 9 | 28 | 30 |
| 10 | 32 | 32 |
| 11 | 33 | 36 |
| 12 | 35 | 36 |
| 13 | 35 | 37 |
| 14 | 38 | 39 |
| 15 | 39 | 39 |
| 16 | 43 | 42 |
| 17 | 43 | 43 |
| 18 | 44 | 43 |
| 19 | 45 | 44 |
| 20 | 45 | 46 |
| 21 | 47 | 48 |
| 22 | 47 | 48 |
| 23 | 50 | 51 |
| 24 | 54 | 54 |
| 25 | 54 | 54 |
| 26 | 58 | 58 |
| 27 | 60 | 60 |
| 28 | 74 | 75 |
| 29 | 74 | 76 |
| 30 | 78 | 79 |
| 31 | 78 | 80 |
| 32 | 93 | 96 |
| 33 | 95 | 97 |
| 34 | 95 | 98 |
| 35 | 95 | 99 |
| 36 | 97 | 99 |
| 37 | 98 | 99 |
| 38 | 99 | 100 |
| 39 | 100 | 102 |
| 40 | 100 | 103 |
| 41 | 100 | 103 |
| 42 | 102 | 105 |
| 43 | 102 | 105 |
| 44 | 111 | 113 |
| 45 | 112 | 113 |
| 46 | 112 | 114 |
| 47 | 113 | 116 |
| 48 | 114 | 116 |
| 49 | 115 | 118 |
| 50 | 115 | 118 |
| 51 | 116 | 119 |
| 52 | 116 | 120 |
| 53 | 120 | 124 |
| 54 | 120 | 124 |
| 55 | 121 | 124 |
| 56 | 121 | 125 |
| 57 | 125 | 126 |
| 58 | 126 | 130 |
| 59 | 126 | 131 |
| 60 | 127 | 131 |
| 61 | 128 | 132 |
| 62 | 135 | 136 |
| 63 | 135 | 138 |
| 64 | 137 | 139 |
| 65 | 139 | 140 |
| 66 | 140 | 142 |
| 67 | 141 | 142 |
| 68 | 142 | 144 |
| 69 | 143 | 144 |
| 70 | 143 | 144 |
| 71 | 144 | 146 |
| 72 | 145 | 148 |
| 73 | 147 | 149 |
| 74 | 150 | 154 |
| 75 | 161 | 163 |
| 76 | 161 | 165 |
| 77 | 162 | 165 |
| 78 | 168 | 172 |
| 79 | 169 | 173 |
| 80 | 179 | 182 |
| 81 | 179 | 182 |
| 82 | 185 | 186 |
| 83 | 194 | 195 |
| 84 | 195 | 196 |
| 85 | 195 | 196 |
| 86 | 197 | 197 |
| 87 | 208 | 206 |
| 88 | 208 | 207 |
| 89 | 210 | 210 |
| 90 | 239 | 248 |
| 91 | 240 | 249 |
| 92 | 242 | 250 |
| 93 | 243 | 251 |
| 94 | 243 | 251 |
| 95 | 248 | 257 |
| 96 | 251 | 260 |
| 97 | 252 | 261 |
| 98 | 254 | 263 |
| 99 | 255 | 264 |
| 100 | 255 | 264 |
| 101 | 256 | 264 |
| 102 | 260 | 267 |
| 103 | 260 | 269 |
| 104 | 266 | 273 |
| 105 | 267 | 274 |
| 106 | 287 | 298 |
| 107 | 288 | 299 |
| 108 | 288 | 299 |
| 109 | 290 | 301 |
| 110 | 291 | 303 |
| 111 | 292 | 305 |
| 112 | 293 | 305 |
| 113 | 293 | 306 |
| 114 | 304 | 308 |
| 115 | 305 | 308 |
| 116 | 306 | 308 |
| 117 | 306 | 309 |
| 118 | 322 | 326 |
| 119 | 322 | 326 |
| 120 | 323 | 328 |
| 121 | 325 | 330 |
| 122 | 326 | 331 |
| 123 | 335 | 342 |
| 124 | 337 | 343 |
| 125 | 341 | 348 |
| 126 | 344 | 353 |
| 127 | 345 | 354 |
| 128 | 356 | 366 |
| 129 | 357 | 370 |
| 130 | 357 | 371 |
| 131 | 358 | 371 |
| 132 | 358 | 371 |
| 133 | 360 | 372 |
| 134 | 362 | 373 |
| 135 | 366 | 376 |
| 136 | 367 | 376 |
| 137 | 368 | 377 |
| 138 | 369 | 379 |
| 139 | 369 | 380 |
| 140 | 370 | 380 |
| 141 | 384 | 398 |
| 142 | 385 | 399 |
| 143 | 386 | 400 |
| 144 | 388 | 403 |
| 145 | 389 | 404 |
| 146 | 389 | 404 |
| 147 | 390 | 406 |
| 148 | 393 | 407 |
| 149 | 397 | 412 |
| 150 | 397 | 412 |
| 151 | 398 | 413 |
| 152 | 402 | 417 |
| 153 | 405 | 420 |

Paired in order of frequency, the learned potential's 153 optical modes differ from DFT's by 7 cm⁻¹ in root mean square, and by 15 at most. Above 100 cm⁻¹ the potential is 2.7% higher at the median. Its lowest is 15 cm⁻¹ and its highest 420. Each method is on its own relaxed cell.

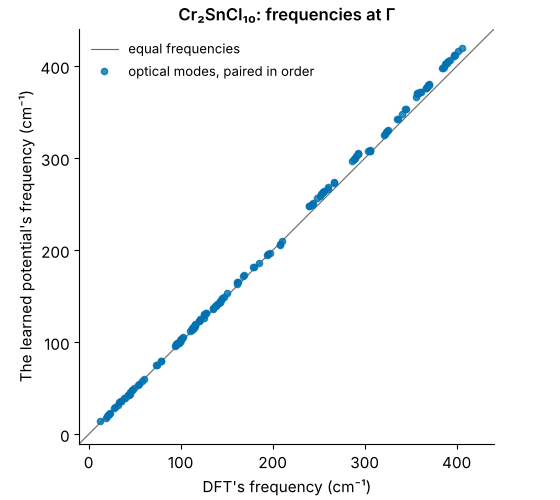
The optical frequencies at Γ of polymorph S2 of Cr2SnCl10, in the learned potential against DFT, paired in order of frequency and not by symmetry. An imaginary frequency is drawn as negative.


```
Our DFT code, r²SCAN+rVV10+U with spin, the search for a lower electronic state: 52 atoms (C2/c at rest), 2×2×2 k-points, 500 eV, 18 s on one NVIDIA GB200 GPU
Our DFT code, r²SCAN+rVV10+U with spin, a relaxation of the cell and the atoms: 52 atoms (C2/c at rest), 3×2×2 k-points, 500 eV, 40 s on one NVIDIA GB200 GPU
Our DFT code, r²SCAN+rVV10+U with spin, the forces and stress at rest: 52 atoms (C2/c at rest), 3×2×2 k-points, 500 eV, 12 s on one NVIDIA GB200 GPU
Our DFT code, r²SCAN+rVV10+U with spin, the forces of a displaced cell: 52 atoms (C2/c at rest), 3×2×2 k-points, 500 eV, 13 s (median of 78 runs) on one NVIDIA GB200 GPU
Our DFT code, r²SCAN+rVV10+U with spin, the forces of a frozen mode: 52 atoms (C2/c at rest), 3×2×2 k-points, 500 eV, 13 s (median of 4 runs) on one NVIDIA GB200 GPU
Our DFT code, r²SCAN+rVV10+U with spin, the forces of a frozen mode: 52 atoms (C2/c at rest), 4×3×3 k-points, 500 eV, 26 s (median of 4 runs) on one NVIDIA GB200 GPU
Our DFT code, r²SCAN+rVV10+U with spin, the forces of a frozen mode: 52 atoms (C2/c at rest), 3×2×2 k-points, 650 eV, 19 s (median of 4 runs) on one NVIDIA GB200 GPU
```

### Limits

Only Γ was calculated, so these modes say nothing of distortions that enlarge the cell. They are harmonic, at 0 K.

## Permittivity and Born charges: polymorph S2 of Cr2SnCl10

### The electrons' response

A steady field polarises the electrons while the nuclei stay where they are. Density-functional perturbation theory gives that response, local fields included, here in HSE06 in our DFT code, starting from a mesh of 2×2×2 k-points. The cell is the one that was relaxed for the vibrations, in r²SCAN+rVV10 with a Hubbard U of 3.54 eV on Cr, and the axes are its Cartesian ones. The gap in this run is 4.00 eV.

It printed the following, with the sites numbered from 0 in the order Cl1, Cl2, Cl3, Cl4, Cl5, Cl6, Cl7, Cl8, Cl9, Cl10, Cl11, Cl12, Cl13, Cl14, Cl15, Cl16, Cl17, Cl18, Cl19, Cl20, Cl21, Cl22, Cl23, Cl24, Cl25, Cl26, Cl27, Cl28, Cl29, Cl30, Cl31, Cl32, Cl33, Cl34, Cl35, Cl36, Cl37, Cl38, Cl39, Cl40, Cr1, Cr2, Cr3, Cr4, Cr5, Cr6, Cr7, Cr8, Sn1, Sn2, Sn3, Sn4.

```
  ε∞ (high-frequency dielectric tensor):
        2.689498     0.000000    -0.121389
        0.000000     3.115859     0.000000
       -0.121388     0.000000     3.102458
  Born effective charges Z* (e; rows j = field, columns β = displacement):
    site 0:
        -0.29231    0.00788   -0.18295
        -0.00506   -1.60393   -0.00127
        -0.30354    0.00264   -0.57949
    site 1:
        -0.30545    0.00951   -0.22582
        -0.00732   -1.66698    0.00205
        -0.32235    0.01204   -0.62278
    site 2:
        -0.29231    0.00788   -0.18295
        -0.00506   -1.60393   -0.00127
        -0.30354    0.00264   -0.57949
    site 3:
        -0.30545    0.00951   -0.22582
        -0.00732   -1.66698    0.00205
        -0.32235    0.01204   -0.62278
    site 4:
        -0.49055    0.07152   -0.04672
         0.03114   -0.91210    0.38438
        -0.01702    0.40366   -0.75960
    site 5:
        -0.76672   -0.06588    0.44798
        -0.03257   -0.41104    0.07384
         0.38830    0.12338   -0.97161
    site 6:
        -0.49055   -0.07152   -0.04672
        -0.03114   -0.91210   -0.38438
        -0.01702   -0.40366   -0.75960
    site 7:
        -1.31353    0.10906   -0.23154
         0.05671   -0.41748    0.02131
        -0.21954    0.00793   -0.46383
    site 8:
        -0.49055    0.07152   -0.04672
         0.03114   -0.91210    0.38438
        -0.01702    0.40366   -0.75960
    site 9:
        -1.31353   -0.10906   -0.23154
        -0.05671   -0.41748   -0.02131
        -0.21954   -0.00793   -0.46383
    site 10:
        -0.56276   -0.24646   -0.17267
        -0.18321   -1.02897   -0.27543
        -0.14381   -0.33940   -0.55771
    site 11:
        -0.76672    0.06588    0.44798
         0.03257   -0.41104   -0.07384
         0.38830   -0.12338   -0.97161
    site 12:
        -0.59087    0.07701    0.29732
         0.16576   -0.76683    0.56134
         0.34654    0.54717   -1.23011
    site 13:
        -0.64781   -0.08532    0.29459
        -0.17663   -0.73206   -0.55992
         0.35575   -0.52936   -1.18607
    site 14:
        -0.59087    0.07701    0.29732
         0.16576   -0.76683    0.56134
         0.34654    0.54717   -1.23011
    site 15:
        -0.64781   -0.08532    0.29459
        -0.17663   -0.73206   -0.55992
         0.35575   -0.52936   -1.18607
    site 16:
        -0.55812    0.08006    0.33482
         0.17088   -0.74289    0.56993
         0.38997    0.51895   -1.22863
    site 17:
        -0.55535   -0.08318    0.33628
        -0.16677   -0.75048   -0.56288
         0.36377   -0.55572   -1.24099
    site 18:
        -0.55812    0.08006    0.33482
         0.17088   -0.74289    0.56993
         0.38997    0.51895   -1.22863
    site 19:
        -0.55535   -0.08318    0.33628
        -0.16677   -0.75048   -0.56288
         0.36377   -0.55572   -1.24099
    site 20:
        -0.29231   -0.00788   -0.18295
         0.00506   -1.60393    0.00127
        -0.30354   -0.00264   -0.57949
    site 21:
        -0.30545   -0.00951   -0.22582
         0.00732   -1.66698   -0.00205
        -0.32235   -0.01204   -0.62278
    site 22:
        -0.29231   -0.00788   -0.18295
         0.00506   -1.60393    0.00127
        -0.30354   -0.00264   -0.57949
    site 23:
        -0.30545   -0.00951   -0.22582
         0.00732   -1.66698   -0.00205
        -0.32235   -0.01204   -0.62278
    site 24:
        -0.56276   -0.24646   -0.17267
        -0.18321   -1.02897   -0.27543
        -0.14381   -0.33940   -0.55771
    site 25:
        -1.31353   -0.10906   -0.23154
        -0.05671   -0.41748   -0.02131
        -0.21954   -0.00793   -0.46383
    site 26:
        -0.49055   -0.07152   -0.04672
        -0.03114   -0.91210   -0.38438
        -0.01702   -0.40366   -0.75960
    site 27:
        -0.76672    0.06588    0.44798
         0.03257   -0.41104   -0.07384
         0.38830   -0.12338   -0.97161
    site 28:
        -0.56276    0.24646   -0.17267
         0.18321   -1.02897    0.27543
        -0.14381    0.33940   -0.55771
    site 29:
        -0.56276    0.24646   -0.17267
         0.18321   -1.02897    0.27543
        -0.14381    0.33940   -0.55771
    site 30:
        -0.76672   -0.06588    0.44798
        -0.03257   -0.41104    0.07384
         0.38830    0.12338   -0.97161
    site 31:
        -1.31353    0.10906   -0.23154
         0.05671   -0.41748    0.02131
        -0.21954    0.00793   -0.46383
    site 32:
        -0.64781    0.08532    0.29459
         0.17663   -0.73206    0.55992
         0.35575    0.52936   -1.18607
    site 33:
        -0.59087   -0.07701    0.29732
        -0.16576   -0.76683   -0.56134
         0.34654   -0.54717   -1.23011
    site 34:
        -0.64781    0.08532    0.29459
         0.17663   -0.73206    0.55992
         0.35575    0.52936   -1.18607
    site 35:
        -0.59087   -0.07701    0.29732
        -0.16576   -0.76683   -0.56134
         0.34654   -0.54717   -1.23011
    site 36:
        -0.55535    0.08318    0.33628
         0.16677   -0.75048    0.56288
         0.36377    0.55572   -1.24099
    site 37:
        -0.55812   -0.08006    0.33482
        -0.17088   -0.74289   -0.56993
         0.38997   -0.51895   -1.22863
    site 38:
        -0.55535    0.08318    0.33628
         0.16677   -0.75048    0.56288
         0.36377    0.55572   -1.24099
    site 39:
        -0.55812   -0.08006    0.33482
        -0.17088   -0.74289   -0.56993
         0.38997   -0.51895   -1.22863
    site 40:
         1.45339    0.00791   -0.39278
         0.01544    3.18276   -0.01973
        -0.42042   -0.04705    3.09703
    site 41:
         1.45881    0.00000   -0.49457
         0.00000    3.11249    0.00000
        -0.45306    0.00000    2.95264
    site 42:
         1.45339   -0.00791   -0.39278
        -0.01544    3.18276    0.01973
        -0.42042    0.04705    3.09703
    site 43:
         1.45881    0.00000   -0.49457
         0.00000    3.11249    0.00000
        -0.45306    0.00000    2.95264
    site 44:
         1.45339   -0.00791   -0.39278
        -0.01544    3.18276    0.01973
        -0.42042    0.04705    3.09703
    site 45:
         1.44195    0.00000   -0.47277
         0.00000    3.05970    0.00000
        -0.39620    0.00000    3.03553
    site 46:
         1.45339    0.00791   -0.39278
         0.01544    3.18276   -0.01973
        -0.42042   -0.04705    3.09703
    site 47:
         1.44195    0.00000   -0.47277
         0.00000    3.05970    0.00000
        -0.39620    0.00000    3.03553
    site 48:
         3.17972   -0.02041    0.02516
        -0.06361    2.76391    0.04080
         0.00698   -0.04874    2.74972
    site 49:
         3.17972    0.02041    0.02516
         0.06361    2.76391   -0.04080
         0.00698    0.04874    2.74972
    site 50:
         3.17972   -0.02041    0.02516
        -0.06361    2.76391    0.04080
         0.00698   -0.04874    2.74972
    site 51:
         3.17972    0.02041    0.02516
         0.06361    2.76391   -0.04080
         0.00698    0.04874    2.74972
  Z* charge neutrality: 1.266e-3 e pre-enforcement
```

The principal values of the electronic permittivity ε∞ are 2.656, 3.116 and 3.135, with a mean of 2.969. Their square roots, 1.630, 1.765 and 1.771, are the refractive indices well below the gap and above the vibrations.

The log of the vibrations tells of the spins and the U.

With spin, this code has no perturbation theory for an electric field in r²SCAN, so that is in the hybrid HSE06, without a U, on the same structure and in the same spin order.

### Born charges

A Born charge Z*(αβ) is the dipole along α that appears for each Å that the atom moves along β, which is also the force along β in a field along α. The charges have to sum to zero over the cell. Our DFT code's raw ones missed that by 0.0013 e, which it took off itself. The printed tensors come to the following in e, for one atom of each site:

| Site | Atoms | Mean | Principal values of the symmetric part |
| --- | --- | --- | --- |
| Cl1 | 4 | -0.825 | -1.60 -0.72 -0.15 |
| Cl2 | 4 | -0.865 | -1.67 -0.78 -0.15 |
| Cl5 | 4 | -0.721 | -1.24 -0.49 -0.43 |
| Cl6 | 4 | -0.716 | -1.31 -0.45 -0.39 |
| Cl8 | 4 | -0.732 | -1.38 -0.41 -0.40 |
| Cl11 | 4 | -0.716 | -1.28 -0.49 -0.38 |
| Cl13 | 4 | -0.863 | -1.64 -0.76 -0.19 |
| Cl14 | 4 | -0.855 | -1.59 -0.79 -0.18 |
| Cl17 | 4 | -0.843 | -1.64 -0.75 -0.15 |
| Cl18 | 4 | -0.849 | -1.66 -0.74 -0.15 |
| Cr1 | 4 | 2.578 | 1.36 3.15 3.22 |
| Cr2 | 2 | 2.508 | 1.32 3.09 3.11 |
| Cr6 | 2 | 2.512 | 1.33 3.06 3.15 |
| Sn1 | 4 | 2.898 | 2.75 2.76 3.18 |

The mean Born charges are -0.80 on Cl (nominally -1), +2.54 on Cr (nominally +3) and +2.90 on Sn (nominally +4). A Born charge differs from the ion's own charge because electrons shift along the bonds as their lengths change. The nominal charges are only those assumed for the formula, and needn't be the ions' own.

### The lattice's part

In a slow field the ions move too, along the modes that were calculated for the vibrations at Γ. A mode with the mass-weighted eigenvector e has the dipole p(α) = Σ Z*(αβ) e(β)/√m, summed over the atoms, and adds 4π(e²/4πε₀) p(α) p(β)/(V ω²) to the permittivity, where e²/4πε₀ = 14.400 eV Å.

For the mode that adds most, at 322 cm⁻¹ (Au), |p|² is 2.33080 e²/amu, ω² is 0.38176 eV/Å²/amu and V is 1467.99 Å³. So it adds 4π × 14.400 × 2.33080/(1467.99 × 0.38176) = 0.753 to the trace, or 0.251 to the mean. All the real modes that carry a dipole follow.

| cm⁻¹ | Symmetry | Dipole p (e/√amu) | Δε xx | yy | zz | yz | xz | xy | Mean |
| --- | --- | --- | --- | --- | --- | --- | --- | --- | --- |
| 12.8 | Bu | 0.0059 0.0000 -0.0019 | 0.007 | 0.000 | 0.001 | 0.000 | -0.002 | 0.000 | 0.003 |
| 18.8 | Au | 0.0000 -0.0137 0.0000 | 0.000 | 0.018 | 0.000 | 0.000 | 0.000 | 0.000 | 0.006 |
| 19.6 | Au | 0.0000 -0.0075 0.0000 | 0.000 | 0.005 | 0.000 | 0.000 | 0.000 | 0.000 | 0.002 |
| 22.2 | Bu | 0.0061 0.0000 -0.0043 | 0.003 | 0.000 | 0.001 | 0.000 | -0.002 | 0.000 | 0.001 |
| 28.3 | Au | 0.0000 0.0026 0.0000 | 0.000 | 0.000 | 0.000 | 0.000 | 0.000 | 0.000 | 0.000 |
| 31.6 | Au | 0.0000 -0.0125 0.0000 | 0.000 | 0.005 | 0.000 | 0.000 | 0.000 | 0.000 | 0.002 |
| 33.3 | Bu | 0.0118 0.0000 -0.0097 | 0.004 | 0.000 | 0.003 | 0.000 | -0.003 | 0.000 | 0.002 |
| 42.8 | Au | 0.0000 -0.0116 0.0000 | 0.000 | 0.002 | 0.000 | 0.000 | 0.000 | 0.000 | 0.001 |
| 43.8 | Bu | -0.0022 0.0000 0.0239 | 0.000 | 0.000 | 0.010 | 0.000 | -0.001 | 0.000 | 0.003 |
| 44.8 | Bu | -0.0039 0.0000 0.0045 | 0.000 | 0.000 | 0.000 | 0.000 | 0.000 | 0.000 | 0.000 |
| 46.9 | Au | 0.0000 -0.0206 0.0000 | 0.000 | 0.006 | 0.000 | 0.000 | 0.000 | 0.000 | 0.002 |
| 53.5 | Bu | 0.0313 0.0000 -0.0009 | 0.011 | 0.000 | 0.000 | 0.000 | 0.000 | 0.000 | 0.004 |
| 60.0 | Au | 0.0000 -0.0012 0.0000 | 0.000 | 0.000 | 0.000 | 0.000 | 0.000 | 0.000 | 0.000 |
| 73.5 | Bu | -0.0110 0.0000 -0.0119 | 0.001 | 0.000 | 0.001 | 0.000 | 0.001 | 0.000 | 0.001 |
| 78.2 | Bu | 0.0029 0.0000 -0.0078 | 0.000 | 0.000 | 0.000 | 0.000 | 0.000 | 0.000 | 0.000 |
| 93.4 | Bu | 0.0128 0.0000 0.0275 | 0.001 | 0.000 | 0.003 | 0.000 | 0.001 | 0.000 | 0.001 |
| 94.8 | Bu | 0.0182 0.0000 -0.0221 | 0.001 | 0.000 | 0.002 | 0.000 | -0.002 | 0.000 | 0.001 |
| 97.7 | Au | 0.0000 0.0031 0.0000 | 0.000 | 0.000 | 0.000 | 0.000 | 0.000 | 0.000 | 0.000 |
| 99.4 | Bu | 0.0070 0.0000 -0.0773 | 0.000 | 0.000 | 0.020 | 0.000 | -0.002 | 0.000 | 0.007 |
| 99.9 | Au | 0.0000 -0.0273 0.0000 | 0.000 | 0.003 | 0.000 | 0.000 | 0.000 | 0.000 | 0.001 |
| 102.0 | Au | 0.0000 -0.0241 0.0000 | 0.000 | 0.002 | 0.000 | 0.000 | 0.000 | 0.000 | 0.001 |
| 111.9 | Au | 0.0000 -0.2393 0.0000 | 0.000 | 0.153 | 0.000 | 0.000 | 0.000 | 0.000 | 0.051 |
| 114.9 | Bu | -0.1506 0.0000 0.2421 | 0.058 | 0.000 | 0.149 | 0.000 | -0.093 | 0.000 | 0.069 |
| 115.2 | Au | 0.0000 0.0677 0.0000 | 0.000 | 0.012 | 0.000 | 0.000 | 0.000 | 0.000 | 0.004 |
| 115.9 | Au | 0.0000 -0.1823 0.0000 | 0.000 | 0.083 | 0.000 | 0.000 | 0.000 | 0.000 | 0.028 |
| 120.6 | Au | 0.0000 0.0337 0.0000 | 0.000 | 0.003 | 0.000 | 0.000 | 0.000 | 0.000 | 0.001 |
| 121.1 | Bu | 0.2963 0.0000 0.1284 | 0.201 | 0.000 | 0.038 | 0.000 | 0.087 | 0.000 | 0.079 |
| 124.9 | Bu | -0.0569 0.0000 -0.0252 | 0.007 | 0.000 | 0.001 | 0.000 | 0.003 | 0.000 | 0.003 |
| 127.7 | Bu | 0.0940 0.0000 -0.0184 | 0.018 | 0.000 | 0.001 | 0.000 | -0.004 | 0.000 | 0.006 |
| 135.4 | Bu | 0.0158 0.0000 -0.0080 | 0.000 | 0.000 | 0.000 | 0.000 | 0.000 | 0.000 | 0.000 |
| 138.9 | Au | 0.0000 -0.0067 0.0000 | 0.000 | 0.000 | 0.000 | 0.000 | 0.000 | 0.000 | 0.000 |
| 139.6 | Bu | -0.0349 0.0000 0.0008 | 0.002 | 0.000 | 0.000 | 0.000 | 0.000 | 0.000 | 0.001 |
| 141.3 | Bu | 0.0430 0.0000 -0.0010 | 0.003 | 0.000 | 0.000 | 0.000 | 0.000 | 0.000 | 0.001 |
| 142.3 | Bu | 0.0035 0.0000 0.0008 | 0.000 | 0.000 | 0.000 | 0.000 | 0.000 | 0.000 | 0.000 |
| 143.2 | Au | 0.0000 0.0132 0.0000 | 0.000 | 0.000 | 0.000 | 0.000 | 0.000 | 0.000 | 0.000 |
| 145.4 | Au | 0.0000 -0.0009 0.0000 | 0.000 | 0.000 | 0.000 | 0.000 | 0.000 | 0.000 | 0.000 |
| 150.4 | Au | 0.0000 0.0134 0.0000 | 0.000 | 0.000 | 0.000 | 0.000 | 0.000 | 0.000 | 0.000 |
| 167.9 | Bu | -0.0166 0.0000 0.1032 | 0.000 | 0.000 | 0.013 | 0.000 | -0.002 | 0.000 | 0.004 |
| 169.0 | Au | 0.0000 -0.0937 0.0000 | 0.000 | 0.010 | 0.000 | 0.000 | 0.000 | 0.000 | 0.003 |
| 179.3 | Au | 0.0000 0.0079 0.0000 | 0.000 | 0.000 | 0.000 | 0.000 | 0.000 | 0.000 | 0.000 |
| 195.2 | Bu | 0.0111 0.0000 0.0048 | 0.000 | 0.000 | 0.000 | 0.000 | 0.000 | 0.000 | 0.000 |
| 195.4 | Au | 0.0000 0.0034 0.0000 | 0.000 | 0.000 | 0.000 | 0.000 | 0.000 | 0.000 | 0.000 |
| 210.2 | Bu | 0.0027 0.0000 -0.0049 | 0.000 | 0.000 | 0.000 | 0.000 | 0.000 | 0.000 | 0.000 |
| 239.3 | Bu | -0.0107 0.0000 0.0261 | 0.000 | 0.000 | 0.000 | 0.000 | 0.000 | 0.000 | 0.000 |
| 242.7 | Au | 0.0000 0.0356 0.0000 | 0.000 | 0.001 | 0.000 | 0.000 | 0.000 | 0.000 | 0.000 |
| 251.3 | Au | 0.0000 0.0701 0.0000 | 0.000 | 0.003 | 0.000 | 0.000 | 0.000 | 0.000 | 0.001 |
| 255.1 | Bu | -0.0632 0.0000 0.2372 | 0.002 | 0.000 | 0.029 | 0.000 | -0.008 | 0.000 | 0.010 |
| 255.1 | Au | 0.0000 -0.3883 0.0000 | 0.000 | 0.078 | 0.000 | 0.000 | 0.000 | 0.000 | 0.026 |
| 255.7 | Bu | -0.0682 0.0000 0.2782 | 0.002 | 0.000 | 0.040 | 0.000 | -0.010 | 0.000 | 0.014 |
| 260.4 | Bu | 0.0223 0.0000 -0.0852 | 0.000 | 0.000 | 0.004 | 0.000 | -0.001 | 0.000 | 0.001 |
| 266.5 | Au | 0.0000 -0.0340 0.0000 | 0.000 | 0.001 | 0.000 | 0.000 | 0.000 | 0.000 | 0.000 |
| 286.6 | Au | 0.0000 -0.0213 0.0000 | 0.000 | 0.000 | 0.000 | 0.000 | 0.000 | 0.000 | 0.000 |
| 288.2 | Au | 0.0000 0.0175 0.0000 | 0.000 | 0.000 | 0.000 | 0.000 | 0.000 | 0.000 | 0.000 |
| 292.4 | Bu | -0.0177 0.0000 0.0363 | 0.000 | 0.000 | 0.001 | 0.000 | 0.000 | 0.000 | 0.000 |
| 293.2 | Au | 0.0000 0.0028 0.0000 | 0.000 | 0.000 | 0.000 | 0.000 | 0.000 | 0.000 | 0.000 |
| 305.9 | Bu | -0.0494 0.0000 0.1390 | 0.001 | 0.000 | 0.007 | 0.000 | -0.002 | 0.000 | 0.003 |
| 321.6 | Bu | -0.3355 0.0000 1.3212 | 0.036 | 0.000 | 0.566 | 0.000 | -0.144 | 0.000 | 0.201 |
| 322.2 | Au | 0.0000 -1.5267 0.0000 | 0.000 | 0.753 | 0.000 | 0.000 | 0.000 | 0.000 | 0.251 |
| 323.1 | Bu | 0.1662 0.0000 -0.5779 | 0.009 | 0.000 | 0.107 | 0.000 | -0.031 | 0.000 | 0.039 |
| 325.5 | Bu | 0.1011 0.0000 -0.3887 | 0.003 | 0.000 | 0.048 | 0.000 | -0.012 | 0.000 | 0.017 |
| 336.6 | Au | 0.0000 0.1040 0.0000 | 0.000 | 0.003 | 0.000 | 0.000 | 0.000 | 0.000 | 0.001 |
| 340.9 | Au | 0.0000 -0.1304 0.0000 | 0.000 | 0.005 | 0.000 | 0.000 | 0.000 | 0.000 | 0.002 |
| 356.6 | Au | 0.0000 -0.0455 0.0000 | 0.000 | 0.001 | 0.000 | 0.000 | 0.000 | 0.000 | 0.000 |
| 357.8 | Bu | 0.0888 0.0000 0.0494 | 0.002 | 0.000 | 0.001 | 0.000 | 0.001 | 0.000 | 0.001 |
| 360.2 | Bu | 0.0210 0.0000 0.0806 | 0.000 | 0.000 | 0.002 | 0.000 | 0.000 | 0.000 | 0.001 |
| 366.2 | Bu | -0.0351 0.0000 -0.1233 | 0.000 | 0.000 | 0.004 | 0.000 | 0.001 | 0.000 | 0.001 |
| 368.1 | Au | 0.0000 0.0187 0.0000 | 0.000 | 0.000 | 0.000 | 0.000 | 0.000 | 0.000 | 0.000 |
| 370.2 | Au | 0.0000 -0.1077 0.0000 | 0.000 | 0.003 | 0.000 | 0.000 | 0.000 | 0.000 | 0.001 |
| 383.8 | Au | 0.0000 0.4994 0.0000 | 0.000 | 0.057 | 0.000 | 0.000 | 0.000 | 0.000 | 0.019 |
| 386.3 | Bu | 0.8882 0.0000 -0.1320 | 0.177 | 0.000 | 0.004 | 0.000 | -0.026 | 0.000 | 0.060 |
| 387.7 | Bu | 0.3416 0.0000 0.6479 | 0.026 | 0.000 | 0.094 | 0.000 | 0.049 | 0.000 | 0.040 |
| 390.3 | Au | 0.0000 -0.3872 0.0000 | 0.000 | 0.033 | 0.000 | 0.000 | 0.000 | 0.000 | 0.011 |
| 392.5 | Bu | -0.0672 0.0000 0.1187 | 0.001 | 0.000 | 0.003 | 0.000 | -0.002 | 0.000 | 0.001 |
| 396.6 | Au | 0.0000 -0.1619 0.0000 | 0.000 | 0.006 | 0.000 | 0.000 | 0.000 | 0.000 | 0.002 |
| 405.4 | Bu | 0.2912 0.0000 0.0602 | 0.017 | 0.000 | 0.001 | 0.000 | 0.004 | 0.000 | 0.006 |

With ε∞, the static permittivity is:

```
 3.286   0.000  -0.321
 0.000   4.360   0.000
-0.321   0.000   4.254
```

Its principal values are 3.19, 4.35 and 4.36, with a mean of 3.97, of which the lattice gives 25%. It is the value at fixed cell shape, harmonic and at 0 K.

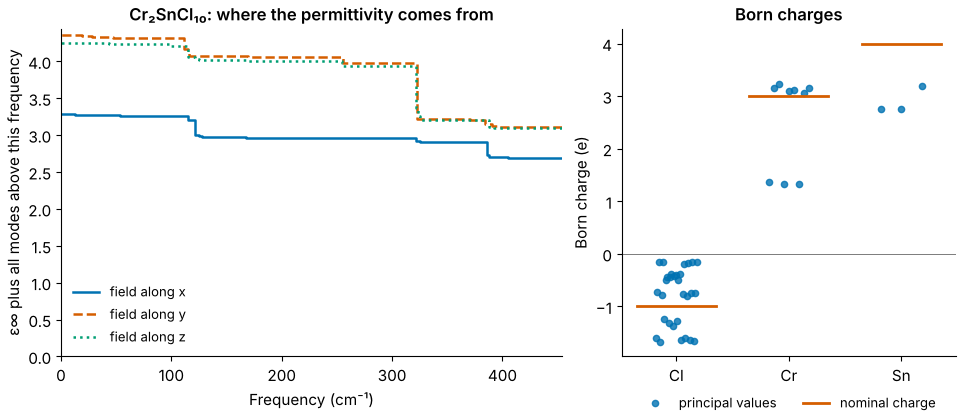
Left: the diagonal entries of the permittivity of polymorph S2 of Cr2SnCl10, as ε∞ plus what each real polar mode adds, summed from the highest mode down, so that they reach the static values at zero frequency. Right: the three principal values of the Born charge of each site, by element.

### Longitudinal modes

A long longitudinal wave of polarisation carries its own field, which stiffens it. For a wave along the unit vector q, the dynamical matrix gains 4π(e²/4πε₀) (q·p)(q·p)′/(V q·ε∞·q) between any two polar modes. The table has the polar modes' frequencies in cm⁻¹, in order, without that field and for waves along each axis. A row needn't be one mode throughout, since the field mixes them.

| No field | q along x | q along y | q along z |
| --- | --- | --- | --- |
| 12.8 | 12.8 | 12.8 | 12.8 |
| 18.8 | 18.8 | 18.8 | 18.8 |
| 19.6 | 19.6 | 19.6 | 19.6 |
| 22.2 | 22.2 | 22.2 | 22.2 |
| 28.3 | 28.3 | 28.3 | 28.3 |
| 31.6 | 31.6 | 31.6 | 31.6 |
| 33.3 | 33.4 | 33.3 | 33.3 |
| 42.8 | 42.8 | 42.9 | 42.8 |
| 43.8 | 43.8 | 43.8 | 43.9 |
| 44.8 | 44.8 | 44.8 | 44.8 |
| 46.9 | 46.9 | 46.9 | 46.9 |
| 53.5 | 53.6 | 53.5 | 53.5 |
| 60.0 | 60.0 | 60.0 | 60.0 |
| 73.5 | 73.6 | 73.5 | 73.6 |
| 78.2 | 78.2 | 78.2 | 78.2 |
| 93.4 | 93.4 | 93.4 | 93.4 |
| 94.8 | 94.9 | 94.8 | 94.9 |
| 97.7 | 97.7 | 97.7 | 97.7 |
| 99.4 | 99.4 | 99.4 | 99.6 |
| 99.9 | 99.9 | 100.0 | 99.9 |
| 102.0 | 102.0 | 102.0 | 102.0 |
| 111.9 | 111.9 | 113.2 | 111.9 |
| 114.9 | 115.2 | 114.9 | 115.2 |
| 115.2 | 115.5 | 115.3 | 115.9 |
| 115.9 | 115.9 | 117.7 | 116.7 |
| 120.6 | 120.6 | 120.7 | 120.6 |
| 121.1 | 124.3 | 121.1 | 121.9 |
| 124.9 | 125.6 | 124.9 | 124.9 |
| 127.7 | 128.7 | 127.7 | 127.7 |
| 135.4 | 135.4 | 135.4 | 135.4 |
| 138.9 | 138.9 | 138.9 | 138.9 |
| 139.6 | 139.7 | 139.6 | 139.6 |
| 141.3 | 141.4 | 141.3 | 141.3 |
| 142.3 | 142.3 | 142.3 | 142.3 |
| 143.2 | 143.2 | 143.2 | 143.2 |
| 145.4 | 145.4 | 145.4 | 145.4 |
| 150.4 | 150.4 | 150.4 | 150.4 |
| 167.9 | 167.9 | 167.9 | 168.1 |
| 169.0 | 169.0 | 169.2 | 169.0 |
| 179.3 | 179.3 | 179.3 | 179.3 |
| 195.2 | 195.2 | 195.2 | 195.2 |
| 195.4 | 195.4 | 195.4 | 195.4 |
| 210.2 | 210.2 | 210.2 | 210.2 |
| 239.3 | 239.3 | 239.3 | 239.3 |
| 242.7 | 242.7 | 242.7 | 242.7 |
| 251.3 | 251.3 | 251.3 | 251.3 |
| 255.1 | 255.1 | 255.1 | 255.1 |
| 255.1 | 255.1 | 255.7 | 255.3 |
| 255.7 | 255.8 | 257.0 | 257.1 |
| 260.4 | 260.4 | 260.4 | 260.5 |
| 266.5 | 266.5 | 266.5 | 266.5 |
| 286.6 | 286.6 | 286.6 | 286.6 |
| 288.2 | 288.2 | 288.2 | 288.2 |
| 292.4 | 292.5 | 292.4 | 292.5 |
| 293.2 | 293.2 | 293.2 | 293.2 |
| 305.9 | 305.9 | 305.9 | 306.0 |
| 321.6 | 322.2 | 321.6 | 322.2 |
| 322.2 | 322.5 | 323.1 | 322.9 |
| 323.1 | 324.1 | 325.5 | 325.2 |
| 325.5 | 325.9 | 336.5 | 336.6 |
| 336.6 | 336.6 | 340.6 | 340.9 |
| 340.9 | 340.9 | 354.4 | 352.4 |
| 356.6 | 356.6 | 356.9 | 356.6 |
| 357.8 | 357.9 | 357.8 | 357.9 |
| 360.2 | 360.2 | 360.2 | 360.5 |
| 366.2 | 366.2 | 366.2 | 366.7 |
| 368.1 | 368.1 | 368.1 | 368.1 |
| 370.2 | 370.2 | 370.5 | 370.2 |
| 383.8 | 383.8 | 386.3 | 383.8 |
| 386.3 | 387.5 | 387.0 | 386.3 |
| 387.7 | 390.3 | 387.7 | 390.3 |
| 390.3 | 392.5 | 392.5 | 392.3 |
| 392.5 | 396.6 | 395.1 | 396.6 |
| 396.6 | 399.0 | 400.1 | 399.4 |
| 405.4 | 409.3 | 405.4 | 405.6 |

The Lyddane–Sachs–Teller relation checks the bookkeeping: the product of the squared frequencies with the field, over that without it, has to equal ε(0)/ε∞ along q. Along x the product is 1.222, and 3.286/2.689 = 1.222. Along y the product is 1.399, and 4.360/3.116 = 1.399. Along z the product is 1.371, and 4.254/3.102 = 1.371.

Over all directions the highest polar vibration reaches 409 cm⁻¹, against 405 without the field.

### Error bars

The response was calculated again on the same structure on a mesh of 3×2×2, to see how much rests on the k-points. That run printed:

```
  ε∞ (high-frequency dielectric tensor):
        2.689700     0.000000    -0.121253
        0.000000     3.118282     0.000000
       -0.121252     0.000000     3.102507
  Born effective charges Z* (e; rows j = field, columns β = displacement):
    site 0:
        -0.29225    0.00788   -0.18291
        -0.00508   -1.60358   -0.00128
        -0.30351    0.00264   -0.57943
    site 1:
        -0.30538    0.00952   -0.22578
        -0.00736   -1.66662    0.00204
        -0.32231    0.01204   -0.62272
    site 2:
        -0.29225    0.00788   -0.18291
        -0.00508   -1.60358   -0.00128
        -0.30351    0.00264   -0.57943
    site 3:
        -0.30538    0.00952   -0.22578
        -0.00736   -1.66662    0.00204
        -0.32231    0.01204   -0.62272
    site 4:
        -0.49056    0.07153   -0.04673
         0.03117   -0.91214    0.38445
        -0.01702    0.40366   -0.75961
    site 5:
        -0.76674   -0.06588    0.44798
        -0.03258   -0.41105    0.07386
         0.38829    0.12338   -0.97161
    site 6:
        -0.49056   -0.07153   -0.04673
        -0.03117   -0.91214   -0.38445
        -0.01702   -0.40366   -0.75961
    site 7:
        -1.31353    0.10905   -0.23153
         0.05669   -0.41744    0.02127
        -0.21954    0.00792   -0.46383
    site 8:
        -0.49056    0.07153   -0.04673
         0.03117   -0.91214    0.38445
        -0.01702    0.40366   -0.75961
    site 9:
        -1.31353   -0.10905   -0.23153
        -0.05669   -0.41744   -0.02127
        -0.21954   -0.00792   -0.46383
    site 10:
        -0.56276   -0.24647   -0.17268
        -0.18316   -1.02891   -0.27545
        -0.14381   -0.33940   -0.55772
    site 11:
        -0.76674    0.06588    0.44798
         0.03258   -0.41105   -0.07386
         0.38829   -0.12338   -0.97161
    site 12:
        -0.59081    0.07696    0.29733
         0.16570   -0.76683    0.56139
         0.34656    0.54713   -1.23008
    site 13:
        -0.64772   -0.08527    0.29460
        -0.17659   -0.73212   -0.55999
         0.35578   -0.52933   -1.18604
    site 14:
        -0.59081    0.07696    0.29733
         0.16570   -0.76683    0.56139
         0.34656    0.54713   -1.23008
    site 15:
        -0.64772   -0.08527    0.29460
        -0.17659   -0.73212   -0.55999
         0.35578   -0.52933   -1.18604
    site 16:
        -0.55805    0.08003    0.33484
         0.17086   -0.74294    0.57000
         0.39000    0.51892   -1.22860
    site 17:
        -0.55528   -0.08314    0.33630
        -0.16675   -0.75053   -0.56293
         0.36381   -0.55569   -1.24096
    site 18:
        -0.55805    0.08003    0.33484
         0.17086   -0.74294    0.57000
         0.39000    0.51892   -1.22860
    site 19:
        -0.55528   -0.08314    0.33630
        -0.16675   -0.75053   -0.56293
         0.36381   -0.55569   -1.24096
    site 20:
        -0.29225   -0.00788   -0.18291
         0.00508   -1.60358    0.00128
        -0.30351   -0.00264   -0.57943
    site 21:
        -0.30538   -0.00952   -0.22578
         0.00736   -1.66662   -0.00204
        -0.32231   -0.01204   -0.62272
    site 22:
        -0.29225   -0.00788   -0.18291
         0.00508   -1.60358    0.00128
        -0.30351   -0.00264   -0.57943
    site 23:
        -0.30538   -0.00952   -0.22578
         0.00736   -1.66662   -0.00204
        -0.32231   -0.01204   -0.62272
    site 24:
        -0.56276   -0.24647   -0.17268
        -0.18316   -1.02891   -0.27545
        -0.14381   -0.33940   -0.55772
    site 25:
        -1.31353   -0.10905   -0.23153
        -0.05669   -0.41744   -0.02127
        -0.21954   -0.00792   -0.46383
    site 26:
        -0.49056   -0.07153   -0.04673
        -0.03117   -0.91214   -0.38445
        -0.01702   -0.40366   -0.75961
    site 27:
        -0.76674    0.06588    0.44798
         0.03258   -0.41105   -0.07386
         0.38829   -0.12338   -0.97161
    site 28:
        -0.56276    0.24647   -0.17268
         0.18316   -1.02891    0.27545
        -0.14381    0.33940   -0.55772
    site 29:
        -0.56276    0.24647   -0.17268
         0.18316   -1.02891    0.27545
        -0.14381    0.33940   -0.55772
    site 30:
        -0.76674   -0.06588    0.44798
        -0.03258   -0.41105    0.07386
         0.38829    0.12338   -0.97161
    site 31:
        -1.31353    0.10905   -0.23153
         0.05669   -0.41744    0.02127
        -0.21954    0.00792   -0.46383
    site 32:
        -0.64772    0.08527    0.29460
         0.17659   -0.73212    0.55999
         0.35578    0.52933   -1.18604
    site 33:
        -0.59081   -0.07696    0.29733
        -0.16570   -0.76683   -0.56139
         0.34656   -0.54713   -1.23008
    site 34:
        -0.64772    0.08527    0.29460
         0.17659   -0.73212    0.55999
         0.35578    0.52933   -1.18604
    site 35:
        -0.59081   -0.07696    0.29733
        -0.16570   -0.76683   -0.56139
         0.34656   -0.54713   -1.23008
    site 36:
        -0.55528    0.08314    0.33630
         0.16675   -0.75053    0.56293
         0.36381    0.55569   -1.24096
    site 37:
        -0.55805   -0.08003    0.33484
        -0.17086   -0.74294   -0.57000
         0.39000   -0.51892   -1.22860
    site 38:
        -0.55528    0.08314    0.33630
         0.16675   -0.75053    0.56293
         0.36381    0.55569   -1.24096
    site 39:
        -0.55805   -0.08003    0.33484
        -0.17086   -0.74294   -0.57000
         0.39000   -0.51892   -1.22860
    site 40:
         1.45317    0.00791   -0.39285
         0.01548    3.18246   -0.01972
        -0.42053   -0.04705    3.09692
    site 41:
         1.45860    0.00000   -0.49464
         0.00000    3.11226    0.00000
        -0.45316    0.00000    2.95253
    site 42:
         1.45317   -0.00791   -0.39285
        -0.01548    3.18246    0.01972
        -0.42053    0.04705    3.09692
    site 43:
         1.45860    0.00000   -0.49464
         0.00000    3.11226    0.00000
        -0.45316    0.00000    2.95253
    site 44:
         1.45317   -0.00791   -0.39285
        -0.01548    3.18246    0.01972
        -0.42053    0.04705    3.09692
    site 45:
         1.44173    0.00000   -0.47286
         0.00000    3.05940    0.00000
        -0.39631    0.00000    3.03541
    site 46:
         1.45317    0.00791   -0.39285
         0.01548    3.18246   -0.01972
        -0.42053   -0.04705    3.09692
    site 47:
         1.44173    0.00000   -0.47286
         0.00000    3.05940    0.00000
        -0.39631    0.00000    3.03541
    site 48:
         3.17975   -0.02043    0.02518
        -0.06358    2.76386    0.04080
         0.00701   -0.04874    2.74973
    site 49:
         3.17975    0.02043    0.02518
         0.06358    2.76386   -0.04080
         0.00701    0.04874    2.74973
    site 50:
         3.17975   -0.02043    0.02518
        -0.06358    2.76386    0.04080
         0.00701   -0.04874    2.74973
    site 51:
         3.17975    0.02043    0.02518
         0.06358    2.76386   -0.04080
         0.00701    0.04874    2.74973
  Z* charge neutrality: 1.269e-3 e pre-enforcement
```

Its mean ε∞ is 2.9702, and its Born charges differ from the first run's by at most 0.001 e.

The mean of ε∞ is 2.97 ± 0.01. Worked out again, it changes by 0.001 with the field's response from the other k-mesh.

The mean static permittivity is 3.97 ± 0.01. Worked out again, it changes by 0.002 with every frequency raised by 0.08%, as the tests moved the first frozen mode, with its noise added in quadrature; by 0.001 with the field's response from the other k-mesh. In quadrature those give 0.002.

The error bars are numerical, and rounded up. They leave out the functional's own error, which is usually the larger, and all effects of temperature.


```
Our DFT code, HSE06 with spin, ε∞ and the Born charges: 52 atoms (C2/c at rest), 2×2×2 k-points, 500 eV, 7.2 min on one NVIDIA GB200 GPU
Our DFT code, HSE06 with spin, ε∞ and the Born charges on the finer mesh: 52 atoms (C2/c at rest), 3×2×2 k-points, 500 eV, 10.2 min on one NVIDIA GB200 GPU
```

### Limits

The static value is harmonic, at 0 K and fixed cell shape, and leaves out any conduction by ions or electrons.

## The vibrations under pressure: polymorph S2 of Cr2SnCl10

The modes are from r²SCAN+rVV10 with a Hubbard U of 3.54 eV on Cr, in our DFT code. The log of the vibrations tells of the spins and the U.

Pressure shortens bonds and usually raises their frequencies, and a mode that falls instead may point to a coming distortion. The elastic constants and the atoms' shifts under strain, from strained cells, gave the cell and the atoms for a small pressure of each sign. Each of those cells then had its force constants calculated as the relaxed one had, by displacements of 0.015 Å in r²SCAN+rVV10 with a Hubbard U of 3.54 eV on Cr, in our DFT code.

### The squeezed cell

Its vectors, as rows in Å, are:

```
 0.0000  10.3147   0.0000
-2.8564   0.0000  11.6147
12.1166  -5.1574  -0.0398
```

It returned this stress in GPa, positive in tension:

```
-0.1451   0.0000  -0.0003
 0.0000  -0.1477   0.0000
-0.0003   0.0000  -0.1465
```

So its pressure is +0.1476 GPa from the relaxed cell's -0.0011, at a volume -1.20% from it. The largest force left on an atom is 2.4 meV/Å. Its displaced cells returned these forces in eV/Å, with the shifts in Å:

```
at rest
Cl1 -0.00066 -0.00022 0.00024
Cl2 0.00019 -0.00007 -0.00025
Cl3 0.00066 0.00022 -0.00024
Cl4 -0.00019 0.00007 0.00025
Cl5 -0.00034 0.00053 -0.00052
Cl6 0.00215 0.00074 -0.00060
Cl7 -0.00034 -0.00053 -0.00052
Cl8 -0.00046 0.00012 -0.00065
Cl9 0.00034 -0.00053 0.00052
Cl10 -0.00047 -0.00012 -0.00065
Cl11 -0.00104 0.00039 0.00001
Cl12 0.00215 -0.00075 -0.00060
Cl13 0.00139 -0.00041 0.00041
Cl14 -0.00022 0.00016 0.00070
Cl15 -0.00139 0.00041 -0.00041
Cl16 0.00022 -0.00016 -0.00070
Cl17 0.00012 -0.00005 -0.00028
Cl18 -0.00136 -0.00027 0.00001
Cl19 -0.00012 0.00005 0.00028
Cl20 0.00136 0.00027 -0.00001
Cl21 -0.00066 0.00021 0.00024
Cl22 0.00019 0.00008 -0.00025
Cl23 0.00066 -0.00021 -0.00024
Cl24 -0.00019 -0.00008 0.00025
Cl25 0.00104 -0.00039 -0.00001
Cl26 0.00047 0.00012 0.00065
Cl27 0.00034 0.00053 0.00052
Cl28 -0.00215 0.00075 0.00060
Cl29 0.00104 0.00038 -0.00001
Cl30 -0.00104 -0.00038 0.00001
Cl31 -0.00215 -0.00074 0.00060
Cl32 0.00046 -0.00012 0.00065
Cl33 0.00022 0.00016 -0.00070
Cl34 -0.00138 -0.00041 -0.00042
Cl35 -0.00022 -0.00016 0.00070
Cl36 0.00138 0.00041 0.00042
Cl37 0.00136 -0.00027 -0.00001
Cl38 -0.00012 -0.00005 0.00028
Cl39 -0.00136 0.00027 0.00001
Cl40 0.00012 0.00005 -0.00028
Cr1 0.00090 0.00040 -0.00098
Cr2 0.00000 -0.00163 0.00000
Cr3 0.00090 -0.00040 -0.00098
Cr4 0.00000 0.00163 0.00000
Cr5 -0.00090 0.00040 0.00098
Cr6 0.00000 -0.00112 0.00000
Cr7 -0.00090 -0.00040 0.00098
Cr8 0.00000 0.00112 0.00000
Sn1 -0.00141 -0.00108 0.00137
Sn2 -0.00142 0.00108 0.00137
Sn3 0.00141 0.00108 -0.00137
Sn4 0.00142 -0.00108 -0.00137

Cl1 moved by 0.00000 0.01500 0.00000
Cl1 -0.00128 -0.12098 -0.00217
Cl2 0.00016 0.00221 -0.00021
Cl3 0.00066 -0.00051 -0.00022
Cl4 -0.00017 0.00145 0.00026
Cl5 -0.00026 0.00042 -0.00044
Cl6 0.00209 0.00070 -0.00060
Cl7 -0.00052 -0.00058 -0.00051
Cl8 -0.00012 -0.00004 -0.00057
Cl9 0.00054 -0.00055 0.00052
Cl10 -0.00064 -0.00020 -0.00069
Cl11 -0.00084 0.00027 0.00022
Cl12 0.00244 -0.00082 -0.00082
Cl13 0.00200 0.00362 -0.00570
Cl14 -0.00029 0.00007 0.00044
Cl15 -0.00132 0.00030 -0.00015
Cl16 -0.00058 0.00408 0.00569
Cl17 0.00150 0.01140 -0.00191
Cl18 -0.00109 -0.00031 -0.00046
Cl19 -0.00038 0.00002 0.00075
Cl20 -0.00006 0.01133 0.00165
Cl21 -0.00067 -0.00042 0.00022
Cl22 0.00017 0.00133 -0.00026
Cl23 0.00061 -0.00605 -0.00033
Cl24 -0.00020 0.00129 0.00023
Cl25 0.00127 -0.00051 -0.00005
Cl26 0.00001 -0.00003 0.00057
Cl27 0.00021 0.00035 0.00034
Cl28 -0.00207 0.00071 0.00058
Cl29 0.00098 0.00030 -0.00001
Cl30 -0.00128 -0.00055 0.00005
Cl31 -0.00296 -0.00048 0.00092
Cl32 0.00063 -0.00017 0.00069
Cl33 -0.00040 0.00080 0.00057
Cl34 -0.00628 0.00300 0.00173
Cl35 0.00428 0.00280 -0.00135
Cl36 0.00219 0.00115 -0.00122
Cl37 0.00095 -0.00034 0.00077
Cl38 0.00310 0.00469 0.00678
Cl39 -0.00448 0.00502 -0.00634
Cl40 0.00052 0.00000 -0.00105
Cr1 -0.00005 -0.00263 0.00204
Cr2 0.00027 -0.00049 0.00003
Cr3 0.00004 -0.00280 0.00144
Cr4 0.01956 0.04418 0.02128
Cr5 -0.00003 -0.00210 -0.00146
Cr6 -0.01795 0.03869 -0.01904
Cr7 0.00008 -0.00320 -0.00205
Cr8 -0.00030 0.00233 -0.00003
Sn1 -0.00103 -0.00070 0.00156
Sn2 -0.00270 0.00133 0.00153
Sn3 0.00276 0.00150 -0.00168
Sn4 0.00094 -0.00090 -0.00157

Cl1 moved by 0.00000 -0.01500 0.00000
Cl1 -0.00356 0.12053 -0.00095
Cl2 0.00022 -0.00236 -0.00029
Cl3 0.00066 0.00095 -0.00026
Cl4 -0.00021 -0.00131 0.00024
Cl5 -0.00043 0.00064 -0.00060
Cl6 0.00221 0.00079 -0.00058
Cl7 -0.00016 -0.00049 -0.00053
Cl8 -0.00080 0.00028 -0.00073
Cl9 0.00015 -0.00051 0.00052
Cl10 -0.00029 -0.00004 -0.00060
Cl11 -0.00123 0.00052 -0.00019
Cl12 0.00187 -0.00067 -0.00038
Cl13 0.00074 -0.00444 0.00660
Cl14 -0.00016 0.00025 0.00097
Cl15 -0.00145 0.00051 -0.00067
Cl16 0.00099 -0.00438 -0.00701
Cl17 -0.00121 -0.01104 0.00134
Cl18 -0.00162 -0.00023 0.00048
Cl19 0.00014 0.00008 -0.00019
Cl20 0.00283 -0.01124 -0.00167
Cl21 -0.00065 0.00085 0.00025
Cl22 0.00021 -0.00118 -0.00024
Cl23 0.00060 0.00562 -0.00027
Cl24 -0.00019 -0.00145 0.00026
Cl25 0.00081 -0.00026 0.00003
Cl26 0.00094 0.00027 0.00073
Cl27 0.00048 0.00072 0.00071
Cl28 -0.00223 0.00078 0.00062
Cl29 0.00110 0.00046 -0.00001
Cl30 -0.00080 -0.00022 -0.00004
Cl31 -0.00136 -0.00100 0.00027
Cl32 0.00030 -0.00007 0.00062
Cl33 0.00085 -0.00049 -0.00199
Cl34 0.00357 -0.00382 -0.00258
Cl35 -0.00468 -0.00312 0.00273
Cl36 0.00059 -0.00034 0.00202
Cl37 0.00176 -0.00019 -0.00078
Cl38 -0.00328 -0.00473 -0.00612
Cl39 0.00182 -0.00454 0.00646
Cl40 -0.00028 0.00010 0.00049
Cr1 0.00188 0.00343 -0.00401
Cr2 -0.00026 -0.00278 -0.00004
Cr3 0.00177 0.00202 -0.00338
Cr4 -0.01790 -0.03859 -0.01955
Cr5 -0.00177 0.00288 0.00342
Cr6 0.01961 -0.04326 0.02077
Cr7 -0.00186 0.00240 0.00399
Cr8 0.00031 -0.00008 0.00002
Sn1 -0.00181 -0.00146 0.00117
Sn2 -0.00013 0.00082 0.00122
Sn3 0.00006 0.00066 -0.00105
Sn4 0.00189 -0.00127 -0.00118

Cl1 moved by -0.00358 0.00000 0.01457
Cl1 -0.02898 -0.00110 -0.07770
Cl2 0.00044 -0.00008 0.00014
Cl3 0.00071 0.00024 -0.00023
Cl4 -0.00033 0.00008 0.00022
Cl5 -0.00031 0.00056 -0.00046
Cl6 0.00214 0.00072 -0.00047
Cl7 -0.00031 -0.00067 -0.00072
Cl8 -0.00033 0.00018 -0.00066
Cl9 0.00036 -0.00045 0.00044
Cl10 -0.00038 -0.00011 -0.00060
Cl11 -0.00051 0.00071 0.00079
Cl12 0.00226 -0.00075 -0.00084
Cl13 0.00257 -0.00674 0.00722
Cl14 -0.00043 0.00038 0.00107
Cl15 -0.00162 0.00018 -0.00001
Cl16 0.00120 0.00658 0.00659
Cl17 -0.00085 -0.00221 -0.00144
Cl18 -0.00146 -0.00019 0.00014
Cl19 -0.00022 -0.00004 0.00042
Cl20 0.00037 0.00237 -0.00114
Cl21 -0.00063 0.00023 0.00029
Cl22 0.00007 0.00008 -0.00021
Cl23 0.00760 -0.00019 0.00514
Cl24 -0.00013 -0.00007 0.00028
Cl25 0.00108 -0.00039 -0.00005
Cl26 0.00066 0.00013 0.00062
Cl27 0.00040 0.00060 0.00063
Cl28 -0.00217 0.00081 0.00074
Cl29 0.00112 0.00030 0.00010
Cl30 -0.00095 -0.00036 -0.00018
Cl31 -0.00184 -0.00071 0.00009
Cl32 0.00070 -0.00008 0.00075
Cl33 -0.00077 0.00129 0.00138
Cl34 -0.00481 0.00339 -0.00184
Cl35 -0.00314 -0.00340 -0.00076
Cl36 0.00012 -0.00107 0.00312
Cl37 0.00109 -0.00039 0.00058
Cl38 0.00167 0.00249 0.00043
Cl39 0.00040 -0.00228 0.00017
Cl40 -0.00014 0.00016 0.00028
Cr1 0.00075 0.00082 -0.00207
Cr2 0.00062 -0.00164 -0.00083
Cr3 0.00123 0.00011 -0.00138
Cr4 0.01261 0.02071 0.03024
Cr5 -0.00063 -0.00011 0.00050
Cr6 0.01260 -0.01993 0.02989
Cr7 -0.00111 -0.00075 -0.00017
Cr8 0.00069 0.00104 -0.00088
Sn1 -0.00164 -0.00102 0.00098
Sn2 -0.00163 0.00097 0.00177
Sn3 0.00084 0.00116 -0.00047
Sn4 0.00102 -0.00155 -0.00187

Cl1 moved by 0.00358 0.00000 -0.01457
Cl1 0.02669 0.00063 0.07784
Cl2 -0.00005 -0.00007 -0.00064
Cl3 0.00060 0.00020 -0.00025
Cl4 -0.00005 0.00006 0.00028
Cl5 -0.00037 0.00050 -0.00058
Cl6 0.00216 0.00077 -0.00072
Cl7 -0.00037 -0.00039 -0.00032
Cl8 -0.00059 0.00006 -0.00064
Cl9 0.00033 -0.00062 0.00060
Cl10 -0.00056 -0.00013 -0.00070
Cl11 -0.00159 0.00005 -0.00079
Cl12 0.00205 -0.00074 -0.00035
Cl13 0.00021 0.00571 -0.00617
Cl14 -0.00002 -0.00006 0.00033
Cl15 -0.00115 0.00063 -0.00082
Cl16 -0.00075 -0.00666 -0.00775
Cl17 0.00108 0.00209 0.00090
Cl18 -0.00126 -0.00036 -0.00012
Cl19 -0.00002 0.00013 0.00014
Cl20 0.00234 -0.00180 0.00114
Cl21 -0.00069 0.00020 0.00019
Cl22 0.00032 0.00007 -0.00028
Cl23 -0.00614 -0.00024 -0.00557
Cl24 -0.00025 -0.00009 0.00021
Cl25 0.00100 -0.00038 0.00004
Cl26 0.00028 0.00011 0.00068
Cl27 0.00028 0.00047 0.00041
Cl28 -0.00213 0.00067 0.00045
Cl29 0.00097 0.00047 -0.00012
Cl30 -0.00114 -0.00041 0.00020
Cl31 -0.00246 -0.00079 0.00111
Cl32 0.00022 -0.00017 0.00055
Cl33 0.00125 -0.00104 -0.00288
Cl34 0.00206 -0.00421 0.00103
Cl35 0.00272 0.00309 0.00217
Cl36 0.00270 0.00197 -0.00241
Cl37 0.00163 -0.00014 -0.00060
Cl38 -0.00190 -0.00258 0.00012
Cl39 -0.00310 0.00280 -0.00016
Cl40 0.00039 -0.00006 -0.00085
Cr1 0.00104 -0.00004 0.00013
Cr2 -0.00064 -0.00163 0.00084
Cr3 0.00056 -0.00091 -0.00058
Cr4 -0.01221 -0.01695 -0.03025
Cr5 -0.00118 0.00091 0.00145
Cr6 -0.01222 0.01719 -0.02989
Cr7 -0.00072 -0.00004 0.00214
Cr8 -0.00071 0.00121 0.00089
Sn1 -0.00118 -0.00113 0.00177
Sn2 -0.00121 0.00119 0.00097
Sn3 0.00198 0.00101 -0.00228
Sn4 0.00182 -0.00058 -0.00086

Cl1 moved by 0.01380 -0.00587 -0.00005
Cl1 -0.07454 0.04940 -0.04451
Cl2 -0.00032 -0.00096 -0.00017
Cl3 0.00057 0.00051 -0.00022
Cl4 -0.00032 -0.00047 0.00027
Cl5 -0.00034 0.00066 -0.00057
Cl6 0.00217 0.00074 -0.00051
Cl7 -0.00021 -0.00059 -0.00063
Cl8 -0.00045 0.00012 -0.00065
Cl9 0.00036 -0.00044 0.00045
Cl10 -0.00029 -0.00008 -0.00057
Cl11 -0.00051 0.00085 0.00078
Cl12 0.00221 -0.00073 -0.00066
Cl13 -0.00110 0.00082 0.00064
Cl14 -0.00044 0.00022 0.00099
Cl15 -0.00164 0.00042 -0.00030
Cl16 -0.00171 -0.00469 -0.00561
Cl17 -0.00205 -0.00610 -0.00055
Cl18 -0.00157 -0.00032 0.00015
Cl19 -0.00014 0.00012 0.00006
Cl20 0.00015 -0.00229 -0.00151
Cl21 -0.00068 0.00047 0.00027
Cl22 -0.00014 -0.00042 -0.00044
Cl23 0.00706 0.00207 0.00792
Cl24 -0.00030 -0.00060 0.00009
Cl25 0.00103 -0.00033 0.00000
Cl26 0.00102 0.00024 0.00072
Cl27 0.00044 0.00064 0.00069
Cl28 -0.00220 0.00085 0.00075
Cl29 0.00114 0.00031 0.00010
Cl30 -0.00087 -0.00041 -0.00002
Cl31 -0.00099 -0.00132 0.00020
Cl32 0.00064 -0.00003 0.00074
Cl33 -0.00010 -0.00016 -0.00136
Cl34 0.00642 -0.00742 -0.00168
Cl35 0.00312 0.00351 0.00127
Cl36 0.00049 0.00027 0.00078
Cl37 0.00130 -0.00034 -0.00010
Cl38 -0.00231 0.00076 0.00024
Cl39 -0.00105 -0.00431 0.00499
Cl40 -0.00026 0.00016 0.00023
Cr1 0.00307 0.00079 -0.00275
Cr2 0.00057 -0.00210 -0.00046
Cr3 0.00248 0.00061 -0.00127
Cr4 0.02287 0.00590 0.01098
Cr5 0.00009 0.00132 0.00253
Cr6 0.03837 -0.03880 0.02756
Cr7 0.00060 0.00152 0.00162
Cr8 0.00078 0.00065 -0.00047
Sn1 -0.00180 -0.00112 0.00094
Sn2 -0.00164 0.00087 0.00149
Sn3 -0.00015 0.00111 -0.00070
Sn4 0.00119 -0.00185 -0.00178

Cl1 moved by -0.01380 0.00587 0.00005
Cl1 0.07179 -0.04731 0.04307
Cl2 0.00070 0.00082 -0.00033
Cl3 0.00075 -0.00007 -0.00026
Cl4 -0.00006 0.00061 0.00023
Cl5 -0.00034 0.00040 -0.00048
Cl6 0.00213 0.00075 -0.00068
Cl7 -0.00048 -0.00047 -0.00041
Cl8 -0.00048 0.00013 -0.00066
Cl9 0.00032 -0.00062 0.00059
Cl10 -0.00065 -0.00015 -0.00073
Cl11 -0.00158 -0.00009 -0.00079
Cl12 0.00209 -0.00076 -0.00053
Cl13 0.00384 -0.00157 0.00013
Cl14 -0.00001 0.00009 0.00042
Cl15 -0.00114 0.00039 -0.00052
Cl16 0.00220 0.00440 0.00424
Cl17 0.00235 0.00607 -0.00001
Cl18 -0.00114 -0.00022 -0.00013
Cl19 -0.00010 -0.00003 0.00050
Cl20 0.00256 0.00285 0.00148
Cl21 -0.00064 -0.00004 0.00021
Cl22 0.00053 0.00057 -0.00006
Cl23 -0.00565 -0.00249 -0.00821
Cl24 -0.00007 0.00045 0.00040
Cl25 0.00105 -0.00045 -0.00002
Cl26 -0.00008 0.00000 0.00058
Cl27 0.00024 0.00043 0.00035
Cl28 -0.00210 0.00064 0.00044
Cl29 0.00095 0.00046 -0.00012
Cl30 -0.00122 -0.00035 0.00004
Cl31 -0.00337 -0.00013 0.00100
Cl32 0.00028 -0.00022 0.00056
Cl33 0.00055 0.00047 -0.00004
Cl34 -0.00888 0.00635 0.00083
Cl35 -0.00350 -0.00376 0.00013
Cl36 0.00227 0.00052 0.00008
Cl37 0.00142 -0.00019 0.00008
Cl38 0.00206 -0.00088 0.00029
Cl39 -0.00167 0.00478 -0.00490
Cl40 0.00050 -0.00006 -0.00079
Cr1 -0.00125 0.00001 0.00078
Cr2 -0.00057 -0.00116 0.00045
Cr3 -0.00069 -0.00138 -0.00069
Cr4 -0.02316 -0.00269 -0.01104
Cr5 -0.00189 -0.00055 -0.00058
Cr6 -0.03708 0.03417 -0.02576
Cr7 -0.00243 -0.00232 0.00035
Cr8 -0.00078 0.00159 0.00046
Sn1 -0.00102 -0.00104 0.00180
Sn2 -0.00117 0.00129 0.00125
Sn3 0.00299 0.00104 -0.00206
Sn4 0.00165 -0.00028 -0.00095

Cl2 moved by 0.00000 0.01500 0.00000
Cl1 -0.00066 0.00207 0.00023
Cl2 0.00393 -0.12294 0.00286
Cl3 0.00066 0.00160 -0.00023
Cl4 -0.00018 -0.00578 0.00031
Cl5 -0.00060 0.00077 -0.00071
Cl6 0.00232 0.00078 -0.00060
Cl7 -0.00015 -0.00046 -0.00046
Cl8 -0.00077 0.00024 -0.00068
Cl9 0.00025 -0.00047 0.00048
Cl10 -0.00011 0.00000 -0.00051
Cl11 -0.00122 0.00031 -0.00002
Cl12 0.00195 -0.00067 -0.00041
Cl13 -0.00171 0.00453 -0.00615
Cl14 -0.00152 0.01176 0.00231
Cl15 -0.00008 0.01074 -0.00192
Cl16 0.00347 0.00440 0.00564
Cl17 0.00018 -0.00014 -0.00003
Cl18 -0.00062 0.00047 -0.00150
Cl19 -0.00087 0.00074 0.00174
Cl20 0.00128 0.00015 -0.00027
Cl21 -0.00066 0.00147 0.00024
Cl22 0.00020 -0.00054 -0.00024
Cl23 0.00065 0.00115 -0.00025
Cl24 -0.00019 -0.00079 0.00025
Cl25 0.00092 -0.00036 -0.00002
Cl26 0.00079 0.00021 0.00071
Cl27 0.00117 0.00110 0.00066
Cl28 -0.00249 0.00082 0.00090
Cl29 0.00121 0.00058 -0.00003
Cl30 -0.00076 -0.00010 -0.00006
Cl31 -0.00183 -0.00071 0.00061
Cl32 -0.00187 0.00067 -0.00043
Cl33 -0.00009 0.00012 -0.00026
Cl34 -0.00096 -0.00049 -0.00118
Cl35 -0.00065 -0.00023 0.00140
Cl36 0.00166 0.00036 -0.00004
Cl37 0.00586 0.00293 -0.00207
Cl38 -0.00075 0.00411 0.00667
Cl39 -0.00058 0.00413 -0.00594
Cl40 -0.00483 0.00346 0.00177
Cr1 -0.01930 0.04396 -0.02283
Cr2 0.00089 -0.00409 -0.00244
Cr3 0.00061 0.00075 -0.00100
Cr4 0.00093 -0.00131 -0.00294
Cr5 -0.00059 0.00155 0.00100
Cr6 -0.00097 -0.00397 0.00317
Cr7 0.01734 0.03975 0.02062
Cr8 -0.00082 -0.00135 0.00244
Sn1 -0.00240 -0.00176 0.00099
Sn2 -0.00068 0.00082 0.00129
Sn3 0.00016 0.00074 -0.00140
Sn4 0.00248 -0.00105 -0.00167

Cl2 moved by 0.00000 -0.01500 0.00000
Cl1 -0.00066 -0.00250 0.00024
Cl2 -0.00006 0.12267 0.00028
Cl3 0.00066 -0.00116 -0.00025
Cl4 -0.00008 0.00592 0.00032
Cl5 -0.00009 0.00029 -0.00033
Cl6 0.00198 0.00071 -0.00059
Cl7 -0.00053 -0.00061 -0.00058
Cl8 -0.00015 0.00000 -0.00063
Cl9 0.00043 -0.00059 0.00056
Cl10 -0.00083 -0.00024 -0.00079
Cl11 -0.00086 0.00047 0.00003
Cl12 0.00236 -0.00082 -0.00078
Cl13 0.00442 -0.00529 0.00687
Cl14 0.00103 -0.01098 -0.00091
Cl15 -0.00275 -0.01035 0.00110
Cl16 -0.00308 -0.00477 -0.00714
Cl17 0.00005 0.00005 -0.00054
Cl18 -0.00209 -0.00102 0.00155
Cl19 0.00063 -0.00064 -0.00115
Cl20 0.00143 0.00039 0.00025
Cl21 -0.00066 -0.00104 0.00024
Cl22 0.00018 0.00070 -0.00025
Cl23 0.00067 -0.00158 -0.00023
Cl24 -0.00020 0.00064 0.00024
Cl25 0.00116 -0.00042 0.00000
Cl26 0.00015 0.00003 0.00058
Cl27 -0.00047 -0.00003 0.00038
Cl28 -0.00182 0.00067 0.00029
Cl29 0.00088 0.00019 0.00001
Cl30 -0.00133 -0.00066 0.00008
Cl31 -0.00247 -0.00078 0.00058
Cl32 0.00282 -0.00092 0.00176
Cl33 0.00054 0.00020 -0.00114
Cl34 -0.00180 -0.00033 0.00034
Cl35 0.00021 -0.00009 -0.00001
Cl36 0.00111 0.00045 0.00087
Cl37 -0.00320 -0.00346 0.00207
Cl38 0.00054 -0.00421 -0.00619
Cl39 -0.00210 -0.00359 0.00588
Cl40 0.00501 -0.00336 -0.00232
Cr1 0.01943 -0.04076 0.01908
Cr2 -0.00090 0.00085 0.00244
Cr3 0.00119 -0.00154 -0.00095
Cr4 -0.00096 0.00457 0.00295
Cr5 -0.00122 -0.00075 0.00097
Cr6 0.00094 0.00173 -0.00315
Cr7 -0.02081 -0.04287 -0.02041
Cr8 0.00082 0.00358 -0.00245
Sn1 -0.00042 -0.00038 0.00175
Sn2 -0.00215 0.00133 0.00146
Sn3 0.00268 0.00141 -0.00134
Sn4 0.00037 -0.00111 -0.00106

Cl2 moved by -0.00358 0.00000 0.01457
Cl1 -0.00042 -0.00017 0.00063
Cl2 -0.02845 0.00071 -0.07846
Cl3 0.00071 0.00023 -0.00023
Cl4 0.00686 0.00008 0.00594
Cl5 -0.00010 0.00023 -0.00021
Cl6 0.00208 0.00077 -0.00051
Cl7 -0.00026 -0.00057 -0.00061
Cl8 -0.00026 0.00010 -0.00060
Cl9 0.00038 -0.00064 0.00064
Cl10 -0.00033 -0.00004 -0.00059
Cl11 -0.00084 0.00057 0.00017
Cl12 0.00222 -0.00077 -0.00062
Cl13 0.00311 -0.00302 0.00062
Cl14 -0.00123 0.00227 -0.00050
Cl15 -0.00236 -0.00147 -0.00162
Cl16 0.00203 0.00240 -0.00042
Cl17 -0.00011 -0.00028 0.00013
Cl18 -0.00251 -0.00170 0.00258
Cl19 -0.00132 0.00141 0.00277
Cl20 0.00113 0.00052 0.00040
Cl21 -0.00078 0.00022 0.00027
Cl22 0.00024 0.00007 -0.00017
Cl23 0.00052 -0.00020 -0.00025
Cl24 -0.00011 -0.00008 0.00028
Cl25 0.00108 -0.00037 0.00004
Cl26 0.00057 0.00011 0.00062
Cl27 0.00036 0.00080 0.00073
Cl28 -0.00195 0.00072 0.00055
Cl29 0.00101 0.00053 -0.00003
Cl30 -0.00087 -0.00045 0.00002
Cl31 -0.00207 -0.00076 0.00061
Cl32 0.00230 -0.00066 0.00116
Cl33 0.00015 0.00006 -0.00057
Cl34 -0.00165 -0.00027 0.00017
Cl35 -0.00052 -0.00029 0.00128
Cl36 0.00130 0.00050 0.00055
Cl37 -0.00172 -0.00376 -0.00159
Cl38 0.00093 0.00643 0.00735
Cl39 -0.00038 -0.00552 0.00619
Cl40 -0.00318 0.00377 -0.00189
Cr1 0.01341 -0.01882 0.02965
Cr2 0.00029 -0.00214 -0.00040
Cr3 0.00156 -0.00044 -0.00193
Cr4 -0.00017 0.00122 -0.00117
Cr5 -0.00026 0.00044 0.00005
Cr6 -0.00011 -0.00081 -0.00119
Cr7 0.01164 0.01803 0.03145
Cr8 0.00029 0.00161 -0.00038
Sn1 -0.00170 -0.00185 0.00094
Sn2 -0.00173 0.00120 0.00116
Sn3 0.00097 0.00124 -0.00130
Sn4 0.00022 -0.00116 -0.00175

Cl2 moved by 0.00358 0.00000 -0.01457
Cl1 -0.00090 -0.00027 -0.00015
Cl2 0.02984 -0.00085 0.07836
Cl3 0.00060 0.00021 -0.00026
Cl4 -0.00738 0.00007 -0.00550
Cl5 -0.00058 0.00082 -0.00083
Cl6 0.00222 0.00072 -0.00068
Cl7 -0.00043 -0.00050 -0.00044
Cl8 -0.00066 0.00015 -0.00071
Cl9 0.00031 -0.00043 0.00041
Cl10 -0.00061 -0.00020 -0.00071
Cl11 -0.00123 0.00021 -0.00015
Cl12 0.00208 -0.00072 -0.00057
Cl13 -0.00035 0.00222 0.00022
Cl14 0.00078 -0.00198 0.00188
Cl15 -0.00041 0.00231 0.00078
Cl16 -0.00160 -0.00272 -0.00096
Cl17 0.00034 0.00019 -0.00069
Cl18 -0.00024 0.00108 -0.00245
Cl19 0.00104 -0.00125 -0.00210
Cl20 0.00157 0.00003 -0.00042
Cl21 -0.00054 0.00021 0.00020
Cl22 0.00014 0.00008 -0.00032
Cl23 0.00080 -0.00023 -0.00022
Cl24 -0.00027 -0.00007 0.00021
Cl25 0.00100 -0.00041 -0.00005
Cl26 0.00037 0.00013 0.00068
Cl27 0.00033 0.00026 0.00030
Cl28 -0.00235 0.00077 0.00064
Cl29 0.00108 0.00024 0.00000
Cl30 -0.00122 -0.00031 0.00000
Cl31 -0.00224 -0.00072 0.00058
Cl32 -0.00135 0.00042 0.00013
Cl33 0.00030 0.00025 -0.00083
Cl34 -0.00113 -0.00054 -0.00100
Cl35 0.00007 -0.00003 0.00012
Cl36 0.00147 0.00032 0.00028
Cl37 0.00442 0.00322 0.00155
Cl38 -0.00117 -0.00675 -0.00703
Cl39 -0.00234 0.00626 -0.00639
Cl40 0.00340 -0.00367 0.00131
Cr1 -0.01201 0.02015 -0.03162
Cr2 -0.00028 -0.00113 0.00040
Cr3 0.00026 -0.00037 -0.00004
Cr4 0.00019 0.00203 0.00115
Cr5 -0.00153 0.00036 0.00189
Cr6 0.00013 -0.00143 0.00117
Cr7 -0.01385 -0.01934 -0.02950
Cr8 -0.00028 0.00064 0.00038
Sn1 -0.00114 -0.00031 0.00181
Sn2 -0.00110 0.00096 0.00158
Sn3 0.00186 0.00091 -0.00144
Sn4 0.00258 -0.00100 -0.00100

Cl2 moved by 0.01380 -0.00587 -0.00005
Cl1 -0.00118 -0.00114 0.00034
Cl2 -0.07464 0.04863 -0.04559
Cl3 0.00054 -0.00030 -0.00041
Cl4 0.00616 0.00231 0.00845
Cl5 0.00001 0.00017 -0.00020
Cl6 0.00208 0.00075 -0.00060
Cl7 -0.00031 -0.00054 -0.00053
Cl8 -0.00012 0.00005 -0.00059
Cl9 0.00043 -0.00066 0.00065
Cl10 -0.00035 -0.00006 -0.00058
Cl11 -0.00081 0.00054 0.00009
Cl12 0.00227 -0.00076 -0.00067
Cl13 0.00159 -0.00487 0.00528
Cl14 -0.00143 -0.00240 -0.00075
Cl15 -0.00348 -0.00530 -0.00075
Cl16 -0.00190 0.00075 -0.00067
Cl17 -0.00014 -0.00003 -0.00019
Cl18 -0.00224 -0.00047 0.00042
Cl19 -0.00045 -0.00029 -0.00045
Cl20 0.00116 0.00036 0.00031
Cl21 -0.00100 -0.00025 0.00004
Cl22 0.00019 0.00031 -0.00020
Cl23 0.00055 -0.00075 -0.00020
Cl24 -0.00026 0.00020 0.00030
Cl25 0.00115 -0.00038 0.00004
Cl26 0.00046 0.00009 0.00066
Cl27 0.00102 0.00113 0.00071
Cl28 -0.00173 0.00068 0.00024
Cl29 0.00096 0.00043 -0.00001
Cl30 -0.00100 -0.00056 0.00009
Cl31 -0.00221 -0.00077 0.00066
Cl32 0.00410 -0.00178 0.00269
Cl33 0.00025 0.00022 -0.00089
Cl34 -0.00176 -0.00026 0.00010
Cl35 -0.00028 -0.00023 0.00063
Cl36 0.00120 0.00037 0.00056
Cl37 0.00476 0.00355 0.00052
Cl38 -0.00213 -0.00463 -0.00472
Cl39 -0.00373 0.00143 0.00021
Cl40 0.00756 -0.00673 -0.00132
Cr1 0.03771 -0.03587 0.02544
Cr2 0.00095 -0.00076 0.00159
Cr3 0.00165 -0.00083 -0.00146
Cr4 0.00149 0.00358 0.00059
Cr5 -0.00039 -0.00005 0.00045
Cr6 0.00209 -0.00076 -0.00180
Cr7 0.02185 0.00392 0.01225
Cr8 0.00153 0.00212 -0.00027
Sn1 -0.00134 -0.00150 0.00110
Sn2 -0.00213 0.00130 0.00119
Sn3 0.00137 0.00125 -0.00151
Sn4 -0.00004 -0.00122 -0.00124

Cl2 moved by -0.01380 0.00587 0.00005
Cl1 -0.00014 0.00070 0.00013
Cl2 0.07627 -0.05125 0.04692
Cl3 0.00078 0.00074 -0.00008
Cl4 -0.00663 -0.00218 -0.00814
Cl5 -0.00068 0.00088 -0.00083
Cl6 0.00223 0.00074 -0.00059
Cl7 -0.00037 -0.00053 -0.00051
Cl8 -0.00080 0.00019 -0.00071
Cl9 0.00025 -0.00040 0.00039
Cl10 -0.00059 -0.00018 -0.00072
Cl11 -0.00126 0.00024 -0.00006
Cl12 0.00203 -0.00073 -0.00052
Cl13 0.00118 0.00413 -0.00453
Cl14 0.00099 0.00269 0.00217
Cl15 0.00066 0.00605 -0.00007
Cl16 0.00237 -0.00105 -0.00071
Cl17 0.00038 -0.00006 -0.00037
Cl18 -0.00047 -0.00006 -0.00042
Cl19 0.00022 0.00038 0.00101
Cl20 0.00155 0.00018 -0.00033
Cl21 -0.00032 0.00069 0.00044
Cl22 0.00019 -0.00016 -0.00029
Cl23 0.00077 0.00032 -0.00027
Cl24 -0.00012 -0.00035 0.00019
Cl25 0.00093 -0.00040 -0.00006
Cl26 0.00049 0.00015 0.00064
Cl27 -0.00030 -0.00004 0.00034
Cl28 -0.00256 0.00081 0.00094
Cl29 0.00113 0.00034 -0.00001
Cl30 -0.00108 -0.00021 -0.00007
Cl31 -0.00209 -0.00072 0.00053
Cl32 -0.00303 0.00146 -0.00129
Cl33 0.00020 0.00009 -0.00051
Cl34 -0.00101 -0.00056 -0.00093
Cl35 -0.00017 -0.00008 0.00077
Cl36 0.00158 0.00045 0.00027
Cl37 -0.00211 -0.00415 -0.00054
Cl38 0.00185 0.00451 0.00524
Cl39 0.00104 -0.00096 -0.00014
Cl40 -0.00764 0.00709 0.00076
Cr1 -0.03712 0.03904 -0.02921
Cr2 -0.00096 -0.00248 -0.00159
Cr3 0.00016 0.00004 -0.00049
Cr4 -0.00147 -0.00032 -0.00060
Cr5 -0.00142 0.00085 0.00151
Cr6 -0.00211 -0.00149 0.00182
Cr7 -0.02337 -0.00467 -0.01023
Cr8 -0.00151 0.00010 0.00027
Sn1 -0.00149 -0.00067 0.00163
Sn2 -0.00070 0.00085 0.00155
Sn3 0.00145 0.00090 -0.00123
Sn4 0.00284 -0.00094 -0.00150

Cl5 moved by 0.00000 0.01500 0.00000
Cl1 -0.00056 -0.00033 0.00029
Cl2 -0.00010 0.00017 -0.00062
Cl3 0.00075 0.00020 -0.00013
Cl4 -0.00030 0.00014 0.00012
Cl5 0.01825 -0.14319 0.10100
Cl6 0.00223 0.00158 -0.00046
Cl7 -0.00038 -0.00026 -0.00041
Cl8 0.00029 -0.00039 -0.00155
Cl9 -0.00009 -0.00111 0.00139
Cl10 -0.00072 0.00238 0.00052
Cl11 -0.00001 0.01094 -0.00211
Cl12 0.00258 -0.00104 -0.00108
Cl13 0.00136 -0.00026 0.00020
Cl14 -0.00016 0.00017 0.00068
Cl15 -0.00167 0.00045 -0.00049
Cl16 0.00025 -0.00022 -0.00083
Cl17 0.00012 -0.00004 -0.00025
Cl18 -0.00152 -0.00013 0.00024
Cl19 -0.00020 -0.00013 0.00051
Cl20 0.00115 -0.00030 0.00006
Cl21 -0.00057 0.00016 0.00040
Cl22 0.00016 0.00016 -0.00022
Cl23 0.00062 -0.00040 -0.00031
Cl24 -0.00106 0.00049 -0.00024
Cl25 0.00182 -0.00056 -0.00084
Cl26 0.00036 0.00020 0.00060
Cl27 0.00042 0.00138 0.00090
Cl28 -0.00107 0.00068 -0.00328
Cl29 0.00133 0.00092 0.00074
Cl30 -0.00118 -0.00013 -0.00008
Cl31 -0.00231 -0.00082 0.00075
Cl32 -0.00349 0.00184 -0.00315
Cl33 0.00061 0.00004 -0.00055
Cl34 -0.00145 -0.00051 -0.00047
Cl35 -0.00021 -0.00006 0.00059
Cl36 0.00145 0.00060 0.00055
Cl37 0.00129 -0.00024 -0.00001
Cl38 -0.00011 -0.00011 0.00020
Cl39 -0.00133 0.00032 -0.00017
Cl40 0.00023 0.00014 -0.00034
Cr1 0.00098 -0.00006 -0.00041
Cr2 -0.00038 -0.00155 -0.00015
Cr3 0.00127 -0.00142 -0.00108
Cr4 -0.00014 0.00153 0.00022
Cr5 -0.00002 0.00119 0.00047
Cr6 0.00005 -0.00029 0.00053
Cr7 -0.00055 -0.00042 0.00139
Cr8 0.00000 0.00110 -0.00017
Sn1 -0.00236 -0.00516 -0.00062
Sn2 -0.00441 0.00384 0.00352
Sn3 0.00181 0.00042 -0.00140
Sn4 -0.01304 0.12810 -0.09445

Cl5 moved by 0.00000 -0.01500 0.00000
Cl1 -0.00076 -0.00011 0.00019
Cl2 0.00048 -0.00031 0.00012
Cl3 0.00057 0.00024 -0.00035
Cl4 -0.00008 0.00001 0.00038
Cl5 -0.01799 0.13821 -0.09590
Cl6 0.00206 -0.00010 -0.00074
Cl7 -0.00031 -0.00081 -0.00063
Cl8 -0.00121 0.00065 0.00022
Cl9 0.00077 0.00005 -0.00036
Cl10 -0.00020 -0.00268 -0.00187
Cl11 -0.00202 -0.00982 0.00210
Cl12 0.00173 -0.00044 -0.00011
Cl13 0.00141 -0.00055 0.00062
Cl14 -0.00029 0.00015 0.00073
Cl15 -0.00110 0.00036 -0.00034
Cl16 0.00020 -0.00010 -0.00058
Cl17 0.00012 -0.00005 -0.00031
Cl18 -0.00119 -0.00041 -0.00022
Cl19 -0.00004 0.00022 0.00005
Cl20 0.00154 0.00083 -0.00009
Cl21 -0.00075 0.00026 0.00007
Cl22 0.00022 0.00000 -0.00027
Cl23 0.00070 -0.00003 -0.00017
Cl24 0.00069 -0.00064 0.00074
Cl25 0.00026 -0.00020 0.00084
Cl26 0.00058 0.00003 0.00069
Cl27 0.00026 -0.00032 0.00014
Cl28 -0.00322 0.00079 0.00442
Cl29 0.00075 -0.00015 -0.00077
Cl30 -0.00091 -0.00065 0.00010
Cl31 -0.00200 -0.00067 0.00045
Cl32 0.00433 -0.00208 0.00439
Cl33 -0.00017 0.00028 -0.00085
Cl34 -0.00132 -0.00031 -0.00036
Cl35 -0.00024 -0.00026 0.00081
Cl36 0.00132 0.00021 0.00028
Cl37 0.00143 -0.00029 -0.00001
Cl38 -0.00013 0.00002 0.00037
Cl39 -0.00139 0.00021 0.00019
Cl40 0.00001 -0.00004 -0.00022
Cr1 0.00083 0.00086 -0.00154
Cr2 0.00039 -0.00171 0.00014
Cr3 0.00052 0.00063 -0.00088
Cr4 0.00014 0.00174 -0.00022
Cr5 -0.00177 -0.00041 0.00148
Cr6 -0.00005 -0.00195 -0.00052
Cr7 -0.00126 -0.00038 0.00057
Cr8 0.00000 0.00115 0.00017
Sn1 -0.00044 0.00302 0.00341
Sn2 0.00155 -0.00173 -0.00075
Sn3 0.00102 0.00174 -0.00135
Sn4 0.01496 -0.12446 0.08574

Cl5 moved by -0.00358 0.00000 0.01457
Cl1 -0.00068 -0.00016 0.00029
Cl2 0.00039 -0.00019 0.00005
Cl3 0.00056 0.00017 -0.00035
Cl4 -0.00009 0.00005 0.00038
Cl5 -0.00807 0.08993 -0.08541
Cl6 0.00219 0.00048 -0.00112
Cl7 -0.00031 -0.00065 -0.00042
Cl8 -0.00090 0.00007 0.00250
Cl9 -0.00129 0.00044 0.00198
Cl10 -0.00096 0.00052 -0.00074
Cl11 -0.00065 -0.00047 -0.00184
Cl12 0.00158 -0.00059 0.00036
Cl13 0.00139 -0.00058 0.00066
Cl14 -0.00024 0.00017 0.00071
Cl15 -0.00122 0.00032 -0.00039
Cl16 0.00018 -0.00007 -0.00054
Cl17 0.00018 -0.00009 -0.00030
Cl18 -0.00123 -0.00043 -0.00024
Cl19 -0.00003 0.00022 0.00001
Cl20 0.00235 0.00085 0.00055
Cl21 -0.00079 0.00016 0.00000
Cl22 0.00017 0.00007 -0.00036
Cl23 0.00076 -0.00007 -0.00012
Cl24 -0.00020 -0.00001 0.00045
Cl25 0.00022 -0.00069 0.00093
Cl26 0.00061 0.00009 0.00084
Cl27 0.00027 0.00019 0.00019
Cl28 -0.00469 -0.00481 0.00920
Cl29 0.00110 0.00100 -0.00007
Cl30 -0.00080 -0.00083 0.00031
Cl31 -0.00221 -0.00075 0.00087
Cl32 0.00364 -0.00291 0.00107
Cl33 -0.00018 0.00034 -0.00091
Cl34 -0.00135 -0.00037 -0.00041
Cl35 -0.00029 -0.00016 0.00075
Cl36 0.00142 0.00029 0.00024
Cl37 0.00137 -0.00027 -0.00001
Cl38 -0.00013 0.00006 0.00044
Cl39 -0.00141 0.00016 0.00030
Cl40 -0.00013 -0.00011 -0.00019
Cr1 0.00102 0.00070 -0.00178
Cr2 0.00042 -0.00160 0.00049
Cr3 0.00066 0.00004 -0.00065
Cr4 0.00003 0.00158 -0.00044
Cr5 -0.00155 -0.00017 0.00174
Cr6 -0.00019 -0.00174 -0.00068
Cr7 -0.00110 -0.00043 0.00051
Cr8 -0.00003 0.00134 0.00046
Sn1 -0.00099 -0.00086 0.00349
Sn2 0.00138 0.00102 -0.00295
Sn3 0.00107 0.00166 -0.00231
Sn4 0.00875 -0.08291 0.07247

Cl5 moved by 0.00358 0.00000 -0.01457
Cl1 -0.00064 -0.00028 0.00019
Cl2 0.00000 0.00005 -0.00055
Cl3 0.00076 0.00027 -0.00013
Cl4 -0.00029 0.00009 0.00012
Cl5 0.00814 -0.09255 0.08586
Cl6 0.00212 0.00101 -0.00007
Cl7 -0.00038 -0.00042 -0.00062
Cl8 -0.00004 0.00018 -0.00368
Cl9 0.00194 -0.00147 -0.00092
Cl10 0.00004 -0.00076 -0.00055
Cl11 -0.00144 0.00121 0.00188
Cl12 0.00271 -0.00090 -0.00154
Cl13 0.00138 -0.00024 0.00017
Cl14 -0.00021 0.00015 0.00070
Cl15 -0.00154 0.00049 -0.00043
Cl16 0.00027 -0.00024 -0.00086
Cl17 0.00006 0.00000 -0.00026
Cl18 -0.00148 -0.00011 0.00026
Cl19 -0.00021 -0.00012 0.00055
Cl20 0.00038 -0.00030 -0.00056
Cl21 -0.00053 0.00027 0.00048
Cl22 0.00021 0.00009 -0.00014
Cl23 0.00057 -0.00036 -0.00036
Cl24 -0.00019 -0.00014 0.00003
Cl25 0.00183 -0.00009 -0.00093
Cl26 0.00033 0.00015 0.00046
Cl27 0.00042 0.00088 0.00085
Cl28 0.00048 0.00644 -0.00826
Cl29 0.00098 -0.00023 0.00005
Cl30 -0.00129 0.00006 -0.00029
Cl31 -0.00209 -0.00074 0.00033
Cl32 -0.00275 0.00267 0.00026
Cl33 0.00062 -0.00001 -0.00049
Cl34 -0.00142 -0.00045 -0.00042
Cl35 -0.00016 -0.00016 0.00064
Cl36 0.00135 0.00052 0.00059
Cl37 0.00135 -0.00026 -0.00001
Cl38 -0.00011 -0.00016 0.00013
Cl39 -0.00131 0.00038 -0.00028
Cl40 0.00037 0.00021 -0.00037
Cr1 0.00078 0.00010 -0.00018
Cr2 -0.00042 -0.00166 -0.00049
Cr3 0.00115 -0.00084 -0.00129
Cr4 -0.00003 0.00168 0.00043
Cr5 -0.00025 0.00097 0.00024
Cr6 0.00018 -0.00051 0.00068
Cr7 -0.00071 -0.00036 0.00144
Cr8 0.00003 0.00091 -0.00047
Sn1 -0.00187 -0.00132 -0.00078
Sn2 -0.00417 0.00112 0.00565
Sn3 0.00176 0.00049 -0.00044
Sn4 -0.00669 0.08434 -0.07663

Cl5 moved by 0.01380 -0.00587 -0.00005
Cl1 -0.00066 -0.00010 0.00026
Cl2 0.00055 -0.00040 0.00018
Cl3 0.00072 0.00041 -0.00024
Cl4 -0.00009 -0.00004 0.00035
Cl5 -0.02269 0.07153 -0.04965
Cl6 0.00205 0.00048 -0.00078
Cl7 -0.00037 -0.00061 -0.00054
Cl8 -0.00104 0.00048 -0.00056
Cl9 0.00146 -0.00068 -0.00110
Cl10 -0.00056 -0.00157 -0.00150
Cl11 -0.00311 -0.00184 0.00054
Cl12 0.00203 -0.00056 -0.00067
Cl13 0.00141 -0.00056 0.00060
Cl14 -0.00008 0.00011 0.00053
Cl15 -0.00104 0.00034 -0.00044
Cl16 0.00026 -0.00007 -0.00057
Cl17 0.00010 -0.00001 -0.00032
Cl18 -0.00110 -0.00028 -0.00017
Cl19 0.00005 0.00007 0.00016
Cl20 0.00245 0.00085 0.00085
Cl21 -0.00063 0.00040 0.00022
Cl22 0.00031 -0.00013 -0.00015
Cl23 0.00072 -0.00002 -0.00014
Cl24 0.00117 -0.00107 0.00070
Cl25 0.00101 0.00015 -0.00005
Cl26 0.00042 0.00006 0.00062
Cl27 0.00021 0.00013 0.00028
Cl28 -0.00349 0.00254 -0.00148
Cl29 0.00089 0.00053 -0.00018
Cl30 -0.00108 -0.00041 0.00000
Cl31 -0.00216 -0.00073 0.00057
Cl32 0.00482 -0.00578 0.00668
Cl33 0.00119 0.00014 -0.00113
Cl34 -0.00131 -0.00031 -0.00030
Cl35 -0.00017 -0.00029 0.00082
Cl36 0.00144 0.00032 0.00029
Cl37 0.00147 -0.00026 -0.00004
Cl38 -0.00009 0.00006 0.00038
Cl39 -0.00132 0.00020 0.00016
Cl40 0.00017 0.00000 -0.00035
Cr1 0.00061 0.00103 -0.00128
Cr2 -0.00056 -0.00176 0.00067
Cr3 0.00048 0.00045 -0.00110
Cr4 -0.00004 0.00146 -0.00022
Cr5 -0.00206 0.00047 0.00074
Cr6 -0.00011 -0.00180 -0.00050
Cr7 -0.00136 -0.00042 0.00056
Cr8 -0.00044 0.00085 0.00016
Sn1 -0.00021 0.00004 0.00264
Sn2 0.00006 -0.00118 0.00201
Sn3 0.00157 0.00129 -0.00131
Sn4 0.01816 -0.06350 0.04382

Cl5 moved by -0.01380 0.00587 0.00005
Cl1 -0.00066 -0.00034 0.00022
Cl2 -0.00017 0.00026 -0.00068
Cl3 0.00060 0.00003 -0.00024
Cl4 -0.00029 0.00018 0.00015
Cl5 0.02129 -0.07138 0.04957
Cl6 0.00226 0.00101 -0.00041
Cl7 -0.00032 -0.00046 -0.00050
Cl8 0.00010 -0.00023 -0.00075
Cl9 -0.00081 -0.00035 0.00218
Cl10 -0.00038 0.00129 0.00018
Cl11 0.00105 0.00260 -0.00052
Cl12 0.00227 -0.00093 -0.00052
Cl13 0.00136 -0.00025 0.00023
Cl14 -0.00037 0.00021 0.00088
Cl15 -0.00173 0.00047 -0.00038
Cl16 0.00019 -0.00024 -0.00083
Cl17 0.00014 -0.00008 -0.00024
Cl18 -0.00161 -0.00027 0.00019
Cl19 -0.00029 0.00002 0.00040
Cl20 0.00029 -0.00029 -0.00084
Cl21 -0.00069 0.00003 0.00026
Cl22 0.00007 0.00028 -0.00034
Cl23 0.00060 -0.00041 -0.00033
Cl24 -0.00148 0.00088 -0.00020
Cl25 0.00107 -0.00092 0.00003
Cl26 0.00052 0.00018 0.00068
Cl27 0.00047 0.00094 0.00076
Cl28 -0.00084 -0.00106 0.00272
Cl29 0.00120 0.00024 0.00016
Cl30 -0.00101 -0.00036 0.00002
Cl31 -0.00215 -0.00076 0.00062
Cl32 -0.00401 0.00565 -0.00551
Cl33 -0.00073 0.00018 -0.00028
Cl34 -0.00146 -0.00050 -0.00053
Cl35 -0.00027 -0.00003 0.00058
Cl36 0.00133 0.00049 0.00054
Cl37 0.00125 -0.00027 0.00002
Cl38 -0.00015 -0.00016 0.00018
Cl39 -0.00140 0.00033 -0.00013
Cl40 0.00007 0.00009 -0.00021
Cr1 0.00120 -0.00023 -0.00068
Cr2 0.00055 -0.00150 -0.00066
Cr3 0.00132 -0.00123 -0.00086
Cr4 0.00004 0.00181 0.00021
Cr5 0.00024 0.00032 0.00121
Cr6 0.00011 -0.00046 0.00049
Cr7 -0.00044 -0.00037 0.00140
Cr8 0.00044 0.00140 -0.00016
Sn1 -0.00260 -0.00220 0.00011
Sn2 -0.00290 0.00335 0.00077
Sn3 0.00126 0.00087 -0.00144
Sn4 -0.01457 0.06220 -0.04751

Cl6 moved by 0.00000 0.01500 0.00000
Cl1 -0.00069 -0.00026 0.00021
Cl2 0.00021 -0.00004 -0.00022
Cl3 0.00011 0.00049 -0.00033
Cl4 -0.00020 0.00010 0.00023
Cl5 -0.00027 0.00138 -0.00077
Cl6 -0.01488 -0.01523 0.02507
Cl7 -0.00042 -0.00083 -0.00069
Cl8 -0.00049 0.00008 -0.00072
Cl9 0.00032 -0.00061 0.00051
Cl10 0.00130 -0.00217 -0.00153
Cl11 -0.00161 0.00202 0.00013
Cl12 0.00237 -0.00083 -0.00099
Cl13 0.00140 -0.00043 0.00040
Cl14 -0.00026 0.00000 0.00060
Cl15 -0.00141 0.00046 -0.00041
Cl16 0.00021 -0.00014 -0.00070
Cl17 0.00010 -0.00002 -0.00029
Cl18 -0.00136 -0.00027 0.00005
Cl19 0.00156 0.00027 -0.00006
Cl20 0.00143 0.00024 -0.00012
Cl21 -0.00065 0.00014 0.00025
Cl22 0.00017 0.00015 -0.00023
Cl23 0.00057 -0.00025 -0.00033
Cl24 -0.00016 0.00000 0.00028
Cl25 0.00061 -0.00010 0.00077
Cl26 0.00039 0.00008 0.00082
Cl27 -0.00157 0.00049 0.00584
Cl28 -0.00219 0.00106 0.00077
Cl29 0.00271 0.00309 -0.00687
Cl30 -0.00112 -0.00038 0.00002
Cl31 -0.00217 -0.00066 0.00022
Cl32 0.00037 0.00025 0.00068
Cl33 0.00021 0.00013 -0.00066
Cl34 -0.00136 -0.00041 -0.00045
Cl35 -0.00021 -0.00016 0.00070
Cl36 0.00146 0.00044 0.00051
Cl37 0.00145 -0.00025 -0.00009
Cl38 -0.00012 -0.00005 0.00026
Cl39 -0.00131 0.00021 0.00001
Cl40 0.00012 0.00003 -0.00030
Cr1 0.00073 0.00060 -0.00093
Cr2 -0.00001 -0.00136 -0.00018
Cr3 0.00083 -0.00050 -0.00107
Cr4 0.00011 0.00155 0.00010
Cr5 -0.00110 0.00029 0.00126
Cr6 0.00002 -0.00088 0.00012
Cr7 -0.00098 -0.00074 0.00110
Cr8 0.00003 0.00113 -0.00007
Sn1 0.01415 0.01275 -0.02201
Sn2 -0.00147 0.00149 0.00197
Sn3 0.00166 0.00140 -0.00122
Sn4 0.00141 -0.00372 -0.00163

Cl6 moved by 0.00000 -0.01500 0.00000
Cl1 -0.00063 -0.00017 0.00027
Cl2 0.00017 -0.00010 -0.00028
Cl3 0.00119 -0.00004 -0.00015
Cl4 -0.00018 0.00004 0.00027
Cl5 -0.00041 -0.00031 -0.00027
Cl6 0.01968 0.01722 -0.02693
Cl7 -0.00027 -0.00023 -0.00034
Cl8 -0.00044 0.00016 -0.00059
Cl9 0.00036 -0.00046 0.00053
Cl10 -0.00227 0.00191 0.00025
Cl11 -0.00045 -0.00128 -0.00011
Cl12 0.00193 -0.00066 -0.00021
Cl13 0.00137 -0.00039 0.00042
Cl14 -0.00018 0.00032 0.00081
Cl15 -0.00136 0.00036 -0.00041
Cl16 0.00024 -0.00017 -0.00070
Cl17 0.00014 -0.00007 -0.00027
Cl18 -0.00136 -0.00027 -0.00003
Cl19 -0.00182 -0.00017 0.00062
Cl20 0.00128 0.00031 0.00010
Cl21 -0.00067 0.00029 0.00023
Cl22 0.00021 0.00000 -0.00027
Cl23 0.00076 -0.00018 -0.00014
Cl24 -0.00023 -0.00015 0.00021
Cl25 0.00146 -0.00067 -0.00076
Cl26 0.00055 0.00016 0.00048
Cl27 0.00226 0.00060 -0.00480
Cl28 -0.00211 0.00043 0.00042
Cl29 -0.00061 -0.00230 0.00677
Cl30 -0.00097 -0.00039 0.00000
Cl31 -0.00214 -0.00083 0.00098
Cl32 0.00056 -0.00050 0.00063
Cl33 0.00024 0.00019 -0.00074
Cl34 -0.00141 -0.00040 -0.00038
Cl35 -0.00024 -0.00016 0.00070
Cl36 0.00131 0.00037 0.00032
Cl37 0.00126 -0.00028 0.00008
Cl38 -0.00013 -0.00004 0.00031
Cl39 -0.00141 0.00032 0.00001
Cl40 0.00012 0.00007 -0.00027
Cr1 0.00108 0.00019 -0.00102
Cr2 0.00001 -0.00191 0.00020
Cr3 0.00097 -0.00029 -0.00089
Cr4 -0.00011 0.00171 -0.00010
Cr5 -0.00069 0.00051 0.00069
Cr6 -0.00002 -0.00136 -0.00012
Cr7 -0.00082 -0.00005 0.00085
Cr8 -0.00003 0.00111 0.00007
Sn1 -0.01745 -0.01543 0.02545
Sn2 -0.00136 0.00068 0.00077
Sn3 0.00117 0.00075 -0.00155
Sn4 0.00142 0.00158 -0.00110

Cl6 moved by -0.00358 0.00000 0.01457
Cl1 -0.00057 -0.00021 0.00039
Cl2 0.00018 -0.00011 -0.00015
Cl3 0.00015 0.00072 -0.00095
Cl4 -0.00013 0.00001 0.00026
Cl5 -0.00046 0.00065 -0.00108
Cl6 0.11274 0.02902 -0.17437
Cl7 -0.00063 0.00004 0.00050
Cl8 -0.00021 0.00025 -0.00033
Cl9 0.00040 -0.00034 0.00082
Cl10 -0.00605 -0.00129 0.00022
Cl11 -0.00122 0.00008 -0.00055
Cl12 0.00151 -0.00031 0.00079
Cl13 0.00140 -0.00045 0.00056
Cl14 0.00104 0.00003 0.00113
Cl15 -0.00129 0.00045 -0.00057
Cl16 0.00026 -0.00008 -0.00056
Cl17 0.00014 -0.00016 -0.00019
Cl18 -0.00147 -0.00031 -0.00004
Cl19 -0.00303 0.00020 0.00075
Cl20 0.00112 0.00045 0.00048
Cl21 -0.00086 0.00050 -0.00008
Cl22 0.00018 -0.00015 -0.00029
Cl23 0.00082 -0.00018 -0.00005
Cl24 -0.00051 -0.00045 0.00007
Cl25 0.00138 0.00162 0.00152
Cl26 0.00017 0.00009 0.00132
Cl27 -0.00315 0.00445 0.00888
Cl28 -0.00207 0.00057 -0.00011
Cl29 -0.00055 -0.00511 0.00564
Cl30 -0.00131 -0.00062 0.00071
Cl31 -0.00266 -0.00111 0.00329
Cl32 0.00050 -0.00026 0.00018
Cl33 0.00008 0.00026 -0.00079
Cl34 -0.00143 -0.00035 -0.00021
Cl35 -0.00037 -0.00018 0.00077
Cl36 0.00104 0.00037 0.00030
Cl37 0.00099 0.00007 -0.00008
Cl38 -0.00012 0.00005 0.00042
Cl39 -0.00116 0.00003 0.00009
Cl40 0.00009 -0.00014 -0.00066
Cr1 0.00052 0.00044 -0.00088
Cr2 0.00091 -0.00221 0.00208
Cr3 0.00127 -0.00014 -0.00074
Cr4 -0.00012 0.00176 -0.00057
Cr5 0.00027 0.00065 -0.00039
Cr6 -0.00007 -0.00121 -0.00086
Cr7 -0.00083 -0.00037 0.00055
Cr8 0.00052 0.00007 0.00114
Sn1 -0.10081 -0.02695 0.15698
Sn2 -0.00172 -0.00059 -0.00096
Sn3 0.00345 0.00104 -0.00552
Sn4 0.00165 -0.00056 0.00113

Cl6 moved by 0.00358 0.00000 -0.01457
Cl1 -0.00075 -0.00022 0.00009
Cl2 0.00020 -0.00003 -0.00035
Cl3 0.00118 -0.00029 0.00047
Cl4 -0.00025 0.00014 0.00024
Cl5 -0.00022 0.00041 0.00004
Cl6 -0.11618 -0.02979 0.18337
Cl7 -0.00005 -0.00110 -0.00154
Cl8 -0.00071 0.00000 -0.00097
Cl9 0.00029 -0.00071 0.00022
Cl10 0.00523 0.00107 -0.00151
Cl11 -0.00086 0.00071 0.00057
Cl12 0.00279 -0.00117 -0.00197
Cl13 0.00137 -0.00036 0.00027
Cl14 -0.00149 0.00031 0.00027
Cl15 -0.00148 0.00036 -0.00026
Cl16 0.00019 -0.00024 -0.00084
Cl17 0.00010 0.00007 -0.00038
Cl18 -0.00125 -0.00023 0.00006
Cl19 0.00278 -0.00011 -0.00021
Cl20 0.00159 0.00009 -0.00050
Cl21 -0.00046 -0.00007 0.00056
Cl22 0.00021 0.00030 -0.00020
Cl23 0.00050 -0.00025 -0.00043
Cl24 0.00013 0.00030 0.00042
Cl25 0.00070 -0.00234 -0.00150
Cl26 0.00077 0.00015 -0.00003
Cl27 0.00393 -0.00355 -0.00811
Cl28 -0.00224 0.00093 0.00131
Cl29 0.00266 0.00607 -0.00582
Cl30 -0.00077 -0.00015 -0.00069
Cl31 -0.00163 -0.00038 -0.00205
Cl32 0.00042 0.00002 0.00113
Cl33 0.00036 0.00006 -0.00061
Cl34 -0.00134 -0.00047 -0.00062
Cl35 -0.00008 -0.00014 0.00062
Cl36 0.00173 0.00044 0.00053
Cl37 0.00172 -0.00060 0.00006
Cl38 -0.00012 -0.00015 0.00014
Cl39 -0.00156 0.00051 -0.00006
Cl40 0.00015 0.00024 0.00009
Cr1 0.00128 0.00034 -0.00110
Cr2 -0.00094 -0.00106 -0.00207
Cr3 0.00053 -0.00065 -0.00120
Cr4 0.00013 0.00150 0.00057
Cr5 -0.00207 0.00015 0.00235
Cr6 0.00008 -0.00104 0.00086
Cr7 -0.00098 -0.00043 0.00139
Cr8 -0.00052 0.00218 -0.00115
Sn1 0.10550 0.02696 -0.16408
Sn2 -0.00113 0.00272 0.00370
Sn3 -0.00063 0.00111 0.00276
Sn4 0.00119 -0.00160 -0.00390

Cl6 moved by 0.01380 -0.00587 -0.00005
Cl1 -0.00065 -0.00026 0.00024
Cl2 0.00018 0.00007 -0.00033
Cl3 0.00172 -0.00061 0.00030
Cl4 -0.00012 0.00035 0.00036
Cl5 -0.00044 0.00028 -0.00040
Cl6 -0.06656 -0.00930 0.08069
Cl7 -0.00027 -0.00081 -0.00098
Cl8 -0.00065 0.00008 -0.00077
Cl9 0.00028 -0.00064 0.00045
Cl10 0.00773 0.00266 -0.00534
Cl11 -0.00053 -0.00102 -0.00005
Cl12 0.00229 -0.00091 -0.00100
Cl13 0.00141 -0.00041 0.00055
Cl14 0.00145 0.00075 0.00194
Cl15 -0.00133 0.00036 -0.00041
Cl16 0.00024 -0.00015 -0.00073
Cl17 0.00015 -0.00009 -0.00025
Cl18 -0.00125 -0.00029 -0.00002
Cl19 0.00356 0.00093 -0.00060
Cl20 0.00151 0.00024 -0.00022
Cl21 -0.00049 -0.00002 0.00037
Cl22 0.00024 0.00024 -0.00018
Cl23 0.00068 -0.00027 -0.00022
Cl24 0.00008 0.00020 0.00050
Cl25 0.00081 -0.00133 -0.00079
Cl26 0.00053 0.00013 0.00020
Cl27 0.00017 -0.00045 -0.00428
Cl28 -0.00219 0.00066 0.00059
Cl29 -0.00116 0.00004 0.00162
Cl30 -0.00097 -0.00037 -0.00024
Cl31 -0.00182 -0.00079 0.00033
Cl32 0.00014 -0.00021 0.00068
Cl33 0.00049 0.00015 -0.00083
Cl34 -0.00142 -0.00039 -0.00038
Cl35 -0.00011 -0.00021 0.00075
Cl36 0.00176 0.00045 0.00040
Cl37 0.00183 -0.00053 -0.00011
Cl38 -0.00005 -0.00006 0.00020
Cl39 -0.00147 0.00032 0.00008
Cl40 0.00028 0.00019 -0.00019
Cr1 0.00074 -0.00066 -0.00155
Cr2 -0.00141 -0.00157 -0.00014
Cr3 0.00045 -0.00047 -0.00131
Cr4 -0.00009 0.00174 0.00002
Cr5 -0.00150 0.00010 0.00160
Cr6 0.00001 -0.00109 0.00002
Cr7 -0.00126 -0.00053 0.00129
Cr8 -0.00069 0.00208 -0.00050
Sn1 0.05552 0.00843 -0.07282
Sn2 -0.00094 0.00179 0.00209
Sn3 0.00095 0.00122 0.00062
Sn4 0.00218 -0.00001 -0.00129

Cl6 moved by -0.01380 0.00587 0.00005
Cl1 -0.00067 -0.00018 0.00024
Cl2 0.00021 -0.00022 -0.00017
Cl3 -0.00045 0.00108 -0.00079
Cl4 -0.00026 -0.00021 0.00014
Cl5 -0.00024 0.00078 -0.00064
Cl6 0.07057 0.00997 -0.07976
Cl7 -0.00042 -0.00026 -0.00006
Cl8 -0.00027 0.00017 -0.00054
Cl9 0.00040 -0.00042 0.00059
Cl10 -0.00848 -0.00283 0.00396
Cl11 -0.00153 0.00176 0.00007
Cl12 0.00201 -0.00057 -0.00018
Cl13 0.00136 -0.00040 0.00027
Cl14 -0.00193 -0.00044 -0.00058
Cl15 -0.00144 0.00045 -0.00042
Cl16 0.00021 -0.00016 -0.00067
Cl17 0.00009 0.00000 -0.00031
Cl18 -0.00147 -0.00026 0.00004
Cl19 -0.00391 -0.00088 0.00118
Cl20 0.00120 0.00031 0.00020
Cl21 -0.00083 0.00045 0.00010
Cl22 0.00014 -0.00009 -0.00031
Cl23 0.00064 -0.00015 -0.00025
Cl24 -0.00047 -0.00036 0.00000
Cl25 0.00128 0.00057 0.00078
Cl26 0.00042 0.00011 0.00110
Cl27 0.00048 0.00151 0.00529
Cl28 -0.00211 0.00083 0.00060
Cl29 0.00324 0.00070 -0.00161
Cl30 -0.00111 -0.00039 0.00026
Cl31 -0.00247 -0.00069 0.00086
Cl32 0.00079 -0.00004 0.00063
Cl33 -0.00005 0.00017 -0.00057
Cl34 -0.00134 -0.00042 -0.00045
Cl35 -0.00034 -0.00011 0.00065
Cl36 0.00100 0.00036 0.00043
Cl37 0.00089 -0.00001 0.00009
Cl38 -0.00019 -0.00003 0.00036
Cl39 -0.00125 0.00021 -0.00006
Cl40 -0.00004 -0.00010 -0.00038
Cr1 0.00106 0.00147 -0.00041
Cr2 0.00141 -0.00170 0.00014
Cr3 0.00136 -0.00032 -0.00065
Cr4 0.00009 0.00152 -0.00003
Cr5 -0.00029 0.00069 0.00033
Cr6 -0.00001 -0.00116 -0.00002
Cr7 -0.00055 -0.00027 0.00066
Cr8 0.00069 0.00016 0.00051
Sn1 -0.05806 -0.00975 0.07351
Sn2 -0.00190 0.00035 0.00064
Sn3 0.00186 0.00094 -0.00336
Sn4 0.00066 -0.00215 -0.00145

Cl8 moved by 0.00000 0.01500 0.00000
Cl1 -0.00074 -0.00038 0.00028
Cl2 0.00016 0.00005 -0.00028
Cl3 0.00074 0.00017 -0.00017
Cl4 -0.00160 0.00086 -0.00064
Cl5 -0.00017 0.00001 -0.00053
Cl6 0.00209 0.00070 -0.00048
Cl7 0.00012 0.00197 -0.00105
Cl8 0.01941 -0.01458 0.00511
Cl9 -0.00508 0.00143 -0.00370
Cl10 -0.00045 -0.00012 -0.00066
Cl11 -0.00096 0.00032 -0.00006
Cl12 0.00006 -0.00279 0.00009
Cl13 0.00278 0.00048 0.00134
Cl14 -0.00022 0.00018 0.00067
Cl15 -0.00139 0.00040 -0.00040
Cl16 0.00021 -0.00021 -0.00071
Cl17 0.00017 -0.00012 -0.00027
Cl18 -0.00149 -0.00041 -0.00003
Cl19 -0.00016 0.00005 0.00032
Cl20 0.00140 0.00009 0.00006
Cl21 -0.00066 0.00014 0.00022
Cl22 0.00008 0.00019 -0.00035
Cl23 0.00060 -0.00037 -0.00026
Cl24 -0.00020 0.00001 0.00026
Cl25 0.00670 0.00036 0.00315
Cl26 0.00053 0.00047 0.00069
Cl27 0.00037 0.00062 0.00056
Cl28 -0.00214 0.00070 0.00063
Cl29 0.00109 0.00031 0.00001
Cl30 -0.00156 0.00214 0.00022
Cl31 -0.00209 -0.00037 0.00047
Cl32 0.00064 -0.00021 0.00055
Cl33 0.00024 0.00017 -0.00071
Cl34 -0.00138 -0.00034 -0.00034
Cl35 -0.00027 -0.00014 0.00075
Cl36 0.00136 0.00038 0.00040
Cl37 0.00134 -0.00029 0.00002
Cl38 -0.00020 -0.00010 0.00028
Cl39 -0.00139 0.00032 -0.00002
Cl40 0.00014 0.00007 -0.00031
Cr1 0.00108 -0.00023 -0.00072
Cr2 -0.00008 -0.00167 0.00002
Cr3 0.00118 -0.00037 -0.00105
Cr4 0.00009 0.00177 0.00004
Cr5 -0.00073 0.00009 0.00077
Cr6 0.00040 -0.00089 -0.00015
Cr7 -0.00092 -0.00027 0.00085
Cr8 0.00003 0.00143 0.00005
Sn1 -0.00146 -0.00106 0.00123
Sn2 -0.02001 0.01167 -0.00381
Sn3 0.00148 -0.00211 -0.00123
Sn4 0.00090 -0.00054 -0.00109

Cl8 moved by 0.00000 -0.01500 0.00000
Cl1 -0.00058 -0.00006 0.00020
Cl2 0.00022 -0.00019 -0.00022
Cl3 0.00058 0.00027 -0.00031
Cl4 0.00125 -0.00073 0.00117
Cl5 -0.00051 0.00105 -0.00050
Cl6 0.00222 0.00079 -0.00071
Cl7 -0.00083 -0.00309 0.00004
Cl8 -0.02135 0.01518 -0.00672
Cl9 0.00571 -0.00248 0.00469
Cl10 -0.00049 -0.00012 -0.00063
Cl11 -0.00112 0.00045 0.00008
Cl12 0.00429 0.00128 -0.00129
Cl13 0.00002 -0.00128 -0.00050
Cl14 -0.00022 0.00013 0.00073
Cl15 -0.00138 0.00041 -0.00042
Cl16 0.00024 -0.00011 -0.00069
Cl17 0.00006 0.00003 -0.00029
Cl18 -0.00123 -0.00013 0.00005
Cl19 -0.00007 0.00004 0.00024
Cl20 0.00131 0.00045 -0.00008
Cl21 -0.00066 0.00029 0.00025
Cl22 0.00031 -0.00004 -0.00014
Cl23 0.00073 -0.00006 -0.00021
Cl24 -0.00018 -0.00016 0.00024
Cl25 -0.00465 -0.00112 -0.00319
Cl26 0.00040 -0.00023 0.00060
Cl27 0.00031 0.00045 0.00049
Cl28 -0.00216 0.00079 0.00056
Cl29 0.00100 0.00046 -0.00003
Cl30 -0.00054 -0.00284 -0.00018
Cl31 -0.00222 -0.00112 0.00072
Cl32 0.00029 -0.00004 0.00075
Cl33 0.00021 0.00015 -0.00069
Cl34 -0.00138 -0.00047 -0.00049
Cl35 -0.00017 -0.00018 0.00065
Cl36 0.00141 0.00043 0.00043
Cl37 0.00138 -0.00024 -0.00004
Cl38 -0.00003 0.00000 0.00028
Cl39 -0.00133 0.00022 0.00004
Cl40 0.00011 0.00002 -0.00025
Cr1 0.00072 0.00102 -0.00125
Cr2 0.00007 -0.00160 -0.00002
Cr3 0.00062 -0.00042 -0.00090
Cr4 -0.00009 0.00149 -0.00004
Cr5 -0.00108 0.00071 0.00119
Cr6 -0.00040 -0.00137 0.00015
Cr7 -0.00089 -0.00052 0.00110
Cr8 -0.00003 0.00082 -0.00005
Sn1 -0.00136 -0.00110 0.00151
Sn2 0.01824 -0.00989 0.00682
Sn3 0.00136 0.00427 -0.00149
Sn4 0.00194 -0.00161 -0.00165

Cl8 moved by -0.00358 0.00000 0.01457
Cl1 -0.00066 -0.00022 0.00020
Cl2 0.00019 -0.00002 -0.00025
Cl3 0.00071 0.00021 -0.00019
Cl4 0.00078 -0.00043 0.00055
Cl5 -0.00052 -0.00050 0.00257
Cl6 0.00206 0.00069 -0.00036
Cl7 -0.00069 -0.00177 -0.00058
Cl8 -0.00370 0.00106 -0.01589
Cl9 0.00447 -0.00325 0.00117
Cl10 -0.00045 -0.00010 -0.00051
Cl11 -0.00112 0.00023 0.00017
Cl12 -0.00544 0.00055 -0.00021
Cl13 0.00243 0.00014 0.00083
Cl14 -0.00026 0.00016 0.00071
Cl15 -0.00140 0.00039 -0.00035
Cl16 0.00024 -0.00014 -0.00071
Cl17 0.00020 -0.00004 -0.00037
Cl18 -0.00126 -0.00018 0.00002
Cl19 -0.00005 0.00002 0.00026
Cl20 -0.00042 0.00020 0.00054
Cl21 -0.00062 0.00022 0.00028
Cl22 0.00026 0.00003 -0.00020
Cl23 0.00061 -0.00025 -0.00033
Cl24 -0.00019 -0.00006 0.00019
Cl25 0.00464 0.00126 -0.00067
Cl26 0.00022 0.00009 0.00033
Cl27 0.00032 0.00055 0.00067
Cl28 -0.00256 0.00056 0.00124
Cl29 0.00112 0.00026 0.00015
Cl30 -0.00129 0.00038 -0.00033
Cl31 -0.00202 -0.00070 0.00014
Cl32 0.00058 -0.00026 0.00092
Cl33 0.00021 0.00017 -0.00070
Cl34 -0.00127 -0.00037 -0.00048
Cl35 -0.00021 -0.00008 0.00056
Cl36 0.00139 0.00041 0.00042
Cl37 0.00134 -0.00032 0.00010
Cl38 -0.00048 -0.00013 0.00039
Cl39 -0.00139 0.00026 0.00005
Cl40 0.00005 0.00008 -0.00035
Cr1 0.00112 0.00044 -0.00088
Cr2 -0.00004 -0.00167 -0.00018
Cr3 0.00075 -0.00052 -0.00081
Cr4 0.00017 0.00175 0.00037
Cr5 -0.00122 0.00048 0.00120
Cr6 -0.00008 -0.00118 0.00002
Cr7 -0.00067 -0.00057 0.00076
Cr8 -0.00008 0.00112 -0.00026
Sn1 -0.00139 -0.00096 0.00060
Sn2 0.00216 0.00041 0.01190
Sn3 0.00181 0.00118 0.00063
Sn4 0.00170 0.00042 -0.00333

Cl8 moved by 0.00358 0.00000 -0.01457
Cl1 -0.00066 -0.00021 0.00028
Cl2 0.00020 -0.00012 -0.00025
Cl3 0.00061 0.00023 -0.00029
Cl4 -0.00115 0.00057 -0.00005
Cl5 -0.00016 0.00157 -0.00373
Cl6 0.00225 0.00080 -0.00083
Cl7 0.00000 0.00067 -0.00046
Cl8 0.00158 -0.00070 0.01423
Cl9 -0.00379 0.00219 -0.00010
Cl10 -0.00050 -0.00014 -0.00079
Cl11 -0.00096 0.00054 -0.00015
Cl12 0.00967 -0.00203 -0.00099
Cl13 0.00036 -0.00095 -0.00001
Cl14 -0.00019 0.00016 0.00070
Cl15 -0.00137 0.00042 -0.00046
Cl16 0.00021 -0.00018 -0.00070
Cl17 0.00004 -0.00005 -0.00019
Cl18 -0.00145 -0.00036 0.00000
Cl19 -0.00018 0.00007 0.00031
Cl20 0.00318 0.00034 -0.00056
Cl21 -0.00070 0.00021 0.00020
Cl22 0.00013 0.00013 -0.00029
Cl23 0.00071 -0.00018 -0.00015
Cl24 -0.00020 -0.00009 0.00030
Cl25 -0.00254 -0.00202 0.00069
Cl26 0.00071 0.00015 0.00096
Cl27 0.00037 0.00052 0.00037
Cl28 -0.00174 0.00093 -0.00006
Cl29 0.00096 0.00051 -0.00016
Cl30 -0.00080 -0.00114 0.00034
Cl31 -0.00228 -0.00079 0.00105
Cl32 0.00034 0.00002 0.00039
Cl33 0.00023 0.00015 -0.00069
Cl34 -0.00150 -0.00045 -0.00036
Cl35 -0.00023 -0.00024 0.00083
Cl36 0.00138 0.00040 0.00041
Cl37 0.00138 -0.00021 -0.00012
Cl38 0.00024 0.00003 0.00017
Cl39 -0.00133 0.00028 -0.00003
Cl40 0.00019 0.00002 -0.00021
Cr1 0.00068 0.00035 -0.00109
Cr2 0.00004 -0.00160 0.00018
Cr3 0.00105 -0.00027 -0.00115
Cr4 -0.00017 0.00151 -0.00036
Cr5 -0.00058 0.00031 0.00075
Cr6 0.00007 -0.00107 0.00000
Cr7 -0.00114 -0.00021 0.00120
Cr8 0.00008 0.00113 0.00024
Sn1 -0.00144 -0.00120 0.00214
Sn2 -0.00380 0.00162 -0.00872
Sn3 0.00103 0.00098 -0.00335
Sn4 0.00114 -0.00259 0.00058

Cl8 moved by 0.01380 -0.00587 -0.00005
Cl1 -0.00048 0.00016 0.00038
Cl2 0.00042 -0.00040 0.00001
Cl3 0.00087 0.00039 0.00002
Cl4 0.00307 -0.00244 0.00303
Cl5 -0.00068 0.00142 -0.00099
Cl6 0.00198 0.00073 -0.00045
Cl7 -0.00072 -0.00128 -0.00083
Cl8 -0.20822 0.02438 -0.05411
Cl9 0.00527 -0.00481 0.00581
Cl10 -0.00079 -0.00014 -0.00070
Cl11 -0.00126 0.00051 0.00001
Cl12 0.01163 -0.00158 -0.00397
Cl13 0.00533 0.00063 0.00180
Cl14 -0.00004 0.00039 0.00105
Cl15 -0.00124 -0.00001 -0.00005
Cl16 0.00046 -0.00021 -0.00095
Cl17 0.00035 0.00001 -0.00029
Cl18 -0.00107 -0.00001 0.00011
Cl19 0.00027 0.00001 -0.00002
Cl20 0.00527 0.00074 -0.00199
Cl21 -0.00055 0.00041 0.00035
Cl22 0.00050 -0.00030 -0.00001
Cl23 0.00106 0.00027 0.00004
Cl24 -0.00008 -0.00041 0.00036
Cl25 0.00417 0.00301 0.00269
Cl26 -0.00020 -0.00007 0.00025
Cl27 0.00024 0.00060 0.00062
Cl28 -0.00213 0.00084 0.00030
Cl29 0.00083 0.00061 -0.00003
Cl30 -0.00109 -0.00150 -0.00052
Cl31 -0.00254 -0.00098 0.00060
Cl32 -0.00011 0.00007 0.00068
Cl33 0.00024 0.00016 -0.00069
Cl34 -0.00084 -0.00026 -0.00072
Cl35 0.00048 -0.00044 0.00059
Cl36 0.00147 0.00045 0.00051
Cl37 0.00143 -0.00039 0.00013
Cl38 0.00071 0.00008 -0.00001
Cl39 -0.00107 0.00021 -0.00006
Cl40 0.00022 0.00034 -0.00002
Cr1 -0.00021 0.00088 -0.00211
Cr2 -0.00031 -0.00226 -0.00057
Cr3 -0.00008 0.00012 -0.00116
Cr4 -0.00129 0.00115 0.00006
Cr5 -0.00205 0.00082 0.00198
Cr6 -0.00182 -0.00203 0.00060
Cr7 -0.00164 0.00103 0.00067
Cr8 -0.00034 0.00097 -0.00062
Sn1 -0.00064 -0.00131 0.00126
Sn2 0.17922 -0.02079 0.04817
Sn3 0.00323 0.00255 -0.00030
Sn4 0.00277 -0.00231 -0.00093

Cl8 moved by -0.01380 0.00587 0.00005
Cl1 -0.00084 -0.00060 0.00009
Cl2 -0.00004 0.00026 -0.00051
Cl3 0.00045 0.00005 -0.00050
Cl4 -0.00334 0.00249 -0.00243
Cl5 0.00000 -0.00037 -0.00002
Cl6 0.00233 0.00075 -0.00074
Cl7 0.00004 0.00022 -0.00021
Cl8 0.21932 -0.02474 0.05668
Cl9 -0.00471 0.00390 -0.00495
Cl10 -0.00015 -0.00010 -0.00060
Cl11 -0.00082 0.00027 0.00001
Cl12 -0.00764 0.00012 0.00294
Cl13 -0.00250 -0.00139 -0.00094
Cl14 -0.00041 -0.00007 0.00035
Cl15 -0.00153 0.00082 -0.00076
Cl16 -0.00002 -0.00011 -0.00045
Cl17 -0.00011 -0.00009 -0.00027
Cl18 -0.00164 -0.00054 -0.00009
Cl19 -0.00050 0.00008 0.00057
Cl20 -0.00242 -0.00018 0.00190
Cl21 -0.00078 0.00002 0.00012
Cl22 -0.00011 0.00045 -0.00049
Cl23 0.00027 -0.00070 -0.00052
Cl24 -0.00031 0.00025 0.00013
Cl25 -0.00214 -0.00388 -0.00278
Cl26 0.00115 0.00032 0.00106
Cl27 0.00045 0.00046 0.00042
Cl28 -0.00217 0.00065 0.00089
Cl29 0.00126 0.00016 0.00001
Cl30 -0.00099 0.00073 0.00056
Cl31 -0.00176 -0.00051 0.00060
Cl32 0.00105 -0.00032 0.00063
Cl33 0.00020 0.00016 -0.00071
Cl34 -0.00193 -0.00055 -0.00011
Cl35 -0.00093 0.00012 0.00080
Cl36 0.00130 0.00036 0.00032
Cl37 0.00128 -0.00014 -0.00015
Cl38 -0.00095 -0.00018 0.00057
Cl39 -0.00165 0.00033 0.00008
Cl40 0.00002 -0.00025 -0.00054
Cr1 0.00203 -0.00008 0.00015
Cr2 0.00031 -0.00100 0.00057
Cr3 0.00188 -0.00091 -0.00079
Cr4 0.00130 0.00212 -0.00006
Cr5 0.00024 -0.00002 0.00000
Cr6 0.00182 -0.00022 -0.00059
Cr7 -0.00016 -0.00181 0.00127
Cr8 0.00035 0.00128 0.00061
Sn1 -0.00220 -0.00084 0.00148
Sn2 -0.19390 0.02344 -0.04932
Sn3 -0.00043 -0.00038 -0.00248
Sn4 0.00004 0.00017 -0.00182

Cl11 moved by 0.00000 0.01500 0.00000
Cl1 -0.00021 -0.00035 0.00069
Cl2 0.00032 -0.00015 -0.00003
Cl3 0.00067 0.00009 -0.00025
Cl4 -0.00017 0.00010 0.00028
Cl5 0.00163 0.01074 -0.00087
Cl6 0.00133 0.00241 -0.00112
Cl7 -0.00043 -0.00027 -0.00008
Cl8 -0.00036 0.00006 -0.00079
Cl9 0.00084 -0.00071 0.00033
Cl10 -0.00031 0.00241 -0.00141
Cl11 -0.05032 -0.15786 -0.08080
Cl12 0.00214 -0.00073 -0.00036
Cl13 0.00134 -0.00053 0.00059
Cl14 -0.00032 0.00010 0.00073
Cl15 -0.00067 0.00043 -0.00053
Cl16 0.00030 -0.00002 -0.00052
Cl17 0.00014 -0.00009 -0.00039
Cl18 -0.00100 -0.00013 -0.00017
Cl19 -0.00021 0.00009 0.00029
Cl20 0.00126 0.00001 -0.00009
Cl21 -0.00056 0.00005 0.00023
Cl22 0.00026 0.00036 -0.00016
Cl23 0.00077 -0.00030 -0.00012
Cl24 -0.00032 0.00012 0.00007
Cl25 0.00126 -0.00026 -0.00012
Cl26 0.00026 0.00004 0.00073
Cl27 -0.00005 0.00107 -0.00021
Cl28 -0.00291 0.00342 0.00610
Cl29 0.00082 0.00146 -0.00040
Cl30 -0.00095 -0.00078 0.00027
Cl31 -0.00307 -0.00046 0.00243
Cl32 0.00449 0.00062 0.00332
Cl33 -0.00153 0.00113 -0.00043
Cl34 -0.00139 -0.00048 -0.00050
Cl35 -0.00010 -0.00013 0.00069
Cl36 0.00297 0.00134 0.00031
Cl37 0.00146 -0.00025 -0.00011
Cl38 0.00001 0.00019 0.00046
Cl39 -0.00141 0.00009 0.00025
Cl40 -0.00011 -0.00013 -0.00022
Cr1 0.00115 0.00073 -0.00150
Cr2 0.00021 -0.00127 -0.00009
Cr3 0.00044 -0.00144 -0.00124
Cr4 -0.00050 0.00088 -0.00052
Cr5 -0.00061 0.00027 0.00110
Cr6 -0.00020 -0.00003 -0.00031
Cr7 -0.00129 -0.00054 0.00069
Cr8 -0.00118 0.00128 0.00105
Sn1 0.00002 -0.00579 0.00387
Sn2 -0.00207 0.00130 0.00158
Sn3 0.00225 0.00171 -0.00297
Sn4 0.04591 0.14021 0.07026

Cl11 moved by 0.00000 -0.01500 0.00000
Cl1 -0.00112 -0.00010 -0.00022
Cl2 0.00006 0.00001 -0.00047
Cl3 0.00065 0.00034 -0.00023
Cl4 -0.00021 0.00004 0.00022
Cl5 -0.00237 -0.01002 -0.00013
Cl6 0.00294 -0.00089 -0.00008
Cl7 -0.00026 -0.00079 -0.00096
Cl8 -0.00056 0.00019 -0.00052
Cl9 -0.00016 -0.00034 0.00070
Cl10 -0.00062 -0.00257 0.00008
Cl11 0.05161 0.16651 0.08626
Cl12 0.00217 -0.00075 -0.00084
Cl13 0.00143 -0.00028 0.00023
Cl14 -0.00013 0.00022 0.00068
Cl15 -0.00210 0.00038 -0.00030
Cl16 0.00015 -0.00030 -0.00088
Cl17 0.00010 -0.00001 -0.00017
Cl18 -0.00171 -0.00041 0.00019
Cl19 -0.00003 0.00000 0.00028
Cl20 0.00145 0.00053 0.00006
Cl21 -0.00076 0.00038 0.00024
Cl22 0.00012 -0.00020 -0.00034
Cl23 0.00055 -0.00013 -0.00036
Cl24 -0.00006 -0.00027 0.00043
Cl25 0.00082 -0.00051 0.00010
Cl26 0.00068 0.00020 0.00057
Cl27 0.00073 -0.00001 0.00124
Cl28 -0.00137 -0.00196 -0.00504
Cl29 0.00126 -0.00068 0.00038
Cl30 -0.00113 0.00001 -0.00025
Cl31 -0.00125 -0.00103 -0.00120
Cl32 -0.00364 -0.00085 -0.00206
Cl33 0.00199 -0.00081 -0.00097
Cl34 -0.00138 -0.00034 -0.00033
Cl35 -0.00035 -0.00019 0.00071
Cl36 -0.00017 -0.00052 0.00052
Cl37 0.00126 -0.00028 0.00009
Cl38 -0.00025 -0.00029 0.00010
Cl39 -0.00131 0.00044 -0.00023
Cl40 0.00035 0.00022 -0.00034
Cr1 0.00066 0.00006 -0.00046
Cr2 -0.00019 -0.00199 0.00008
Cr3 0.00136 0.00064 -0.00072
Cr4 0.00050 0.00239 0.00052
Cr5 -0.00119 0.00050 0.00086
Cr6 0.00021 -0.00222 0.00032
Cr7 -0.00052 -0.00026 0.00127
Cr8 0.00117 0.00098 -0.00104
Sn1 -0.00281 0.00362 -0.00107
Sn2 -0.00076 0.00083 0.00117
Sn3 0.00060 0.00047 0.00021
Sn4 -0.04638 -0.14998 -0.07832

Cl11 moved by -0.00358 0.00000 0.01457
Cl1 0.00011 -0.00007 0.00109
Cl2 0.00022 -0.00005 -0.00013
Cl3 0.00064 0.00013 -0.00030
Cl4 -0.00016 0.00009 0.00029
Cl5 -0.00022 -0.00173 -0.00245
Cl6 0.00207 0.00100 -0.00113
Cl7 -0.00037 -0.00048 -0.00029
Cl8 -0.00044 0.00004 -0.00046
Cl9 -0.00012 -0.00154 0.00154
Cl10 -0.00089 -0.00043 -0.00103
Cl11 -0.02126 -0.06790 -0.04945
Cl12 0.00188 -0.00078 0.00011
Cl13 0.00136 -0.00051 0.00057
Cl14 -0.00022 0.00015 0.00067
Cl15 -0.00105 0.00038 -0.00044
Cl16 0.00019 -0.00008 -0.00056
Cl17 0.00012 -0.00009 -0.00033
Cl18 -0.00116 -0.00030 -0.00019
Cl19 -0.00012 0.00013 0.00016
Cl20 0.00144 0.00032 -0.00008
Cl21 -0.00069 0.00011 0.00002
Cl22 0.00020 0.00021 -0.00028
Cl23 0.00076 -0.00023 -0.00013
Cl24 -0.00019 -0.00002 0.00024
Cl25 0.00102 -0.00055 0.00008
Cl26 0.00050 0.00011 0.00079
Cl27 0.00049 -0.00013 0.00048
Cl28 -0.00283 0.00769 0.00648
Cl29 0.00093 0.00071 -0.00034
Cl30 -0.00093 -0.00061 0.00020
Cl31 -0.00256 0.00012 0.00194
Cl32 0.00326 0.00161 -0.00020
Cl33 -0.00045 0.00086 -0.00103
Cl34 -0.00138 -0.00042 -0.00045
Cl35 -0.00022 -0.00013 0.00072
Cl36 0.00140 0.00031 0.00011
Cl37 0.00138 -0.00024 -0.00005
Cl38 -0.00007 0.00013 0.00046
Cl39 -0.00137 0.00011 0.00024
Cl40 -0.00015 -0.00013 -0.00022
Cr1 0.00108 0.00056 -0.00149
Cr2 0.00023 -0.00156 0.00047
Cr3 0.00064 -0.00077 -0.00099
Cr4 -0.00016 0.00112 -0.00045
Cr5 -0.00107 0.00017 0.00132
Cr6 -0.00024 -0.00069 -0.00045
Cr7 -0.00103 -0.00046 0.00070
Cr8 -0.00044 0.00140 0.00083
Sn1 -0.00077 -0.00092 0.00350
Sn2 -0.00121 0.00216 -0.00024
Sn3 0.00155 0.00132 -0.00242
Sn4 0.02030 0.05989 0.04255

Cl11 moved by 0.00358 0.00000 -0.01457
Cl1 -0.00141 -0.00037 -0.00059
Cl2 0.00016 -0.00009 -0.00037
Cl3 0.00068 0.00031 -0.00018
Cl4 -0.00023 0.00005 0.00021
Cl5 -0.00046 0.00284 0.00140
Cl6 0.00224 0.00049 -0.00007
Cl7 -0.00032 -0.00058 -0.00075
Cl8 -0.00049 0.00021 -0.00084
Cl9 0.00079 0.00046 -0.00049
Cl10 -0.00004 0.00019 -0.00027
Cl11 0.01979 0.06989 0.04921
Cl12 0.00242 -0.00072 -0.00129
Cl13 0.00141 -0.00030 0.00025
Cl14 -0.00023 0.00017 0.00074
Cl15 -0.00172 0.00043 -0.00038
Cl16 0.00026 -0.00024 -0.00084
Cl17 0.00012 0.00000 -0.00023
Cl18 -0.00155 -0.00025 0.00021
Cl19 -0.00012 -0.00004 0.00040
Cl20 0.00127 0.00022 0.00006
Cl21 -0.00063 0.00031 0.00046
Cl22 0.00018 -0.00006 -0.00022
Cl23 0.00057 -0.00020 -0.00035
Cl24 -0.00019 -0.00013 0.00025
Cl25 0.00106 -0.00023 -0.00010
Cl26 0.00043 0.00013 0.00051
Cl27 0.00019 0.00120 0.00055
Cl28 -0.00144 -0.00635 -0.00543
Cl29 0.00116 0.00006 0.00032
Cl30 -0.00116 -0.00015 -0.00018
Cl31 -0.00175 -0.00157 -0.00071
Cl32 -0.00234 -0.00184 0.00154
Cl33 0.00088 -0.00054 -0.00036
Cl34 -0.00139 -0.00039 -0.00039
Cl35 -0.00023 -0.00018 0.00067
Cl36 0.00137 0.00050 0.00071
Cl37 0.00134 -0.00029 0.00004
Cl38 -0.00017 -0.00023 0.00011
Cl39 -0.00135 0.00042 -0.00021
Cl40 0.00039 0.00023 -0.00035
Cr1 0.00073 0.00024 -0.00047
Cr2 -0.00023 -0.00170 -0.00047
Cr3 0.00116 -0.00002 -0.00095
Cr4 0.00016 0.00213 0.00044
Cr5 -0.00073 0.00063 0.00064
Cr6 0.00024 -0.00154 0.00045
Cr7 -0.00078 -0.00034 0.00125
Cr8 0.00043 0.00084 -0.00083
Sn1 -0.00209 -0.00123 -0.00076
Sn2 -0.00163 0.00000 0.00298
Sn3 0.00128 0.00083 -0.00033
Sn4 -0.01808 -0.06321 -0.04499

Cl11 moved by 0.01380 -0.00587 -0.00005
Cl1 -0.00022 0.00001 0.00073
Cl2 0.00029 -0.00021 -0.00012
Cl3 0.00074 0.00048 -0.00018
Cl4 -0.00014 -0.00005 0.00029
Cl5 -0.00282 -0.00259 -0.00041
Cl6 0.00273 -0.00041 -0.00050
Cl7 -0.00040 -0.00051 -0.00048
Cl8 -0.00069 0.00023 -0.00073
Cl9 0.00042 0.00026 -0.00011
Cl10 -0.00078 -0.00062 -0.00065
Cl11 -0.01202 0.01678 0.00558
Cl12 0.00220 -0.00068 -0.00094
Cl13 0.00141 -0.00046 0.00046
Cl14 0.00007 0.00013 0.00041
Cl15 -0.00098 0.00040 -0.00032
Cl16 0.00027 -0.00012 -0.00063
Cl17 0.00013 -0.00008 -0.00032
Cl18 -0.00123 -0.00022 -0.00006
Cl19 0.00017 -0.00010 0.00025
Cl20 0.00134 0.00044 0.00010
Cl21 -0.00062 0.00050 0.00035
Cl22 0.00032 -0.00030 -0.00007
Cl23 0.00069 -0.00013 -0.00020
Cl24 -0.00016 -0.00030 0.00028
Cl25 0.00096 -0.00023 0.00002
Cl26 0.00036 0.00011 0.00065
Cl27 0.00045 0.00006 0.00085
Cl28 -0.00341 -0.00185 -0.00351
Cl29 0.00101 0.00017 0.00000
Cl30 -0.00114 -0.00031 0.00000
Cl31 -0.00219 -0.00125 0.00011
Cl32 0.00424 0.00478 0.00431
Cl33 0.00397 -0.00190 -0.00089
Cl34 -0.00137 -0.00031 -0.00027
Cl35 -0.00021 -0.00022 0.00070
Cl36 0.00231 0.00100 0.00056
Cl37 0.00141 -0.00026 -0.00001
Cl38 -0.00010 0.00002 0.00035
Cl39 -0.00130 0.00024 0.00000
Cl40 0.00024 0.00005 -0.00042
Cr1 0.00059 0.00074 -0.00091
Cr2 -0.00094 -0.00203 0.00093
Cr3 0.00078 0.00006 -0.00080
Cr4 0.00000 0.00151 -0.00002
Cr5 -0.00127 0.00132 0.00011
Cr6 -0.00002 -0.00142 -0.00023
Cr7 -0.00117 -0.00026 0.00068
Cr8 -0.00026 0.00064 -0.00014
Sn1 -0.00100 0.00072 0.00112
Sn2 -0.00085 0.00016 0.00199
Sn3 0.00180 0.00102 -0.00139
Sn4 0.00642 -0.01498 -0.00654

Cl11 moved by -0.01380 0.00587 0.00005
Cl1 -0.00109 -0.00045 -0.00024
Cl2 0.00009 0.00006 -0.00038
Cl3 0.00058 -0.00004 -0.00030
Cl4 -0.00025 0.00019 0.00021
Cl5 0.00212 0.00367 -0.00063
Cl6 0.00155 0.00194 -0.00070
Cl7 -0.00029 -0.00056 -0.00056
Cl8 -0.00024 0.00002 -0.00058
Cl9 0.00026 -0.00133 0.00115
Cl10 -0.00016 0.00039 -0.00065
Cl11 0.00967 -0.01699 -0.00607
Cl12 0.00210 -0.00081 -0.00025
Cl13 0.00136 -0.00036 0.00037
Cl14 -0.00052 0.00019 0.00099
Cl15 -0.00179 0.00041 -0.00051
Cl16 0.00018 -0.00019 -0.00077
Cl17 0.00011 -0.00001 -0.00024
Cl18 -0.00148 -0.00032 0.00008
Cl19 -0.00041 0.00019 0.00031
Cl20 0.00137 0.00010 -0.00012
Cl21 -0.00070 -0.00007 0.00013
Cl22 0.00007 0.00045 -0.00042
Cl23 0.00063 -0.00030 -0.00028
Cl24 -0.00022 0.00015 0.00021
Cl25 0.00112 -0.00054 -0.00003
Cl26 0.00058 0.00013 0.00065
Cl27 0.00023 0.00101 0.00019
Cl28 -0.00091 0.00336 0.00469
Cl29 0.00107 0.00061 -0.00002
Cl30 -0.00095 -0.00046 0.00002
Cl31 -0.00211 -0.00024 0.00110
Cl32 -0.00333 -0.00507 -0.00303
Cl33 -0.00338 0.00213 -0.00052
Cl34 -0.00140 -0.00050 -0.00056
Cl35 -0.00024 -0.00010 0.00070
Cl36 0.00049 -0.00016 0.00027
Cl37 0.00131 -0.00027 -0.00001
Cl38 -0.00014 -0.00011 0.00022
Cl39 -0.00141 0.00029 0.00002
Cl40 0.00000 0.00004 -0.00014
Cr1 0.00122 0.00006 -0.00105
Cr2 0.00094 -0.00124 -0.00091
Cr3 0.00102 -0.00085 -0.00115
Cr4 0.00000 0.00175 0.00002
Cr5 -0.00053 -0.00052 0.00183
Cr6 0.00003 -0.00082 0.00023
Cr7 -0.00064 -0.00053 0.00127
Cr8 0.00026 0.00160 0.00014
Sn1 -0.00182 -0.00289 0.00163
Sn2 -0.00199 0.00200 0.00075
Sn3 0.00103 0.00114 -0.00136
Sn4 -0.00342 0.01384 0.00432

Cl13 moved by 0.00000 0.01500 0.00000
Cl1 0.00236 0.00384 -0.00551
Cl2 -0.00259 0.00480 -0.00361
Cl3 0.00063 0.00011 -0.00048
Cl4 -0.00185 0.01041 -0.00206
Cl5 -0.00045 0.00068 -0.00072
Cl6 0.00213 0.00072 -0.00064
Cl7 -0.00034 -0.00034 -0.00040
Cl8 0.00100 0.00100 0.00027
Cl9 0.00029 -0.00048 0.00042
Cl10 -0.00051 -0.00015 -0.00066
Cl11 -0.00115 0.00026 -0.00013
Cl12 0.00209 -0.00071 -0.00058
Cl13 0.03381 -0.08500 0.03023
Cl14 0.00057 -0.00233 0.00108
Cl15 -0.00145 0.00096 -0.00097
Cl16 0.00070 0.00457 0.00021
Cl17 0.00012 0.00021 -0.00053
Cl18 -0.00110 -0.00030 -0.00028
Cl19 -0.00002 0.00010 -0.00014
Cl20 -0.00123 0.00052 0.00320
Cl21 -0.00084 0.00096 0.00178
Cl22 0.00025 0.00003 -0.00032
Cl23 0.00675 0.00321 -0.00269
Cl24 -0.00032 -0.00015 0.00008
Cl25 0.00104 -0.00036 -0.00003
Cl26 0.00028 0.00019 0.00056
Cl27 0.00028 0.00043 0.00046
Cl28 -0.00217 0.00074 0.00053
Cl29 0.00097 0.00031 -0.00001
Cl30 -0.00209 0.00056 -0.00014
Cl31 -0.00218 -0.00069 0.00063
Cl32 0.00001 -0.00013 0.00053
Cl33 0.00043 0.00024 -0.00110
Cl34 -0.00047 -0.00293 -0.00169
Cl35 -0.00018 0.00014 0.00049
Cl36 0.00161 0.00038 0.00013
Cl37 0.00147 -0.00003 -0.00028
Cl38 -0.00017 0.00052 0.00108
Cl39 -0.00965 0.00195 0.00250
Cl40 0.00158 0.00050 -0.00403
Cr1 -0.02293 0.04642 -0.02422
Cr2 -0.00032 -0.00099 0.00092
Cr3 0.00067 -0.00057 -0.00033
Cr4 -0.00016 -0.00109 -0.00054
Cr5 -0.00058 0.00099 0.00211
Cr6 -0.00660 0.01406 0.00303
Cr7 -0.00102 -0.00384 -0.00002
Cr8 -0.00055 0.00075 0.00068
Sn1 -0.00121 -0.00087 0.00152
Sn2 -0.00063 0.00107 0.00182
Sn3 0.00161 0.00041 -0.00122
Sn4 0.00208 -0.00108 -0.00090

Cl13 moved by 0.00000 -0.01500 0.00000
Cl1 -0.00363 -0.00423 0.00584
Cl2 0.00303 -0.00501 0.00317
Cl3 0.00069 0.00033 0.00000
Cl4 0.00153 -0.01068 0.00265
Cl5 -0.00023 0.00038 -0.00032
Cl6 0.00217 0.00076 -0.00055
Cl7 -0.00035 -0.00073 -0.00064
Cl8 -0.00194 -0.00076 -0.00159
Cl9 0.00039 -0.00058 0.00062
Cl10 -0.00043 -0.00009 -0.00063
Cl11 -0.00093 0.00051 0.00015
Cl12 0.00222 -0.00078 -0.00062
Cl13 -0.03248 0.08611 -0.03150
Cl14 -0.00106 0.00269 0.00028
Cl15 -0.00132 -0.00016 0.00015
Cl16 -0.00023 -0.00468 -0.00162
Cl17 0.00012 -0.00030 -0.00003
Cl18 -0.00162 -0.00024 0.00031
Cl19 -0.00022 -0.00001 0.00071
Cl20 0.00394 0.00002 -0.00327
Cl21 -0.00049 -0.00053 -0.00127
Cl22 0.00013 0.00012 -0.00017
Cl23 -0.00530 -0.00361 0.00218
Cl24 -0.00006 0.00001 0.00042
Cl25 0.00104 -0.00041 0.00001
Cl26 0.00065 0.00005 0.00073
Cl27 0.00040 0.00064 0.00058
Cl28 -0.00213 0.00075 0.00067
Cl29 0.00111 0.00046 -0.00001
Cl30 -0.00003 -0.00131 0.00016
Cl31 -0.00212 -0.00079 0.00056
Cl32 0.00092 -0.00012 0.00078
Cl33 0.00002 0.00007 -0.00029
Cl34 -0.00233 0.00212 0.00089
Cl35 -0.00026 -0.00045 0.00090
Cl36 0.00116 0.00043 0.00071
Cl37 0.00124 -0.00051 0.00026
Cl38 -0.00007 -0.00062 -0.00052
Cl39 0.00701 -0.00139 -0.00247
Cl40 -0.00134 -0.00041 0.00350
Cr1 0.02626 -0.04755 0.02420
Cr2 0.00032 -0.00227 -0.00094
Cr3 0.00113 -0.00023 -0.00163
Cr4 0.00015 0.00435 0.00055
Cr5 -0.00122 -0.00021 -0.00019
Cr6 0.00630 -0.01616 -0.00277
Cr7 -0.00081 0.00305 0.00196
Cr8 0.00055 0.00150 -0.00069
Sn1 -0.00162 -0.00128 0.00121
Sn2 -0.00223 0.00110 0.00092
Sn3 0.00122 0.00173 -0.00151
Sn4 0.00075 -0.00107 -0.00185

Cl13 moved by -0.00358 0.00000 0.01457
Cl1 -0.00230 -0.00626 0.00613
Cl2 0.00294 -0.00568 0.00019
Cl3 0.00094 0.00046 0.00029
Cl4 -0.00080 -0.00168 -0.00088
Cl5 -0.00024 0.00033 -0.00025
Cl6 0.00229 0.00073 -0.00043
Cl7 -0.00044 -0.00065 -0.00073
Cl8 0.00022 0.00068 -0.00031
Cl9 0.00022 -0.00054 0.00047
Cl10 -0.00040 -0.00011 -0.00063
Cl11 -0.00092 0.00057 0.00020
Cl12 0.00207 -0.00082 -0.00065
Cl13 0.04704 0.02195 -0.09956
Cl14 0.00401 -0.00029 0.00741
Cl15 -0.00145 -0.00012 -0.00021
Cl16 0.00025 -0.00104 -0.00175
Cl17 0.00013 -0.00035 -0.00005
Cl18 -0.00152 0.00007 0.00056
Cl19 -0.00070 -0.00031 0.00215
Cl20 -0.00231 0.00396 0.00834
Cl21 -0.00081 0.00202 0.00335
Cl22 0.00017 0.00058 -0.00010
Cl23 -0.00129 -0.00348 -0.00128
Cl24 0.00010 0.00075 0.00097
Cl25 0.00092 -0.00067 -0.00015
Cl26 0.00004 0.00005 0.00045
Cl27 0.00043 0.00057 0.00054
Cl28 -0.00212 0.00079 0.00082
Cl29 0.00116 0.00046 -0.00001
Cl30 -0.00133 0.00009 -0.00037
Cl31 -0.00216 -0.00074 0.00041
Cl32 0.00080 -0.00011 0.00080
Cl33 -0.00016 -0.00029 0.00056
Cl34 -0.00755 0.00106 0.00555
Cl35 -0.00020 -0.00035 0.00084
Cl36 0.00119 0.00074 0.00099
Cl37 0.00134 -0.00049 0.00017
Cl38 0.00007 -0.00082 -0.00058
Cl39 -0.00492 0.00478 -0.00433
Cl40 -0.00071 -0.00440 0.00984
Cr1 0.00564 -0.01376 0.02401
Cr2 0.00053 -0.00258 -0.00402
Cr3 0.00103 -0.00094 -0.00202
Cr4 -0.00020 0.00444 0.00116
Cr5 0.00003 -0.00150 -0.00321
Cr6 -0.04072 -0.00045 0.04403
Cr7 -0.00056 0.00247 0.00234
Cr8 -0.00029 0.00059 -0.00113
Sn1 -0.00197 -0.00118 0.00116
Sn2 -0.00046 0.00155 0.00167
Sn3 0.00202 0.00103 -0.00053
Sn4 0.00096 -0.00111 -0.00225

Cl13 moved by 0.00358 0.00000 -0.01457
Cl1 0.00105 0.00599 -0.00586
Cl2 -0.00254 0.00551 -0.00071
Cl3 0.00038 -0.00002 -0.00077
Cl4 0.00038 0.00189 0.00134
Cl5 -0.00045 0.00073 -0.00079
Cl6 0.00202 0.00076 -0.00077
Cl7 -0.00024 -0.00042 -0.00031
Cl8 -0.00112 -0.00044 -0.00098
Cl9 0.00047 -0.00053 0.00057
Cl10 -0.00054 -0.00013 -0.00067
Cl11 -0.00116 0.00020 -0.00019
Cl12 0.00224 -0.00067 -0.00054
Cl13 -0.04843 -0.02214 0.10265
Cl14 -0.00434 0.00058 -0.00592
Cl15 -0.00132 0.00094 -0.00062
Cl16 0.00020 0.00070 0.00035
Cl17 0.00010 0.00026 -0.00050
Cl18 -0.00119 -0.00061 -0.00054
Cl19 0.00046 0.00040 -0.00160
Cl20 0.00513 -0.00355 -0.00862
Cl21 -0.00053 -0.00151 -0.00275
Cl22 0.00021 -0.00043 -0.00040
Cl23 0.00256 0.00305 0.00086
Cl24 -0.00048 -0.00092 -0.00048
Cl25 0.00117 -0.00010 0.00014
Cl26 0.00090 0.00019 0.00084
Cl27 0.00025 0.00050 0.00050
Cl28 -0.00218 0.00070 0.00037
Cl29 0.00093 0.00031 -0.00001
Cl30 -0.00075 -0.00087 0.00039
Cl31 -0.00214 -0.00075 0.00078
Cl32 0.00012 -0.00013 0.00051
Cl33 0.00060 0.00061 -0.00196
Cl34 0.00491 -0.00190 -0.00648
Cl35 -0.00024 0.00003 0.00056
Cl36 0.00159 0.00007 -0.00016
Cl37 0.00138 -0.00004 -0.00020
Cl38 -0.00032 0.00073 0.00115
Cl39 0.00212 -0.00419 0.00438
Cl40 0.00092 0.00427 -0.01008
Cr1 -0.00340 0.01385 -0.02545
Cr2 -0.00053 -0.00069 0.00405
Cr3 0.00077 0.00015 0.00006
Cr4 0.00021 -0.00118 -0.00118
Cr5 -0.00184 0.00231 0.00519
Cr6 0.04420 -0.00160 -0.04686
Cr7 -0.00124 -0.00328 -0.00037
Cr8 0.00028 0.00164 0.00114
Sn1 -0.00086 -0.00097 0.00158
Sn2 -0.00240 0.00061 0.00107
Sn3 0.00081 0.00113 -0.00222
Sn4 0.00188 -0.00104 -0.00050

Cl13 moved by 0.01380 -0.00587 -0.00005
Cl1 -0.00405 -0.00122 0.00305
Cl2 0.00029 -0.00482 0.00250
Cl3 0.00044 0.00032 -0.00042
Cl4 -0.00109 -0.00280 -0.00013
Cl5 -0.00029 0.00045 -0.00043
Cl6 0.00219 0.00076 -0.00055
Cl7 -0.00027 -0.00067 -0.00051
Cl8 0.00339 0.00103 0.00104
Cl9 0.00060 -0.00081 0.00077
Cl10 -0.00038 -0.00008 -0.00062
Cl11 -0.00099 0.00040 0.00004
Cl12 0.00258 -0.00083 -0.00082
Cl13 -0.12073 0.06461 0.00763
Cl14 0.00194 0.00026 0.00492
Cl15 -0.00159 0.00013 -0.00031
Cl16 -0.00070 -0.00248 -0.00122
Cl17 0.00005 -0.00004 -0.00025
Cl18 -0.00158 -0.00049 -0.00006
Cl19 -0.00034 0.00009 -0.00024
Cl20 0.00099 -0.00111 -0.00230
Cl21 -0.00116 -0.00081 -0.00171
Cl22 0.00008 -0.00016 -0.00032
Cl23 0.00403 0.00300 -0.00113
Cl24 -0.00035 -0.00043 0.00002
Cl25 0.00172 0.00026 0.00048
Cl26 0.00108 0.00010 0.00092
Cl27 0.00041 0.00063 0.00059
Cl28 -0.00217 0.00072 0.00057
Cl29 0.00108 0.00042 0.00000
Cl30 0.00083 -0.00215 0.00046
Cl31 -0.00209 -0.00079 0.00068
Cl32 0.00078 -0.00012 0.00072
Cl33 0.00010 0.00031 -0.00092
Cl34 0.00075 -0.00027 -0.00526
Cl35 -0.00040 -0.00024 0.00075
Cl36 0.00126 0.00021 0.00033
Cl37 0.00123 -0.00037 0.00010
Cl38 -0.00035 -0.00021 0.00008
Cl39 0.01384 -0.00837 -0.00139
Cl40 -0.00182 0.00260 -0.00330
Cr1 0.04345 -0.04371 0.02510
Cr2 0.00128 -0.00202 0.00123
Cr3 0.00119 0.00002 -0.00092
Cr4 0.00145 0.00216 0.00013
Cr5 0.00004 0.00164 0.00196
Cr6 0.05570 -0.00976 -0.03261
Cr7 0.00059 0.00143 0.00264
Cr8 0.00097 0.00193 0.00023
Sn1 -0.00170 -0.00127 0.00124
Sn2 -0.00382 0.00163 0.00089
Sn3 0.00064 0.00191 -0.00217
Sn4 0.00090 -0.00099 -0.00145

Cl13 moved by -0.01380 0.00587 0.00005
Cl1 0.00273 0.00075 -0.00250
Cl2 0.00009 0.00462 -0.00294
Cl3 0.00088 0.00012 -0.00006
Cl4 0.00068 0.00299 0.00061
Cl5 -0.00040 0.00061 -0.00060
Cl6 0.00211 0.00072 -0.00064
Cl7 -0.00042 -0.00039 -0.00053
Cl8 -0.00438 -0.00082 -0.00238
Cl9 0.00008 -0.00025 0.00027
Cl10 -0.00056 -0.00016 -0.00067
Cl11 -0.00109 0.00038 -0.00002
Cl12 0.00171 -0.00066 -0.00036
Cl13 0.11990 -0.06321 -0.00645
Cl14 -0.00237 0.00006 -0.00347
Cl15 -0.00118 0.00068 -0.00051
Cl16 0.00118 0.00220 -0.00018
Cl17 0.00019 -0.00006 -0.00031
Cl18 -0.00113 -0.00005 0.00009
Cl19 0.00010 0.00000 0.00081
Cl20 0.00167 0.00166 0.00231
Cl21 -0.00014 0.00126 0.00222
Cl22 0.00030 0.00032 -0.00018
Cl23 -0.00268 -0.00341 0.00065
Cl24 -0.00003 0.00028 0.00048
Cl25 0.00035 -0.00104 -0.00051
Cl26 -0.00016 0.00015 0.00037
Cl27 0.00027 0.00044 0.00046
Cl28 -0.00213 0.00077 0.00062
Cl29 0.00100 0.00035 -0.00002
Cl30 -0.00303 0.00147 -0.00045
Cl31 -0.00221 -0.00070 0.00050
Cl32 0.00014 -0.00012 0.00058
Cl33 0.00036 0.00001 -0.00048
Cl34 -0.00350 -0.00053 0.00435
Cl35 -0.00005 -0.00007 0.00065
Cl36 0.00151 0.00061 0.00050
Cl37 0.00149 -0.00017 -0.00012
Cl38 0.00011 0.00012 0.00048
Cl39 -0.01598 0.00856 0.00134
Cl40 0.00208 -0.00246 0.00269
Cr1 -0.04049 0.04231 -0.02525
Cr2 -0.00132 -0.00123 -0.00122
Cr3 0.00061 -0.00082 -0.00104
Cr4 -0.00147 0.00112 -0.00014
Cr5 -0.00182 -0.00084 -0.00001
Cr6 -0.05367 0.00771 0.03049
Cr7 -0.00240 -0.00225 -0.00068
Cr8 -0.00099 0.00030 -0.00024
Sn1 -0.00112 -0.00089 0.00151
Sn2 0.00103 0.00051 0.00186
Sn3 0.00220 0.00021 -0.00055
Sn4 0.00194 -0.00116 -0.00130

Cl14 moved by 0.00000 0.01500 0.00000
Cl1 -0.00062 -0.00031 0.00048
Cl2 0.00224 0.01107 0.00240
Cl3 -0.00249 0.00447 0.00588
Cl4 0.00272 0.00463 0.00358
Cl5 -0.00039 0.00054 -0.00052
Cl6 0.00272 0.00058 -0.00060
Cl7 -0.00025 -0.00044 -0.00050
Cl8 -0.00020 0.00015 -0.00059
Cl9 0.00041 -0.00059 0.00062
Cl10 -0.00017 -0.00010 -0.00066
Cl11 -0.00110 0.00033 -0.00002
Cl12 0.00221 -0.00074 -0.00056
Cl13 0.00045 -0.00290 -0.00025
Cl14 -0.03287 -0.08101 -0.03028
Cl15 -0.00198 0.00513 -0.00145
Cl16 0.00027 0.00043 -0.00015
Cl17 -0.00014 -0.00008 0.00000
Cl18 -0.00136 -0.00003 0.00024
Cl19 0.00269 0.00041 -0.00316
Cl20 0.00128 0.00033 0.00038
Cl21 -0.00592 0.00319 0.00231
Cl22 0.00030 0.00001 -0.00008
Cl23 0.00073 0.00043 -0.00143
Cl24 -0.00025 -0.00011 0.00033
Cl25 0.00114 -0.00025 0.00010
Cl26 0.00046 0.00013 0.00064
Cl27 0.00042 0.00041 0.00036
Cl28 -0.00212 0.00071 0.00050
Cl29 0.00284 0.00136 -0.00030
Cl30 -0.00099 -0.00035 0.00000
Cl31 -0.00214 -0.00073 0.00068
Cl32 0.00039 -0.00017 0.00065
Cl33 -0.00076 -0.00225 0.00049
Cl34 -0.00158 -0.00032 -0.00001
Cl35 -0.00045 -0.00019 0.00097
Cl36 0.00135 0.00070 0.00061
Cl37 0.00144 0.00029 -0.00080
Cl38 -0.00022 0.00018 0.00054
Cl39 -0.00272 0.00059 0.00356
Cl40 0.00800 0.00156 -0.00256
Cr1 0.02325 0.04388 0.02188
Cr2 0.00613 0.01311 -0.00256
Cr3 0.00113 -0.00057 -0.00161
Cr4 0.00055 0.00126 -0.00070
Cr5 -0.00126 0.00094 -0.00011
Cr6 0.00027 -0.00053 -0.00094
Cr7 -0.00094 -0.00375 0.00192
Cr8 0.00020 -0.00144 0.00059
Sn1 -0.00363 -0.00081 0.00179
Sn2 -0.00193 0.00097 0.00103
Sn3 0.00125 0.00091 -0.00145
Sn4 0.00165 -0.00101 -0.00125

Cl14 moved by 0.00000 -0.01500 0.00000
Cl1 -0.00069 -0.00013 0.00000
Cl2 -0.00192 -0.01167 -0.00300
Cl3 0.00375 -0.00399 -0.00621
Cl4 -0.00316 -0.00454 -0.00314
Cl5 -0.00029 0.00052 -0.00052
Cl6 0.00156 0.00090 -0.00060
Cl7 -0.00044 -0.00063 -0.00055
Cl8 -0.00072 0.00010 -0.00072
Cl9 0.00027 -0.00047 0.00041
Cl10 -0.00077 -0.00014 -0.00064
Cl11 -0.00098 0.00045 0.00004
Cl12 0.00210 -0.00075 -0.00063
Cl13 0.00237 0.00212 0.00112
Cl14 0.03381 0.08305 0.03373
Cl15 -0.00082 -0.00412 0.00062
Cl16 0.00017 -0.00076 -0.00126
Cl17 0.00038 -0.00001 -0.00057
Cl18 -0.00135 -0.00051 -0.00022
Cl19 -0.00293 -0.00032 0.00377
Cl20 0.00143 0.00021 -0.00041
Cl21 0.00449 -0.00274 -0.00181
Cl22 0.00008 0.00015 -0.00041
Cl23 0.00060 -0.00086 0.00093
Cl24 -0.00013 -0.00004 0.00016
Cl25 0.00094 -0.00053 -0.00011
Cl26 0.00048 0.00011 0.00066
Cl27 0.00027 0.00065 0.00068
Cl28 -0.00218 0.00078 0.00069
Cl29 -0.00071 -0.00058 0.00028
Cl30 -0.00109 -0.00041 0.00002
Cl31 -0.00216 -0.00076 0.00051
Cl32 0.00053 -0.00008 0.00065
Cl33 0.00123 0.00257 -0.00191
Cl34 -0.00119 -0.00050 -0.00083
Cl35 0.00000 -0.00013 0.00042
Cl36 0.00142 0.00011 0.00023
Cl37 0.00127 -0.00082 0.00078
Cl38 -0.00002 -0.00028 0.00002
Cl39 0.00001 -0.00005 -0.00357
Cl40 -0.00783 -0.00146 0.00199
Cr1 -0.02285 -0.04480 -0.02568
Cr2 -0.00584 -0.01622 0.00230
Cr3 0.00068 -0.00023 -0.00034
Cr4 -0.00055 0.00200 0.00071
Cr5 -0.00055 -0.00016 0.00209
Cr6 -0.00027 -0.00171 0.00096
Cr7 -0.00085 0.00296 0.00005
Cr8 -0.00019 0.00369 -0.00060
Sn1 0.00080 -0.00131 0.00093
Sn2 -0.00090 0.00118 0.00172
Sn3 0.00158 0.00125 -0.00128
Sn4 0.00118 -0.00114 -0.00150

Cl14 moved by -0.00358 0.00000 0.01457
Cl1 -0.00040 -0.00046 0.00073
Cl2 -0.00023 0.00183 -0.00127
Cl3 -0.00134 0.00666 0.00632
Cl4 0.00268 0.00548 0.00079
Cl5 -0.00058 0.00049 -0.00057
Cl6 0.00301 0.00065 -0.00026
Cl7 -0.00028 -0.00042 -0.00043
Cl8 -0.00016 0.00009 -0.00056
Cl9 0.00042 -0.00066 0.00071
Cl10 -0.00074 -0.00018 -0.00085
Cl11 -0.00141 0.00043 -0.00012
Cl12 0.00217 -0.00074 -0.00048
Cl13 0.00530 -0.00022 0.00699
Cl14 0.04641 -0.02264 -0.09928
Cl15 -0.00136 0.00117 -0.00147
Cl16 0.00014 0.00037 -0.00047
Cl17 -0.00006 -0.00036 0.00026
Cl18 -0.00135 0.00003 0.00022
Cl19 -0.00434 -0.00379 0.00919
Cl20 0.00078 0.00067 0.00180
Cl21 -0.00220 0.00327 -0.00092
Cl22 0.00047 -0.00072 0.00047
Cl23 0.00066 -0.00157 0.00209
Cl24 -0.00019 -0.00058 0.00039
Cl25 0.00117 -0.00023 0.00017
Cl26 0.00047 0.00013 0.00065
Cl27 -0.00033 0.00048 0.00024
Cl28 -0.00235 0.00070 0.00049
Cl29 0.00018 -0.00030 -0.00039
Cl30 -0.00107 -0.00034 0.00003
Cl31 -0.00218 -0.00074 0.00072
Cl32 0.00013 -0.00013 0.00056
Cl33 -0.00616 -0.00126 0.00473
Cl34 -0.00177 0.00003 0.00085
Cl35 -0.00042 -0.00048 0.00124
Cl36 0.00140 0.00062 0.00055
Cl37 0.00157 0.00051 -0.00085
Cl38 -0.00014 0.00018 0.00046
Cl39 -0.00213 0.00418 0.00970
Cl40 -0.00297 -0.00408 -0.00473
Cr1 0.00546 0.01418 0.02370
Cr2 -0.04114 -0.00196 0.04391
Cr3 0.00103 0.00013 -0.00199
Cr4 -0.00017 0.00208 -0.00112
Cr5 0.00007 0.00206 -0.00311
Cr6 0.00049 -0.00020 -0.00395
Cr7 -0.00060 -0.00327 0.00228
Cr8 -0.00017 -0.00164 0.00116
Sn1 0.00003 -0.00048 0.00322
Sn2 -0.00193 0.00109 0.00076
Sn3 0.00142 0.00089 -0.00166
Sn4 0.00271 -0.00096 -0.00089

Cl14 moved by 0.00358 0.00000 -0.01457
Cl1 -0.00092 0.00002 -0.00024
Cl2 0.00064 -0.00190 0.00082
Cl3 0.00258 -0.00605 -0.00658
Cl4 -0.00309 -0.00536 -0.00027
Cl5 -0.00010 0.00057 -0.00047
Cl6 0.00131 0.00083 -0.00092
Cl7 -0.00041 -0.00065 -0.00061
Cl8 -0.00077 0.00015 -0.00075
Cl9 0.00027 -0.00040 0.00033
Cl10 -0.00020 -0.00006 -0.00045
Cl11 -0.00068 0.00034 0.00013
Cl12 0.00213 -0.00075 -0.00071
Cl13 -0.00264 -0.00061 -0.00625
Cl14 -0.04285 0.02358 0.09865
Cl15 -0.00140 -0.00038 0.00064
Cl16 0.00031 -0.00068 -0.00092
Cl17 0.00029 0.00027 -0.00082
Cl18 -0.00136 -0.00058 -0.00020
Cl19 0.00398 0.00374 -0.00836
Cl20 0.00193 -0.00012 -0.00181
Cl21 0.00092 -0.00284 0.00134
Cl22 -0.00009 0.00086 -0.00096
Cl23 0.00068 0.00121 -0.00266
Cl24 -0.00020 0.00042 0.00010
Cl25 0.00091 -0.00054 -0.00019
Cl26 0.00047 0.00011 0.00065
Cl27 0.00102 0.00059 0.00080
Cl28 -0.00196 0.00079 0.00070
Cl29 0.00189 0.00106 0.00038
Cl30 -0.00102 -0.00043 -0.00001
Cl31 -0.00212 -0.00075 0.00047
Cl32 0.00079 -0.00012 0.00074
Cl33 0.00648 0.00155 -0.00604
Cl34 -0.00100 -0.00085 -0.00168
Cl35 -0.00003 0.00016 0.00016
Cl36 0.00137 0.00020 0.00028
Cl37 0.00115 -0.00104 0.00083
Cl38 -0.00010 -0.00027 0.00011
Cl39 -0.00055 -0.00386 -0.01001
Cl40 0.00329 0.00423 0.00414
Cr1 -0.00413 -0.01412 -0.02621
Cr2 0.03785 -0.00109 -0.04135
Cr3 0.00077 -0.00091 0.00004
Cr4 0.00018 0.00118 0.00110
Cr5 -0.00187 -0.00125 0.00504
Cr6 -0.00049 -0.00206 0.00393
Cr7 -0.00122 0.00246 -0.00034
Cr8 0.00017 0.00388 -0.00115
Sn1 -0.00281 -0.00167 -0.00048
Sn2 -0.00090 0.00107 0.00198
Sn3 0.00140 0.00126 -0.00108
Sn4 0.00013 -0.00120 -0.00185

Cl14 moved by 0.01380 -0.00587 -0.00005
Cl1 -0.00091 -0.00024 -0.00011
Cl2 -0.00236 -0.00572 -0.00268
Cl3 -0.00037 -0.00218 -0.00227
Cl4 -0.00219 0.00129 0.00045
Cl5 -0.00015 0.00059 -0.00049
Cl6 0.00362 0.00077 0.00104
Cl7 -0.00032 -0.00059 -0.00058
Cl8 -0.00037 0.00011 -0.00066
Cl9 0.00036 -0.00049 0.00045
Cl10 0.00011 -0.00008 -0.00046
Cl11 -0.00076 0.00032 0.00009
Cl12 0.00225 -0.00076 -0.00072
Cl13 0.00422 0.00131 0.00518
Cl14 -0.08938 0.00174 0.02922
Cl15 -0.00191 -0.00098 -0.00016
Cl16 -0.00006 -0.00035 -0.00107
Cl17 0.00009 0.00020 -0.00059
Cl18 -0.00143 -0.00050 -0.00015
Cl19 -0.00242 0.00136 0.00020
Cl20 0.00119 0.00018 -0.00085
Cl21 0.00629 -0.00499 -0.00205
Cl22 -0.00008 0.00050 -0.00065
Cl23 0.00006 0.00011 -0.00087
Cl24 -0.00027 0.00023 0.00012
Cl25 0.00108 -0.00037 -0.00006
Cl26 0.00050 0.00010 0.00065
Cl27 0.00146 0.00021 0.00048
Cl28 -0.00189 0.00077 0.00056
Cl29 0.00337 0.00165 0.00021
Cl30 -0.00100 -0.00051 0.00004
Cl31 -0.00215 -0.00077 0.00060
Cl32 0.00072 -0.00012 0.00072
Cl33 0.00341 0.00201 -0.00645
Cl34 -0.00136 -0.00063 -0.00095
Cl35 -0.00019 0.00006 0.00039
Cl36 0.00124 0.00025 0.00032
Cl37 0.00106 -0.00057 0.00041
Cl38 -0.00018 -0.00014 0.00017
Cl39 -0.00235 -0.00240 -0.00578
Cl40 0.00833 0.00688 0.00061
Cr1 0.02439 0.00581 0.00544
Cr2 0.04775 -0.00498 -0.02564
Cr3 0.00103 -0.00068 -0.00040
Cr4 0.00054 0.00115 0.00079
Cr5 0.00036 -0.00131 0.00290
Cr6 0.00120 -0.00127 0.00183
Cr7 0.00064 0.00041 0.00201
Cr8 0.00133 0.00281 -0.00025
Sn1 -0.00432 -0.00143 0.00034
Sn2 -0.00165 0.00104 0.00162
Sn3 0.00123 0.00130 -0.00130
Sn4 0.00024 -0.00114 -0.00163

Cl14 moved by -0.01380 0.00587 0.00005
Cl1 -0.00040 -0.00020 0.00059
Cl2 0.00270 0.00554 0.00217
Cl3 0.00170 0.00261 0.00177
Cl4 0.00183 -0.00111 0.00006
Cl5 -0.00053 0.00047 -0.00055
Cl6 0.00072 0.00072 -0.00218
Cl7 -0.00036 -0.00048 -0.00046
Cl8 -0.00055 0.00013 -0.00064
Cl9 0.00032 -0.00058 0.00059
Cl10 -0.00103 -0.00016 -0.00083
Cl11 -0.00132 0.00045 -0.00007
Cl12 0.00206 -0.00073 -0.00047
Cl13 -0.00149 -0.00215 -0.00444
Cl14 0.09127 -0.00136 -0.03017
Cl15 -0.00085 0.00179 -0.00066
Cl16 0.00050 0.00003 -0.00034
Cl17 0.00015 -0.00029 0.00003
Cl18 -0.00128 -0.00005 0.00017
Cl19 0.00224 -0.00127 0.00029
Cl20 0.00152 0.00037 0.00083
Cl21 -0.00791 0.00559 0.00262
Cl22 0.00046 -0.00035 0.00015
Cl23 0.00126 -0.00055 0.00042
Cl24 -0.00012 -0.00038 0.00038
Cl25 0.00100 -0.00040 0.00004
Cl26 0.00044 0.00014 0.00065
Cl27 -0.00072 0.00083 0.00056
Cl28 -0.00240 0.00072 0.00062
Cl29 -0.00121 -0.00083 -0.00022
Cl30 -0.00108 -0.00026 -0.00002
Cl31 -0.00216 -0.00072 0.00059
Cl32 0.00020 -0.00012 0.00059
Cl33 -0.00300 -0.00172 0.00512
Cl34 -0.00141 -0.00018 0.00013
Cl35 -0.00026 -0.00038 0.00101
Cl36 0.00153 0.00056 0.00051
Cl37 0.00166 0.00004 -0.00044
Cl38 -0.00006 0.00005 0.00039
Cl39 -0.00041 0.00291 0.00573
Cl40 -0.00822 -0.00693 -0.00114
Cr1 -0.02231 -0.00499 -0.00727
Cr2 -0.04997 0.00164 0.02788
Cr3 0.00077 -0.00011 -0.00156
Cr4 -0.00054 0.00211 -0.00080
Cr5 -0.00217 0.00211 -0.00096
Cr6 -0.00118 -0.00099 -0.00185
Cr7 -0.00244 -0.00121 -0.00003
Cr8 -0.00134 -0.00055 0.00026
Sn1 0.00143 -0.00073 0.00238
Sn2 -0.00119 0.00111 0.00112
Sn3 0.00159 0.00086 -0.00144
Sn4 0.00259 -0.00101 -0.00111

Cl17 moved by 0.00000 0.01500 0.00000
Cl1 -0.00248 0.01078 -0.00238
Cl2 0.00017 -0.00017 -0.00050
Cl3 0.00073 0.00019 -0.00031
Cl4 -0.00026 0.00076 0.00162
Cl5 -0.00030 0.00054 -0.00055
Cl6 0.00211 0.00077 -0.00072
Cl7 -0.00033 -0.00045 -0.00036
Cl8 -0.00044 0.00005 -0.00064
Cl9 0.00030 -0.00070 0.00068
Cl10 -0.00080 -0.00009 -0.00076
Cl11 -0.00109 0.00035 -0.00005
Cl12 0.00200 -0.00077 -0.00044
Cl13 0.00150 -0.00015 0.00013
Cl14 0.00002 0.00012 0.00044
Cl15 -0.00132 0.00046 -0.00076
Cl16 0.00179 0.00020 -0.00417
Cl17 0.03081 -0.08231 0.03094
Cl18 -0.00053 -0.00279 -0.00111
Cl19 -0.00008 0.00034 0.00010
Cl20 0.00195 0.00487 0.00103
Cl21 -0.00076 0.00017 0.00010
Cl22 0.00630 0.00350 -0.00261
Cl23 -0.00222 0.00447 -0.00353
Cl24 0.00302 0.00411 -0.00583
Cl25 0.00091 -0.00034 0.00004
Cl26 0.00035 0.00007 0.00070
Cl27 0.00025 0.00047 0.00038
Cl28 -0.00213 0.00074 0.00050
Cl29 0.00087 0.00062 -0.00024
Cl30 -0.00098 -0.00056 0.00021
Cl31 -0.00108 -0.00052 0.00102
Cl32 0.00043 -0.00012 0.00062
Cl33 0.00023 0.00039 -0.00093
Cl34 -0.00145 0.00016 0.00037
Cl35 -0.00832 0.00136 0.00299
Cl36 -0.00154 0.00086 0.00413
Cl37 0.00157 -0.00020 -0.00042
Cl38 0.00072 -0.00256 0.00077
Cl39 -0.00138 0.00088 -0.00054
Cl40 0.00036 0.00004 -0.00057
Cr1 0.00032 0.00000 -0.00027
Cr2 -0.00025 -0.00183 0.00059
Cr3 -0.00564 0.01500 0.00152
Cr4 -0.02287 0.04612 -0.02296
Cr5 -0.00106 -0.00225 0.00040
Cr6 -0.00005 -0.00453 -0.00099
Cr7 -0.00127 0.00020 0.00190
Cr8 0.00037 0.00167 0.00100
Sn1 -0.00075 -0.00127 0.00197
Sn2 -0.00095 0.00128 0.00098
Sn3 0.00175 0.00125 -0.00238
Sn4 0.00152 -0.00116 -0.00111

Cl17 moved by 0.00000 -0.01500 0.00000
Cl1 0.00122 -0.01166 0.00296
Cl2 0.00021 0.00002 0.00000
Cl3 0.00059 0.00025 -0.00017
Cl4 -0.00013 -0.00062 -0.00109
Cl5 -0.00038 0.00053 -0.00049
Cl6 0.00220 0.00072 -0.00047
Cl7 -0.00035 -0.00062 -0.00069
Cl8 -0.00049 0.00020 -0.00067
Cl9 0.00039 -0.00036 0.00036
Cl10 -0.00014 -0.00014 -0.00054
Cl11 -0.00099 0.00043 0.00007
Cl12 0.00230 -0.00072 -0.00076
Cl13 0.00127 -0.00066 0.00070
Cl14 -0.00047 0.00019 0.00097
Cl15 -0.00146 0.00035 -0.00006
Cl16 -0.00135 -0.00052 0.00280
Cl17 -0.03198 0.08405 -0.03355
Cl18 -0.00221 0.00225 0.00116
Cl19 -0.00016 -0.00025 0.00046
Cl20 0.00078 -0.00414 -0.00105
Cl21 -0.00056 0.00027 0.00038
Cl22 -0.00579 -0.00332 0.00208
Cl23 0.00360 -0.00496 0.00312
Cl24 -0.00334 -0.00422 0.00617
Cl25 0.00117 -0.00043 -0.00006
Cl26 0.00059 0.00017 0.00060
Cl27 0.00044 0.00060 0.00066
Cl28 -0.00217 0.00075 0.00069
Cl29 0.00122 0.00015 0.00022
Cl30 -0.00111 -0.00021 -0.00019
Cl31 -0.00323 -0.00096 0.00017
Cl32 0.00049 -0.00013 0.00069
Cl33 0.00022 -0.00007 -0.00047
Cl34 -0.00132 -0.00098 -0.00120
Cl35 0.00795 -0.00166 -0.00158
Cl36 0.00431 -0.00005 -0.00335
Cl37 0.00115 -0.00034 0.00040
Cl38 -0.00100 0.00250 -0.00025
Cl39 -0.00133 -0.00036 0.00057
Cl40 -0.00011 0.00006 0.00000
Cr1 0.00149 0.00080 -0.00170
Cr2 0.00025 -0.00144 -0.00059
Cr3 0.00714 -0.01565 -0.00322
Cr4 0.02431 -0.04464 0.02484
Cr5 -0.00075 0.00306 0.00156
Cr6 0.00002 0.00230 0.00097
Cr7 -0.00054 -0.00099 0.00004
Cr8 -0.00036 0.00056 -0.00104
Sn1 -0.00208 -0.00088 0.00076
Sn2 -0.00188 0.00088 0.00177
Sn3 0.00108 0.00090 -0.00036
Sn4 0.00132 -0.00100 -0.00163

Cl17 moved by -0.00358 0.00000 0.01457
Cl1 -0.00120 -0.00209 -0.00085
Cl2 0.00046 0.00016 0.00028
Cl3 0.00065 0.00074 -0.00008
Cl4 -0.00020 0.00169 0.00303
Cl5 -0.00037 0.00056 -0.00056
Cl6 0.00218 0.00074 -0.00050
Cl7 -0.00046 -0.00045 -0.00040
Cl8 -0.00053 0.00011 -0.00078
Cl9 0.00027 -0.00029 0.00021
Cl10 -0.00023 -0.00009 -0.00064
Cl11 -0.00114 0.00027 -0.00006
Cl12 0.00221 -0.00073 -0.00095
Cl13 0.00134 -0.00064 0.00062
Cl14 -0.00039 0.00050 0.00124
Cl15 -0.00206 -0.00003 0.00143
Cl16 -0.00092 -0.00430 0.00898
Cl17 0.04858 0.02409 -0.09949
Cl18 -0.00741 0.00120 0.00571
Cl19 -0.00008 -0.00014 0.00038
Cl20 0.00137 -0.00060 -0.00109
Cl21 -0.00038 0.00105 0.00094
Cl22 -0.00156 -0.00308 -0.00143
Cl23 0.00356 -0.00573 0.00018
Cl24 -0.00214 -0.00639 0.00657
Cl25 0.00095 -0.00036 -0.00015
Cl26 -0.00004 0.00010 0.00072
Cl27 0.00041 0.00062 0.00069
Cl28 -0.00226 0.00077 0.00071
Cl29 0.00117 0.00024 0.00018
Cl30 -0.00118 -0.00049 0.00011
Cl31 -0.00437 -0.00148 0.00123
Cl32 0.00008 -0.00007 0.00052
Cl33 0.00024 -0.00011 -0.00051
Cl34 -0.00121 -0.00119 -0.00128
Cl35 -0.00325 0.00397 -0.00368
Cl36 -0.00288 0.00434 0.00937
Cl37 0.00098 -0.00074 0.00132
Cl38 0.00374 -0.00035 0.00701
Cl39 -0.00149 -0.00029 0.00025
Cl40 -0.00010 0.00038 0.00031
Cr1 0.00072 -0.00009 -0.00220
Cr2 0.00014 -0.00221 -0.00100
Cr3 -0.03949 0.00008 0.04257
Cr4 0.00502 -0.01263 0.02537
Cr5 -0.00105 0.00315 0.00227
Cr6 0.00041 0.00177 0.00135
Cr7 -0.00029 -0.00122 -0.00308
Cr8 0.00098 -0.00055 -0.00432
Sn1 -0.00192 -0.00103 0.00080
Sn2 -0.00118 0.00078 0.00229
Sn3 0.00254 0.00114 -0.00230
Sn4 0.00183 -0.00104 -0.00128

Cl17 moved by 0.00358 0.00000 -0.01457
Cl1 -0.00015 0.00172 0.00128
Cl2 -0.00008 -0.00030 -0.00078
Cl3 0.00067 -0.00030 -0.00040
Cl4 -0.00020 -0.00148 -0.00242
Cl5 -0.00032 0.00051 -0.00048
Cl6 0.00213 0.00075 -0.00069
Cl7 -0.00022 -0.00062 -0.00065
Cl8 -0.00039 0.00013 -0.00053
Cl9 0.00041 -0.00077 0.00083
Cl10 -0.00070 -0.00015 -0.00065
Cl11 -0.00094 0.00050 0.00008
Cl12 0.00210 -0.00076 -0.00024
Cl13 0.00144 -0.00016 0.00020
Cl14 -0.00005 -0.00018 0.00016
Cl15 -0.00071 0.00085 -0.00227
Cl16 0.00133 0.00377 -0.01007
Cl17 -0.05249 -0.02353 0.10110
Cl18 0.00483 -0.00177 -0.00578
Cl19 -0.00016 0.00023 0.00018
Cl20 0.00133 0.00112 0.00107
Cl21 -0.00094 -0.00063 -0.00047
Cl22 0.00189 0.00323 0.00100
Cl23 -0.00221 0.00527 -0.00068
Cl24 0.00184 0.00641 -0.00631
Cl25 0.00113 -0.00041 0.00013
Cl26 0.00099 0.00014 0.00058
Cl27 0.00028 0.00045 0.00035
Cl28 -0.00204 0.00072 0.00049
Cl29 0.00092 0.00053 -0.00020
Cl30 -0.00091 -0.00027 -0.00009
Cl31 0.00006 -0.00001 -0.00006
Cl32 0.00085 -0.00017 0.00079
Cl33 0.00021 0.00043 -0.00088
Cl34 -0.00156 0.00038 0.00045
Cl35 0.00272 -0.00423 0.00511
Cl36 0.00578 -0.00367 -0.00881
Cl37 0.00173 0.00021 -0.00134
Cl38 -0.00387 0.00023 -0.00636
Cl39 -0.00122 0.00082 -0.00024
Cl40 0.00034 -0.00028 -0.00088
Cr1 0.00108 0.00088 0.00026
Cr2 -0.00014 -0.00105 0.00100
Cr3 0.04473 -0.00068 -0.04723
Cr4 -0.00454 0.01515 -0.02481
Cr5 -0.00075 -0.00236 -0.00033
Cr6 -0.00039 -0.00402 -0.00132
Cr7 -0.00152 0.00041 0.00506
Cr8 -0.00098 0.00281 0.00433
Sn1 -0.00091 -0.00113 0.00194
Sn2 -0.00166 0.00138 0.00045
Sn3 0.00028 0.00101 -0.00043
Sn4 0.00100 -0.00111 -0.00147

Cl17 moved by 0.01380 -0.00587 -0.00005
Cl1 -0.00162 -0.00334 -0.00005
Cl2 -0.00004 0.00002 -0.00042
Cl3 0.00051 -0.00001 -0.00034
Cl4 -0.00079 -0.00089 -0.00155
Cl5 -0.00038 0.00053 -0.00046
Cl6 0.00219 0.00072 -0.00052
Cl7 -0.00026 -0.00067 -0.00080
Cl8 -0.00022 0.00020 -0.00052
Cl9 0.00050 -0.00054 0.00058
Cl10 -0.00024 -0.00014 -0.00064
Cl11 -0.00100 0.00042 0.00004
Cl12 0.00236 -0.00074 -0.00064
Cl13 0.00127 -0.00051 0.00052
Cl14 -0.00045 -0.00006 0.00061
Cl15 -0.00160 0.00048 -0.00087
Cl16 -0.00162 0.00231 -0.00364
Cl17 -0.12124 0.06241 0.00906
Cl18 0.00072 -0.00014 -0.00481
Cl19 -0.00036 -0.00003 0.00034
Cl20 0.00031 -0.00207 -0.00062
Cl21 -0.00084 -0.00014 -0.00001
Cl22 0.00350 0.00329 -0.00105
Cl23 0.00086 -0.00500 0.00255
Cl24 -0.00368 -0.00111 0.00305
Cl25 0.00134 -0.00048 0.00003
Cl26 0.00131 0.00021 0.00048
Cl27 0.00042 0.00055 0.00057
Cl28 -0.00209 0.00074 0.00065
Cl29 0.00118 0.00018 0.00014
Cl30 -0.00104 -0.00011 -0.00031
Cl31 0.00175 0.00069 -0.00122
Cl32 0.00084 -0.00017 0.00082
Cl33 0.00013 0.00016 -0.00065
Cl34 -0.00160 -0.00058 -0.00060
Cl35 0.01463 -0.00820 -0.00037
Cl36 0.00114 -0.00112 -0.00217
Cl37 0.00123 -0.00011 -0.00023
Cl38 0.00182 0.00015 0.00424
Cl39 -0.00159 -0.00002 0.00007
Cl40 -0.00002 -0.00016 -0.00039
Cr1 0.00188 0.00121 -0.00071
Cr2 0.00035 -0.00121 0.00011
Cr3 0.05813 -0.00922 -0.03346
Cr4 0.04206 -0.04087 0.02628
Cr5 0.00062 0.00101 0.00108
Cr6 0.00154 0.00074 0.00176
Cr7 0.00041 -0.00079 0.00212
Cr8 0.00103 0.00235 0.00098
Sn1 -0.00197 -0.00085 0.00099
Sn2 -0.00258 0.00113 0.00119
Sn3 0.00034 0.00083 0.00063
Sn4 0.00086 -0.00104 -0.00184

Cl17 moved by -0.01380 0.00587 0.00005
Cl1 0.00027 0.00295 0.00051
Cl2 0.00042 -0.00017 -0.00008
Cl3 0.00081 0.00045 -0.00014
Cl4 0.00043 0.00104 0.00208
Cl5 -0.00030 0.00054 -0.00058
Cl6 0.00211 0.00077 -0.00067
Cl7 -0.00043 -0.00039 -0.00024
Cl8 -0.00071 0.00004 -0.00078
Cl9 0.00018 -0.00052 0.00046
Cl10 -0.00070 -0.00010 -0.00065
Cl11 -0.00108 0.00035 -0.00002
Cl12 0.00193 -0.00075 -0.00055
Cl13 0.00151 -0.00030 0.00030
Cl14 0.00000 0.00038 0.00080
Cl15 -0.00118 0.00033 0.00005
Cl16 0.00209 -0.00259 0.00218
Cl17 0.11776 -0.06032 -0.00931
Cl18 -0.00340 -0.00039 0.00475
Cl19 0.00012 0.00013 0.00022
Cl20 0.00243 0.00265 0.00061
Cl21 -0.00048 0.00057 0.00049
Cl22 -0.00309 -0.00311 0.00055
Cl23 0.00046 0.00452 -0.00297
Cl24 0.00329 0.00092 -0.00249
Cl25 0.00073 -0.00029 -0.00005
Cl26 -0.00039 0.00002 0.00082
Cl27 0.00027 0.00052 0.00047
Cl28 -0.00221 0.00075 0.00054
Cl29 0.00091 0.00059 -0.00016
Cl30 -0.00105 -0.00067 0.00034
Cl31 -0.00619 -0.00224 0.00246
Cl32 0.00008 -0.00008 0.00049
Cl33 0.00032 0.00016 -0.00075
Cl34 -0.00117 -0.00023 -0.00024
Cl35 -0.01451 0.00756 0.00172
Cl36 0.00158 0.00194 0.00303
Cl37 0.00149 -0.00043 0.00021
Cl38 -0.00205 -0.00025 -0.00365
Cl39 -0.00113 0.00056 -0.00005
Cl40 0.00026 0.00026 -0.00017
Cr1 -0.00008 -0.00042 -0.00125
Cr2 -0.00036 -0.00205 -0.00012
Cr3 -0.05417 0.00865 0.02936
Cr4 -0.04092 0.04203 -0.02446
Cr5 -0.00245 -0.00020 0.00086
Cr6 -0.00154 -0.00301 -0.00175
Cr7 -0.00225 0.00000 -0.00016
Cr8 -0.00101 -0.00010 -0.00100
Sn1 -0.00085 -0.00131 0.00176
Sn2 -0.00023 0.00102 0.00155
Sn3 0.00252 0.00133 -0.00341
Sn4 0.00197 -0.00112 -0.00089

Cl18 moved by 0.00000 0.01500 0.00000
Cl1 -0.00073 -0.00025 0.00031
Cl2 0.00028 0.00067 -0.00167
Cl3 0.00264 0.01128 0.00236
Cl4 -0.00014 -0.00005 0.00051
Cl5 -0.00029 0.00067 -0.00067
Cl6 0.00214 0.00074 -0.00064
Cl7 -0.00029 -0.00048 -0.00040
Cl8 -0.00023 -0.00002 -0.00051
Cl9 0.00072 -0.00110 0.00121
Cl10 -0.00042 -0.00007 -0.00063
Cl11 -0.00092 0.00053 0.00001
Cl12 0.00211 -0.00080 -0.00036
Cl13 0.00114 -0.00044 0.00070
Cl14 -0.00036 0.00040 0.00098
Cl15 -0.00277 0.00065 0.00310
Cl16 0.00015 -0.00010 -0.00032
Cl17 -0.00080 -0.00256 0.00100
Cl18 -0.03432 -0.08054 -0.02973
Cl19 -0.00078 0.00464 -0.00077
Cl20 0.00132 0.00056 0.00017
Cl21 0.00222 0.00497 0.00354
Cl22 -0.00276 0.00396 0.00517
Cl23 0.00077 -0.00029 -0.00008
Cl24 -0.00579 0.00313 0.00250
Cl25 0.00111 -0.00065 0.00006
Cl26 0.00062 0.00010 0.00074
Cl27 0.00033 0.00056 0.00053
Cl28 -0.00187 0.00076 0.00032
Cl29 0.00104 0.00040 -0.00004
Cl30 -0.00094 -0.00056 0.00020
Cl31 -0.00220 -0.00078 0.00077
Cl32 0.00089 -0.00031 0.00070
Cl33 0.00031 0.00071 -0.00147
Cl34 -0.00138 -0.00017 -0.00018
Cl35 0.00252 0.00016 -0.00274
Cl36 0.00982 0.00208 -0.00212
Cl37 0.00052 -0.00280 -0.00044
Cl38 -0.00033 0.00002 0.00072
Cl39 -0.00159 0.00025 0.00030
Cl40 0.00017 0.00067 0.00030
Cr1 0.00147 0.00000 -0.00170
Cr2 0.00002 -0.00510 0.00098
Cr3 0.00677 0.01489 -0.00328
Cr4 -0.00035 0.00221 -0.00109
Cr5 -0.00071 -0.00224 0.00151
Cr6 0.00022 -0.00129 -0.00060
Cr7 -0.00059 0.00032 -0.00003
Cr8 0.02266 0.04450 0.02182
Sn1 -0.00138 -0.00117 0.00143
Sn2 -0.00172 0.00207 0.00051
Sn3 0.00108 0.00121 -0.00194
Sn4 0.00063 -0.00133 -0.00103

Cl18 moved by 0.00000 -0.01500 0.00000
Cl1 -0.00059 -0.00018 0.00017
Cl2 0.00011 -0.00081 0.00114
Cl3 -0.00139 -0.01129 -0.00294
Cl4 -0.00024 0.00019 -0.00002
Cl5 -0.00040 0.00039 -0.00037
Cl6 0.00217 0.00075 -0.00055
Cl7 -0.00039 -0.00059 -0.00065
Cl8 -0.00069 0.00026 -0.00080
Cl9 -0.00005 0.00003 -0.00017
Cl10 -0.00051 -0.00017 -0.00067
Cl11 -0.00115 0.00025 0.00001
Cl12 0.00219 -0.00069 -0.00083
Cl13 0.00164 -0.00037 0.00013
Cl14 -0.00009 -0.00008 0.00042
Cl15 0.00001 0.00016 -0.00395
Cl16 0.00030 -0.00022 -0.00109
Cl17 0.00106 0.00247 -0.00160
Cl18 0.03305 0.08181 0.03175
Cl19 0.00052 -0.00436 0.00133
Cl20 0.00139 -0.00002 -0.00019
Cl21 -0.00361 -0.00459 -0.00312
Cl22 0.00308 -0.00376 -0.00552
Cl23 0.00055 -0.00013 -0.00040
Cl24 0.00529 -0.00326 -0.00197
Cl25 0.00096 -0.00013 -0.00008
Cl26 0.00032 0.00014 0.00056
Cl27 0.00036 0.00051 0.00052
Cl28 -0.00243 0.00073 0.00087
Cl29 0.00105 0.00037 0.00002
Cl30 -0.00115 -0.00021 -0.00018
Cl31 -0.00210 -0.00071 0.00042
Cl32 0.00003 0.00006 0.00062
Cl33 0.00013 -0.00040 0.00008
Cl34 -0.00139 -0.00065 -0.00065
Cl35 -0.00296 -0.00048 0.00419
Cl36 -0.00714 -0.00126 0.00294
Cl37 0.00224 0.00230 0.00048
Cl38 0.00008 -0.00012 -0.00016
Cl39 -0.00113 0.00029 -0.00028
Cl40 0.00006 -0.00058 -0.00087
Cr1 0.00034 0.00080 -0.00024
Cr2 0.00000 0.00185 -0.00096
Cr3 -0.00465 -0.01554 0.00109
Cr4 0.00034 0.00104 0.00112
Cr5 -0.00108 0.00304 0.00043
Cr6 -0.00022 -0.00097 0.00061
Cr7 -0.00121 -0.00111 0.00201
Cr8 -0.02409 -0.04402 -0.02365
Sn1 -0.00145 -0.00098 0.00131
Sn2 -0.00109 0.00010 0.00224
Sn3 0.00175 0.00094 -0.00079
Sn4 0.00218 -0.00082 -0.00173

Cl18 moved by -0.00358 0.00000 0.01457
Cl1 -0.00067 -0.00074 0.00039
Cl2 0.00018 -0.00169 0.00249
Cl3 0.00024 0.00221 -0.00122
Cl4 0.00010 -0.00016 0.00078
Cl5 -0.00049 0.00079 -0.00084
Cl6 0.00211 0.00078 -0.00063
Cl7 -0.00028 -0.00035 -0.00020
Cl8 -0.00044 0.00011 -0.00066
Cl9 0.00101 -0.00041 0.00100
Cl10 -0.00063 -0.00010 -0.00064
Cl11 -0.00126 0.00013 -0.00029
Cl12 0.00225 -0.00074 -0.00055
Cl13 0.00122 -0.00075 0.00097
Cl14 -0.00028 0.00038 0.00090
Cl15 -0.00209 0.00406 0.00865
Cl16 -0.00044 0.00024 0.00109
Cl17 -0.00606 -0.00136 0.00551
Cl18 0.05103 -0.02179 -0.10064
Cl19 -0.00012 0.00091 -0.00081
Cl20 0.00139 0.00046 0.00011
Cl21 0.00214 0.00566 0.00068
Cl22 -0.00154 0.00608 0.00548
Cl23 0.00094 -0.00107 0.00049
Cl24 -0.00182 0.00301 -0.00100
Cl25 0.00114 -0.00044 -0.00008
Cl26 0.00061 0.00009 0.00080
Cl27 0.00030 0.00052 0.00051
Cl28 -0.00242 0.00085 0.00054
Cl29 0.00098 0.00051 -0.00007
Cl30 -0.00096 -0.00063 0.00026
Cl31 -0.00247 -0.00087 0.00106
Cl32 -0.00253 -0.00007 0.00090
Cl33 0.00041 0.00095 -0.00155
Cl34 -0.00136 -0.00012 -0.00022
Cl35 -0.00446 -0.00402 0.00986
Cl36 -0.00202 -0.00397 -0.00393
Cl37 0.00499 -0.00003 0.00627
Cl38 -0.00050 0.00040 0.00161
Cl39 -0.00158 -0.00007 0.00060
Cl40 0.00001 0.00059 -0.00003
Cr1 0.00068 0.00092 -0.00220
Cr2 0.00035 -0.00456 0.00129
Cr3 -0.04252 -0.00042 0.04493
Cr4 0.00102 0.00343 -0.00418
Cr5 -0.00102 -0.00242 0.00222
Cr6 0.00012 -0.00054 -0.00100
Cr7 -0.00033 0.00053 -0.00312
Cr8 0.00418 0.01392 0.02415
Sn1 -0.00106 -0.00121 0.00151
Sn2 -0.00183 0.00112 0.00140
Sn3 0.00135 0.00120 -0.00251
Sn4 0.00244 -0.00132 -0.00007

Cl18 moved by 0.00358 0.00000 -0.01457
Cl1 -0.00065 0.00029 0.00009
Cl2 0.00022 0.00162 -0.00310
Cl3 0.00111 -0.00171 0.00079
Cl4 -0.00048 0.00031 -0.00028
Cl5 -0.00020 0.00027 -0.00020
Cl6 0.00220 0.00071 -0.00056
Cl7 -0.00041 -0.00072 -0.00084
Cl8 -0.00049 0.00013 -0.00065
Cl9 -0.00032 -0.00065 0.00005
Cl10 -0.00031 -0.00014 -0.00065
Cl11 -0.00082 0.00065 0.00031
Cl12 0.00205 -0.00076 -0.00065
Cl13 0.00155 -0.00006 -0.00014
Cl14 -0.00017 -0.00007 0.00051
Cl15 -0.00065 -0.00345 -0.00978
Cl16 0.00089 -0.00055 -0.00248
Cl17 0.00617 0.00124 -0.00598
Cl18 -0.04972 0.02180 0.09847
Cl19 -0.00011 -0.00084 0.00137
Cl20 0.00132 0.00008 -0.00013
Cl21 -0.00349 -0.00526 -0.00018
Cl22 0.00185 -0.00577 -0.00578
Cl23 0.00038 0.00063 -0.00096
Cl24 0.00149 -0.00317 0.00144
Cl25 0.00094 -0.00034 0.00006
Cl26 0.00032 0.00015 0.00050
Cl27 0.00039 0.00055 0.00054
Cl28 -0.00188 0.00064 0.00064
Cl29 0.00111 0.00026 0.00006
Cl30 -0.00112 -0.00014 -0.00024
Cl31 -0.00184 -0.00062 0.00013
Cl32 0.00352 -0.00018 0.00041
Cl33 0.00004 -0.00063 0.00014
Cl34 -0.00141 -0.00069 -0.00061
Cl35 0.00390 0.00356 -0.00819
Cl36 0.00487 0.00484 0.00473
Cl37 -0.00237 -0.00052 -0.00637
Cl38 0.00026 -0.00049 -0.00104
Cl39 -0.00114 0.00060 -0.00058
Cl40 0.00023 -0.00049 -0.00053
Cr1 0.00114 -0.00013 0.00023
Cr2 -0.00037 0.00129 -0.00131
Cr3 0.04091 -0.00013 -0.04417
Cr4 -0.00101 -0.00016 0.00415
Cr5 -0.00079 0.00322 -0.00025
Cr6 -0.00012 -0.00169 0.00101
Cr7 -0.00148 -0.00134 0.00505
Cr8 -0.00463 -0.01238 -0.02470
Sn1 -0.00177 -0.00094 0.00123
Sn2 -0.00099 0.00103 0.00136
Sn3 0.00148 0.00096 -0.00023
Sn4 0.00041 -0.00084 -0.00268

Cl18 moved by 0.01380 -0.00587 -0.00005
Cl1 -0.00074 0.00004 0.00009
Cl2 -0.00045 0.00031 -0.00092
Cl3 -0.00193 -0.00555 -0.00265
Cl4 -0.00044 0.00005 -0.00012
Cl5 -0.00017 0.00032 -0.00029
Cl6 0.00227 0.00075 -0.00065
Cl7 -0.00031 -0.00058 -0.00060
Cl8 -0.00032 0.00006 -0.00057
Cl9 0.00121 -0.00048 0.00144
Cl10 -0.00021 -0.00011 -0.00062
Cl11 -0.00082 0.00066 0.00026
Cl12 0.00207 -0.00077 -0.00052
Cl13 0.00136 -0.00015 0.00011
Cl14 -0.00025 0.00006 0.00058
Cl15 -0.00222 -0.00209 -0.00571
Cl16 0.00006 -0.00025 -0.00145
Cl17 0.00286 0.00170 -0.00598
Cl18 -0.09374 0.00065 0.03265
Cl19 -0.00069 -0.00118 0.00051
Cl20 0.00117 0.00012 -0.00010
Cl21 -0.00272 0.00124 0.00037
Cl22 -0.00073 -0.00215 -0.00195
Cl23 0.00039 0.00019 -0.00061
Cl24 0.00703 -0.00541 -0.00220
Cl25 0.00096 -0.00037 0.00003
Cl26 0.00048 0.00015 0.00061
Cl27 0.00043 0.00059 0.00055
Cl28 -0.00175 0.00065 0.00048
Cl29 0.00114 0.00029 0.00004
Cl30 -0.00105 -0.00026 -0.00007
Cl31 -0.00195 -0.00066 0.00035
Cl32 0.00424 0.00000 -0.00014
Cl33 -0.00007 -0.00014 -0.00026
Cl34 -0.00148 -0.00061 -0.00056
Cl35 -0.00276 0.00098 0.00088
Cl36 0.00964 0.00735 0.00097
Cl37 0.00395 0.00151 0.00416
Cl38 -0.00009 -0.00027 -0.00026
Cl39 -0.00131 0.00048 -0.00032
Cl40 -0.00014 -0.00018 -0.00070
Cr1 0.00141 -0.00010 -0.00014
Cr2 0.00153 -0.00071 0.00105
Cr3 0.05064 -0.00402 -0.02907
Cr4 0.00135 -0.00004 0.00180
Cr5 0.00042 0.00204 0.00066
Cr6 0.00016 -0.00139 0.00057
Cr7 0.00014 -0.00053 0.00284
Cr8 0.02353 0.00744 0.00672
Sn1 -0.00206 -0.00106 0.00130
Sn2 -0.00151 0.00148 0.00074
Sn3 0.00122 0.00091 -0.00096
Sn4 0.00024 -0.00096 -0.00235

Cl18 moved by -0.01380 0.00587 0.00005
Cl1 -0.00058 -0.00048 0.00039
Cl2 0.00082 -0.00047 0.00044
Cl3 0.00320 0.00595 0.00215
Cl4 0.00006 0.00009 0.00062
Cl5 -0.00051 0.00074 -0.00074
Cl6 0.00204 0.00074 -0.00054
Cl7 -0.00037 -0.00049 -0.00044
Cl8 -0.00060 0.00019 -0.00074
Cl9 -0.00050 -0.00057 -0.00037
Cl10 -0.00072 -0.00013 -0.00068
Cl11 -0.00126 0.00012 -0.00024
Cl12 0.00223 -0.00072 -0.00066
Cl13 0.00141 -0.00066 0.00071
Cl14 -0.00020 0.00026 0.00083
Cl15 -0.00058 0.00288 0.00482
Cl16 0.00039 -0.00007 0.00005
Cl17 -0.00266 -0.00182 0.00550
Cl18 0.09329 -0.00114 -0.03500
Cl19 0.00046 0.00127 0.00005
Cl20 0.00154 0.00042 0.00008
Cl21 0.00141 -0.00078 0.00011
Cl22 0.00113 0.00231 0.00144
Cl23 0.00093 -0.00062 0.00013
Cl24 -0.00773 0.00544 0.00280
Cl25 0.00112 -0.00040 -0.00005
Cl26 0.00046 0.00009 0.00069
Cl27 0.00026 0.00048 0.00049
Cl28 -0.00254 0.00083 0.00070
Cl29 0.00095 0.00048 -0.00006
Cl30 -0.00104 -0.00050 0.00009
Cl31 -0.00236 -0.00083 0.00084
Cl32 -0.00316 -0.00023 0.00140
Cl33 0.00052 0.00046 -0.00114
Cl34 -0.00129 -0.00021 -0.00028
Cl35 0.00237 -0.00130 0.00046
Cl36 -0.00700 -0.00669 -0.00010
Cl37 -0.00128 -0.00206 -0.00426
Cl38 -0.00015 0.00017 0.00083
Cl39 -0.00141 0.00005 0.00034
Cl40 0.00038 0.00027 0.00013
Cr1 0.00040 0.00089 -0.00182
Cr2 -0.00152 -0.00255 -0.00103
Cr3 -0.05103 0.00316 0.02940
Cr4 -0.00136 0.00332 -0.00182
Cr5 -0.00224 -0.00123 0.00132
Cr6 -0.00016 -0.00085 -0.00057
Cr7 -0.00193 -0.00027 -0.00091
Cr8 -0.02325 -0.00517 -0.00660
Sn1 -0.00077 -0.00110 0.00144
Sn2 -0.00133 0.00068 0.00199
Sn3 0.00161 0.00124 -0.00179
Sn4 0.00257 -0.00119 -0.00041

Cr1 moved by 0.00000 0.01500 0.00000
Cl1 -0.00152 -0.00324 0.00047
Cl2 -0.02172 0.04103 -0.02502
Cl3 0.00155 -0.00257 -0.00038
Cl4 0.02130 0.04017 0.02412
Cl5 0.00015 0.00007 -0.00009
Cl6 0.00108 0.00095 -0.00081
Cl7 -0.00082 -0.00156 -0.00110
Cl8 -0.00019 -0.00050 -0.00054
Cl9 0.00031 -0.00055 0.00048
Cl10 -0.00104 -0.00009 -0.00066
Cl11 -0.00053 0.00072 0.00030
Cl12 0.00228 -0.00085 -0.00083
Cl13 -0.02620 0.04759 -0.02140
Cl14 0.02531 0.04540 0.02233
Cl15 -0.00084 -0.00305 0.00269
Cl16 -0.00033 -0.00352 -0.00379
Cl17 0.00083 -0.00045 -0.00060
Cl18 -0.00206 -0.00067 0.00037
Cl19 -0.00029 0.00064 -0.00061
Cl20 0.00151 0.00099 0.00100
Cl21 -0.00072 -0.00219 -0.00031
Cl22 0.00018 0.00122 -0.00021
Cl23 0.00070 -0.00270 0.00031
Cl24 -0.00019 0.00108 0.00021
Cl25 0.00113 -0.00052 -0.00005
Cl26 0.00015 -0.00019 0.00048
Cl27 -0.00008 0.00133 0.00100
Cl28 -0.00179 0.00064 0.00043
Cl29 0.00010 0.00027 -0.00001
Cl30 -0.00109 -0.00143 0.00038
Cl31 -0.00244 -0.00109 0.00056
Cl32 0.00205 0.00001 0.00086
Cl33 0.00184 0.00071 -0.00200
Cl34 -0.00298 0.00019 0.00114
Cl35 0.00016 -0.00033 0.00026
Cl36 0.00101 0.00024 0.00088
Cl37 0.00071 -0.00290 0.00273
Cl38 0.00035 -0.00270 -0.00244
Cl39 -0.00411 0.01548 -0.00031
Cl40 0.00350 0.01537 -0.00006
Cr1 0.00185 -0.23049 0.00056
Cr2 -0.01240 -0.00002 0.01382
Cr3 0.00090 -0.00174 -0.00099
Cr4 -0.00073 0.00799 0.00297
Cr5 -0.00092 -0.00103 0.00086
Cr6 0.01222 0.00077 -0.01462
Cr7 -0.00051 0.03197 0.00098
Cr8 0.00074 0.00723 -0.00294
Sn1 0.00236 -0.00225 0.00087
Sn2 -0.00164 0.00182 0.00169
Sn3 0.00252 0.00371 -0.00093
Sn4 -0.00162 -0.00094 -0.00206

Cr1 moved by 0.00000 -0.01500 0.00000
Cl1 0.00021 0.00282 0.00001
Cl2 0.02381 -0.04369 0.02633
Cl3 -0.00024 0.00303 -0.00009
Cl4 -0.02339 -0.04245 -0.02537
Cl5 -0.00083 0.00099 -0.00095
Cl6 0.00322 0.00054 -0.00039
Cl7 0.00014 0.00049 0.00006
Cl8 -0.00071 0.00074 -0.00076
Cl9 0.00038 -0.00052 0.00056
Cl10 0.00010 -0.00015 -0.00063
Cl11 -0.00155 0.00006 -0.00028
Cl12 0.00202 -0.00064 -0.00036
Cl13 0.02744 -0.04637 0.02025
Cl14 -0.02434 -0.04328 -0.01905
Cl15 -0.00193 0.00384 -0.00351
Cl16 0.00079 0.00319 0.00238
Cl17 -0.00059 0.00036 0.00005
Cl18 -0.00065 0.00013 -0.00035
Cl19 0.00007 -0.00055 0.00116
Cl20 0.00118 -0.00044 -0.00101
Cl21 -0.00061 0.00262 0.00077
Cl22 0.00020 -0.00107 -0.00028
Cl23 0.00062 0.00227 -0.00077
Cl24 -0.00019 -0.00123 0.00028
Cl25 0.00095 -0.00025 0.00003
Cl26 0.00080 0.00043 0.00082
Cl27 0.00076 -0.00026 0.00004
Cl28 -0.00252 0.00085 0.00076
Cl29 0.00199 0.00050 -0.00001
Cl30 -0.00099 0.00066 -0.00036
Cl31 -0.00186 -0.00040 0.00063
Cl32 -0.00114 -0.00025 0.00045
Cl33 -0.00140 -0.00039 0.00062
Cl34 0.00022 -0.00100 -0.00199
Cl35 -0.00060 0.00001 0.00114
Cl36 0.00176 0.00058 -0.00006
Cl37 0.00200 0.00238 -0.00276
Cl38 -0.00058 0.00261 0.00301
Cl39 0.00104 -0.01495 0.00066
Cl40 -0.00289 -0.01528 -0.00084
Cr1 0.00004 0.23291 -0.00248
Cr2 0.01240 -0.00328 -0.01371
Cr3 0.00090 0.00095 -0.00096
Cr4 0.00071 -0.00473 -0.00299
Cr5 -0.00088 0.00184 0.00109
Cr6 -0.01222 -0.00305 0.01451
Cr7 -0.00130 -0.03326 0.00098
Cr8 -0.00072 -0.00498 0.00296
Sn1 -0.00518 0.00010 0.00186
Sn2 -0.00120 0.00034 0.00105
Sn3 0.00030 -0.00156 -0.00181
Sn4 0.00446 -0.00122 -0.00069

Cr1 moved by -0.00358 0.00000 0.01457
Cl1 -0.00174 0.00295 -0.00109
Cl2 0.01290 -0.01601 0.03039
Cl3 -0.00041 -0.00294 -0.00160
Cl4 0.01225 0.01522 0.03066
Cl5 -0.00036 0.00106 -0.00136
Cl6 0.00163 0.00083 -0.00052
Cl7 -0.00044 -0.00035 -0.00016
Cl8 -0.00128 0.00034 -0.00080
Cl9 0.00015 -0.00022 0.00006
Cl10 -0.00047 0.00002 -0.00044
Cl11 -0.00112 -0.00017 -0.00056
Cl12 0.00189 -0.00068 -0.00052
Cl13 0.00941 -0.01768 0.02585
Cl14 0.00824 0.01810 0.02675
Cl15 -0.00041 -0.00054 0.00110
Cl16 0.00130 0.00075 0.00079
Cl17 0.00050 0.00079 -0.00137
Cl18 -0.00097 -0.00111 -0.00105
Cl19 0.00115 0.00103 -0.00363
Cl20 0.00260 -0.00080 -0.00393
Cl21 -0.00030 -0.00234 -0.00016
Cl22 -0.00050 0.00003 -0.00152
Cl23 0.00095 0.00235 -0.00071
Cl24 -0.00091 -0.00001 -0.00101
Cl25 0.00072 -0.00058 -0.00033
Cl26 0.00170 0.00036 0.00126
Cl27 0.00010 0.00123 0.00137
Cl28 -0.00118 0.00042 -0.00083
Cl29 0.00025 0.00033 0.00018
Cl30 -0.00089 -0.00024 0.00009
Cl31 -0.00167 -0.00060 0.00027
Cl32 0.00029 -0.00024 0.00033
Cl33 0.00150 0.00114 -0.00469
Cl34 -0.00016 -0.00145 -0.00455
Cl35 0.00007 0.00051 -0.00028
Cl36 0.00166 -0.00028 -0.00058
Cl37 0.00087 -0.00074 0.00113
Cl38 -0.00062 0.00049 0.00150
Cl39 -0.04501 0.00391 0.04223
Cl40 -0.04760 -0.00364 0.04509
Cr1 0.05607 0.00081 -0.22569
Cr2 -0.00052 0.01521 0.02230
Cr3 0.00083 -0.00039 0.00270
Cr4 -0.00021 -0.00148 0.00138
Cr5 -0.00321 0.00050 0.01002
Cr6 0.00000 -0.01774 0.02217
Cr7 -0.00829 -0.00046 -0.01349
Cr8 -0.00019 0.00416 0.00129
Sn1 0.00057 -0.00233 0.00022
Sn2 0.00024 0.00072 0.00229
Sn3 -0.00039 0.00053 -0.00212
Sn4 0.00101 -0.00079 0.00157

Cr1 moved by 0.00358 0.00000 -0.01457
Cl1 0.00042 -0.00338 0.00156
Cl2 -0.01215 0.01543 -0.03079
Cl3 0.00173 0.00339 0.00113
Cl4 -0.01301 -0.01549 -0.03025
Cl5 -0.00032 0.00000 0.00032
Cl6 0.00268 0.00066 -0.00067
Cl7 -0.00025 -0.00072 -0.00088
Cl8 0.00035 -0.00009 -0.00050
Cl9 0.00054 -0.00084 0.00098
Cl10 -0.00047 -0.00026 -0.00086
Cl11 -0.00096 0.00095 0.00058
Cl12 0.00241 -0.00082 -0.00067
Cl13 -0.00709 0.01757 -0.02545
Cl14 -0.00819 -0.01704 -0.02485
Cl15 -0.00236 0.00133 -0.00192
Cl16 -0.00084 -0.00109 -0.00220
Cl17 -0.00026 -0.00088 0.00081
Cl18 -0.00174 0.00057 0.00107
Cl19 -0.00138 -0.00095 0.00419
Cl20 0.00010 0.00133 0.00391
Cl21 -0.00102 0.00276 0.00063
Cl22 0.00088 0.00012 0.00103
Cl23 0.00038 -0.00280 0.00024
Cl24 0.00053 -0.00014 0.00150
Cl25 0.00136 -0.00020 0.00031
Cl26 -0.00078 -0.00012 0.00004
Cl27 0.00058 -0.00016 -0.00033
Cl28 -0.00311 0.00107 0.00201
Cl29 0.00184 0.00043 -0.00020
Cl30 -0.00120 -0.00053 -0.00007
Cl31 -0.00264 -0.00089 0.00092
Cl32 0.00064 0.00000 0.00098
Cl33 -0.00105 -0.00082 0.00331
Cl34 -0.00261 0.00063 0.00370
Cl35 -0.00051 -0.00083 0.00168
Cl36 0.00110 0.00109 0.00142
Cl37 0.00184 0.00022 -0.00116
Cl38 0.00039 -0.00057 -0.00093
Cl39 0.04579 -0.00305 -0.04506
Cl40 0.04432 0.00401 -0.04281
Cr1 -0.05429 -0.00171 0.22363
Cr2 0.00043 -0.01822 -0.02205
Cr3 0.00098 -0.00042 -0.00466
Cr4 0.00020 0.00474 -0.00138
Cr5 0.00141 0.00029 -0.00807
Cr6 0.00009 0.01575 -0.02241
Cr7 0.00648 -0.00028 0.01545
Cr8 0.00021 -0.00193 -0.00129
Sn1 -0.00341 0.00018 0.00253
Sn2 -0.00306 0.00143 0.00046
Sn3 0.00323 0.00162 -0.00062
Sn4 0.00181 -0.00136 -0.00431

Cr1 moved by 0.01380 -0.00587 -0.00005
Cl1 0.00147 0.00008 0.00045
Cl2 0.03961 -0.03567 0.03001
Cl3 0.00221 0.00222 0.00010
Cl4 0.02125 0.00148 0.00999
Cl5 -0.00080 0.00078 -0.00064
Cl6 0.00234 0.00050 -0.00093
Cl7 -0.00043 -0.00048 -0.00060
Cl8 -0.00160 0.00053 -0.00075
Cl9 0.00004 -0.00020 0.00027
Cl10 -0.00112 -0.00039 -0.00100
Cl11 -0.00146 0.00049 0.00001
Cl12 0.00162 -0.00064 -0.00027
Cl13 0.04359 -0.04026 0.01982
Cl14 0.02233 0.00384 0.00493
Cl15 -0.00015 0.00166 -0.00095
Cl16 0.00197 0.00111 0.00117
Cl17 0.00059 -0.00042 -0.00014
Cl18 -0.00035 0.00041 -0.00017
Cl19 0.00114 -0.00053 0.00151
Cl20 0.00245 0.00028 0.00044
Cl21 0.00060 0.00196 0.00107
Cl22 0.00083 -0.00010 0.00052
Cl23 0.00197 -0.00006 0.00015
Cl24 0.00045 -0.00081 0.00102
Cl25 0.00059 -0.00069 -0.00022
Cl26 -0.00048 0.00008 0.00015
Cl27 -0.00030 -0.00059 -0.00049
Cl28 -0.00298 0.00098 0.00161
Cl29 0.00116 0.00016 -0.00024
Cl30 -0.00133 0.00045 -0.00046
Cl31 -0.00243 -0.00068 0.00059
Cl32 -0.00090 -0.00018 0.00061
Cl33 0.00071 0.00026 0.00103
Cl34 0.00030 -0.00093 0.00013
Cl35 -0.00015 -0.00030 0.00105
Cl36 0.00173 0.00069 0.00040
Cl37 0.00302 0.00060 -0.00085
Cl38 0.00118 0.00114 0.00157
Cl39 0.05381 -0.01083 -0.02743
Cl40 0.05135 -0.00008 -0.02609
Cr1 -0.19861 0.09205 0.00220
Cr2 -0.01170 -0.01369 -0.01002
Cr3 -0.00083 0.00013 -0.00148
Cr4 -0.00210 -0.00014 -0.00198
Cr5 -0.00255 0.00098 -0.00160
Cr6 -0.02095 0.00946 0.00142
Cr7 -0.01338 -0.01282 -0.00898
Cr8 -0.00259 -0.00196 0.00034
Sn1 -0.00054 0.00113 0.00348
Sn2 0.00115 0.00059 0.00173
Sn3 0.00340 0.00016 -0.00043
Sn4 0.00485 -0.00175 -0.00208

Cr1 moved by -0.01380 0.00587 0.00005
Cl1 -0.00279 -0.00051 0.00003
Cl2 -0.03788 0.03301 -0.02869
Cl3 -0.00089 -0.00177 -0.00058
Cl4 -0.02142 -0.00112 -0.00938
Cl5 0.00012 0.00028 -0.00040
Cl6 0.00196 0.00098 -0.00026
Cl7 -0.00026 -0.00059 -0.00044
Cl8 0.00069 -0.00029 -0.00056
Cl9 0.00065 -0.00087 0.00077
Cl10 0.00018 0.00014 -0.00030
Cl11 -0.00062 0.00029 0.00001
Cl12 0.00268 -0.00085 -0.00092
Cl13 -0.04206 0.04165 -0.02081
Cl14 -0.02296 -0.00369 -0.00373
Cl15 -0.00263 -0.00086 0.00013
Cl16 -0.00152 -0.00143 -0.00258
Cl17 -0.00035 0.00033 -0.00043
Cl18 -0.00236 -0.00095 0.00018
Cl19 -0.00138 0.00061 -0.00096
Cl20 0.00026 0.00026 -0.00045
Cl21 -0.00194 -0.00154 -0.00061
Cl22 -0.00045 0.00026 -0.00101
Cl23 -0.00066 -0.00039 -0.00061
Cl24 -0.00083 0.00066 -0.00053
Cl25 0.00149 -0.00009 0.00020
Cl26 0.00143 0.00016 0.00116
Cl27 0.00098 0.00165 0.00152
Cl28 -0.00133 0.00052 -0.00042
Cl29 0.00093 0.00060 0.00022
Cl30 -0.00076 -0.00122 0.00048
Cl31 -0.00187 -0.00081 0.00060
Cl32 0.00183 -0.00006 0.00069
Cl33 -0.00027 0.00006 -0.00241
Cl34 -0.00306 0.00011 -0.00097
Cl35 -0.00029 -0.00002 0.00035
Cl36 0.00104 0.00013 0.00043
Cl37 -0.00030 -0.00113 0.00084
Cl38 -0.00141 -0.00122 -0.00100
Cl39 -0.05437 0.01159 0.02538
Cl40 -0.05347 0.00015 0.02788
Cr1 0.20051 -0.09111 -0.00450
Cr2 0.01173 0.01040 0.01007
Cr3 0.00263 -0.00092 -0.00047
Cr4 0.00208 0.00339 0.00197
Cr5 0.00075 -0.00018 0.00356
Cr6 0.02093 -0.01174 -0.00137
Cr7 0.01153 0.01200 0.01097
Cr8 0.00261 0.00420 -0.00034
Sn1 -0.00229 -0.00326 -0.00073
Sn2 -0.00399 0.00156 0.00100
Sn3 -0.00057 0.00199 -0.00232
Sn4 -0.00203 -0.00040 -0.00066

Cr2 moved by 0.01380 -0.00587 -0.00005
Cl1 0.00003 -0.00042 0.00101
Cl2 0.00155 0.00173 0.00056
Cl3 0.02214 0.00106 0.00908
Cl4 0.00132 0.00209 0.00062
Cl5 -0.00101 0.00015 -0.00030
Cl6 0.00066 0.00063 0.00015
Cl7 -0.00053 -0.00036 -0.00056
Cl8 -0.00053 0.00007 -0.00069
Cl9 0.00034 -0.00062 0.00057
Cl10 -0.00191 -0.00026 -0.00080
Cl11 -0.00180 0.00043 0.00000
Cl12 0.00214 -0.00081 -0.00066
Cl13 0.00262 -0.00095 0.00162
Cl14 0.05114 -0.00008 -0.02547
Cl15 0.00024 0.00132 -0.00134
Cl16 0.00124 0.00050 -0.00079
Cl17 0.00023 -0.00020 0.00012
Cl18 0.00036 0.00111 0.00196
Cl19 0.04283 -0.04040 0.02167
Cl20 0.00319 -0.00027 0.00070
Cl21 0.03773 -0.03190 0.02822
Cl22 0.00238 0.00034 -0.00004
Cl23 0.00133 -0.00091 0.00053
Cl24 0.00107 0.00007 0.00062
Cl25 0.00102 -0.00055 0.00004
Cl26 -0.00015 0.00020 0.00044
Cl27 -0.00041 0.00085 0.00075
Cl28 -0.00348 0.00064 0.00090
Cl29 0.00007 0.00006 0.00000
Cl30 -0.00142 0.00037 -0.00044
Cl31 -0.00224 -0.00061 0.00040
Cl32 -0.00061 -0.00009 0.00050
Cl33 0.05136 -0.01119 -0.02456
Cl34 -0.00027 -0.00036 -0.00002
Cl35 0.00026 -0.00053 0.00084
Cl36 0.00255 0.00161 0.00163
Cl37 0.00270 0.00109 -0.00053
Cl38 0.00028 0.00026 0.00029
Cl39 -0.00076 0.00035 0.00185
Cl40 0.02236 0.00399 0.00412
Cr1 -0.01084 -0.01168 -0.01114
Cr2 -0.19509 0.08829 0.00146
Cr3 -0.00116 -0.00221 -0.00293
Cr4 -0.00181 0.00215 -0.00059
Cr5 -0.02230 0.01123 0.00191
Cr6 -0.00179 -0.00057 -0.00267
Cr7 -0.00359 -0.00356 0.00137
Cr8 -0.01266 -0.01164 -0.01017
Sn1 0.00373 -0.00100 0.00055
Sn2 -0.00114 0.00145 0.00151
Sn3 0.00274 -0.00007 -0.00052
Sn4 0.00587 -0.00080 -0.00177

Cr2 moved by -0.01380 0.00587 0.00005
Cl1 -0.00135 -0.00001 -0.00053
Cl2 -0.00116 -0.00187 -0.00105
Cl3 -0.02103 -0.00084 -0.00968
Cl4 -0.00170 -0.00197 -0.00012
Cl5 0.00032 0.00091 -0.00074
Cl6 0.00362 0.00085 -0.00133
Cl7 -0.00015 -0.00071 -0.00048
Cl8 -0.00040 0.00018 -0.00061
Cl9 0.00035 -0.00044 0.00048
Cl10 0.00097 0.00002 -0.00050
Cl11 -0.00028 0.00035 0.00001
Cl12 0.00217 -0.00068 -0.00053
Cl13 0.00016 0.00015 -0.00078
Cl14 -0.04922 0.00038 0.02459
Cl15 -0.00302 -0.00052 0.00052
Cl16 -0.00080 -0.00082 -0.00061
Cl17 0.00001 0.00011 -0.00068
Cl18 -0.00308 -0.00164 -0.00193
Cl19 -0.04185 0.03841 -0.01929
Cl20 -0.00048 0.00082 -0.00071
Cl21 -0.04048 0.03486 -0.02956
Cl22 -0.00200 -0.00020 -0.00046
Cl23 -0.00001 0.00048 -0.00100
Cl24 -0.00145 -0.00021 -0.00013
Cl25 0.00106 -0.00023 -0.00005
Cl26 0.00109 0.00004 0.00085
Cl27 0.00109 0.00021 0.00030
Cl28 -0.00081 0.00085 0.00028
Cl29 0.00202 0.00071 -0.00001
Cl30 -0.00067 -0.00114 0.00046
Cl31 -0.00207 -0.00087 0.00078
Cl32 0.00154 -0.00015 0.00081
Cl33 -0.05313 0.01131 0.02519
Cl34 -0.00250 -0.00045 -0.00083
Cl35 -0.00071 0.00021 0.00056
Cl36 0.00021 -0.00081 -0.00081
Cl37 0.00003 -0.00161 0.00051
Cl38 -0.00052 -0.00035 0.00028
Cl39 -0.00196 0.00018 -0.00185
Cl40 -0.02192 -0.00371 -0.00446
Cr1 0.01262 0.01250 0.00914
Cr2 0.19512 -0.09184 -0.00118
Cr3 0.00298 0.00143 0.00099
Cr4 0.00181 0.00112 0.00058
Cr5 0.02051 -0.01040 -0.00001
Cr6 0.00179 -0.00168 0.00267
Cr7 0.00177 0.00276 0.00058
Cr8 0.01271 0.01391 0.01013
Sn1 -0.00655 -0.00115 0.00215
Sn2 -0.00169 0.00070 0.00123
Sn3 0.00009 0.00223 -0.00222
Sn4 -0.00305 -0.00136 -0.00095

Cr2 moved by -0.00358 0.00000 0.01457
Cl1 -0.00131 -0.00025 -0.00091
Cl2 0.00052 -0.00265 -0.00064
Cl3 0.01312 0.01576 0.03001
Cl4 -0.00126 -0.00302 -0.00113
Cl5 0.00049 0.00048 0.00007
Cl6 0.00230 0.00056 0.00128
Cl7 -0.00045 -0.00078 -0.00099
Cl8 -0.00097 0.00016 -0.00095
Cl9 0.00023 -0.00028 0.00005
Cl10 -0.00006 -0.00014 -0.00022
Cl11 0.00012 0.00026 0.00071
Cl12 0.00223 -0.00082 -0.00112
Cl13 0.00274 0.00058 -0.00342
Cl14 -0.04094 -0.00377 0.04126
Cl15 -0.00182 -0.00010 0.00070
Cl16 0.00058 -0.00097 -0.00168
Cl17 0.00041 0.00058 -0.00125
Cl18 -0.00025 0.00067 0.00150
Cl19 0.00874 -0.01790 0.02656
Cl20 0.00248 -0.00072 -0.00414
Cl21 0.01143 -0.01492 0.03041
Cl22 -0.00088 0.00315 -0.00162
Cl23 0.00001 -0.00019 -0.00139
Cl24 0.00013 0.00251 -0.00014
Cl25 0.00086 -0.00077 -0.00046
Cl26 -0.00004 0.00008 0.00036
Cl27 0.00117 0.00058 0.00111
Cl28 -0.00200 0.00093 0.00248
Cl29 0.00220 0.00051 0.00069
Cl30 -0.00123 0.00000 -0.00044
Cl31 -0.00207 -0.00067 0.00007
Cl32 0.00087 -0.00010 0.00108
Cl33 -0.04388 0.00380 0.04257
Cl34 -0.00002 -0.00138 -0.00425
Cl35 0.00013 0.00065 -0.00028
Cl36 0.00094 0.00089 0.00153
Cl37 0.00247 -0.00119 0.00147
Cl38 0.00018 -0.00068 -0.00069
Cl39 -0.00023 0.00125 -0.00414
Cl40 0.00848 0.01724 0.02550
Cr1 0.00041 0.01661 0.02106
Cr2 0.05135 -0.00075 -0.22083
Cr3 0.00067 -0.00346 0.00040
Cr4 -0.00014 0.00163 0.00335
Cr5 -0.00149 -0.01606 0.02326
Cr6 -0.00233 -0.00112 0.00896
Cr7 -0.00115 0.00267 0.00235
Cr8 -0.00751 0.00109 -0.01414
Sn1 -0.00489 -0.00087 -0.00246
Sn2 -0.00056 0.00125 0.00322
Sn3 0.00228 0.00091 0.00048
Sn4 -0.00207 -0.00129 -0.00521

Cr6 moved by 0.01380 -0.00587 -0.00005
Cl1 0.03773 -0.03222 0.02811
Cl2 0.00224 0.00015 0.00002
Cl3 0.00132 -0.00054 0.00063
Cl4 0.00099 0.00028 0.00061
Cl5 -0.00029 0.00025 -0.00043
Cl6 0.00212 0.00067 -0.00064
Cl7 -0.00091 -0.00053 -0.00061
Cl8 -0.00178 0.00040 -0.00103
Cl9 0.00002 -0.00052 0.00032
Cl10 -0.00082 -0.00026 -0.00081
Cl11 -0.00120 -0.00023 -0.00042
Cl12 0.00188 -0.00078 -0.00060
Cl13 0.05369 -0.01235 -0.02601
Cl14 0.00103 0.00018 0.00110
Cl15 -0.00091 0.00004 -0.00035
Cl16 0.00135 0.00102 0.00052
Cl17 0.00141 0.00127 -0.00076
Cl18 -0.00097 0.00000 -0.00001
Cl19 0.00043 0.00016 0.00203
Cl20 0.02389 0.00445 0.00441
Cl21 0.00001 0.00003 0.00104
Cl22 0.00142 0.00181 0.00053
Cl23 0.02221 0.00084 0.00921
Cl24 0.00121 0.00192 0.00061
Cl25 0.00050 -0.00153 -0.00067
Cl26 -0.00156 -0.00034 0.00006
Cl27 0.00010 0.00016 0.00004
Cl28 -0.00208 0.00063 0.00051
Cl29 0.00100 0.00014 -0.00008
Cl30 -0.00194 0.00064 -0.00052
Cl31 -0.00324 -0.00072 0.00124
Cl32 0.00015 -0.00022 0.00050
Cl33 0.00156 -0.00032 0.00049
Cl34 0.05069 -0.00037 -0.02916
Cl35 0.00147 0.00067 -0.00016
Cl36 0.00243 0.00106 0.00020
Cl37 0.00146 -0.00041 0.00037
Cl38 0.00164 0.00133 0.00226
Cl39 0.04189 -0.03957 0.02082
Cl40 0.00189 -0.00050 0.00042
Cr1 -0.02005 0.01095 0.00048
Cr2 -0.00179 -0.00108 -0.00268
Cr3 -0.00171 -0.00347 -0.00058
Cr4 -0.01266 -0.01114 -0.01021
Cr5 -0.01225 -0.01163 -0.00870
Cr6 -0.19766 0.08794 0.00596
Cr7 -0.00292 -0.00211 -0.00093
Cr8 -0.00185 0.00169 -0.00048
Sn1 -0.00069 -0.00024 0.00221
Sn2 0.00120 0.00210 0.00262
Sn3 0.00642 0.00027 -0.00076
Sn4 0.00194 0.00001 -0.00071

Cr6 moved by -0.01380 0.00587 0.00005
Cl1 -0.04048 0.03431 -0.02944
Cl2 -0.00186 -0.00030 -0.00052
Cl3 0.00000 0.00097 -0.00110
Cl4 -0.00137 -0.00013 -0.00012
Cl5 -0.00039 0.00082 -0.00061
Cl6 0.00219 0.00082 -0.00055
Cl7 0.00022 -0.00055 -0.00044
Cl8 0.00087 -0.00015 -0.00028
Cl9 0.00066 -0.00054 0.00072
Cl10 -0.00012 0.00002 -0.00048
Cl11 -0.00088 0.00100 0.00045
Cl12 0.00242 -0.00071 -0.00059
Cl13 -0.05303 0.01136 0.02892
Cl14 -0.00147 0.00014 0.00028
Cl15 -0.00187 0.00077 -0.00048
Cl16 -0.00091 -0.00135 -0.00193
Cl17 -0.00117 -0.00135 0.00019
Cl18 -0.00174 -0.00054 0.00003
Cl19 -0.00067 -0.00007 -0.00148
Cl20 -0.02099 -0.00375 -0.00422
Cl21 -0.00133 0.00041 -0.00056
Cl22 -0.00102 -0.00165 -0.00101
Cl23 -0.02109 -0.00148 -0.00979
Cl24 -0.00160 -0.00209 -0.00012
Cl25 0.00158 0.00076 0.00065
Cl26 0.00248 0.00058 0.00124
Cl27 0.00058 0.00090 0.00100
Cl28 -0.00222 0.00086 0.00068
Cl29 0.00109 0.00063 0.00006
Cl30 -0.00014 -0.00141 0.00053
Cl31 -0.00107 -0.00077 -0.00005
Cl32 0.00078 -0.00003 0.00081
Cl33 -0.00110 0.00064 -0.00187
Cl34 -0.05124 -0.00042 0.02602
Cl35 -0.00192 -0.00099 0.00156
Cl36 0.00034 -0.00025 0.00064
Cl37 0.00125 -0.00012 -0.00038
Cl38 -0.00188 -0.00141 -0.00169
Cl39 -0.04334 0.03798 -0.01897
Cl40 -0.00166 0.00060 -0.00098
Cr1 0.02187 -0.01013 -0.00249
Cr2 0.00179 -0.00219 0.00268
Cr3 0.00350 0.00267 -0.00138
Cr4 0.01271 0.01442 0.01017
Cr5 0.01042 0.01245 0.01060
Cr6 0.19769 -0.09048 -0.00570
Cr7 0.00113 0.00132 0.00290
Cr8 0.00186 0.00055 0.00047
Sn1 -0.00214 -0.00191 0.00053
Sn2 -0.00404 0.00006 0.00012
Sn3 -0.00357 0.00190 -0.00197
Sn4 0.00089 -0.00217 -0.00204

Cr6 moved by -0.00358 0.00000 0.01457
Cl1 0.01128 -0.01486 0.03001
Cl2 -0.00086 0.00322 -0.00166
Cl3 -0.00002 0.00027 -0.00146
Cl4 0.00022 0.00265 -0.00010
Cl5 -0.00063 0.00103 -0.00123
Cl6 0.00221 0.00086 -0.00142
Cl7 -0.00013 -0.00037 0.00000
Cl8 0.00055 -0.00012 -0.00037
Cl9 0.00056 -0.00070 0.00105
Cl10 -0.00101 -0.00016 -0.00101
Cl11 -0.00138 0.00013 -0.00047
Cl12 0.00177 -0.00067 0.00033
Cl13 -0.04590 0.00381 0.04660
Cl14 0.00098 -0.00083 -0.00307
Cl15 -0.00106 0.00120 -0.00140
Cl16 -0.00017 0.00037 0.00040
Cl17 0.00118 -0.00098 0.00121
Cl18 -0.00107 -0.00091 -0.00095
Cl19 0.00104 0.00095 -0.00401
Cl20 0.00919 0.01641 0.02508
Cl21 -0.00134 0.00016 -0.00099
Cl22 0.00061 -0.00249 -0.00059
Cl23 0.01295 0.01482 0.02962
Cl24 -0.00125 -0.00338 -0.00117
Cl25 0.00151 0.00091 0.00104
Cl26 0.00146 0.00036 0.00092
Cl27 0.00006 0.00004 -0.00019
Cl28 -0.00209 0.00063 -0.00023
Cl29 0.00070 0.00064 -0.00048
Cl30 -0.00057 -0.00168 0.00106
Cl31 -0.00253 -0.00082 0.00152
Cl32 -0.00008 -0.00008 0.00029
Cl33 0.00142 0.00115 -0.00447
Cl34 -0.04511 -0.00489 0.04279
Cl35 -0.00060 -0.00070 0.00180
Cl36 0.00171 -0.00039 -0.00057
Cl37 0.00164 0.00037 -0.00097
Cl38 0.00094 0.00091 0.00178
Cl39 0.00694 -0.01657 0.02556
Cl40 0.00128 -0.00086 -0.00456
Cr1 0.00058 -0.01679 0.02137
Cr2 -0.00233 -0.00163 0.00896
Cr3 0.00064 0.00265 0.00030
Cr4 -0.00747 0.00160 -0.01413
Cr5 -0.00115 0.01733 0.02308
Cr6 0.05678 -0.00030 -0.22436
Cr7 -0.00115 -0.00343 0.00225
Cr8 -0.00001 0.00113 0.00342
Sn1 -0.00019 -0.00091 0.00381
Sn2 -0.00278 0.00009 -0.00138
Sn3 0.00006 0.00207 -0.00412
Sn4 0.00264 -0.00125 0.00107

Sn1 moved by 0.00000 0.01500 0.00000
Cl1 -0.00054 0.00016 0.00032
Cl2 -0.00055 -0.00075 -0.00123
Cl3 0.00088 0.00064 -0.00011
Cl4 -0.00014 -0.00026 0.00043
Cl5 -0.00087 -0.00357 -0.00042
Cl6 0.01822 0.01510 -0.02483
Cl7 0.00093 0.00225 -0.00015
Cl8 -0.00071 0.00014 -0.00059
Cl9 0.00029 -0.00119 0.00111
Cl10 0.01842 0.01047 0.00462
Cl11 -0.00109 -0.00430 0.00014
Cl12 0.00120 -0.00034 0.00088
Cl13 0.00126 -0.00020 0.00027
Cl14 -0.00049 0.00041 0.00125
Cl15 -0.00073 -0.00026 -0.00030
Cl16 0.00039 -0.00033 -0.00086
Cl17 0.00028 -0.00024 -0.00019
Cl18 -0.00137 -0.00037 -0.00014
Cl19 -0.00032 0.00022 0.00030
Cl20 0.00123 0.00040 0.00008
Cl21 -0.00055 0.00047 0.00038
Cl22 0.00006 -0.00018 -0.00040
Cl23 0.00144 -0.00003 0.00045
Cl24 -0.00005 -0.00005 0.00037
Cl25 0.00124 0.00023 0.00029
Cl26 0.00159 0.00065 -0.00063
Cl27 0.01477 0.12392 0.08738
Cl28 -0.00220 -0.00191 0.00005
Cl29 -0.04695 0.14927 -0.07746
Cl30 -0.00014 -0.00016 -0.00088
Cl31 -0.00186 -0.00042 0.00063
Cl32 0.00070 -0.00331 0.00081
Cl33 0.00026 0.00022 -0.00081
Cl34 -0.00148 -0.00041 -0.00040
Cl35 -0.00014 -0.00027 0.00071
Cl36 0.00078 0.00039 -0.00022
Cl37 0.00134 -0.00052 0.00023
Cl38 -0.00013 -0.00013 0.00024
Cl39 -0.00221 0.00125 -0.00025
Cl40 -0.00003 0.00025 -0.00001
Cr1 0.00279 -0.00077 -0.00180
Cr2 -0.00010 -0.00209 0.00019
Cr3 0.00111 0.00035 -0.00056
Cr4 -0.00083 0.00263 -0.00038
Cr5 -0.00022 0.00053 0.00084
Cr6 -0.00014 -0.00358 0.00014
Cr7 -0.00078 0.00224 0.00045
Cr8 -0.00100 0.00087 0.00078
Sn1 -0.00181 -0.30006 0.00967
Sn2 -0.00036 0.00087 -0.00087
Sn3 -0.00331 -0.00257 0.00127
Sn4 0.00192 0.01432 -0.00083

Sn1 moved by 0.00000 -0.01500 0.00000
Cl1 -0.00078 -0.00060 0.00015
Cl2 0.00095 0.00062 0.00073
Cl3 0.00044 -0.00020 -0.00037
Cl4 -0.00024 0.00040 0.00007
Cl5 0.00018 0.00461 -0.00064
Cl6 -0.01337 -0.01309 0.02286
Cl7 -0.00162 -0.00333 -0.00089
Cl8 -0.00021 0.00011 -0.00072
Cl9 0.00040 0.00013 -0.00008
Cl10 -0.02052 -0.01108 -0.00621
Cl11 -0.00101 0.00512 -0.00016
Cl12 0.00310 -0.00115 -0.00206
Cl13 0.00151 -0.00061 0.00055
Cl14 0.00005 -0.00010 0.00016
Cl15 -0.00202 0.00106 -0.00052
Cl16 0.00006 0.00001 -0.00055
Cl17 -0.00005 0.00015 -0.00037
Cl18 -0.00134 -0.00018 0.00015
Cl19 0.00008 -0.00013 0.00027
Cl20 0.00148 0.00014 -0.00010
Cl21 -0.00078 -0.00004 0.00010
Cl22 0.00033 0.00034 -0.00009
Cl23 -0.00011 -0.00040 -0.00092
Cl24 -0.00033 -0.00010 0.00013
Cl25 0.00084 -0.00100 -0.00031
Cl26 -0.00065 -0.00041 0.00193
Cl27 -0.01499 -0.12864 -0.09223
Cl28 -0.00212 0.00339 0.00114
Cl29 0.04575 -0.14092 0.07219
Cl30 -0.00194 -0.00062 0.00090
Cl31 -0.00244 -0.00107 0.00056
Cl32 0.00023 0.00307 0.00049
Cl33 0.00017 0.00010 -0.00058
Cl34 -0.00129 -0.00040 -0.00043
Cl35 -0.00031 -0.00005 0.00069
Cl36 0.00199 0.00042 0.00105
Cl37 0.00138 -0.00001 -0.00025
Cl38 -0.00011 0.00003 0.00032
Cl39 -0.00050 -0.00072 0.00027
Cl40 0.00027 -0.00015 -0.00056
Cr1 -0.00098 0.00158 -0.00015
Cr2 0.00012 -0.00117 -0.00019
Cr3 0.00068 -0.00114 -0.00140
Cr4 0.00083 0.00064 0.00038
Cr5 -0.00157 0.00025 0.00110
Cr6 0.00014 0.00134 -0.00014
Cr7 -0.00104 -0.00304 0.00151
Cr8 0.00099 0.00138 -0.00078
Sn1 0.00378 0.29596 0.00532
Sn2 -0.00248 0.00127 0.00362
Sn3 0.00613 0.00474 -0.00401
Sn4 0.00092 -0.01648 -0.00193

Sn1 moved by -0.00358 0.00000 0.01457
Cl1 -0.00097 -0.00012 -0.00017
Cl2 -0.00017 -0.00020 -0.00071
Cl3 0.00153 -0.00041 0.00102
Cl4 -0.00022 0.00034 0.00042
Cl5 -0.00005 -0.00121 0.00159
Cl6 -0.10451 -0.02718 0.16489
Cl7 0.00107 -0.00330 -0.00511
Cl8 -0.00083 0.00000 -0.00152
Cl9 0.00031 -0.00065 -0.00034
Cl10 0.00167 0.00041 0.00939
Cl11 -0.00053 0.00246 0.00211
Cl12 0.00304 -0.00135 -0.00264
Cl13 0.00136 -0.00030 0.00033
Cl14 -0.00015 0.00110 0.00222
Cl15 -0.00199 0.00050 0.00014
Cl16 0.00033 -0.00020 -0.00097
Cl17 0.00003 0.00038 -0.00075
Cl18 -0.00124 -0.00022 0.00009
Cl19 0.00185 -0.00101 -0.00046
Cl20 0.00164 -0.00021 -0.00106
Cl21 -0.00028 -0.00025 0.00078
Cl22 0.00008 0.00034 -0.00041
Cl23 0.00025 -0.00014 -0.00075
Cl24 0.00009 0.00047 0.00023
Cl25 0.00018 -0.00214 -0.00131
Cl26 0.00075 -0.00027 -0.00130
Cl27 0.00838 0.08290 0.07454
Cl28 -0.00236 0.00100 0.00301
Cl29 0.01989 -0.06015 0.04391
Cl30 -0.00039 -0.00073 -0.00149
Cl31 0.00009 -0.00063 -0.00350
Cl32 0.00119 -0.00001 0.00273
Cl33 0.00028 0.00009 -0.00052
Cl34 -0.00120 -0.00071 -0.00113
Cl35 0.00001 0.00005 0.00027
Cl36 0.00161 0.00016 0.00054
Cl37 0.00086 -0.00079 0.00092
Cl38 -0.00038 -0.00028 0.00021
Cl39 -0.00231 0.00103 -0.00010
Cl40 0.00003 0.00054 0.00055
Cr1 0.00231 -0.00098 -0.00227
Cr2 -0.00190 -0.00094 -0.00345
Cr3 0.00077 -0.00076 -0.00051
Cr4 0.00032 0.00107 0.00172
Cr5 -0.00251 0.00033 0.00362
Cr6 0.00064 -0.00127 0.00230
Cr7 -0.00035 -0.00024 0.00082
Cr8 -0.00002 0.00265 -0.00242
Sn1 0.07680 0.00406 -0.29194
Sn2 -0.00116 0.00352 0.00686
Sn3 -0.00269 0.00471 0.01075
Sn4 -0.00118 -0.00149 -0.01114

Sn1 moved by 0.00358 0.00000 -0.01457
Cl1 -0.00035 -0.00032 0.00065
Cl2 0.00055 0.00006 0.00020
Cl3 -0.00019 0.00084 -0.00150
Cl4 -0.00017 -0.00020 0.00007
Cl5 -0.00064 0.00225 -0.00261
Cl6 0.10134 0.02652 -0.15629
Cl7 -0.00181 0.00228 0.00415
Cl8 -0.00009 0.00025 0.00021
Cl9 0.00037 -0.00041 0.00138
Cl10 -0.00390 -0.00077 -0.01113
Cl11 -0.00155 -0.00167 -0.00208
Cl12 0.00127 -0.00015 0.00144
Cl13 0.00141 -0.00051 0.00049
Cl14 -0.00030 -0.00079 -0.00081
Cl15 -0.00078 0.00031 -0.00096
Cl16 0.00012 -0.00012 -0.00043
Cl17 0.00020 -0.00047 0.00019
Cl18 -0.00147 -0.00032 -0.00007
Cl19 -0.00207 0.00111 0.00101
Cl20 0.00107 0.00075 0.00104
Cl21 -0.00105 0.00068 -0.00031
Cl22 0.00031 -0.00018 -0.00008
Cl23 0.00108 -0.00029 0.00027
Cl24 -0.00047 -0.00062 0.00026
Cl25 0.00190 0.00134 0.00127
Cl26 0.00020 0.00052 0.00261
Cl27 -0.00843 -0.08532 -0.07489
Cl28 -0.00194 0.00049 -0.00181
Cl29 -0.01837 0.06200 -0.04361
Cl30 -0.00170 -0.00002 0.00151
Cl31 -0.00440 -0.00084 0.00468
Cl32 -0.00026 -0.00023 -0.00142
Cl33 0.00016 0.00023 -0.00088
Cl34 -0.00157 -0.00010 0.00030
Cl35 -0.00045 -0.00037 0.00113
Cl36 0.00116 0.00066 0.00030
Cl37 0.00186 0.00026 -0.00094
Cl38 0.00014 0.00018 0.00035
Cl39 -0.00040 -0.00049 0.00012
Cl40 0.00021 -0.00045 -0.00112
Cr1 -0.00050 0.00178 0.00033
Cr2 0.00189 -0.00232 0.00344
Cr3 0.00103 -0.00004 -0.00146
Cr4 -0.00031 0.00220 -0.00172
Cr5 0.00070 0.00045 -0.00167
Cr6 -0.00064 -0.00097 -0.00229
Cr7 -0.00145 -0.00056 0.00116
Cr8 0.00001 -0.00040 0.00241
Sn1 -0.06954 -0.00153 0.28639
Sn2 -0.00168 -0.00134 -0.00410
Sn3 0.00550 -0.00267 -0.01354
Sn4 0.00400 -0.00066 0.00834

Sn1 moved by 0.01380 -0.00587 -0.00005
Cl1 -0.00094 -0.00001 -0.00007
Cl2 0.00017 -0.00071 -0.00021
Cl3 -0.00047 0.00130 -0.00109
Cl4 -0.00074 -0.00095 -0.00038
Cl5 0.00068 0.00125 0.00005
Cl6 0.05881 0.00944 -0.07296
Cl7 -0.00052 0.00113 0.00208
Cl8 0.00040 0.00007 -0.00046
Cl9 0.00067 0.00009 0.00004
Cl10 0.17568 0.01429 0.04565
Cl11 -0.00005 0.00355 0.00080
Cl12 0.00298 -0.00085 -0.00133
Cl13 0.00122 -0.00030 -0.00011
Cl14 -0.00380 -0.00196 0.00091
Cl15 -0.00234 0.00084 -0.00005
Cl16 -0.00009 -0.00024 -0.00069
Cl17 -0.00025 0.00064 -0.00087
Cl18 -0.00198 -0.00020 0.00024
Cl19 -0.00100 0.00030 0.00111
Cl20 0.00108 -0.00008 -0.00018
Cl21 -0.00145 0.00129 -0.00020
Cl22 -0.00019 -0.00050 -0.00059
Cl23 -0.00006 0.00015 -0.00098
Cl24 -0.00128 -0.00106 -0.00117
Cl25 0.00167 0.00013 0.00018
Cl26 0.00120 0.00039 0.00170
Cl27 0.00518 -0.03605 -0.02474
Cl28 -0.00138 0.00179 0.00121
Cl29 0.04211 -0.09683 0.05183
Cl30 -0.00108 0.00012 0.00064
Cl31 -0.00263 -0.00065 0.00244
Cl32 0.00223 0.00118 0.00142
Cl33 -0.00087 -0.00008 0.00030
Cl34 -0.00161 -0.00102 -0.00091
Cl35 -0.00069 0.00036 0.00010
Cl36 -0.00049 -0.00032 0.00106
Cl37 -0.00010 0.00055 0.00050
Cl38 -0.00063 -0.00011 0.00056
Cl39 -0.00124 0.00017 -0.00034
Cl40 -0.00081 -0.00046 -0.00041
Cr1 0.00252 0.00430 0.00179
Cr2 0.00481 -0.00226 -0.00215
Cr3 0.00331 -0.00048 0.00103
Cr4 0.00113 0.00001 0.00116
Cr5 0.00109 0.00313 0.00120
Cr6 0.00068 -0.00039 0.00125
Cr7 0.00147 -0.00041 0.00006
Cr8 0.00419 -0.00156 -0.00065
Sn1 -0.28042 0.11028 0.00129
Sn2 -0.00399 0.00018 0.00195
Sn3 0.00131 -0.00186 -0.00681
Sn4 -0.00351 -0.00759 -0.00518

Sn1 moved by -0.01380 0.00587 0.00005
Cl1 -0.00038 -0.00043 0.00055
Cl2 0.00021 0.00057 -0.00030
Cl3 0.00180 -0.00087 0.00061
Cl4 0.00036 0.00110 0.00088
Cl5 -0.00136 -0.00019 -0.00109
Cl6 -0.05477 -0.00876 0.07372
Cl7 -0.00016 -0.00219 -0.00308
Cl8 -0.00132 0.00017 -0.00084
Cl9 0.00001 -0.00115 0.00100
Cl10 -0.16713 -0.01249 -0.04378
Cl11 -0.00201 -0.00272 -0.00079
Cl12 0.00133 -0.00064 0.00014
Cl13 0.00155 -0.00051 0.00094
Cl14 0.00346 0.00232 0.00050
Cl15 -0.00043 -0.00004 -0.00077
Cl16 0.00053 -0.00007 -0.00071
Cl17 0.00048 -0.00073 0.00030
Cl18 -0.00073 -0.00035 -0.00023
Cl19 0.00077 -0.00020 -0.00056
Cl20 0.00163 0.00063 0.00016
Cl21 0.00012 -0.00087 0.00067
Cl22 0.00057 0.00065 0.00009
Cl23 0.00138 -0.00058 0.00051
Cl24 0.00089 0.00090 0.00166
Cl25 0.00041 -0.00091 -0.00020
Cl26 -0.00025 -0.00015 -0.00041
Cl27 -0.00495 0.03763 0.02603
Cl28 -0.00292 -0.00029 -0.00002
Cl29 -0.04011 0.10122 -0.05416
Cl30 -0.00100 -0.00089 -0.00062
Cl31 -0.00168 -0.00084 -0.00125
Cl32 -0.00129 -0.00143 -0.00010
Cl33 0.00132 0.00040 -0.00171
Cl34 -0.00116 0.00021 0.00009
Cl35 0.00024 -0.00068 0.00130
Cl36 0.00326 0.00113 -0.00023
Cl37 0.00280 -0.00108 -0.00051
Cl38 0.00039 0.00001 0.00000
Cl39 -0.00148 0.00037 0.00036
Cl40 0.00106 0.00056 -0.00016
Cr1 -0.00072 -0.00357 -0.00379
Cr2 -0.00486 -0.00101 0.00221
Cr3 -0.00150 -0.00031 -0.00298
Cr4 -0.00112 0.00325 -0.00116
Cr5 -0.00289 -0.00235 0.00076
Cr6 -0.00068 -0.00185 -0.00125
Cr7 -0.00327 -0.00038 0.00188
Cr8 -0.00419 0.00382 0.00064
Sn1 0.26887 -0.11781 -0.00163
Sn2 0.00114 0.00198 0.00080
Sn3 0.00148 0.00399 0.00405
Sn4 0.00631 0.00539 0.00241
```

### The stretched cell

Its vectors, as rows in Å, are:

```
 0.0000  10.3700   0.0000
-2.8615   0.0000  11.6663
12.2814  -5.1850  -0.0048
```

It returned this stress in GPa, positive in tension:

```
 0.1406   0.0000  -0.0005
 0.0000   0.1377   0.0000
-0.0005   0.0000   0.1389
```

So its pressure is -0.1379 GPa from the relaxed cell's -0.0011, at a volume +1.20% from it. The largest force left on an atom is 2.5 meV/Å. Its displaced cells returned these forces in eV/Å, with the shifts in Å:

```
at rest
Cl1 -0.00072 -0.00022 0.00021
Cl2 0.00026 -0.00010 -0.00019
Cl3 0.00072 0.00022 -0.00021
Cl4 -0.00026 0.00010 0.00019
Cl5 -0.00030 0.00051 -0.00049
Cl6 0.00218 0.00077 -0.00070
Cl7 -0.00030 -0.00051 -0.00049
Cl8 -0.00008 0.00003 -0.00051
Cl9 0.00030 -0.00051 0.00049
Cl10 -0.00008 -0.00003 -0.00051
Cl11 -0.00100 0.00040 0.00006
Cl12 0.00218 -0.00077 -0.00070
Cl13 0.00138 -0.00040 0.00037
Cl14 -0.00025 0.00017 0.00075
Cl15 -0.00138 0.00040 -0.00037
Cl16 0.00025 -0.00017 -0.00075
Cl17 0.00013 -0.00003 -0.00032
Cl18 -0.00132 -0.00026 0.00004
Cl19 -0.00013 0.00003 0.00032
Cl20 0.00132 0.00026 -0.00004
Cl21 -0.00072 0.00022 0.00020
Cl22 0.00027 0.00010 -0.00019
Cl23 0.00072 -0.00022 -0.00020
Cl24 -0.00027 -0.00010 0.00019
Cl25 0.00100 -0.00040 -0.00006
Cl26 0.00008 0.00003 0.00051
Cl27 0.00030 0.00051 0.00049
Cl28 -0.00218 0.00077 0.00070
Cl29 0.00100 0.00040 -0.00006
Cl30 -0.00100 -0.00040 0.00006
Cl31 -0.00218 -0.00077 0.00070
Cl32 0.00008 -0.00003 0.00051
Cl33 0.00025 0.00017 -0.00075
Cl34 -0.00138 -0.00040 -0.00038
Cl35 -0.00025 -0.00017 0.00075
Cl36 0.00138 0.00040 0.00038
Cl37 0.00132 -0.00026 -0.00004
Cl38 -0.00013 -0.00003 0.00031
Cl39 -0.00132 0.00026 0.00004
Cl40 0.00013 0.00003 -0.00031
Cr1 0.00090 0.00041 -0.00098
Cr2 0.00000 -0.00166 0.00000
Cr3 0.00090 -0.00041 -0.00098
Cr4 0.00000 0.00166 0.00000
Cr5 -0.00090 0.00041 0.00098
Cr6 0.00000 -0.00113 0.00000
Cr7 -0.00090 -0.00041 0.00098
Cr8 0.00000 0.00113 0.00000
Sn1 -0.00176 -0.00114 0.00141
Sn2 -0.00176 0.00114 0.00141
Sn3 0.00176 0.00114 -0.00141
Sn4 0.00176 -0.00114 -0.00141

Cl1 moved by 0.00000 0.01500 0.00000
Cl1 -0.00161 -0.11873 -0.00218
Cl2 0.00024 0.00221 -0.00015
Cl3 0.00072 -0.00052 -0.00018
Cl4 -0.00025 0.00151 0.00020
Cl5 -0.00022 0.00040 -0.00041
Cl6 0.00212 0.00072 -0.00071
Cl7 -0.00047 -0.00056 -0.00048
Cl8 0.00026 -0.00012 -0.00043
Cl9 0.00049 -0.00053 0.00049
Cl10 -0.00026 -0.00010 -0.00055
Cl11 -0.00082 0.00032 0.00024
Cl12 0.00246 -0.00084 -0.00092
Cl13 0.00199 0.00357 -0.00563
Cl14 -0.00030 0.00009 0.00048
Cl15 -0.00132 0.00029 -0.00009
Cl16 -0.00054 0.00397 0.00549
Cl17 0.00150 0.01110 -0.00199
Cl18 -0.00105 -0.00030 -0.00044
Cl19 -0.00039 -0.00001 0.00079
Cl20 -0.00007 0.01099 0.00166
Cl21 -0.00073 -0.00043 0.00019
Cl22 0.00025 0.00139 -0.00020
Cl23 0.00066 -0.00604 -0.00029
Cl24 -0.00027 0.00130 0.00017
Cl25 0.00122 -0.00051 -0.00009
Cl26 -0.00037 -0.00012 0.00043
Cl27 0.00018 0.00033 0.00032
Cl28 -0.00210 0.00073 0.00068
Cl29 0.00095 0.00032 -0.00006
Cl30 -0.00123 -0.00054 0.00010
Cl31 -0.00286 -0.00058 0.00101
Cl32 0.00025 -0.00008 0.00055
Cl33 -0.00034 0.00077 0.00044
Cl34 -0.00616 0.00299 0.00176
Cl35 0.00422 0.00283 -0.00131
Cl36 0.00210 0.00107 -0.00110
Cl37 0.00091 -0.00034 0.00074
Cl38 0.00301 0.00470 0.00679
Cl39 -0.00437 0.00498 -0.00628
Cl40 0.00053 -0.00003 -0.00108
Cr1 -0.00007 -0.00264 0.00208
Cr2 0.00026 -0.00049 0.00003
Cr3 0.00001 -0.00287 0.00148
Cr4 0.01914 0.04361 0.02073
Cr5 -0.00001 -0.00214 -0.00150
Cr6 -0.01746 0.03804 -0.01852
Cr7 0.00010 -0.00327 -0.00209
Cr8 -0.00028 0.00235 -0.00003
Sn1 -0.00138 -0.00078 0.00159
Sn2 -0.00299 0.00139 0.00157
Sn3 0.00306 0.00154 -0.00171
Sn4 0.00129 -0.00096 -0.00160

Cl1 moved by 0.00000 -0.01500 0.00000
Cl1 -0.00331 0.11828 -0.00097
Cl2 0.00029 -0.00241 -0.00022
Cl3 0.00072 0.00096 -0.00022
Cl4 -0.00028 -0.00131 0.00018
Cl5 -0.00038 0.00061 -0.00057
Cl6 0.00224 0.00081 -0.00069
Cl7 -0.00013 -0.00046 -0.00050
Cl8 -0.00042 0.00018 -0.00059
Cl9 0.00011 -0.00048 0.00049
Cl10 0.00009 0.00005 -0.00046
Cl11 -0.00117 0.00049 -0.00011
Cl12 0.00190 -0.00070 -0.00048
Cl13 0.00072 -0.00439 0.00644
Cl14 -0.00020 0.00027 0.00102
Cl15 -0.00143 0.00051 -0.00064
Cl16 0.00100 -0.00431 -0.00691
Cl17 -0.00119 -0.01070 0.00136
Cl18 -0.00158 -0.00022 0.00052
Cl19 0.00014 0.00006 -0.00016
Cl20 0.00275 -0.01091 -0.00175
Cl21 -0.00071 0.00086 0.00022
Cl22 0.00028 -0.00118 -0.00018
Cl23 0.00066 0.00560 -0.00024
Cl24 -0.00026 -0.00151 0.00020
Cl25 0.00078 -0.00028 -0.00002
Cl26 0.00054 0.00017 0.00058
Cl27 0.00042 0.00068 0.00065
Cl28 -0.00226 0.00080 0.00072
Cl29 0.00106 0.00047 -0.00006
Cl30 -0.00078 -0.00025 0.00002
Cl31 -0.00151 -0.00094 0.00039
Cl32 -0.00008 0.00002 0.00048
Cl33 0.00084 -0.00042 -0.00195
Cl34 0.00347 -0.00380 -0.00253
Cl35 -0.00467 -0.00318 0.00279
Cl36 0.00065 -0.00026 0.00182
Cl37 0.00173 -0.00018 -0.00082
Cl38 -0.00321 -0.00470 -0.00606
Cl39 0.00179 -0.00452 0.00647
Cl40 -0.00028 0.00009 0.00046
Cr1 0.00190 0.00346 -0.00405
Cr2 -0.00025 -0.00283 -0.00004
Cr3 0.00179 0.00207 -0.00343
Cr4 -0.01748 -0.03796 -0.01901
Cr5 -0.00179 0.00294 0.00346
Cr6 0.01911 -0.04264 0.02023
Cr7 -0.00188 0.00244 0.00403
Cr8 0.00029 -0.00008 0.00002
Sn1 -0.00214 -0.00149 0.00122
Sn2 -0.00053 0.00089 0.00126
Sn3 0.00045 0.00074 -0.00110
Sn4 0.00221 -0.00134 -0.00123

Cl1 moved by -0.00357 0.00000 0.01457
Cl1 -0.02892 -0.00102 -0.07619
Cl2 0.00051 -0.00011 0.00019
Cl3 0.00078 0.00023 -0.00018
Cl4 -0.00041 0.00011 0.00016
Cl5 -0.00027 0.00053 -0.00042
Cl6 0.00217 0.00074 -0.00058
Cl7 -0.00027 -0.00064 -0.00068
Cl8 0.00005 0.00008 -0.00052
Cl9 0.00032 -0.00043 0.00041
Cl10 0.00000 -0.00002 -0.00046
Cl11 -0.00063 0.00069 0.00063
Cl12 0.00229 -0.00078 -0.00093
Cl13 0.00254 -0.00655 0.00690
Cl14 -0.00045 0.00041 0.00112
Cl15 -0.00159 0.00017 0.00003
Cl16 0.00124 0.00629 0.00619
Cl17 -0.00084 -0.00216 -0.00146
Cl18 -0.00142 -0.00018 0.00017
Cl19 -0.00023 -0.00006 0.00045
Cl20 0.00033 0.00234 -0.00115
Cl21 -0.00069 0.00023 0.00025
Cl22 0.00015 0.00010 -0.00015
Cl23 0.00797 -0.00019 0.00539
Cl24 -0.00021 -0.00009 0.00022
Cl25 0.00104 -0.00040 -0.00010
Cl26 0.00028 0.00003 0.00048
Cl27 0.00036 0.00056 0.00059
Cl28 -0.00220 0.00083 0.00084
Cl29 0.00108 0.00031 0.00004
Cl30 -0.00090 -0.00037 -0.00012
Cl31 -0.00187 -0.00074 0.00024
Cl32 0.00031 0.00001 0.00061
Cl33 -0.00069 0.00122 0.00118
Cl34 -0.00467 0.00333 -0.00179
Cl35 -0.00314 -0.00345 -0.00070
Cl36 0.00022 -0.00090 0.00278
Cl37 0.00106 -0.00039 0.00054
Cl38 0.00163 0.00251 0.00046
Cl39 0.00042 -0.00227 0.00020
Cl40 -0.00013 0.00014 0.00025
Cr1 0.00075 0.00080 -0.00207
Cr2 0.00061 -0.00167 -0.00085
Cr3 0.00121 0.00010 -0.00140
Cr4 0.01237 0.02035 0.02997
Cr5 -0.00063 -0.00010 0.00050
Cr6 0.01232 -0.01955 0.02964
Cr7 -0.00110 -0.00074 -0.00016
Cr8 0.00066 0.00108 -0.00088
Sn1 -0.00198 -0.00108 0.00103
Sn2 -0.00198 0.00104 0.00178
Sn3 0.00120 0.00122 -0.00056
Sn4 0.00137 -0.00158 -0.00191

Cl1 moved by 0.00357 0.00000 -0.01457
Cl1 0.02651 0.00056 0.07625
Cl2 0.00003 -0.00010 -0.00057
Cl3 0.00066 0.00020 -0.00022
Cl4 -0.00013 0.00009 0.00022
Cl5 -0.00034 0.00048 -0.00055
Cl6 0.00219 0.00079 -0.00082
Cl7 -0.00033 -0.00037 -0.00029
Cl8 -0.00021 -0.00002 -0.00050
Cl9 0.00028 -0.00059 0.00057
Cl10 -0.00018 -0.00004 -0.00056
Cl11 -0.00139 0.00008 -0.00054
Cl12 0.00208 -0.00076 -0.00047
Cl13 0.00020 0.00553 -0.00595
Cl14 -0.00004 -0.00004 0.00037
Cl15 -0.00115 0.00063 -0.00077
Cl16 -0.00076 -0.00643 -0.00745
Cl17 0.00109 0.00208 0.00085
Cl18 -0.00122 -0.00034 -0.00009
Cl19 -0.00003 0.00011 0.00017
Cl20 0.00230 -0.00179 0.00109
Cl21 -0.00075 0.00021 0.00015
Cl22 0.00039 0.00010 -0.00022
Cl23 -0.00639 -0.00024 -0.00574
Cl24 -0.00033 -0.00011 0.00015
Cl25 0.00096 -0.00039 -0.00001
Cl26 -0.00011 0.00002 0.00053
Cl27 0.00025 0.00045 0.00038
Cl28 -0.00216 0.00070 0.00055
Cl29 0.00093 0.00048 -0.00016
Cl30 -0.00110 -0.00042 0.00024
Cl31 -0.00249 -0.00080 0.00117
Cl32 -0.00015 -0.00007 0.00041
Cl33 0.00122 -0.00092 -0.00277
Cl34 0.00196 -0.00414 0.00106
Cl35 0.00267 0.00309 0.00220
Cl36 0.00256 0.00178 -0.00214
Cl37 0.00159 -0.00013 -0.00063
Cl38 -0.00188 -0.00255 0.00015
Cl39 -0.00304 0.00278 -0.00012
Cl40 0.00039 -0.00009 -0.00087
Cr1 0.00103 0.00001 0.00013
Cr2 -0.00063 -0.00165 0.00085
Cr3 0.00057 -0.00092 -0.00057
Cr4 -0.01198 -0.01654 -0.02998
Cr5 -0.00118 0.00092 0.00146
Cr6 -0.01194 0.01679 -0.02965
Cr7 -0.00073 -0.00007 0.00213
Cr8 -0.00068 0.00120 0.00089
Sn1 -0.00153 -0.00119 0.00179
Sn2 -0.00154 0.00124 0.00103
Sn3 0.00231 0.00107 -0.00227
Sn4 0.00216 -0.00068 -0.00090

Cl1 moved by 0.01382 -0.00583 -0.00001
Cl1 -0.07361 0.04791 -0.04441
Cl2 -0.00023 -0.00100 -0.00010
Cl3 0.00063 0.00051 -0.00017
Cl4 -0.00039 -0.00045 0.00021
Cl5 -0.00030 0.00063 -0.00052
Cl6 0.00220 0.00076 -0.00062
Cl7 -0.00017 -0.00057 -0.00059
Cl8 -0.00007 0.00002 -0.00050
Cl9 0.00032 -0.00042 0.00042
Cl10 0.00009 0.00001 -0.00043
Cl11 -0.00062 0.00081 0.00061
Cl12 0.00224 -0.00075 -0.00076
Cl13 -0.00110 0.00080 0.00060
Cl14 -0.00046 0.00025 0.00104
Cl15 -0.00161 0.00042 -0.00026
Cl16 -0.00168 -0.00460 -0.00546
Cl17 -0.00202 -0.00593 -0.00056
Cl18 -0.00153 -0.00031 0.00019
Cl19 -0.00014 0.00010 0.00009
Cl20 0.00012 -0.00217 -0.00156
Cl21 -0.00074 0.00048 0.00023
Cl22 -0.00006 -0.00040 -0.00038
Cl23 0.00736 0.00205 0.00834
Cl24 -0.00038 -0.00064 0.00003
Cl25 0.00100 -0.00034 -0.00004
Cl26 0.00062 0.00014 0.00058
Cl27 0.00039 0.00061 0.00064
Cl28 -0.00223 0.00086 0.00085
Cl29 0.00110 0.00033 0.00004
Cl30 -0.00083 -0.00043 0.00004
Cl31 -0.00122 -0.00119 0.00032
Cl32 0.00025 0.00006 0.00060
Cl33 -0.00009 -0.00009 -0.00133
Cl34 0.00616 -0.00727 -0.00161
Cl35 0.00302 0.00347 0.00130
Cl36 0.00052 0.00025 0.00074
Cl37 0.00126 -0.00033 -0.00014
Cl38 -0.00232 0.00078 0.00024
Cl39 -0.00108 -0.00426 0.00496
Cl40 -0.00025 0.00014 0.00020
Cr1 0.00306 0.00081 -0.00275
Cr2 0.00056 -0.00213 -0.00046
Cr3 0.00247 0.00060 -0.00130
Cr4 0.02286 0.00591 0.01104
Cr5 0.00006 0.00135 0.00254
Cr6 0.03785 -0.03804 0.02704
Cr7 0.00057 0.00150 0.00163
Cr8 0.00076 0.00067 -0.00047
Sn1 -0.00214 -0.00117 0.00100
Sn2 -0.00198 0.00094 0.00152
Sn3 0.00024 0.00119 -0.00079
Sn4 0.00153 -0.00186 -0.00181

Cl1 moved by -0.01382 0.00583 0.00001
Cl1 0.07076 -0.04586 0.04292
Cl2 0.00077 0.00079 -0.00027
Cl3 0.00081 -0.00007 -0.00022
Cl4 -0.00014 0.00065 0.00017
Cl5 -0.00031 0.00038 -0.00045
Cl6 0.00216 0.00078 -0.00078
Cl7 -0.00044 -0.00044 -0.00038
Cl8 -0.00011 0.00003 -0.00052
Cl9 0.00028 -0.00059 0.00055
Cl10 -0.00026 -0.00006 -0.00059
Cl11 -0.00140 -0.00003 -0.00052
Cl12 0.00212 -0.00078 -0.00064
Cl13 0.00381 -0.00154 0.00008
Cl14 -0.00003 0.00011 0.00046
Cl15 -0.00112 0.00039 -0.00047
Cl16 0.00221 0.00425 0.00400
Cl17 0.00233 0.00594 -0.00006
Cl18 -0.00111 -0.00021 -0.00010
Cl19 -0.00011 -0.00005 0.00054
Cl20 0.00251 0.00270 0.00146
Cl21 -0.00070 -0.00004 0.00018
Cl22 0.00060 0.00060 0.00000
Cl23 -0.00583 -0.00247 -0.00854
Cl24 -0.00015 0.00043 0.00034
Cl25 0.00100 -0.00045 -0.00007
Cl26 -0.00045 -0.00008 0.00044
Cl27 0.00021 0.00041 0.00033
Cl28 -0.00213 0.00067 0.00055
Cl29 0.00091 0.00046 -0.00016
Cl30 -0.00118 -0.00036 0.00008
Cl31 -0.00318 -0.00032 0.00109
Cl32 -0.00009 -0.00012 0.00042
Cl33 0.00058 0.00045 -0.00016
Cl34 -0.00859 0.00621 0.00085
Cl35 -0.00345 -0.00377 0.00020
Cl36 0.00221 0.00054 0.00003
Cl37 0.00138 -0.00019 0.00005
Cl38 0.00205 -0.00085 0.00035
Cl39 -0.00156 0.00472 -0.00480
Cl40 0.00051 -0.00009 -0.00082
Cr1 -0.00125 0.00002 0.00077
Cr2 -0.00057 -0.00118 0.00045
Cr3 -0.00069 -0.00139 -0.00067
Cr4 -0.02315 -0.00264 -0.01109
Cr5 -0.00185 -0.00055 -0.00058
Cr6 -0.03659 0.03341 -0.02527
Cr7 -0.00239 -0.00233 0.00034
Cr8 -0.00076 0.00160 0.00046
Sn1 -0.00137 -0.00111 0.00182
Sn2 -0.00152 0.00135 0.00129
Sn3 0.00329 0.00108 -0.00205
Sn4 0.00200 -0.00040 -0.00099

Cl2 moved by 0.00000 0.01500 0.00000
Cl1 -0.00072 0.00209 0.00020
Cl2 0.00351 -0.11997 0.00252
Cl3 0.00072 0.00163 -0.00019
Cl4 -0.00027 -0.00573 0.00023
Cl5 -0.00053 0.00071 -0.00065
Cl6 0.00235 0.00080 -0.00071
Cl7 -0.00012 -0.00043 -0.00043
Cl8 -0.00040 0.00015 -0.00054
Cl9 0.00021 -0.00044 0.00045
Cl10 0.00025 0.00008 -0.00038
Cl11 -0.00117 0.00033 0.00003
Cl12 0.00198 -0.00070 -0.00052
Cl13 -0.00167 0.00447 -0.00615
Cl14 -0.00155 0.01139 0.00242
Cl15 -0.00006 0.01061 -0.00195
Cl16 0.00341 0.00437 0.00556
Cl17 0.00018 -0.00012 -0.00005
Cl18 -0.00064 0.00040 -0.00133
Cl19 -0.00082 0.00065 0.00163
Cl20 0.00126 0.00014 -0.00031
Cl21 -0.00072 0.00150 0.00020
Cl22 0.00027 -0.00053 -0.00018
Cl23 0.00071 0.00118 -0.00021
Cl24 -0.00026 -0.00082 0.00019
Cl25 0.00089 -0.00037 -0.00006
Cl26 0.00039 0.00011 0.00057
Cl27 0.00095 0.00098 0.00063
Cl28 -0.00250 0.00084 0.00098
Cl29 0.00116 0.00057 -0.00008
Cl30 -0.00073 -0.00015 0.00000
Cl31 -0.00188 -0.00073 0.00070
Cl32 -0.00173 0.00055 -0.00025
Cl33 -0.00006 0.00014 -0.00029
Cl34 -0.00095 -0.00049 -0.00114
Cl35 -0.00068 -0.00025 0.00147
Cl36 0.00165 0.00035 -0.00009
Cl37 0.00576 0.00293 -0.00211
Cl38 -0.00075 0.00408 0.00656
Cl39 -0.00056 0.00411 -0.00584
Cl40 -0.00470 0.00341 0.00175
Cr1 -0.01863 0.04299 -0.02201
Cr2 0.00091 -0.00417 -0.00249
Cr3 0.00062 0.00075 -0.00100
Cr4 0.00096 -0.00132 -0.00299
Cr5 -0.00061 0.00158 0.00100
Cr6 -0.00098 -0.00403 0.00319
Cr7 0.01676 0.03896 0.01992
Cr8 -0.00085 -0.00140 0.00248
Sn1 -0.00271 -0.00177 0.00107
Sn2 -0.00103 0.00089 0.00132
Sn3 0.00059 0.00082 -0.00144
Sn4 0.00279 -0.00115 -0.00166

Cl2 moved by 0.00000 -0.01500 0.00000
Cl1 -0.00072 -0.00253 0.00021
Cl2 0.00047 0.11967 0.00068
Cl3 0.00072 -0.00119 -0.00021
Cl4 -0.00014 0.00594 0.00028
Cl5 -0.00007 0.00030 -0.00033
Cl6 0.00201 0.00073 -0.00069
Cl7 -0.00048 -0.00058 -0.00054
Cl8 0.00023 -0.00009 -0.00048
Cl9 0.00039 -0.00057 0.00052
Cl10 -0.00042 -0.00014 -0.00064
Cl11 -0.00083 0.00046 0.00008
Cl12 0.00238 -0.00083 -0.00088
Cl13 0.00436 -0.00523 0.00679
Cl14 0.00100 -0.01058 -0.00092
Cl15 -0.00274 -0.01023 0.00121
Cl16 -0.00296 -0.00478 -0.00716
Cl17 0.00007 0.00007 -0.00058
Cl18 -0.00200 -0.00093 0.00144
Cl19 0.00056 -0.00059 -0.00098
Cl20 0.00138 0.00038 0.00023
Cl21 -0.00072 -0.00107 0.00021
Cl22 0.00026 0.00074 -0.00019
Cl23 0.00073 -0.00162 -0.00019
Cl24 -0.00027 0.00062 0.00018
Cl25 0.00111 -0.00042 -0.00005
Cl26 -0.00022 -0.00005 0.00044
Cl27 -0.00034 0.00002 0.00034
Cl28 -0.00187 0.00070 0.00042
Cl29 0.00085 0.00021 -0.00004
Cl30 -0.00127 -0.00064 0.00012
Cl31 -0.00248 -0.00080 0.00070
Cl32 0.00190 -0.00061 0.00129
Cl33 0.00056 0.00022 -0.00120
Cl34 -0.00180 -0.00032 0.00039
Cl35 0.00018 -0.00010 0.00003
Cl36 0.00110 0.00045 0.00084
Cl37 -0.00318 -0.00345 0.00204
Cl38 0.00052 -0.00414 -0.00602
Cl39 -0.00205 -0.00358 0.00585
Cl40 0.00490 -0.00336 -0.00236
Cr1 0.01878 -0.03977 0.01829
Cr2 -0.00091 0.00088 0.00248
Cr3 0.00118 -0.00158 -0.00095
Cr4 -0.00098 0.00464 0.00300
Cr5 -0.00120 -0.00076 0.00097
Cr6 0.00096 0.00177 -0.00317
Cr7 -0.02021 -0.04211 -0.01967
Cr8 0.00085 0.00364 -0.00249
Sn1 -0.00080 -0.00049 0.00175
Sn2 -0.00248 0.00139 0.00150
Sn3 0.00294 0.00145 -0.00138
Sn4 0.00075 -0.00113 -0.00116

Cl2 moved by -0.00357 0.00000 0.01457
Cl1 -0.00049 -0.00018 0.00058
Cl2 -0.02785 0.00043 -0.07663
Cl3 0.00077 0.00022 -0.00018
Cl4 0.00702 0.00009 0.00600
Cl5 -0.00008 0.00024 -0.00020
Cl6 0.00212 0.00079 -0.00062
Cl7 -0.00022 -0.00054 -0.00057
Cl8 0.00011 0.00001 -0.00046
Cl9 0.00034 -0.00060 0.00060
Cl10 0.00005 0.00005 -0.00045
Cl11 -0.00082 0.00056 0.00021
Cl12 0.00225 -0.00079 -0.00072
Cl13 0.00307 -0.00299 0.00056
Cl14 -0.00125 0.00226 -0.00042
Cl15 -0.00234 -0.00151 -0.00155
Cl16 0.00202 0.00235 -0.00050
Cl17 -0.00009 -0.00026 0.00010
Cl18 -0.00240 -0.00154 0.00237
Cl19 -0.00123 0.00125 0.00255
Cl20 0.00110 0.00050 0.00037
Cl21 -0.00084 0.00022 0.00023
Cl22 0.00031 0.00010 -0.00011
Cl23 0.00059 -0.00021 -0.00021
Cl24 -0.00019 -0.00010 0.00022
Cl25 0.00104 -0.00038 -0.00001
Cl26 0.00018 0.00002 0.00048
Cl27 0.00037 0.00079 0.00070
Cl28 -0.00199 0.00074 0.00066
Cl29 0.00098 0.00053 -0.00007
Cl30 -0.00084 -0.00046 0.00007
Cl31 -0.00209 -0.00078 0.00071
Cl32 0.00153 -0.00037 0.00090
Cl33 0.00017 0.00008 -0.00062
Cl34 -0.00163 -0.00026 0.00021
Cl35 -0.00053 -0.00032 0.00132
Cl36 0.00128 0.00049 0.00051
Cl37 -0.00170 -0.00373 -0.00158
Cl38 0.00095 0.00623 0.00706
Cl39 -0.00031 -0.00541 0.00604
Cl40 -0.00307 0.00369 -0.00188
Cr1 0.01302 -0.01818 0.02919
Cr2 0.00028 -0.00216 -0.00041
Cr3 0.00154 -0.00044 -0.00193
Cr4 -0.00016 0.00128 -0.00116
Cr5 -0.00028 0.00043 0.00005
Cr6 -0.00011 -0.00083 -0.00117
Cr7 0.01128 0.01754 0.03106
Cr8 0.00029 0.00162 -0.00039
Sn1 -0.00203 -0.00186 0.00101
Sn2 -0.00207 0.00126 0.00120
Sn3 0.00134 0.00129 -0.00134
Sn4 0.00063 -0.00119 -0.00179

Cl2 moved by 0.00357 0.00000 -0.01457
Cl1 -0.00096 -0.00026 -0.00018
Cl2 0.02937 -0.00063 0.07662
Cl3 0.00066 0.00021 -0.00022
Cl4 -0.00770 0.00011 -0.00568
Cl5 -0.00051 0.00076 -0.00077
Cl6 0.00224 0.00074 -0.00078
Cl7 -0.00038 -0.00047 -0.00041
Cl8 -0.00028 0.00005 -0.00056
Cl9 0.00027 -0.00041 0.00038
Cl10 -0.00022 -0.00010 -0.00057
Cl11 -0.00118 0.00023 -0.00009
Cl12 0.00211 -0.00075 -0.00068
Cl13 -0.00035 0.00219 0.00019
Cl14 0.00076 -0.00192 0.00189
Cl15 -0.00039 0.00234 0.00080
Cl16 -0.00154 -0.00272 -0.00098
Cl17 0.00034 0.00021 -0.00072
Cl18 -0.00027 0.00095 -0.00219
Cl19 0.00094 -0.00113 -0.00183
Cl20 0.00153 0.00002 -0.00044
Cl21 -0.00061 0.00021 0.00017
Cl22 0.00023 0.00010 -0.00026
Cl23 0.00085 -0.00023 -0.00019
Cl24 -0.00035 -0.00010 0.00015
Cl25 0.00096 -0.00041 -0.00010
Cl26 -0.00001 0.00004 0.00053
Cl27 0.00023 0.00022 0.00027
Cl28 -0.00237 0.00079 0.00074
Cl29 0.00103 0.00026 -0.00004
Cl30 -0.00116 -0.00033 0.00004
Cl31 -0.00227 -0.00075 0.00069
Cl32 -0.00134 0.00032 0.00012
Cl33 0.00033 0.00028 -0.00088
Cl34 -0.00112 -0.00054 -0.00095
Cl35 0.00004 -0.00004 0.00018
Cl36 0.00145 0.00031 0.00024
Cl37 0.00432 0.00320 0.00148
Cl38 -0.00120 -0.00651 -0.00667
Cl39 -0.00232 0.00613 -0.00616
Cl40 0.00331 -0.00363 0.00124
Cr1 -0.01162 0.01953 -0.03115
Cr2 -0.00027 -0.00116 0.00041
Cr3 0.00027 -0.00039 -0.00005
Cr4 0.00019 0.00203 0.00114
Cr5 -0.00151 0.00039 0.00190
Cr6 0.00013 -0.00143 0.00116
Cr7 -0.01347 -0.01886 -0.02910
Cr8 -0.00028 0.00065 0.00040
Sn1 -0.00149 -0.00042 0.00182
Sn2 -0.00145 0.00103 0.00161
Sn3 0.00218 0.00098 -0.00148
Sn4 0.00286 -0.00109 -0.00104

Cl2 moved by 0.01382 -0.00583 -0.00001
Cl1 -0.00124 -0.00114 0.00030
Cl2 -0.07295 0.04669 -0.04472
Cl3 0.00060 -0.00031 -0.00037
Cl4 0.00632 0.00231 0.00870
Cl5 0.00001 0.00019 -0.00020
Cl6 0.00211 0.00078 -0.00070
Cl7 -0.00027 -0.00051 -0.00050
Cl8 0.00026 -0.00004 -0.00045
Cl9 0.00039 -0.00063 0.00061
Cl10 0.00004 0.00003 -0.00044
Cl11 -0.00078 0.00053 0.00013
Cl12 0.00230 -0.00078 -0.00078
Cl13 0.00153 -0.00483 0.00518
Cl14 -0.00144 -0.00223 -0.00073
Cl15 -0.00348 -0.00526 -0.00067
Cl16 -0.00188 0.00072 -0.00074
Cl17 -0.00013 -0.00001 -0.00022
Cl18 -0.00217 -0.00046 0.00044
Cl19 -0.00046 -0.00025 -0.00032
Cl20 0.00112 0.00035 0.00028
Cl21 -0.00106 -0.00026 0.00000
Cl22 0.00026 0.00034 -0.00015
Cl23 0.00061 -0.00076 -0.00017
Cl24 -0.00034 0.00018 0.00024
Cl25 0.00111 -0.00039 -0.00001
Cl26 0.00009 0.00000 0.00051
Cl27 0.00077 0.00097 0.00067
Cl28 -0.00178 0.00071 0.00038
Cl29 0.00093 0.00044 -0.00006
Cl30 -0.00097 -0.00055 0.00013
Cl31 -0.00223 -0.00079 0.00076
Cl32 0.00294 -0.00119 0.00199
Cl33 0.00027 0.00025 -0.00095
Cl34 -0.00174 -0.00026 0.00015
Cl35 -0.00030 -0.00025 0.00068
Cl36 0.00118 0.00036 0.00052
Cl37 0.00462 0.00350 0.00047
Cl38 -0.00213 -0.00449 -0.00449
Cl39 -0.00369 0.00139 0.00027
Cl40 0.00730 -0.00660 -0.00137
Cr1 0.03721 -0.03483 0.02474
Cr2 0.00092 -0.00075 0.00160
Cr3 0.00163 -0.00085 -0.00147
Cr4 0.00147 0.00361 0.00060
Cr5 -0.00039 -0.00005 0.00046
Cr6 0.00210 -0.00076 -0.00179
Cr7 0.02197 0.00389 0.01227
Cr8 0.00153 0.00213 -0.00029
Sn1 -0.00173 -0.00156 0.00114
Sn2 -0.00247 0.00136 0.00125
Sn3 0.00170 0.00130 -0.00154
Sn4 0.00034 -0.00123 -0.00134

Cl2 moved by -0.01382 0.00583 0.00001
Cl1 -0.00021 0.00070 0.00010
Cl2 0.07475 -0.04933 0.04618
Cl3 0.00084 0.00075 -0.00004
Cl4 -0.00695 -0.00212 -0.00852
Cl5 -0.00061 0.00081 -0.00076
Cl6 0.00225 0.00076 -0.00070
Cl7 -0.00033 -0.00050 -0.00048
Cl8 -0.00042 0.00010 -0.00057
Cl9 0.00021 -0.00038 0.00037
Cl10 -0.00020 -0.00008 -0.00057
Cl11 -0.00121 0.00026 -0.00002
Cl12 0.00206 -0.00075 -0.00062
Cl13 0.00121 0.00409 -0.00452
Cl14 0.00095 0.00258 0.00224
Cl15 0.00069 0.00601 -0.00006
Cl16 0.00239 -0.00106 -0.00073
Cl17 0.00038 -0.00004 -0.00040
Cl18 -0.00047 -0.00005 -0.00038
Cl19 0.00022 0.00031 0.00095
Cl20 0.00152 0.00017 -0.00036
Cl21 -0.00038 0.00070 0.00040
Cl22 0.00027 -0.00014 -0.00023
Cl23 0.00083 0.00033 -0.00023
Cl24 -0.00020 -0.00038 0.00013
Cl25 0.00089 -0.00040 -0.00010
Cl26 0.00008 0.00005 0.00050
Cl27 -0.00014 0.00006 0.00031
Cl28 -0.00257 0.00083 0.00102
Cl29 0.00108 0.00035 -0.00006
Cl30 -0.00104 -0.00023 -0.00001
Cl31 -0.00213 -0.00074 0.00064
Cl32 -0.00267 0.00108 -0.00089
Cl33 0.00023 0.00011 -0.00055
Cl34 -0.00100 -0.00055 -0.00089
Cl35 -0.00020 -0.00011 0.00082
Cl36 0.00156 0.00044 0.00023
Cl37 -0.00205 -0.00408 -0.00055
Cl38 0.00183 0.00442 0.00508
Cl39 0.00108 -0.00094 -0.00013
Cl40 -0.00734 0.00690 0.00076
Cr1 -0.03660 0.03800 -0.02846
Cr2 -0.00093 -0.00254 -0.00160
Cr3 0.00017 0.00003 -0.00049
Cr4 -0.00144 -0.00029 -0.00062
Cr5 -0.00141 0.00087 0.00151
Cr6 -0.00211 -0.00151 0.00181
Cr7 -0.02349 -0.00467 -0.01025
Cr8 -0.00152 0.00010 0.00030
Sn1 -0.00180 -0.00073 0.00167
Sn2 -0.00105 0.00092 0.00157
Sn3 0.00181 0.00097 -0.00128
Sn4 0.00315 -0.00106 -0.00148

Cl5 moved by 0.00000 0.01500 0.00000
Cl1 -0.00063 -0.00033 0.00026
Cl2 0.00001 0.00010 -0.00052
Cl3 0.00080 0.00019 -0.00010
Cl4 -0.00037 0.00017 0.00006
Cl5 0.01818 -0.14180 0.10117
Cl6 0.00224 0.00155 -0.00057
Cl7 -0.00033 -0.00024 -0.00038
Cl8 0.00066 -0.00045 -0.00138
Cl9 -0.00011 -0.00109 0.00135
Cl10 -0.00028 0.00235 0.00056
Cl11 0.00008 0.01109 -0.00211
Cl12 0.00261 -0.00107 -0.00117
Cl13 0.00136 -0.00026 0.00017
Cl14 -0.00019 0.00018 0.00073
Cl15 -0.00165 0.00046 -0.00043
Cl16 0.00027 -0.00023 -0.00087
Cl17 0.00012 -0.00001 -0.00030
Cl18 -0.00147 -0.00013 0.00026
Cl19 -0.00021 -0.00014 0.00053
Cl20 0.00108 -0.00025 0.00000
Cl21 -0.00063 0.00017 0.00036
Cl22 0.00024 0.00018 -0.00016
Cl23 0.00069 -0.00039 -0.00027
Cl24 -0.00096 0.00038 -0.00028
Cl25 0.00173 -0.00059 -0.00086
Cl26 -0.00003 0.00011 0.00046
Cl27 0.00038 0.00135 0.00086
Cl28 -0.00108 0.00064 -0.00321
Cl29 0.00128 0.00094 0.00067
Cl30 -0.00114 -0.00015 -0.00002
Cl31 -0.00232 -0.00083 0.00084
Cl32 -0.00381 0.00182 -0.00327
Cl33 0.00054 0.00004 -0.00058
Cl34 -0.00144 -0.00050 -0.00043
Cl35 -0.00023 -0.00008 0.00065
Cl36 0.00144 0.00059 0.00051
Cl37 0.00126 -0.00024 -0.00005
Cl38 -0.00012 -0.00009 0.00023
Cl39 -0.00129 0.00031 -0.00013
Cl40 0.00024 0.00011 -0.00037
Cr1 0.00097 -0.00001 -0.00045
Cr2 -0.00035 -0.00158 -0.00017
Cr3 0.00126 -0.00138 -0.00110
Cr4 -0.00013 0.00157 0.00022
Cr5 -0.00007 0.00115 0.00049
Cr6 0.00005 -0.00034 0.00050
Cr7 -0.00057 -0.00044 0.00137
Cr8 -0.00001 0.00110 -0.00017
Sn1 -0.00267 -0.00519 -0.00053
Sn2 -0.00471 0.00385 0.00354
Sn3 0.00214 0.00049 -0.00143
Sn4 -0.01284 0.12690 -0.09451

Cl5 moved by 0.00000 -0.01500 0.00000
Cl1 -0.00081 -0.00011 0.00015
Cl2 0.00052 -0.00031 0.00014
Cl3 0.00064 0.00024 -0.00031
Cl4 -0.00016 0.00004 0.00032
Cl5 -0.01784 0.13688 -0.09604
Cl6 0.00210 -0.00003 -0.00084
Cl7 -0.00027 -0.00077 -0.00059
Cl8 -0.00082 0.00052 0.00034
Cl9 0.00071 0.00009 -0.00038
Cl10 0.00013 -0.00246 -0.00163
Cl11 -0.00203 -0.00996 0.00219
Cl12 0.00175 -0.00047 -0.00023
Cl13 0.00140 -0.00054 0.00057
Cl14 -0.00031 0.00017 0.00077
Cl15 -0.00111 0.00035 -0.00031
Cl16 0.00023 -0.00012 -0.00063
Cl17 0.00014 -0.00004 -0.00033
Cl18 -0.00116 -0.00039 -0.00018
Cl19 -0.00005 0.00019 0.00010
Cl20 0.00154 0.00076 -0.00009
Cl21 -0.00081 0.00027 0.00004
Cl22 0.00030 0.00003 -0.00021
Cl23 0.00075 -0.00005 -0.00014
Cl24 0.00044 -0.00058 0.00065
Cl25 0.00026 -0.00019 0.00075
Cl26 0.00019 -0.00006 0.00055
Cl27 0.00022 -0.00034 0.00011
Cl28 -0.00326 0.00087 0.00456
Cl29 0.00072 -0.00014 -0.00080
Cl30 -0.00087 -0.00065 0.00014
Cl31 -0.00204 -0.00070 0.00056
Cl32 0.00389 -0.00187 0.00422
Cl33 -0.00005 0.00031 -0.00092
Cl34 -0.00132 -0.00031 -0.00032
Cl35 -0.00026 -0.00026 0.00085
Cl36 0.00132 0.00022 0.00024
Cl37 0.00138 -0.00028 -0.00004
Cl38 -0.00014 0.00004 0.00040
Cl39 -0.00134 0.00021 0.00022
Cl40 0.00002 -0.00006 -0.00026
Cr1 0.00084 0.00084 -0.00151
Cr2 0.00036 -0.00174 0.00016
Cr3 0.00054 0.00055 -0.00086
Cr4 0.00014 0.00176 -0.00022
Cr5 -0.00173 -0.00034 0.00146
Cr6 -0.00004 -0.00191 -0.00050
Cr7 -0.00124 -0.00039 0.00059
Cr8 0.00000 0.00116 0.00017
Sn1 -0.00081 0.00293 0.00340
Sn2 0.00116 -0.00162 -0.00068
Sn3 0.00138 0.00180 -0.00140
Sn4 0.01542 -0.12350 0.08574

Cl5 moved by -0.00357 0.00000 0.01457
Cl1 -0.00074 -0.00016 0.00026
Cl2 0.00044 -0.00020 0.00008
Cl3 0.00062 0.00017 -0.00031
Cl4 -0.00017 0.00009 0.00032
Cl5 -0.00815 0.09009 -0.08581
Cl6 0.00223 0.00051 -0.00122
Cl7 -0.00027 -0.00062 -0.00037
Cl8 -0.00051 -0.00003 0.00235
Cl9 -0.00133 0.00044 0.00195
Cl10 -0.00055 0.00051 -0.00064
Cl11 -0.00060 -0.00053 -0.00184
Cl12 0.00161 -0.00062 0.00025
Cl13 0.00138 -0.00057 0.00061
Cl14 -0.00026 0.00018 0.00075
Cl15 -0.00122 0.00032 -0.00035
Cl16 0.00021 -0.00009 -0.00059
Cl17 0.00019 -0.00007 -0.00033
Cl18 -0.00120 -0.00042 -0.00020
Cl19 -0.00004 0.00019 0.00005
Cl20 0.00211 0.00077 0.00037
Cl21 -0.00085 0.00017 -0.00003
Cl22 0.00025 0.00009 -0.00029
Cl23 0.00081 -0.00009 -0.00009
Cl24 -0.00020 -0.00008 0.00040
Cl25 0.00023 -0.00067 0.00084
Cl26 0.00022 0.00000 0.00070
Cl27 0.00022 0.00016 0.00016
Cl28 -0.00480 -0.00481 0.00941
Cl29 0.00105 0.00099 -0.00014
Cl30 -0.00077 -0.00082 0.00035
Cl31 -0.00225 -0.00078 0.00097
Cl32 0.00328 -0.00281 0.00096
Cl33 -0.00007 0.00036 -0.00097
Cl34 -0.00135 -0.00036 -0.00037
Cl35 -0.00031 -0.00017 0.00080
Cl36 0.00141 0.00029 0.00020
Cl37 0.00132 -0.00027 -0.00004
Cl38 -0.00014 0.00008 0.00047
Cl39 -0.00136 0.00015 0.00033
Cl40 -0.00012 -0.00012 -0.00022
Cr1 0.00103 0.00070 -0.00175
Cr2 0.00039 -0.00163 0.00049
Cr3 0.00067 0.00002 -0.00066
Cr4 0.00003 0.00161 -0.00043
Cr5 -0.00153 -0.00013 0.00170
Cr6 -0.00018 -0.00169 -0.00066
Cr7 -0.00109 -0.00044 0.00052
Cr8 -0.00003 0.00134 0.00046
Sn1 -0.00133 -0.00091 0.00350
Sn2 0.00101 0.00109 -0.00290
Sn3 0.00143 0.00171 -0.00235
Sn4 0.00925 -0.08295 0.07335

Cl5 moved by 0.00357 0.00000 -0.01457
Cl1 -0.00070 -0.00028 0.00015
Cl2 0.00009 0.00000 -0.00046
Cl3 0.00081 0.00026 -0.00010
Cl4 -0.00036 0.00012 0.00007
Cl5 0.00832 -0.09280 0.08640
Cl6 0.00214 0.00102 -0.00018
Cl7 -0.00033 -0.00039 -0.00060
Cl8 0.00033 0.00009 -0.00326
Cl9 0.00189 -0.00142 -0.00096
Cl10 0.00040 -0.00057 -0.00036
Cl11 -0.00141 0.00129 0.00198
Cl12 0.00275 -0.00092 -0.00164
Cl13 0.00138 -0.00024 0.00013
Cl14 -0.00024 0.00017 0.00075
Cl15 -0.00154 0.00048 -0.00039
Cl16 0.00029 -0.00026 -0.00091
Cl17 0.00007 0.00002 -0.00030
Cl18 -0.00143 -0.00011 0.00028
Cl19 -0.00021 -0.00014 0.00057
Cl20 0.00053 -0.00024 -0.00045
Cl21 -0.00059 0.00027 0.00044
Cl22 0.00028 0.00011 -0.00008
Cl23 0.00063 -0.00035 -0.00032
Cl24 -0.00034 -0.00012 -0.00003
Cl25 0.00174 -0.00013 -0.00094
Cl26 -0.00006 0.00006 0.00032
Cl27 0.00038 0.00086 0.00082
Cl28 0.00054 0.00648 -0.00826
Cl29 0.00095 -0.00020 0.00002
Cl30 -0.00124 0.00003 -0.00023
Cl31 -0.00211 -0.00075 0.00043
Cl32 -0.00315 0.00276 0.00009
Cl33 0.00056 -0.00001 -0.00053
Cl34 -0.00141 -0.00045 -0.00038
Cl35 -0.00019 -0.00017 0.00070
Cl36 0.00134 0.00051 0.00055
Cl37 0.00131 -0.00025 -0.00005
Cl38 -0.00012 -0.00013 0.00016
Cl39 -0.00127 0.00037 -0.00023
Cl40 0.00038 0.00018 -0.00040
Cr1 0.00078 0.00013 -0.00021
Cr2 -0.00039 -0.00169 -0.00050
Cr3 0.00114 -0.00085 -0.00128
Cr4 -0.00002 0.00171 0.00043
Cr5 -0.00028 0.00095 0.00028
Cr6 0.00018 -0.00058 0.00066
Cr7 -0.00072 -0.00038 0.00142
Cr8 0.00003 0.00092 -0.00046
Sn1 -0.00222 -0.00139 -0.00070
Sn2 -0.00448 0.00118 0.00568
Sn3 0.00209 0.00056 -0.00047
Sn4 -0.00652 0.08430 -0.07764

Cl5 moved by 0.01382 -0.00583 -0.00001
Cl1 -0.00072 -0.00010 0.00023
Cl2 0.00058 -0.00039 0.00020
Cl3 0.00078 0.00040 -0.00021
Cl4 -0.00017 -0.00001 0.00028
Cl5 -0.02204 0.07077 -0.04964
Cl6 0.00207 0.00051 -0.00088
Cl7 -0.00033 -0.00058 -0.00051
Cl8 -0.00066 0.00038 -0.00040
Cl9 0.00139 -0.00064 -0.00113
Cl10 -0.00023 -0.00138 -0.00130
Cl11 -0.00314 -0.00183 0.00059
Cl12 0.00205 -0.00058 -0.00077
Cl13 0.00140 -0.00055 0.00054
Cl14 -0.00011 0.00013 0.00059
Cl15 -0.00104 0.00033 -0.00040
Cl16 0.00028 -0.00009 -0.00062
Cl17 0.00012 0.00000 -0.00035
Cl18 -0.00107 -0.00026 -0.00013
Cl19 0.00004 0.00005 0.00019
Cl20 0.00218 0.00075 0.00060
Cl21 -0.00069 0.00040 0.00018
Cl22 0.00038 -0.00009 -0.00009
Cl23 0.00078 -0.00004 -0.00011
Cl24 0.00074 -0.00090 0.00061
Cl25 0.00094 0.00011 -0.00007
Cl26 0.00003 -0.00003 0.00048
Cl27 0.00017 0.00010 0.00024
Cl28 -0.00354 0.00259 -0.00145
Cl29 0.00084 0.00054 -0.00023
Cl30 -0.00104 -0.00042 0.00005
Cl31 -0.00219 -0.00076 0.00068
Cl32 0.00438 -0.00560 0.00655
Cl33 0.00107 0.00012 -0.00114
Cl34 -0.00131 -0.00031 -0.00026
Cl35 -0.00020 -0.00029 0.00086
Cl36 0.00143 0.00032 0.00025
Cl37 0.00142 -0.00026 -0.00007
Cl38 -0.00010 0.00008 0.00042
Cl39 -0.00128 0.00020 0.00018
Cl40 0.00018 -0.00001 -0.00038
Cr1 0.00061 0.00100 -0.00125
Cr2 -0.00054 -0.00181 0.00062
Cr3 0.00049 0.00039 -0.00106
Cr4 -0.00004 0.00149 -0.00021
Cr5 -0.00200 0.00049 0.00076
Cr6 -0.00012 -0.00175 -0.00048
Cr7 -0.00135 -0.00042 0.00057
Cr8 -0.00043 0.00087 0.00015
Sn1 -0.00054 -0.00004 0.00267
Sn2 -0.00025 -0.00109 0.00204
Sn3 0.00192 0.00135 -0.00136
Sn4 0.01885 -0.06314 0.04397

Cl5 moved by -0.01382 0.00583 0.00001
Cl1 -0.00072 -0.00034 0.00018
Cl2 -0.00005 0.00019 -0.00058
Cl3 0.00066 0.00004 -0.00020
Cl4 -0.00036 0.00021 0.00010
Cl5 0.02075 -0.07068 0.04963
Cl6 0.00229 0.00103 -0.00052
Cl7 -0.00027 -0.00043 -0.00047
Cl8 0.00049 -0.00031 -0.00063
Cl9 -0.00082 -0.00035 0.00214
Cl10 0.00006 0.00129 0.00027
Cl11 0.00117 0.00260 -0.00047
Cl12 0.00231 -0.00096 -0.00063
Cl13 0.00136 -0.00026 0.00020
Cl14 -0.00039 0.00022 0.00091
Cl15 -0.00172 0.00047 -0.00034
Cl16 0.00022 -0.00026 -0.00088
Cl17 0.00014 -0.00006 -0.00028
Cl18 -0.00156 -0.00026 0.00021
Cl19 -0.00029 0.00000 0.00043
Cl20 0.00048 -0.00021 -0.00067
Cl21 -0.00075 0.00004 0.00022
Cl22 0.00015 0.00030 -0.00028
Cl23 0.00066 -0.00040 -0.00029
Cl24 -0.00122 0.00067 -0.00023
Cl25 0.00106 -0.00091 -0.00005
Cl26 0.00014 0.00009 0.00053
Cl27 0.00043 0.00091 0.00073
Cl28 -0.00084 -0.00108 0.00289
Cl29 0.00116 0.00026 0.00012
Cl30 -0.00096 -0.00037 0.00007
Cl31 -0.00217 -0.00078 0.00072
Cl32 -0.00433 0.00565 -0.00567
Cl33 -0.00056 0.00023 -0.00037
Cl34 -0.00145 -0.00049 -0.00049
Cl35 -0.00030 -0.00006 0.00064
Cl36 0.00132 0.00048 0.00050
Cl37 0.00121 -0.00026 -0.00002
Cl38 -0.00017 -0.00014 0.00021
Cl39 -0.00136 0.00032 -0.00009
Cl40 0.00008 0.00006 -0.00025
Cr1 0.00120 -0.00017 -0.00070
Cr2 0.00053 -0.00151 -0.00062
Cr3 0.00132 -0.00120 -0.00090
Cr4 0.00005 0.00183 0.00022
Cr5 0.00019 0.00033 0.00119
Cr6 0.00012 -0.00053 0.00048
Cr7 -0.00046 -0.00040 0.00138
Cr8 0.00043 0.00139 -0.00015
Sn1 -0.00295 -0.00225 0.00016
Sn2 -0.00327 0.00338 0.00083
Sn3 0.00159 0.00093 -0.00147
Sn4 -0.01457 0.06171 -0.04774

Cl6 moved by 0.00000 0.01500 0.00000
Cl1 -0.00075 -0.00026 0.00018
Cl2 0.00029 -0.00007 -0.00016
Cl3 0.00032 0.00040 -0.00028
Cl4 -0.00027 0.00014 0.00017
Cl5 -0.00025 0.00130 -0.00074
Cl6 -0.01534 -0.01527 0.02522
Cl7 -0.00038 -0.00080 -0.00066
Cl8 -0.00011 -0.00001 -0.00057
Cl9 0.00028 -0.00057 0.00047
Cl10 0.00167 -0.00207 -0.00136
Cl11 -0.00149 0.00192 0.00019
Cl12 0.00239 -0.00085 -0.00107
Cl13 0.00139 -0.00042 0.00037
Cl14 -0.00027 0.00005 0.00067
Cl15 -0.00141 0.00045 -0.00037
Cl16 0.00023 -0.00016 -0.00075
Cl17 0.00011 -0.00001 -0.00033
Cl18 -0.00132 -0.00026 0.00008
Cl19 0.00121 0.00021 0.00003
Cl20 0.00138 0.00023 -0.00014
Cl21 -0.00071 0.00015 0.00022
Cl22 0.00025 0.00017 -0.00017
Cl23 0.00063 -0.00025 -0.00029
Cl24 -0.00023 -0.00003 0.00022
Cl25 0.00063 -0.00019 0.00056
Cl26 0.00000 -0.00001 0.00067
Cl27 -0.00164 0.00041 0.00582
Cl28 -0.00222 0.00108 0.00087
Cl29 0.00274 0.00316 -0.00703
Cl30 -0.00108 -0.00039 0.00007
Cl31 -0.00218 -0.00069 0.00037
Cl32 -0.00001 0.00034 0.00054
Cl33 0.00024 0.00014 -0.00072
Cl34 -0.00135 -0.00040 -0.00041
Cl35 -0.00024 -0.00017 0.00075
Cl36 0.00145 0.00044 0.00046
Cl37 0.00140 -0.00025 -0.00012
Cl38 -0.00013 -0.00003 0.00030
Cl39 -0.00127 0.00021 0.00005
Cl40 0.00013 0.00001 -0.00033
Cr1 0.00074 0.00060 -0.00094
Cr2 -0.00002 -0.00141 -0.00018
Cr3 0.00083 -0.00051 -0.00106
Cr4 0.00010 0.00159 0.00010
Cr5 -0.00110 0.00030 0.00123
Cr6 0.00002 -0.00090 0.00011
Cr7 -0.00097 -0.00075 0.00109
Cr8 0.00004 0.00115 -0.00008
Sn1 0.01430 0.01308 -0.02212
Sn2 -0.00182 0.00151 0.00199
Sn3 0.00201 0.00147 -0.00124
Sn4 0.00176 -0.00375 -0.00167

Cl6 moved by 0.00000 -0.01500 0.00000
Cl1 -0.00069 -0.00018 0.00024
Cl2 0.00024 -0.00014 -0.00022
Cl3 0.00111 0.00004 -0.00013
Cl4 -0.00026 0.00007 0.00021
Cl5 -0.00035 -0.00028 -0.00024
Cl6 0.02019 0.01731 -0.02726
Cl7 -0.00022 -0.00021 -0.00031
Cl8 -0.00006 0.00007 -0.00045
Cl9 0.00032 -0.00044 0.00050
Cl10 -0.00187 0.00200 0.00037
Cl11 -0.00049 -0.00115 -0.00007
Cl12 0.00196 -0.00069 -0.00032
Cl13 0.00136 -0.00038 0.00038
Cl14 -0.00022 0.00030 0.00083
Cl15 -0.00134 0.00035 -0.00037
Cl16 0.00027 -0.00019 -0.00075
Cl17 0.00015 -0.00005 -0.00030
Cl18 -0.00132 -0.00026 0.00001
Cl19 -0.00148 -0.00014 0.00060
Cl20 0.00125 0.00030 0.00006
Cl21 -0.00073 0.00029 0.00019
Cl22 0.00028 0.00003 -0.00021
Cl23 0.00081 -0.00018 -0.00011
Cl24 -0.00030 -0.00018 0.00015
Cl25 0.00136 -0.00060 -0.00065
Cl26 0.00017 0.00007 0.00035
Cl27 0.00224 0.00063 -0.00486
Cl28 -0.00214 0.00046 0.00052
Cl29 -0.00072 -0.00235 0.00683
Cl30 -0.00093 -0.00040 0.00005
Cl31 -0.00218 -0.00085 0.00104
Cl32 0.00018 -0.00040 0.00048
Cl33 0.00026 0.00020 -0.00079
Cl34 -0.00141 -0.00040 -0.00034
Cl35 -0.00026 -0.00018 0.00075
Cl36 0.00130 0.00036 0.00029
Cl37 0.00124 -0.00027 0.00003
Cl38 -0.00013 -0.00002 0.00033
Cl39 -0.00136 0.00031 0.00004
Cl40 0.00013 0.00005 -0.00030
Cr1 0.00107 0.00022 -0.00101
Cr2 0.00002 -0.00192 0.00019
Cr3 0.00097 -0.00031 -0.00089
Cr4 -0.00010 0.00173 -0.00010
Cr5 -0.00070 0.00052 0.00072
Cr6 -0.00002 -0.00136 -0.00012
Cr7 -0.00083 -0.00008 0.00086
Cr8 -0.00004 0.00111 0.00008
Sn1 -0.01829 -0.01588 0.02562
Sn2 -0.00169 0.00078 0.00083
Sn3 0.00151 0.00081 -0.00161
Sn4 0.00176 0.00148 -0.00114

Cl6 moved by -0.00357 0.00000 0.01457
Cl1 -0.00064 -0.00021 0.00034
Cl2 0.00026 -0.00015 -0.00010
Cl3 0.00026 0.00068 -0.00086
Cl4 -0.00021 0.00004 0.00019
Cl5 -0.00041 0.00062 -0.00104
Cl6 0.11323 0.02938 -0.17165
Cl7 -0.00058 0.00006 0.00053
Cl8 0.00017 0.00016 -0.00019
Cl9 0.00036 -0.00033 0.00079
Cl10 -0.00547 -0.00115 0.00022
Cl11 -0.00117 0.00009 -0.00048
Cl12 0.00154 -0.00035 0.00063
Cl13 0.00139 -0.00044 0.00050
Cl14 0.00077 0.00003 0.00101
Cl15 -0.00128 0.00044 -0.00052
Cl16 0.00028 -0.00010 -0.00062
Cl17 0.00014 -0.00013 -0.00022
Cl18 -0.00143 -0.00030 0.00000
Cl19 -0.00265 0.00025 0.00078
Cl20 0.00110 0.00043 0.00042
Cl21 -0.00092 0.00050 -0.00010
Cl22 0.00024 -0.00012 -0.00023
Cl23 0.00087 -0.00018 -0.00002
Cl24 -0.00056 -0.00045 0.00003
Cl25 0.00138 0.00139 0.00127
Cl26 -0.00020 0.00000 0.00118
Cl27 -0.00329 0.00445 0.00894
Cl28 -0.00209 0.00059 0.00001
Cl29 -0.00066 -0.00524 0.00565
Cl30 -0.00126 -0.00062 0.00075
Cl31 -0.00274 -0.00109 0.00315
Cl32 0.00012 -0.00017 0.00004
Cl33 0.00011 0.00027 -0.00083
Cl34 -0.00143 -0.00034 -0.00017
Cl35 -0.00039 -0.00020 0.00083
Cl36 0.00105 0.00036 0.00027
Cl37 0.00100 0.00005 -0.00013
Cl38 -0.00012 0.00007 0.00044
Cl39 -0.00112 0.00004 0.00011
Cl40 0.00010 -0.00016 -0.00067
Cr1 0.00055 0.00050 -0.00085
Cr2 0.00090 -0.00221 0.00196
Cr3 0.00127 -0.00015 -0.00076
Cr4 -0.00011 0.00178 -0.00055
Cr5 0.00023 0.00067 -0.00031
Cr6 -0.00006 -0.00122 -0.00082
Cr7 -0.00084 -0.00038 0.00060
Cr8 0.00049 0.00013 0.00107
Sn1 -0.10183 -0.02725 0.15481
Sn2 -0.00203 -0.00048 -0.00091
Sn3 0.00371 0.00110 -0.00552
Sn4 0.00197 -0.00062 0.00106

Cl6 moved by 0.00357 0.00000 -0.01457
Cl1 -0.00080 -0.00023 0.00007
Cl2 0.00027 -0.00005 -0.00028
Cl3 0.00118 -0.00025 0.00045
Cl4 -0.00031 0.00017 0.00019
Cl5 -0.00019 0.00039 0.00007
Cl6 -0.11665 -0.03011 0.18021
Cl7 -0.00002 -0.00107 -0.00150
Cl8 -0.00032 -0.00009 -0.00083
Cl9 0.00025 -0.00067 0.00018
Cl10 0.00542 0.00111 -0.00122
Cl11 -0.00084 0.00072 0.00060
Cl12 0.00281 -0.00118 -0.00202
Cl13 0.00137 -0.00036 0.00025
Cl14 -0.00127 0.00033 0.00048
Cl15 -0.00148 0.00036 -0.00022
Cl16 0.00022 -0.00024 -0.00087
Cl17 0.00011 0.00008 -0.00041
Cl18 -0.00120 -0.00022 0.00009
Cl19 0.00238 -0.00019 -0.00017
Cl20 0.00154 0.00009 -0.00050
Cl21 -0.00052 -0.00006 0.00051
Cl22 0.00029 0.00032 -0.00014
Cl23 0.00057 -0.00026 -0.00039
Cl24 0.00003 0.00025 0.00034
Cl25 0.00063 -0.00214 -0.00135
Cl26 0.00037 0.00005 -0.00016
Cl27 0.00399 -0.00361 -0.00824
Cl28 -0.00227 0.00095 0.00140
Cl29 0.00269 0.00623 -0.00593
Cl30 -0.00074 -0.00017 -0.00063
Cl31 -0.00160 -0.00045 -0.00170
Cl32 0.00004 0.00011 0.00099
Cl33 0.00040 0.00008 -0.00067
Cl34 -0.00132 -0.00046 -0.00058
Cl35 -0.00011 -0.00015 0.00067
Cl36 0.00171 0.00044 0.00048
Cl37 0.00164 -0.00058 0.00005
Cl38 -0.00014 -0.00012 0.00019
Cl39 -0.00152 0.00049 -0.00002
Cl40 0.00016 0.00021 0.00005
Cr1 0.00125 0.00031 -0.00112
Cr2 -0.00093 -0.00112 -0.00195
Cr3 0.00054 -0.00066 -0.00119
Cr4 0.00011 0.00154 0.00055
Cr5 -0.00204 0.00015 0.00227
Cr6 0.00007 -0.00104 0.00082
Cr7 -0.00097 -0.00046 0.00135
Cr8 -0.00050 0.00214 -0.00108
Sn1 0.10587 0.02715 -0.16158
Sn2 -0.00150 0.00274 0.00373
Sn3 -0.00020 0.00118 0.00269
Sn4 0.00155 -0.00167 -0.00390

Cl6 moved by 0.01382 -0.00583 -0.00001
Cl1 -0.00071 -0.00026 0.00021
Cl2 0.00025 0.00004 -0.00026
Cl3 0.00157 -0.00046 0.00029
Cl4 -0.00019 0.00037 0.00030
Cl5 -0.00040 0.00026 -0.00037
Cl6 -0.06671 -0.00971 0.08066
Cl7 -0.00023 -0.00079 -0.00095
Cl8 -0.00028 -0.00002 -0.00063
Cl9 0.00024 -0.00061 0.00041
Cl10 0.00803 0.00272 -0.00509
Cl11 -0.00058 -0.00088 -0.00001
Cl12 0.00232 -0.00093 -0.00110
Cl13 0.00141 -0.00041 0.00050
Cl14 0.00121 0.00074 0.00179
Cl15 -0.00132 0.00035 -0.00037
Cl16 0.00027 -0.00017 -0.00077
Cl17 0.00016 -0.00008 -0.00028
Cl18 -0.00120 -0.00027 0.00001
Cl19 0.00291 0.00068 -0.00046
Cl20 0.00146 0.00023 -0.00023
Cl21 -0.00056 -0.00001 0.00034
Cl22 0.00032 0.00026 -0.00012
Cl23 0.00074 -0.00028 -0.00019
Cl24 -0.00001 0.00016 0.00042
Cl25 0.00076 -0.00124 -0.00071
Cl26 0.00012 0.00003 0.00006
Cl27 0.00012 -0.00046 -0.00437
Cl28 -0.00223 0.00068 0.00070
Cl29 -0.00128 0.00006 0.00155
Cl30 -0.00094 -0.00038 -0.00019
Cl31 -0.00189 -0.00080 0.00036
Cl32 -0.00026 -0.00011 0.00053
Cl33 0.00051 0.00016 -0.00088
Cl34 -0.00141 -0.00038 -0.00035
Cl35 -0.00014 -0.00022 0.00080
Cl36 0.00175 0.00045 0.00036
Cl37 0.00174 -0.00050 -0.00013
Cl38 -0.00007 -0.00004 0.00024
Cl39 -0.00142 0.00031 0.00011
Cl40 0.00029 0.00017 -0.00022
Cr1 0.00074 -0.00058 -0.00154
Cr2 -0.00138 -0.00158 -0.00015
Cr3 0.00045 -0.00049 -0.00130
Cr4 -0.00009 0.00177 0.00002
Cr5 -0.00151 0.00009 0.00156
Cr6 0.00000 -0.00110 0.00002
Cr7 -0.00125 -0.00055 0.00126
Cr8 -0.00069 0.00204 -0.00045
Sn1 0.05678 0.00868 -0.07274
Sn2 -0.00128 0.00185 0.00216
Sn3 0.00135 0.00129 0.00055
Sn4 0.00254 -0.00010 -0.00133

Cl6 moved by -0.01382 0.00583 0.00001
Cl1 -0.00073 -0.00018 0.00020
Cl2 0.00028 -0.00025 -0.00012
Cl3 -0.00017 0.00093 -0.00071
Cl4 -0.00034 -0.00017 0.00008
Cl5 -0.00020 0.00075 -0.00061
Cl6 0.07069 0.01039 -0.07987
Cl7 -0.00037 -0.00023 -0.00002
Cl8 0.00012 0.00008 -0.00039
Cl9 0.00036 -0.00040 0.00056
Cl10 -0.00800 -0.00270 0.00400
Cl11 -0.00139 0.00164 0.00013
Cl12 0.00204 -0.00060 -0.00029
Cl13 0.00135 -0.00039 0.00024
Cl14 -0.00173 -0.00040 -0.00032
Cl15 -0.00144 0.00045 -0.00037
Cl16 0.00023 -0.00018 -0.00073
Cl17 0.00009 0.00002 -0.00035
Cl18 -0.00143 -0.00025 0.00007
Cl19 -0.00327 -0.00066 0.00111
Cl20 0.00117 0.00029 0.00016
Cl21 -0.00089 0.00045 0.00007
Cl22 0.00021 -0.00006 -0.00026
Cl23 0.00070 -0.00016 -0.00022
Cl24 -0.00053 -0.00037 -0.00005
Cl25 0.00125 0.00047 0.00061
Cl26 0.00005 0.00003 0.00096
Cl27 0.00045 0.00146 0.00531
Cl28 -0.00213 0.00085 0.00070
Cl29 0.00328 0.00070 -0.00163
Cl30 -0.00107 -0.00041 0.00031
Cl31 -0.00245 -0.00073 0.00104
Cl32 0.00042 0.00005 0.00049
Cl33 -0.00001 0.00019 -0.00062
Cl34 -0.00135 -0.00042 -0.00040
Cl35 -0.00036 -0.00012 0.00070
Cl36 0.00100 0.00035 0.00039
Cl37 0.00089 -0.00002 0.00003
Cl38 -0.00019 -0.00001 0.00038
Cl39 -0.00121 0.00021 -0.00003
Cl40 -0.00002 -0.00012 -0.00041
Cr1 0.00107 0.00142 -0.00041
Cr2 0.00138 -0.00174 0.00015
Cr3 0.00135 -0.00032 -0.00066
Cr4 0.00010 0.00155 -0.00002
Cr5 -0.00029 0.00072 0.00038
Cr6 0.00000 -0.00117 -0.00002
Cr7 -0.00056 -0.00028 0.00070
Cr8 0.00069 0.00021 0.00046
Sn1 -0.05994 -0.01010 0.07346
Sn2 -0.00224 0.00041 0.00066
Sn3 0.00215 0.00099 -0.00337
Sn4 0.00098 -0.00219 -0.00149

Cl8 moved by 0.00000 0.01500 0.00000
Cl1 -0.00079 -0.00037 0.00024
Cl2 0.00024 0.00002 -0.00022
Cl3 0.00079 0.00017 -0.00014
Cl4 -0.00124 0.00068 -0.00040
Cl5 -0.00013 0.00002 -0.00050
Cl6 0.00211 0.00073 -0.00059
Cl7 0.00013 0.00187 -0.00092
Cl8 0.01919 -0.01442 0.00509
Cl9 -0.00505 0.00134 -0.00371
Cl10 -0.00007 -0.00003 -0.00052
Cl11 -0.00092 0.00033 -0.00001
Cl12 0.00012 -0.00281 -0.00005
Cl13 0.00235 0.00031 0.00105
Cl14 -0.00025 0.00020 0.00072
Cl15 -0.00138 0.00039 -0.00035
Cl16 0.00023 -0.00022 -0.00076
Cl17 0.00017 -0.00010 -0.00031
Cl18 -0.00144 -0.00039 0.00001
Cl19 -0.00017 0.00003 0.00035
Cl20 0.00133 0.00015 0.00004
Cl21 -0.00072 0.00015 0.00019
Cl22 0.00016 0.00021 -0.00029
Cl23 0.00066 -0.00036 -0.00022
Cl24 -0.00027 -0.00002 0.00020
Cl25 0.00660 0.00030 0.00307
Cl26 0.00014 0.00038 0.00054
Cl27 0.00033 0.00059 0.00052
Cl28 -0.00216 0.00073 0.00073
Cl29 0.00104 0.00032 -0.00004
Cl30 -0.00151 0.00208 0.00023
Cl31 -0.00211 -0.00040 0.00057
Cl32 0.00025 -0.00011 0.00042
Cl33 0.00027 0.00018 -0.00076
Cl34 -0.00138 -0.00033 -0.00030
Cl35 -0.00029 -0.00016 0.00080
Cl36 0.00135 0.00038 0.00037
Cl37 0.00129 -0.00028 -0.00002
Cl38 -0.00021 -0.00007 0.00031
Cl39 -0.00135 0.00031 0.00001
Cl40 0.00015 0.00005 -0.00034
Cr1 0.00107 -0.00020 -0.00073
Cr2 -0.00008 -0.00169 0.00002
Cr3 0.00116 -0.00038 -0.00105
Cr4 0.00008 0.00179 0.00005
Cr5 -0.00075 0.00012 0.00079
Cr6 0.00036 -0.00092 -0.00017
Cr7 -0.00090 -0.00028 0.00086
Cr8 0.00003 0.00142 0.00004
Sn1 -0.00180 -0.00113 0.00127
Sn2 -0.01970 0.01207 -0.00366
Sn3 0.00183 -0.00202 -0.00126
Sn4 0.00125 -0.00062 -0.00114

Cl8 moved by 0.00000 -0.01500 0.00000
Cl1 -0.00065 -0.00007 0.00017
Cl2 0.00029 -0.00022 -0.00016
Cl3 0.00065 0.00027 -0.00027
Cl4 0.00074 -0.00048 0.00079
Cl5 -0.00047 0.00099 -0.00046
Cl6 0.00224 0.00080 -0.00081
Cl7 -0.00075 -0.00294 -0.00002
Cl8 -0.02036 0.01483 -0.00642
Cl9 0.00560 -0.00235 0.00464
Cl10 -0.00010 -0.00003 -0.00050
Cl11 -0.00108 0.00047 0.00013
Cl12 0.00428 0.00126 -0.00136
Cl13 0.00043 -0.00111 -0.00030
Cl14 -0.00025 0.00015 0.00078
Cl15 -0.00138 0.00041 -0.00039
Cl16 0.00027 -0.00013 -0.00074
Cl17 0.00008 0.00004 -0.00032
Cl18 -0.00119 -0.00014 0.00008
Cl19 -0.00009 0.00002 0.00028
Cl20 0.00130 0.00037 -0.00012
Cl21 -0.00072 0.00029 0.00022
Cl22 0.00038 -0.00001 -0.00008
Cl23 0.00078 -0.00007 -0.00018
Cl24 -0.00026 -0.00019 0.00018
Cl25 -0.00463 -0.00108 -0.00320
Cl26 0.00002 -0.00033 0.00047
Cl27 0.00027 0.00042 0.00045
Cl28 -0.00219 0.00081 0.00067
Cl29 0.00096 0.00047 -0.00008
Cl30 -0.00051 -0.00281 -0.00009
Cl31 -0.00225 -0.00114 0.00083
Cl32 -0.00009 0.00005 0.00060
Cl33 0.00023 0.00016 -0.00074
Cl34 -0.00138 -0.00047 -0.00045
Cl35 -0.00020 -0.00019 0.00071
Cl36 0.00140 0.00043 0.00039
Cl37 0.00134 -0.00024 -0.00007
Cl38 -0.00005 0.00002 0.00031
Cl39 -0.00128 0.00021 0.00008
Cl40 0.00012 0.00001 -0.00028
Cr1 0.00073 0.00102 -0.00123
Cr2 0.00007 -0.00164 -0.00002
Cr3 0.00064 -0.00044 -0.00091
Cr4 -0.00008 0.00153 -0.00004
Cr5 -0.00106 0.00070 0.00118
Cr6 -0.00036 -0.00135 0.00016
Cr7 -0.00092 -0.00054 0.00109
Cr8 -0.00003 0.00084 -0.00004
Sn1 -0.00171 -0.00115 0.00155
Sn2 0.01724 -0.01015 0.00676
Sn3 0.00170 0.00430 -0.00154
Sn4 0.00227 -0.00166 -0.00168

Cl8 moved by -0.00357 0.00000 0.01457
Cl1 -0.00072 -0.00022 0.00016
Cl2 0.00026 -0.00006 -0.00018
Cl3 0.00077 0.00021 -0.00015
Cl4 0.00040 -0.00022 0.00039
Cl5 -0.00045 -0.00050 0.00233
Cl6 0.00208 0.00071 -0.00046
Cl7 -0.00062 -0.00163 -0.00059
Cl8 -0.00432 0.00096 -0.01562
Cl9 0.00446 -0.00322 0.00117
Cl10 -0.00006 -0.00001 -0.00037
Cl11 -0.00108 0.00025 0.00023
Cl12 -0.00525 0.00050 -0.00046
Cl13 0.00216 0.00000 0.00073
Cl14 -0.00028 0.00018 0.00077
Cl15 -0.00139 0.00038 -0.00031
Cl16 0.00026 -0.00016 -0.00076
Cl17 0.00020 -0.00001 -0.00040
Cl18 -0.00122 -0.00018 0.00005
Cl19 -0.00006 0.00000 0.00028
Cl20 0.00013 0.00022 0.00030
Cl21 -0.00068 0.00022 0.00024
Cl22 0.00033 0.00006 -0.00014
Cl23 0.00067 -0.00025 -0.00029
Cl24 -0.00026 -0.00009 0.00014
Cl25 0.00458 0.00122 -0.00073
Cl26 -0.00017 0.00000 0.00019
Cl27 0.00028 0.00053 0.00064
Cl28 -0.00259 0.00060 0.00133
Cl29 0.00108 0.00027 0.00010
Cl30 -0.00125 0.00034 -0.00029
Cl31 -0.00205 -0.00072 0.00025
Cl32 0.00019 -0.00016 0.00078
Cl33 0.00024 0.00019 -0.00075
Cl34 -0.00127 -0.00037 -0.00043
Cl35 -0.00023 -0.00010 0.00062
Cl36 0.00138 0.00041 0.00038
Cl37 0.00130 -0.00032 0.00006
Cl38 -0.00046 -0.00010 0.00041
Cl39 -0.00134 0.00025 0.00008
Cl40 0.00007 0.00005 -0.00037
Cr1 0.00108 0.00045 -0.00091
Cr2 -0.00004 -0.00170 -0.00018
Cr3 0.00076 -0.00052 -0.00081
Cr4 0.00015 0.00177 0.00036
Cr5 -0.00120 0.00049 0.00121
Cr6 -0.00008 -0.00119 0.00002
Cr7 -0.00070 -0.00057 0.00076
Cr8 -0.00008 0.00113 -0.00025
Sn1 -0.00172 -0.00102 0.00065
Sn2 0.00256 0.00040 0.01265
Sn3 0.00217 0.00123 0.00056
Sn4 0.00206 0.00029 -0.00336

Cl8 moved by 0.00357 0.00000 -0.01457
Cl1 -0.00072 -0.00021 0.00025
Cl2 0.00027 -0.00015 -0.00019
Cl3 0.00067 0.00023 -0.00026
Cl4 -0.00092 0.00042 -0.00001
Cl5 -0.00015 0.00152 -0.00341
Cl6 0.00228 0.00082 -0.00094
Cl7 0.00002 0.00060 -0.00038
Cl8 0.00299 -0.00080 0.01422
Cl9 -0.00387 0.00222 -0.00017
Cl10 -0.00011 -0.00004 -0.00064
Cl11 -0.00092 0.00055 -0.00011
Cl12 0.00954 -0.00202 -0.00095
Cl13 0.00062 -0.00081 0.00001
Cl14 -0.00022 0.00017 0.00074
Cl15 -0.00136 0.00042 -0.00042
Cl16 0.00024 -0.00019 -0.00075
Cl17 0.00006 -0.00004 -0.00023
Cl18 -0.00141 -0.00034 0.00003
Cl19 -0.00020 0.00005 0.00035
Cl20 0.00254 0.00030 -0.00039
Cl21 -0.00075 0.00022 0.00017
Cl22 0.00021 0.00015 -0.00023
Cl23 0.00077 -0.00019 -0.00012
Cl24 -0.00027 -0.00011 0.00024
Cl25 -0.00256 -0.00201 0.00064
Cl26 0.00033 0.00005 0.00082
Cl27 0.00032 0.00049 0.00034
Cl28 -0.00177 0.00094 0.00006
Cl29 0.00093 0.00052 -0.00021
Cl30 -0.00076 -0.00112 0.00040
Cl31 -0.00231 -0.00081 0.00115
Cl32 -0.00004 0.00010 0.00024
Cl33 0.00026 0.00016 -0.00075
Cl34 -0.00148 -0.00044 -0.00032
Cl35 -0.00026 -0.00025 0.00088
Cl36 0.00138 0.00040 0.00037
Cl37 0.00134 -0.00021 -0.00015
Cl38 0.00020 0.00005 0.00021
Cl39 -0.00129 0.00027 0.00001
Cl40 0.00020 0.00000 -0.00025
Cr1 0.00072 0.00038 -0.00106
Cr2 0.00004 -0.00162 0.00017
Cr3 0.00104 -0.00030 -0.00114
Cr4 -0.00015 0.00155 -0.00035
Cr5 -0.00061 0.00033 0.00074
Cr6 0.00006 -0.00107 0.00000
Cr7 -0.00111 -0.00024 0.00119
Cr8 0.00008 0.00113 0.00024
Sn1 -0.00179 -0.00126 0.00217
Sn2 -0.00490 0.00176 -0.00938
Sn3 0.00136 0.00105 -0.00337
Sn4 0.00147 -0.00259 0.00054

Cl8 moved by 0.01382 -0.00583 -0.00001
Cl1 -0.00054 0.00016 0.00035
Cl2 0.00049 -0.00044 0.00006
Cl3 0.00092 0.00039 0.00004
Cl4 0.00226 -0.00183 0.00234
Cl5 -0.00065 0.00138 -0.00094
Cl6 0.00200 0.00076 -0.00056
Cl7 -0.00069 -0.00125 -0.00082
Cl8 -0.20360 0.02365 -0.05377
Cl9 0.00517 -0.00469 0.00577
Cl10 -0.00041 -0.00005 -0.00056
Cl11 -0.00122 0.00052 0.00006
Cl12 0.01154 -0.00159 -0.00390
Cl13 0.00485 0.00030 0.00146
Cl14 -0.00007 0.00040 0.00109
Cl15 -0.00124 0.00003 -0.00005
Cl16 0.00049 -0.00021 -0.00098
Cl17 0.00036 0.00001 -0.00033
Cl18 -0.00104 -0.00001 0.00013
Cl19 0.00023 -0.00001 0.00007
Cl20 0.00434 0.00065 -0.00156
Cl21 -0.00061 0.00041 0.00032
Cl22 0.00056 -0.00025 0.00005
Cl23 0.00110 0.00026 0.00007
Cl24 -0.00015 -0.00042 0.00030
Cl25 0.00406 0.00294 0.00260
Cl26 -0.00063 -0.00016 0.00009
Cl27 0.00019 0.00057 0.00058
Cl28 -0.00218 0.00086 0.00042
Cl29 0.00079 0.00061 -0.00008
Cl30 -0.00108 -0.00146 -0.00047
Cl31 -0.00258 -0.00100 0.00070
Cl32 -0.00052 0.00016 0.00052
Cl33 0.00028 0.00017 -0.00074
Cl34 -0.00085 -0.00027 -0.00067
Cl35 0.00042 -0.00044 0.00065
Cl36 0.00146 0.00045 0.00046
Cl37 0.00140 -0.00039 0.00009
Cl38 0.00065 0.00011 0.00004
Cl39 -0.00103 0.00020 -0.00002
Cl40 0.00023 0.00032 -0.00006
Cr1 -0.00022 0.00087 -0.00210
Cr2 -0.00032 -0.00228 -0.00057
Cr3 -0.00006 0.00008 -0.00115
Cr4 -0.00126 0.00118 0.00005
Cr5 -0.00202 0.00082 0.00188
Cr6 -0.00180 -0.00203 0.00058
Cr7 -0.00166 0.00092 0.00069
Cr8 -0.00034 0.00098 -0.00059
Sn1 -0.00095 -0.00137 0.00131
Sn2 0.17710 -0.02021 0.04842
Sn3 0.00364 0.00258 -0.00029
Sn4 0.00316 -0.00236 -0.00098

Cl8 moved by -0.01382 0.00583 0.00001
Cl1 -0.00090 -0.00060 0.00006
Cl2 0.00004 0.00023 -0.00044
Cl3 0.00051 0.00005 -0.00045
Cl4 -0.00270 0.00197 -0.00188
Cl5 0.00005 -0.00037 -0.00001
Cl6 0.00236 0.00077 -0.00084
Cl7 0.00009 0.00025 -0.00016
Cl8 0.21539 -0.02416 0.05666
Cl9 -0.00469 0.00383 -0.00498
Cl10 0.00024 -0.00001 -0.00046
Cl11 -0.00077 0.00027 0.00006
Cl12 -0.00749 0.00008 0.00266
Cl13 -0.00203 -0.00106 -0.00068
Cl14 -0.00043 -0.00005 0.00041
Cl15 -0.00152 0.00077 -0.00068
Cl16 0.00000 -0.00014 -0.00052
Cl17 -0.00011 -0.00007 -0.00030
Cl18 -0.00159 -0.00052 -0.00005
Cl19 -0.00048 0.00007 0.00055
Cl20 -0.00161 -0.00011 0.00142
Cl21 -0.00083 0.00003 0.00009
Cl22 -0.00003 0.00045 -0.00042
Cl23 0.00034 -0.00069 -0.00048
Cl24 -0.00039 0.00021 0.00007
Cl25 -0.00211 -0.00382 -0.00278
Cl26 0.00081 0.00022 0.00093
Cl27 0.00041 0.00044 0.00039
Cl28 -0.00217 0.00067 0.00098
Cl29 0.00122 0.00018 -0.00003
Cl30 -0.00092 0.00066 0.00061
Cl31 -0.00178 -0.00054 0.00071
Cl32 0.00069 -0.00022 0.00050
Cl33 0.00021 0.00018 -0.00077
Cl34 -0.00190 -0.00053 -0.00008
Cl35 -0.00092 0.00010 0.00085
Cl36 0.00129 0.00035 0.00029
Cl37 0.00123 -0.00013 -0.00018
Cl38 -0.00091 -0.00016 0.00059
Cl39 -0.00160 0.00032 0.00011
Cl40 0.00003 -0.00027 -0.00057
Cr1 0.00203 -0.00005 0.00014
Cr2 0.00032 -0.00105 0.00057
Cr3 0.00186 -0.00090 -0.00080
Cr4 0.00127 0.00214 -0.00004
Cr5 0.00021 0.00000 0.00009
Cr6 0.00180 -0.00023 -0.00057
Cr7 -0.00014 -0.00173 0.00125
Cr8 0.00035 0.00129 0.00059
Sn1 -0.00257 -0.00090 0.00151
Sn2 -0.19235 0.02296 -0.04951
Sn3 -0.00015 -0.00029 -0.00257
Sn4 0.00034 0.00010 -0.00185

Cl11 moved by 0.00000 0.01500 0.00000
Cl1 -0.00030 -0.00031 0.00062
Cl2 0.00038 -0.00017 0.00001
Cl3 0.00073 0.00010 -0.00021
Cl4 -0.00025 0.00013 0.00021
Cl5 0.00171 0.01086 -0.00090
Cl6 0.00144 0.00232 -0.00121
Cl7 -0.00038 -0.00026 -0.00006
Cl8 0.00002 -0.00004 -0.00064
Cl9 0.00077 -0.00070 0.00032
Cl10 0.00004 0.00245 -0.00125
Cl11 -0.05071 -0.15693 -0.08013
Cl12 0.00216 -0.00076 -0.00047
Cl13 0.00134 -0.00052 0.00054
Cl14 -0.00033 0.00011 0.00076
Cl15 -0.00072 0.00041 -0.00049
Cl16 0.00032 -0.00004 -0.00058
Cl17 0.00016 -0.00006 -0.00042
Cl18 -0.00098 -0.00013 -0.00012
Cl19 -0.00020 0.00006 0.00032
Cl20 0.00122 0.00002 -0.00011
Cl21 -0.00062 0.00007 0.00021
Cl22 0.00034 0.00036 -0.00010
Cl23 0.00083 -0.00030 -0.00009
Cl24 -0.00039 0.00008 0.00002
Cl25 0.00122 -0.00028 -0.00017
Cl26 -0.00012 -0.00005 0.00059
Cl27 -0.00008 0.00105 -0.00023
Cl28 -0.00298 0.00351 0.00634
Cl29 0.00078 0.00148 -0.00046
Cl30 -0.00092 -0.00078 0.00031
Cl31 -0.00303 -0.00056 0.00233
Cl32 0.00401 0.00067 0.00312
Cl33 -0.00110 0.00094 -0.00054
Cl34 -0.00139 -0.00047 -0.00045
Cl35 -0.00013 -0.00014 0.00074
Cl36 0.00263 0.00117 0.00029
Cl37 0.00141 -0.00025 -0.00015
Cl38 -0.00001 0.00020 0.00049
Cl39 -0.00137 0.00009 0.00027
Cl40 -0.00009 -0.00014 -0.00026
Cr1 0.00115 0.00072 -0.00146
Cr2 0.00017 -0.00132 -0.00004
Cr3 0.00044 -0.00139 -0.00121
Cr4 -0.00047 0.00096 -0.00050
Cr5 -0.00062 0.00033 0.00106
Cr6 -0.00019 -0.00010 -0.00031
Cr7 -0.00127 -0.00055 0.00070
Cr8 -0.00113 0.00125 0.00097
Sn1 -0.00033 -0.00586 0.00388
Sn2 -0.00240 0.00138 0.00162
Sn3 0.00258 0.00172 -0.00297
Sn4 0.04665 0.13967 0.06980

Cl11 moved by 0.00000 -0.01500 0.00000
Cl1 -0.00115 -0.00014 -0.00022
Cl2 0.00015 -0.00004 -0.00039
Cl3 0.00070 0.00033 -0.00020
Cl4 -0.00028 0.00008 0.00017
Cl5 -0.00236 -0.01019 -0.00002
Cl6 0.00288 -0.00076 -0.00020
Cl7 -0.00022 -0.00075 -0.00090
Cl8 -0.00019 0.00010 -0.00038
Cl9 -0.00017 -0.00030 0.00065
Cl10 -0.00020 -0.00243 0.00019
Cl11 0.05211 0.16556 0.08565
Cl12 0.00220 -0.00077 -0.00093
Cl13 0.00142 -0.00028 0.00020
Cl14 -0.00017 0.00024 0.00074
Cl15 -0.00203 0.00040 -0.00025
Cl16 0.00018 -0.00031 -0.00092
Cl17 0.00010 0.00001 -0.00021
Cl18 -0.00165 -0.00039 0.00021
Cl19 -0.00006 -0.00001 0.00031
Cl20 0.00141 0.00050 0.00002
Cl21 -0.00082 0.00037 0.00020
Cl22 0.00020 -0.00014 -0.00027
Cl23 0.00061 -0.00014 -0.00032
Cl24 -0.00014 -0.00028 0.00036
Cl25 0.00078 -0.00051 0.00005
Cl26 0.00029 0.00010 0.00043
Cl27 0.00068 -0.00004 0.00119
Cl28 -0.00135 -0.00201 -0.00507
Cl29 0.00122 -0.00068 0.00033
Cl30 -0.00109 -0.00002 -0.00019
Cl31 -0.00135 -0.00097 -0.00089
Cl32 -0.00392 -0.00071 -0.00214
Cl33 0.00161 -0.00059 -0.00097
Cl34 -0.00137 -0.00034 -0.00031
Cl35 -0.00037 -0.00020 0.00076
Cl36 0.00015 -0.00035 0.00045
Cl37 0.00122 -0.00027 0.00006
Cl38 -0.00025 -0.00025 0.00014
Cl39 -0.00127 0.00043 -0.00018
Cl40 0.00035 0.00020 -0.00036
Cr1 0.00066 0.00010 -0.00049
Cr2 -0.00016 -0.00199 0.00002
Cr3 0.00135 0.00056 -0.00075
Cr4 0.00048 0.00238 0.00050
Cr5 -0.00118 0.00047 0.00091
Cr6 0.00019 -0.00216 0.00031
Cr7 -0.00054 -0.00028 0.00125
Cr8 0.00112 0.00102 -0.00096
Sn1 -0.00315 0.00357 -0.00100
Sn2 -0.00111 0.00088 0.00121
Sn3 0.00095 0.00058 0.00014
Sn4 -0.04648 -0.14952 -0.07791

Cl11 moved by -0.00357 0.00000 0.01457
Cl1 -0.00016 -0.00009 0.00084
Cl2 0.00030 -0.00008 -0.00008
Cl3 0.00070 0.00013 -0.00026
Cl4 -0.00023 0.00012 0.00023
Cl5 -0.00016 -0.00181 -0.00247
Cl6 0.00211 0.00101 -0.00122
Cl7 -0.00032 -0.00046 -0.00026
Cl8 -0.00006 -0.00006 -0.00032
Cl9 -0.00011 -0.00147 0.00147
Cl10 -0.00051 -0.00030 -0.00090
Cl11 -0.02137 -0.06722 -0.04890
Cl12 0.00191 -0.00080 -0.00001
Cl13 0.00135 -0.00051 0.00053
Cl14 -0.00025 0.00016 0.00071
Cl15 -0.00106 0.00038 -0.00041
Cl16 0.00022 -0.00010 -0.00061
Cl17 0.00014 -0.00007 -0.00035
Cl18 -0.00114 -0.00029 -0.00014
Cl19 -0.00012 0.00011 0.00020
Cl20 0.00140 0.00031 -0.00011
Cl21 -0.00075 0.00012 -0.00001
Cl22 0.00028 0.00023 -0.00021
Cl23 0.00081 -0.00023 -0.00010
Cl24 -0.00027 -0.00005 0.00018
Cl25 0.00098 -0.00056 0.00003
Cl26 0.00012 0.00002 0.00065
Cl27 0.00043 -0.00013 0.00042
Cl28 -0.00291 0.00783 0.00665
Cl29 0.00088 0.00072 -0.00039
Cl30 -0.00089 -0.00062 0.00025
Cl31 -0.00253 -0.00008 0.00185
Cl32 0.00284 0.00168 -0.00035
Cl33 -0.00024 0.00074 -0.00104
Cl34 -0.00137 -0.00041 -0.00040
Cl35 -0.00024 -0.00015 0.00078
Cl36 0.00149 0.00037 0.00014
Cl37 0.00134 -0.00024 -0.00009
Cl38 -0.00009 0.00014 0.00048
Cl39 -0.00133 0.00011 0.00026
Cl40 -0.00012 -0.00015 -0.00025
Cr1 0.00108 0.00056 -0.00146
Cr2 0.00021 -0.00160 0.00047
Cr3 0.00065 -0.00076 -0.00100
Cr4 -0.00016 0.00121 -0.00044
Cr5 -0.00107 0.00021 0.00129
Cr6 -0.00023 -0.00075 -0.00044
Cr7 -0.00103 -0.00048 0.00071
Cr8 -0.00042 0.00140 0.00079
Sn1 -0.00110 -0.00101 0.00353
Sn2 -0.00155 0.00221 -0.00018
Sn3 0.00190 0.00136 -0.00247
Sn4 0.02068 0.05931 0.04243

Cl11 moved by 0.00357 0.00000 -0.01457
Cl1 -0.00126 -0.00034 -0.00041
Cl2 0.00023 -0.00012 -0.00030
Cl3 0.00074 0.00030 -0.00015
Cl4 -0.00030 0.00008 0.00015
Cl5 -0.00043 0.00287 0.00148
Cl6 0.00225 0.00052 -0.00018
Cl7 -0.00028 -0.00056 -0.00071
Cl8 -0.00010 0.00012 -0.00071
Cl9 0.00069 0.00045 -0.00048
Cl10 0.00035 0.00025 -0.00011
Cl11 0.01998 0.06921 0.04876
Cl12 0.00245 -0.00074 -0.00138
Cl13 0.00141 -0.00030 0.00022
Cl14 -0.00025 0.00019 0.00079
Cl15 -0.00169 0.00043 -0.00033
Cl16 0.00028 -0.00025 -0.00089
Cl17 0.00012 0.00002 -0.00028
Cl18 -0.00149 -0.00024 0.00023
Cl19 -0.00013 -0.00005 0.00043
Cl20 0.00123 0.00021 0.00002
Cl21 -0.00069 0.00032 0.00042
Cl22 0.00025 -0.00002 -0.00017
Cl23 0.00063 -0.00021 -0.00031
Cl24 -0.00026 -0.00016 0.00019
Cl25 0.00102 -0.00024 -0.00015
Cl26 0.00005 0.00004 0.00036
Cl27 0.00017 0.00115 0.00055
Cl28 -0.00142 -0.00645 -0.00539
Cl29 0.00112 0.00007 0.00028
Cl30 -0.00112 -0.00017 -0.00013
Cl31 -0.00183 -0.00142 -0.00041
Cl32 -0.00269 -0.00173 0.00141
Cl33 0.00074 -0.00039 -0.00046
Cl34 -0.00138 -0.00039 -0.00036
Cl35 -0.00026 -0.00020 0.00072
Cl36 0.00127 0.00043 0.00061
Cl37 0.00130 -0.00029 0.00000
Cl38 -0.00018 -0.00019 0.00015
Cl39 -0.00130 0.00041 -0.00017
Cl40 0.00039 0.00020 -0.00038
Cr1 0.00073 0.00027 -0.00049
Cr2 -0.00021 -0.00173 -0.00048
Cr3 0.00115 -0.00006 -0.00095
Cr4 0.00016 0.00211 0.00043
Cr5 -0.00074 0.00061 0.00068
Cr6 0.00022 -0.00150 0.00044
Cr7 -0.00078 -0.00035 0.00123
Cr8 0.00041 0.00087 -0.00078
Sn1 -0.00243 -0.00126 -0.00071
Sn2 -0.00197 0.00009 0.00300
Sn3 0.00162 0.00091 -0.00036
Sn4 -0.01778 -0.06274 -0.04494

Cl11 moved by 0.01382 -0.00583 -0.00001
Cl1 -0.00042 -0.00002 0.00052
Cl2 0.00037 -0.00023 -0.00006
Cl3 0.00080 0.00047 -0.00015
Cl4 -0.00021 -0.00001 0.00023
Cl5 -0.00285 -0.00260 -0.00035
Cl6 0.00266 -0.00027 -0.00061
Cl7 -0.00036 -0.00048 -0.00044
Cl8 -0.00031 0.00013 -0.00059
Cl9 0.00034 0.00025 -0.00011
Cl10 -0.00041 -0.00051 -0.00053
Cl11 -0.01130 0.01529 0.00504
Cl12 0.00222 -0.00070 -0.00102
Cl13 0.00140 -0.00045 0.00041
Cl14 0.00002 0.00014 0.00048
Cl15 -0.00100 0.00038 -0.00029
Cl16 0.00029 -0.00014 -0.00069
Cl17 0.00014 -0.00006 -0.00036
Cl18 -0.00119 -0.00021 -0.00003
Cl19 0.00014 -0.00010 0.00029
Cl20 0.00131 0.00042 0.00006
Cl21 -0.00068 0.00049 0.00032
Cl22 0.00038 -0.00024 -0.00003
Cl23 0.00075 -0.00014 -0.00016
Cl24 -0.00023 -0.00032 0.00022
Cl25 0.00092 -0.00024 -0.00004
Cl26 -0.00004 0.00002 0.00050
Cl27 0.00039 0.00004 0.00079
Cl28 -0.00348 -0.00189 -0.00351
Cl29 0.00096 0.00018 -0.00005
Cl30 -0.00110 -0.00033 0.00005
Cl31 -0.00224 -0.00118 0.00034
Cl32 0.00380 0.00485 0.00415
Cl33 0.00328 -0.00148 -0.00089
Cl34 -0.00136 -0.00032 -0.00024
Cl35 -0.00024 -0.00023 0.00075
Cl36 0.00202 0.00080 0.00049
Cl37 0.00137 -0.00026 -0.00004
Cl38 -0.00011 0.00004 0.00038
Cl39 -0.00126 0.00023 0.00004
Cl40 0.00025 0.00003 -0.00045
Cr1 0.00059 0.00074 -0.00091
Cr2 -0.00090 -0.00201 0.00083
Cr3 0.00077 0.00001 -0.00081
Cr4 -0.00002 0.00154 -0.00003
Cr5 -0.00128 0.00127 0.00020
Cr6 -0.00004 -0.00141 -0.00023
Cr7 -0.00117 -0.00029 0.00069
Cr8 -0.00027 0.00066 -0.00013
Sn1 -0.00129 0.00064 0.00119
Sn2 -0.00118 0.00024 0.00203
Sn3 0.00216 0.00109 -0.00143
Sn4 0.00759 -0.01382 -0.00584

Cl11 moved by -0.01382 0.00583 0.00001
Cl1 -0.00101 -0.00041 -0.00010
Cl2 0.00016 0.00003 -0.00032
Cl3 0.00064 -0.00003 -0.00026
Cl4 -0.00032 0.00022 0.00015
Cl5 0.00223 0.00364 -0.00061
Cl6 0.00167 0.00184 -0.00079
Cl7 -0.00024 -0.00053 -0.00053
Cl8 0.00015 -0.00007 -0.00043
Cl9 0.00025 -0.00127 0.00109
Cl10 0.00024 0.00046 -0.00049
Cl11 0.00904 -0.01550 -0.00543
Cl12 0.00214 -0.00083 -0.00037
Cl13 0.00135 -0.00035 0.00033
Cl14 -0.00052 0.00020 0.00101
Cl15 -0.00176 0.00042 -0.00045
Cl16 0.00021 -0.00021 -0.00081
Cl17 0.00012 0.00000 -0.00027
Cl18 -0.00144 -0.00031 0.00011
Cl19 -0.00039 0.00016 0.00034
Cl20 0.00132 0.00010 -0.00015
Cl21 -0.00077 -0.00005 0.00009
Cl22 0.00015 0.00045 -0.00034
Cl23 0.00069 -0.00030 -0.00024
Cl24 -0.00030 0.00011 0.00015
Cl25 0.00108 -0.00055 -0.00008
Cl26 0.00020 0.00004 0.00051
Cl27 0.00020 0.00098 0.00017
Cl28 -0.00090 0.00344 0.00490
Cl29 0.00104 0.00061 -0.00007
Cl30 -0.00090 -0.00047 0.00007
Cl31 -0.00212 -0.00035 0.00107
Cl32 -0.00365 -0.00495 -0.00316
Cl33 -0.00266 0.00176 -0.00062
Cl34 -0.00140 -0.00049 -0.00051
Cl35 -0.00026 -0.00012 0.00075
Cl36 0.00075 0.00002 0.00026
Cl37 0.00126 -0.00026 -0.00004
Cl38 -0.00015 -0.00009 0.00025
Cl39 -0.00137 0.00029 0.00005
Cl40 0.00001 0.00002 -0.00018
Cr1 0.00122 0.00009 -0.00104
Cr2 0.00089 -0.00132 -0.00082
Cr3 0.00104 -0.00083 -0.00114
Cr4 0.00002 0.00178 0.00004
Cr5 -0.00052 -0.00044 0.00174
Cr6 0.00004 -0.00085 0.00023
Cr7 -0.00064 -0.00054 0.00126
Cr8 0.00027 0.00160 0.00013
Sn1 -0.00221 -0.00293 0.00164
Sn2 -0.00234 0.00204 0.00080
Sn3 0.00136 0.00119 -0.00141
Sn4 -0.00388 0.01256 0.00354

Cl13 moved by 0.00000 0.01500 0.00000
Cl1 0.00225 0.00379 -0.00536
Cl2 -0.00249 0.00472 -0.00351
Cl3 0.00069 0.00011 -0.00044
Cl4 -0.00196 0.01032 -0.00217
Cl5 -0.00040 0.00064 -0.00068
Cl6 0.00216 0.00075 -0.00075
Cl7 -0.00030 -0.00032 -0.00037
Cl8 0.00095 0.00074 0.00015
Cl9 0.00025 -0.00045 0.00039
Cl10 -0.00013 -0.00005 -0.00052
Cl11 -0.00111 0.00028 -0.00007
Cl12 0.00211 -0.00073 -0.00067
Cl13 0.03330 -0.08254 0.02975
Cl14 0.00054 -0.00229 0.00112
Cl15 -0.00143 0.00098 -0.00093
Cl16 0.00071 0.00406 0.00019
Cl17 0.00012 0.00023 -0.00057
Cl18 -0.00106 -0.00030 -0.00025
Cl19 -0.00003 0.00008 -0.00012
Cl20 -0.00125 0.00047 0.00310
Cl21 -0.00085 0.00089 0.00157
Cl22 0.00033 0.00005 -0.00026
Cl23 0.00666 0.00319 -0.00262
Cl24 -0.00039 -0.00018 0.00001
Cl25 0.00098 -0.00039 -0.00009
Cl26 -0.00009 0.00009 0.00043
Cl27 0.00024 0.00041 0.00043
Cl28 -0.00220 0.00077 0.00063
Cl29 0.00094 0.00033 -0.00006
Cl30 -0.00176 0.00037 -0.00010
Cl31 -0.00221 -0.00072 0.00073
Cl32 -0.00033 -0.00004 0.00039
Cl33 0.00045 0.00027 -0.00116
Cl34 -0.00046 -0.00293 -0.00165
Cl35 -0.00021 0.00012 0.00054
Cl36 0.00159 0.00037 0.00008
Cl37 0.00143 -0.00001 -0.00031
Cl38 -0.00019 0.00056 0.00112
Cl39 -0.00977 0.00194 0.00251
Cl40 0.00156 0.00040 -0.00396
Cr1 -0.02218 0.04521 -0.02345
Cr2 -0.00031 -0.00101 0.00095
Cr3 0.00067 -0.00058 -0.00033
Cr4 -0.00015 -0.00110 -0.00055
Cr5 -0.00058 0.00100 0.00214
Cr6 -0.00643 0.01410 0.00287
Cr7 -0.00097 -0.00387 0.00000
Cr8 -0.00054 0.00076 0.00069
Sn1 -0.00157 -0.00094 0.00156
Sn2 -0.00099 0.00110 0.00182
Sn3 0.00197 0.00050 -0.00129
Sn4 0.00238 -0.00114 -0.00095

Cl13 moved by 0.00000 -0.01500 0.00000
Cl1 -0.00364 -0.00418 0.00562
Cl2 0.00309 -0.00498 0.00319
Cl3 0.00075 0.00033 0.00005
Cl4 0.00148 -0.01053 0.00263
Cl5 -0.00020 0.00037 -0.00029
Cl6 0.00220 0.00078 -0.00065
Cl7 -0.00031 -0.00069 -0.00060
Cl8 -0.00113 -0.00068 -0.00119
Cl9 0.00036 -0.00056 0.00058
Cl10 -0.00004 0.00000 -0.00049
Cl11 -0.00090 0.00051 0.00019
Cl12 0.00225 -0.00081 -0.00073
Cl13 -0.03199 0.08362 -0.03107
Cl14 -0.00108 0.00269 0.00032
Cl15 -0.00131 -0.00018 0.00020
Cl16 -0.00020 -0.00425 -0.00169
Cl17 0.00013 -0.00028 -0.00006
Cl18 -0.00158 -0.00022 0.00034
Cl19 -0.00023 -0.00003 0.00075
Cl20 0.00388 0.00005 -0.00323
Cl21 -0.00060 -0.00045 -0.00114
Cl22 0.00021 0.00015 -0.00011
Cl23 -0.00510 -0.00360 0.00219
Cl24 -0.00014 -0.00001 0.00036
Cl25 0.00102 -0.00040 -0.00002
Cl26 0.00025 -0.00004 0.00058
Cl27 0.00036 0.00060 0.00054
Cl28 -0.00216 0.00077 0.00077
Cl29 0.00107 0.00046 -0.00005
Cl30 -0.00027 -0.00114 0.00021
Cl31 -0.00215 -0.00082 0.00066
Cl32 0.00049 -0.00002 0.00063
Cl33 0.00004 0.00009 -0.00033
Cl34 -0.00230 0.00212 0.00093
Cl35 -0.00029 -0.00048 0.00095
Cl36 0.00115 0.00044 0.00067
Cl37 0.00120 -0.00051 0.00023
Cl38 -0.00007 -0.00061 -0.00051
Cl39 0.00722 -0.00141 -0.00241
Cl40 -0.00131 -0.00035 0.00338
Cr1 0.02545 -0.04625 0.02338
Cr2 0.00030 -0.00230 -0.00097
Cr3 0.00112 -0.00025 -0.00164
Cr4 0.00014 0.00442 0.00056
Cr5 -0.00122 -0.00019 -0.00021
Cr6 0.00614 -0.01621 -0.00262
Cr7 -0.00085 0.00306 0.00194
Cr8 0.00054 0.00151 -0.00070
Sn1 -0.00195 -0.00133 0.00126
Sn2 -0.00255 0.00119 0.00100
Sn3 0.00156 0.00176 -0.00151
Sn4 0.00113 -0.00113 -0.00188

Cl13 moved by -0.00357 0.00000 0.01457
Cl1 -0.00231 -0.00615 0.00584
Cl2 0.00299 -0.00568 0.00024
Cl3 0.00100 0.00047 0.00032
Cl4 -0.00085 -0.00172 -0.00090
Cl5 -0.00020 0.00032 -0.00023
Cl6 0.00231 0.00076 -0.00055
Cl7 -0.00040 -0.00063 -0.00070
Cl8 0.00035 0.00045 -0.00023
Cl9 0.00018 -0.00051 0.00044
Cl10 -0.00002 -0.00002 -0.00049
Cl11 -0.00089 0.00057 0.00025
Cl12 0.00209 -0.00083 -0.00075
Cl13 0.04633 0.02164 -0.09738
Cl14 0.00380 -0.00022 0.00735
Cl15 -0.00145 -0.00013 -0.00015
Cl16 0.00028 -0.00106 -0.00180
Cl17 0.00014 -0.00034 -0.00009
Cl18 -0.00149 0.00008 0.00060
Cl19 -0.00071 -0.00035 0.00220
Cl20 -0.00238 0.00391 0.00830
Cl21 -0.00081 0.00184 0.00299
Cl22 0.00025 0.00062 -0.00003
Cl23 -0.00115 -0.00345 -0.00124
Cl24 0.00002 0.00074 0.00089
Cl25 0.00087 -0.00067 -0.00020
Cl26 -0.00033 -0.00004 0.00032
Cl27 0.00038 0.00054 0.00051
Cl28 -0.00216 0.00081 0.00092
Cl29 0.00111 0.00046 -0.00006
Cl30 -0.00120 -0.00003 -0.00025
Cl31 -0.00219 -0.00076 0.00052
Cl32 0.00038 -0.00001 0.00064
Cl33 -0.00014 -0.00028 0.00054
Cl34 -0.00746 0.00106 0.00551
Cl35 -0.00023 -0.00037 0.00089
Cl36 0.00118 0.00074 0.00095
Cl37 0.00129 -0.00049 0.00014
Cl38 0.00007 -0.00082 -0.00057
Cl39 -0.00496 0.00476 -0.00430
Cl40 -0.00067 -0.00423 0.00966
Cr1 0.00534 -0.01321 0.02374
Cr2 0.00054 -0.00262 -0.00408
Cr3 0.00103 -0.00097 -0.00202
Cr4 -0.00019 0.00451 0.00118
Cr5 0.00005 -0.00146 -0.00324
Cr6 -0.03959 -0.00059 0.04304
Cr7 -0.00056 0.00251 0.00234
Cr8 -0.00025 0.00060 -0.00115
Sn1 -0.00227 -0.00123 0.00121
Sn2 -0.00083 0.00156 0.00170
Sn3 0.00235 0.00111 -0.00060
Sn4 0.00134 -0.00118 -0.00227

Cl13 moved by 0.00357 0.00000 -0.01457
Cl1 0.00094 0.00587 -0.00564
Cl2 -0.00244 0.00545 -0.00063
Cl3 0.00044 -0.00003 -0.00073
Cl4 0.00029 0.00199 0.00124
Cl5 -0.00040 0.00069 -0.00075
Cl6 0.00205 0.00078 -0.00085
Cl7 -0.00020 -0.00039 -0.00027
Cl8 -0.00049 -0.00040 -0.00077
Cl9 0.00042 -0.00051 0.00054
Cl10 -0.00015 -0.00003 -0.00053
Cl11 -0.00112 0.00022 -0.00013
Cl12 0.00227 -0.00070 -0.00065
Cl13 -0.04768 -0.02185 0.10032
Cl14 -0.00419 0.00056 -0.00577
Cl15 -0.00130 0.00094 -0.00059
Cl16 0.00021 0.00068 0.00031
Cl17 0.00011 0.00028 -0.00054
Cl18 -0.00114 -0.00060 -0.00052
Cl19 0.00047 0.00041 -0.00159
Cl20 0.00513 -0.00352 -0.00864
Cl21 -0.00065 -0.00133 -0.00248
Cl22 0.00028 -0.00042 -0.00034
Cl23 0.00254 0.00301 0.00089
Cl24 -0.00056 -0.00095 -0.00053
Cl25 0.00114 -0.00012 0.00009
Cl26 0.00051 0.00010 0.00069
Cl27 0.00022 0.00047 0.00047
Cl28 -0.00220 0.00073 0.00048
Cl29 0.00090 0.00033 -0.00006
Cl30 -0.00080 -0.00077 0.00037
Cl31 -0.00217 -0.00077 0.00088
Cl32 -0.00022 -0.00005 0.00038
Cl33 0.00064 0.00064 -0.00204
Cl34 0.00485 -0.00189 -0.00636
Cl35 -0.00027 0.00002 0.00061
Cl36 0.00157 0.00006 -0.00021
Cl37 0.00135 -0.00003 -0.00024
Cl38 -0.00033 0.00077 0.00120
Cl39 0.00224 -0.00419 0.00442
Cl40 0.00090 0.00407 -0.00997
Cr1 -0.00310 0.01333 -0.02517
Cr2 -0.00055 -0.00071 0.00410
Cr3 0.00076 0.00016 0.00006
Cr4 0.00019 -0.00120 -0.00120
Cr5 -0.00185 0.00230 0.00523
Cr6 0.04300 -0.00146 -0.04582
Cr7 -0.00124 -0.00334 -0.00036
Cr8 0.00024 0.00165 0.00116
Sn1 -0.00125 -0.00104 0.00161
Sn2 -0.00271 0.00072 0.00112
Sn3 0.00116 0.00117 -0.00223
Sn4 0.00218 -0.00110 -0.00055

Cl13 moved by 0.01382 -0.00583 -0.00001
Cl1 -0.00406 -0.00119 0.00293
Cl2 0.00035 -0.00479 0.00251
Cl3 0.00051 0.00031 -0.00038
Cl4 -0.00118 -0.00269 -0.00020
Cl5 -0.00025 0.00043 -0.00041
Cl6 0.00222 0.00079 -0.00066
Cl7 -0.00022 -0.00063 -0.00048
Cl8 0.00330 0.00062 0.00088
Cl9 0.00055 -0.00078 0.00073
Cl10 0.00000 0.00001 -0.00048
Cl11 -0.00095 0.00040 0.00009
Cl12 0.00261 -0.00085 -0.00092
Cl13 -0.11839 0.06307 0.00749
Cl14 0.00181 0.00030 0.00483
Cl15 -0.00158 0.00013 -0.00028
Cl16 -0.00064 -0.00227 -0.00126
Cl17 0.00006 -0.00002 -0.00028
Cl18 -0.00153 -0.00047 -0.00003
Cl19 -0.00035 0.00007 -0.00020
Cl20 0.00091 -0.00109 -0.00227
Cl21 -0.00123 -0.00070 -0.00155
Cl22 0.00016 -0.00013 -0.00026
Cl23 0.00395 0.00291 -0.00107
Cl24 -0.00043 -0.00046 -0.00004
Cl25 0.00164 0.00020 0.00040
Cl26 0.00067 0.00000 0.00076
Cl27 0.00037 0.00060 0.00055
Cl28 -0.00219 0.00074 0.00067
Cl29 0.00104 0.00043 -0.00005
Cl30 0.00036 -0.00180 0.00049
Cl31 -0.00212 -0.00081 0.00079
Cl32 0.00038 -0.00003 0.00058
Cl33 0.00013 0.00032 -0.00097
Cl34 0.00068 -0.00027 -0.00515
Cl35 -0.00042 -0.00026 0.00080
Cl36 0.00126 0.00021 0.00029
Cl37 0.00118 -0.00036 0.00006
Cl38 -0.00035 -0.00019 0.00011
Cl39 0.01423 -0.00850 -0.00138
Cl40 -0.00181 0.00252 -0.00329
Cr1 0.04293 -0.04247 0.02446
Cr2 0.00126 -0.00203 0.00118
Cr3 0.00119 0.00000 -0.00092
Cr4 0.00142 0.00218 0.00014
Cr5 0.00006 0.00165 0.00193
Cr6 0.05490 -0.00964 -0.03159
Cr7 0.00057 0.00140 0.00264
Cr8 0.00093 0.00192 0.00023
Sn1 -0.00204 -0.00132 0.00128
Sn2 -0.00407 0.00164 0.00092
Sn3 0.00096 0.00196 -0.00216
Sn4 0.00126 -0.00105 -0.00148

Cl13 moved by -0.01382 0.00583 0.00001
Cl1 0.00263 0.00073 -0.00247
Cl2 0.00019 0.00453 -0.00284
Cl3 0.00093 0.00012 -0.00003
Cl4 0.00061 0.00294 0.00055
Cl5 -0.00035 0.00058 -0.00057
Cl6 0.00214 0.00075 -0.00074
Cl7 -0.00038 -0.00037 -0.00049
Cl8 -0.00352 -0.00059 -0.00193
Cl9 0.00004 -0.00023 0.00024
Cl10 -0.00018 -0.00006 -0.00053
Cl11 -0.00105 0.00039 0.00003
Cl12 0.00174 -0.00068 -0.00047
Cl13 0.11754 -0.06169 -0.00642
Cl14 -0.00229 0.00006 -0.00330
Cl15 -0.00117 0.00068 -0.00046
Cl16 0.00116 0.00194 -0.00023
Cl17 0.00020 -0.00004 -0.00034
Cl18 -0.00110 -0.00004 0.00012
Cl19 0.00010 -0.00002 0.00083
Cl20 0.00167 0.00162 0.00223
Cl21 -0.00019 0.00115 0.00198
Cl22 0.00038 0.00034 -0.00011
Cl23 -0.00248 -0.00333 0.00066
Cl24 -0.00011 0.00026 0.00041
Cl25 0.00035 -0.00100 -0.00053
Cl26 -0.00051 0.00005 0.00024
Cl27 0.00023 0.00041 0.00042
Cl28 -0.00217 0.00079 0.00073
Cl29 0.00096 0.00036 -0.00007
Cl30 -0.00245 0.00108 -0.00039
Cl31 -0.00224 -0.00071 0.00061
Cl32 -0.00022 -0.00003 0.00044
Cl33 0.00038 0.00003 -0.00053
Cl34 -0.00340 -0.00053 0.00434
Cl35 -0.00007 -0.00010 0.00070
Cl36 0.00149 0.00060 0.00046
Cl37 0.00145 -0.00016 -0.00015
Cl38 0.00009 0.00014 0.00051
Cl39 -0.01629 0.00868 0.00140
Cl40 0.00209 -0.00243 0.00261
Cr1 -0.03999 0.04115 -0.02463
Cr2 -0.00130 -0.00127 -0.00118
Cr3 0.00061 -0.00083 -0.00105
Cr4 -0.00144 0.00116 -0.00016
Cr5 -0.00184 -0.00083 0.00002
Cr6 -0.05290 0.00758 0.02952
Cr7 -0.00237 -0.00224 -0.00068
Cr8 -0.00095 0.00033 -0.00023
Sn1 -0.00147 -0.00095 0.00154
Sn2 0.00060 0.00063 0.00191
Sn3 0.00257 0.00029 -0.00064
Sn4 0.00227 -0.00123 -0.00135

Cl14 moved by 0.00000 0.01500 0.00000
Cl1 -0.00068 -0.00031 0.00044
Cl2 0.00227 0.01067 0.00242
Cl3 -0.00236 0.00439 0.00567
Cl4 0.00260 0.00465 0.00348
Cl5 -0.00035 0.00051 -0.00049
Cl6 0.00273 0.00064 -0.00072
Cl7 -0.00021 -0.00042 -0.00046
Cl8 0.00017 0.00005 -0.00044
Cl9 0.00037 -0.00056 0.00059
Cl10 0.00020 -0.00001 -0.00051
Cl11 -0.00106 0.00033 0.00003
Cl12 0.00223 -0.00076 -0.00066
Cl13 0.00047 -0.00287 -0.00023
Cl14 -0.03241 -0.07912 -0.02953
Cl15 -0.00192 0.00464 -0.00140
Cl16 0.00029 0.00042 -0.00019
Cl17 -0.00013 -0.00006 -0.00003
Cl18 -0.00132 -0.00001 0.00028
Cl19 0.00262 0.00032 -0.00299
Cl20 0.00124 0.00032 0.00036
Cl21 -0.00597 0.00324 0.00230
Cl22 0.00038 0.00003 -0.00002
Cl23 0.00077 0.00038 -0.00130
Cl24 -0.00032 -0.00014 0.00027
Cl25 0.00110 -0.00026 0.00005
Cl26 0.00009 0.00004 0.00049
Cl27 0.00042 0.00037 0.00032
Cl28 -0.00216 0.00074 0.00061
Cl29 0.00246 0.00117 -0.00029
Cl30 -0.00096 -0.00036 0.00005
Cl31 -0.00216 -0.00075 0.00077
Cl32 0.00002 -0.00007 0.00051
Cl33 -0.00072 -0.00225 0.00045
Cl34 -0.00157 -0.00031 0.00005
Cl35 -0.00047 -0.00021 0.00103
Cl36 0.00133 0.00070 0.00057
Cl37 0.00141 0.00031 -0.00085
Cl38 -0.00023 0.00021 0.00057
Cl39 -0.00267 0.00052 0.00352
Cl40 0.00827 0.00159 -0.00259
Cr1 0.02274 0.04314 0.02117
Cr2 0.00606 0.01321 -0.00249
Cr3 0.00112 -0.00058 -0.00162
Cr4 0.00055 0.00129 -0.00070
Cr5 -0.00125 0.00096 -0.00014
Cr6 0.00027 -0.00053 -0.00097
Cr7 -0.00095 -0.00380 0.00192
Cr8 0.00018 -0.00150 0.00060
Sn1 -0.00380 -0.00087 0.00182
Sn2 -0.00226 0.00104 0.00107
Sn3 0.00159 0.00098 -0.00148
Sn4 0.00197 -0.00107 -0.00129

Cl14 moved by 0.00000 -0.01500 0.00000
Cl1 -0.00076 -0.00013 -0.00004
Cl2 -0.00179 -0.01130 -0.00289
Cl3 0.00374 -0.00390 -0.00593
Cl4 -0.00319 -0.00451 -0.00315
Cl5 -0.00025 0.00050 -0.00048
Cl6 0.00161 0.00089 -0.00069
Cl7 -0.00039 -0.00060 -0.00051
Cl8 -0.00034 0.00001 -0.00058
Cl9 0.00024 -0.00045 0.00038
Cl10 -0.00037 -0.00004 -0.00050
Cl11 -0.00094 0.00046 0.00009
Cl12 0.00213 -0.00077 -0.00074
Cl13 0.00231 0.00210 0.00102
Cl14 0.03329 0.08120 0.03304
Cl15 -0.00085 -0.00366 0.00066
Cl16 0.00020 -0.00078 -0.00131
Cl17 0.00038 0.00001 -0.00060
Cl18 -0.00131 -0.00051 -0.00019
Cl19 -0.00287 -0.00027 0.00367
Cl20 0.00140 0.00020 -0.00045
Cl21 0.00442 -0.00278 -0.00187
Cl22 0.00015 0.00018 -0.00036
Cl23 0.00068 -0.00081 0.00087
Cl24 -0.00021 -0.00006 0.00010
Cl25 0.00090 -0.00053 -0.00016
Cl26 0.00008 0.00002 0.00052
Cl27 0.00019 0.00064 0.00065
Cl28 -0.00220 0.00080 0.00079
Cl29 -0.00041 -0.00037 0.00017
Cl30 -0.00105 -0.00043 0.00007
Cl31 -0.00219 -0.00078 0.00062
Cl32 0.00014 0.00001 0.00051
Cl33 0.00124 0.00259 -0.00198
Cl34 -0.00118 -0.00050 -0.00080
Cl35 -0.00002 -0.00014 0.00047
Cl36 0.00141 0.00010 0.00018
Cl37 0.00123 -0.00083 0.00076
Cl38 -0.00003 -0.00027 0.00005
Cl39 0.00004 0.00000 -0.00346
Cl40 -0.00808 -0.00152 0.00195
Cr1 -0.02233 -0.04401 -0.02496
Cr2 -0.00579 -0.01637 0.00225
Cr3 0.00068 -0.00025 -0.00033
Cr4 -0.00054 0.00203 0.00071
Cr5 -0.00056 -0.00015 0.00213
Cr6 -0.00027 -0.00173 0.00099
Cr7 -0.00084 0.00298 0.00005
Cr8 -0.00018 0.00376 -0.00060
Sn1 0.00027 -0.00138 0.00098
Sn2 -0.00126 0.00124 0.00175
Sn3 0.00193 0.00130 -0.00133
Sn4 0.00154 -0.00121 -0.00154

Cl14 moved by -0.00357 0.00000 0.01457
Cl1 -0.00046 -0.00047 0.00069
Cl2 -0.00016 0.00185 -0.00119
Cl3 -0.00118 0.00651 0.00601
Cl4 0.00256 0.00551 0.00071
Cl5 -0.00053 0.00047 -0.00054
Cl6 0.00288 0.00069 -0.00051
Cl7 -0.00024 -0.00040 -0.00040
Cl8 0.00022 0.00000 -0.00042
Cl9 0.00037 -0.00063 0.00068
Cl10 -0.00035 -0.00008 -0.00070
Cl11 -0.00134 0.00043 -0.00006
Cl12 0.00220 -0.00076 -0.00058
Cl13 0.00516 -0.00022 0.00684
Cl14 0.04598 -0.02206 -0.09713
Cl15 -0.00134 0.00120 -0.00142
Cl16 0.00016 0.00036 -0.00051
Cl17 -0.00005 -0.00035 0.00023
Cl18 -0.00131 0.00005 0.00026
Cl19 -0.00430 -0.00374 0.00912
Cl20 0.00073 0.00067 0.00180
Cl21 -0.00224 0.00327 -0.00093
Cl22 0.00055 -0.00071 0.00052
Cl23 0.00074 -0.00149 0.00197
Cl24 -0.00026 -0.00062 0.00034
Cl25 0.00112 -0.00025 0.00012
Cl26 0.00009 0.00004 0.00051
Cl27 -0.00028 0.00041 0.00020
Cl28 -0.00237 0.00073 0.00060
Cl29 0.00031 -0.00014 -0.00039
Cl30 -0.00102 -0.00036 0.00008
Cl31 -0.00220 -0.00076 0.00081
Cl32 -0.00023 -0.00004 0.00043
Cl33 -0.00604 -0.00126 0.00470
Cl34 -0.00177 0.00005 0.00092
Cl35 -0.00045 -0.00050 0.00130
Cl36 0.00139 0.00061 0.00051
Cl37 0.00153 0.00053 -0.00091
Cl38 -0.00015 0.00020 0.00050
Cl39 -0.00207 0.00402 0.00956
Cl40 -0.00311 -0.00415 -0.00476
Cr1 0.00510 0.01362 0.02337
Cr2 -0.04033 -0.00187 0.04323
Cr3 0.00104 0.00013 -0.00201
Cr4 -0.00015 0.00212 -0.00115
Cr5 0.00007 0.00210 -0.00316
Cr6 0.00050 -0.00020 -0.00402
Cr7 -0.00060 -0.00333 0.00229
Cr8 -0.00016 -0.00169 0.00118
Sn1 -0.00047 -0.00059 0.00314
Sn2 -0.00226 0.00115 0.00081
Sn3 0.00176 0.00096 -0.00169
Sn4 0.00297 -0.00103 -0.00097

Cl14 moved by 0.00357 0.00000 -0.01457
Cl1 -0.00097 0.00003 -0.00028
Cl2 0.00072 -0.00200 0.00085
Cl3 0.00254 -0.00590 -0.00621
Cl4 -0.00311 -0.00533 -0.00030
Cl5 -0.00008 0.00054 -0.00044
Cl6 0.00149 0.00084 -0.00088
Cl7 -0.00036 -0.00061 -0.00057
Cl8 -0.00038 0.00006 -0.00060
Cl9 0.00023 -0.00038 0.00030
Cl10 0.00017 0.00003 -0.00031
Cl11 -0.00066 0.00037 0.00018
Cl12 0.00216 -0.00077 -0.00081
Cl13 -0.00251 -0.00061 -0.00619
Cl14 -0.04252 0.02303 0.09661
Cl15 -0.00140 -0.00041 0.00068
Cl16 0.00034 -0.00070 -0.00099
Cl17 0.00030 0.00029 -0.00086
Cl18 -0.00132 -0.00057 -0.00018
Cl19 0.00393 0.00365 -0.00823
Cl20 0.00190 -0.00014 -0.00187
Cl21 0.00085 -0.00283 0.00129
Cl22 -0.00001 0.00090 -0.00089
Cl23 0.00071 0.00111 -0.00246
Cl24 -0.00027 0.00041 0.00004
Cl25 0.00088 -0.00055 -0.00023
Cl26 0.00008 0.00002 0.00051
Cl27 0.00088 0.00060 0.00077
Cl28 -0.00199 0.00080 0.00079
Cl29 0.00168 0.00092 0.00028
Cl30 -0.00098 -0.00044 0.00004
Cl31 -0.00215 -0.00077 0.00059
Cl32 0.00039 -0.00002 0.00059
Cl33 0.00641 0.00157 -0.00612
Cl34 -0.00099 -0.00085 -0.00167
Cl35 -0.00005 0.00015 0.00020
Cl36 0.00137 0.00019 0.00024
Cl37 0.00111 -0.00105 0.00082
Cl38 -0.00011 -0.00025 0.00013
Cl39 -0.00053 -0.00371 -0.00980
Cl40 0.00346 0.00426 0.00411
Cr1 -0.00377 -0.01353 -0.02589
Cr2 0.03707 -0.00122 -0.04068
Cr3 0.00077 -0.00095 0.00005
Cr4 0.00016 0.00120 0.00113
Cr5 -0.00187 -0.00126 0.00509
Cr6 -0.00050 -0.00208 0.00400
Cr7 -0.00122 0.00250 -0.00035
Cr8 0.00015 0.00395 -0.00117
Sn1 -0.00301 -0.00169 -0.00032
Sn2 -0.00126 0.00113 0.00201
Sn3 0.00175 0.00132 -0.00114
Sn4 0.00056 -0.00125 -0.00185

Cl14 moved by 0.01382 -0.00583 -0.00001
Cl1 -0.00097 -0.00023 -0.00014
Cl2 -0.00224 -0.00557 -0.00259
Cl3 -0.00033 -0.00210 -0.00207
Cl4 -0.00228 0.00127 0.00037
Cl5 -0.00012 0.00056 -0.00046
Cl6 0.00344 0.00079 0.00065
Cl7 -0.00028 -0.00056 -0.00054
Cl8 0.00000 0.00002 -0.00052
Cl9 0.00032 -0.00046 0.00042
Cl10 0.00046 0.00001 -0.00033
Cl11 -0.00074 0.00034 0.00013
Cl12 0.00227 -0.00078 -0.00082
Cl13 0.00407 0.00130 0.00494
Cl14 -0.08821 0.00115 0.02876
Cl15 -0.00189 -0.00079 -0.00011
Cl16 -0.00003 -0.00037 -0.00111
Cl17 0.00010 0.00022 -0.00062
Cl18 -0.00140 -0.00048 -0.00012
Cl19 -0.00243 0.00133 0.00025
Cl20 0.00115 0.00016 -0.00087
Cl21 0.00612 -0.00496 -0.00211
Cl22 0.00001 0.00053 -0.00057
Cl23 0.00014 0.00009 -0.00081
Cl24 -0.00034 0.00020 0.00005
Cl25 0.00104 -0.00038 -0.00011
Cl26 0.00012 0.00001 0.00051
Cl27 0.00121 0.00028 0.00048
Cl28 -0.00193 0.00079 0.00066
Cl29 0.00292 0.00136 0.00017
Cl30 -0.00096 -0.00052 0.00008
Cl31 -0.00217 -0.00079 0.00070
Cl32 0.00034 -0.00003 0.00058
Cl33 0.00328 0.00201 -0.00643
Cl34 -0.00134 -0.00062 -0.00092
Cl35 -0.00021 0.00004 0.00043
Cl36 0.00123 0.00025 0.00028
Cl37 0.00102 -0.00057 0.00039
Cl38 -0.00019 -0.00012 0.00020
Cl39 -0.00231 -0.00232 -0.00562
Cl40 0.00865 0.00705 0.00049
Cr1 0.02449 0.00595 0.00550
Cr2 0.04719 -0.00503 -0.02511
Cr3 0.00103 -0.00070 -0.00040
Cr4 0.00052 0.00118 0.00079
Cr5 0.00036 -0.00129 0.00289
Cr6 0.00117 -0.00129 0.00184
Cr7 0.00063 0.00042 0.00199
Cr8 0.00131 0.00284 -0.00025
Sn1 -0.00448 -0.00144 0.00043
Sn2 -0.00198 0.00110 0.00164
Sn3 0.00158 0.00135 -0.00134
Sn4 0.00065 -0.00120 -0.00164

Cl14 moved by -0.01382 0.00583 0.00001
Cl1 -0.00047 -0.00021 0.00055
Cl2 0.00273 0.00533 0.00220
Cl3 0.00178 0.00254 0.00165
Cl4 0.00177 -0.00104 0.00002
Cl5 -0.00048 0.00045 -0.00052
Cl6 0.00096 0.00074 -0.00201
Cl7 -0.00032 -0.00046 -0.00043
Cl8 -0.00016 0.00004 -0.00050
Cl9 0.00028 -0.00055 0.00056
Cl10 -0.00062 -0.00006 -0.00068
Cl11 -0.00126 0.00044 -0.00002
Cl12 0.00209 -0.00076 -0.00058
Cl13 -0.00138 -0.00213 -0.00429
Cl14 0.09002 -0.00071 -0.02959
Cl15 -0.00085 0.00160 -0.00062
Cl16 0.00052 0.00001 -0.00038
Cl17 0.00015 -0.00027 0.00000
Cl18 -0.00124 -0.00004 0.00020
Cl19 0.00223 -0.00127 0.00032
Cl20 0.00148 0.00036 0.00080
Cl21 -0.00786 0.00557 0.00260
Cl22 0.00053 -0.00033 0.00020
Cl23 0.00129 -0.00054 0.00043
Cl24 -0.00019 -0.00040 0.00032
Cl25 0.00097 -0.00041 -0.00001
Cl26 0.00005 0.00005 0.00050
Cl27 -0.00056 0.00071 0.00049
Cl28 -0.00243 0.00075 0.00074
Cl29 -0.00085 -0.00054 -0.00028
Cl30 -0.00105 -0.00028 0.00003
Cl31 -0.00219 -0.00075 0.00070
Cl32 -0.00018 -0.00003 0.00044
Cl33 -0.00282 -0.00168 0.00502
Cl34 -0.00140 -0.00018 0.00018
Cl35 -0.00029 -0.00040 0.00106
Cl36 0.00152 0.00056 0.00047
Cl37 0.00162 0.00005 -0.00048
Cl38 -0.00008 0.00007 0.00043
Cl39 -0.00037 0.00282 0.00564
Cl40 -0.00853 -0.00715 -0.00108
Cr1 -0.02242 -0.00511 -0.00735
Cr2 -0.04937 0.00167 0.02731
Cr3 0.00077 -0.00012 -0.00156
Cr4 -0.00051 0.00214 -0.00080
Cr5 -0.00217 0.00212 -0.00094
Cr6 -0.00114 -0.00099 -0.00186
Cr7 -0.00242 -0.00126 -0.00001
Cr8 -0.00132 -0.00055 0.00027
Sn1 0.00091 -0.00083 0.00237
Sn2 -0.00155 0.00117 0.00117
Sn3 0.00193 0.00093 -0.00147
Sn4 0.00287 -0.00108 -0.00118

Cl17 moved by 0.00000 0.01500 0.00000
Cl1 -0.00253 0.01047 -0.00239
Cl2 0.00024 -0.00020 -0.00044
Cl3 0.00079 0.00018 -0.00027
Cl4 -0.00031 0.00072 0.00141
Cl5 -0.00026 0.00052 -0.00053
Cl6 0.00213 0.00079 -0.00082
Cl7 -0.00029 -0.00042 -0.00033
Cl8 -0.00007 -0.00004 -0.00050
Cl9 0.00026 -0.00067 0.00064
Cl10 -0.00041 -0.00001 -0.00062
Cl11 -0.00105 0.00036 0.00000
Cl12 0.00203 -0.00079 -0.00054
Cl13 0.00149 -0.00015 0.00008
Cl14 0.00000 0.00014 0.00048
Cl15 -0.00130 0.00046 -0.00073
Cl16 0.00178 0.00011 -0.00416
Cl17 0.03085 -0.08050 0.03032
Cl18 -0.00048 -0.00277 -0.00111
Cl19 -0.00009 0.00033 0.00013
Cl20 0.00187 0.00442 0.00100
Cl21 -0.00082 0.00016 0.00006
Cl22 0.00622 0.00350 -0.00253
Cl23 -0.00211 0.00445 -0.00348
Cl24 0.00286 0.00403 -0.00569
Cl25 0.00088 -0.00036 -0.00001
Cl26 -0.00004 -0.00002 0.00055
Cl27 0.00021 0.00044 0.00035
Cl28 -0.00216 0.00076 0.00061
Cl29 0.00084 0.00062 -0.00027
Cl30 -0.00094 -0.00056 0.00025
Cl31 -0.00138 -0.00059 0.00112
Cl32 0.00004 -0.00002 0.00048
Cl33 0.00025 0.00042 -0.00098
Cl34 -0.00144 0.00018 0.00043
Cl35 -0.00857 0.00138 0.00303
Cl36 -0.00147 0.00078 0.00393
Cl37 0.00152 -0.00018 -0.00046
Cl38 0.00070 -0.00252 0.00078
Cl39 -0.00135 0.00088 -0.00052
Cl40 0.00036 0.00001 -0.00060
Cr1 0.00033 0.00002 -0.00026
Cr2 -0.00025 -0.00185 0.00060
Cr3 -0.00549 0.01501 0.00144
Cr4 -0.02239 0.04538 -0.02238
Cr5 -0.00105 -0.00229 0.00040
Cr6 -0.00003 -0.00458 -0.00098
Cr7 -0.00125 0.00019 0.00194
Cr8 0.00036 0.00169 0.00106
Sn1 -0.00111 -0.00132 0.00199
Sn2 -0.00132 0.00133 0.00103
Sn3 0.00208 0.00131 -0.00235
Sn4 0.00186 -0.00122 -0.00116

Cl17 moved by 0.00000 -0.01500 0.00000
Cl1 0.00115 -0.01134 0.00288
Cl2 0.00029 -0.00001 0.00006
Cl3 0.00065 0.00026 -0.00013
Cl4 -0.00023 -0.00052 -0.00101
Cl5 -0.00034 0.00049 -0.00045
Cl6 0.00222 0.00074 -0.00058
Cl7 -0.00031 -0.00059 -0.00064
Cl8 -0.00010 0.00010 -0.00053
Cl9 0.00034 -0.00034 0.00033
Cl10 0.00024 -0.00005 -0.00040
Cl11 -0.00095 0.00043 0.00011
Cl12 0.00233 -0.00075 -0.00086
Cl13 0.00125 -0.00066 0.00066
Cl14 -0.00049 0.00022 0.00102
Cl15 -0.00145 0.00034 0.00001
Cl16 -0.00129 -0.00048 0.00270
Cl17 -0.03200 0.08225 -0.03297
Cl18 -0.00218 0.00226 0.00122
Cl19 -0.00016 -0.00027 0.00050
Cl20 0.00078 -0.00373 -0.00108
Cl21 -0.00062 0.00028 0.00035
Cl22 -0.00556 -0.00328 0.00212
Cl23 0.00362 -0.00495 0.00314
Cl24 -0.00334 -0.00419 0.00591
Cl25 0.00113 -0.00043 -0.00011
Cl26 0.00021 0.00008 0.00046
Cl27 0.00039 0.00057 0.00062
Cl28 -0.00220 0.00077 0.00079
Cl29 0.00117 0.00017 0.00015
Cl30 -0.00107 -0.00022 -0.00014
Cl31 -0.00299 -0.00094 0.00028
Cl32 0.00012 -0.00003 0.00054
Cl33 0.00024 -0.00006 -0.00051
Cl34 -0.00130 -0.00099 -0.00118
Cl35 0.00816 -0.00173 -0.00153
Cl36 0.00421 0.00003 -0.00323
Cl37 0.00111 -0.00034 0.00038
Cl38 -0.00100 0.00250 -0.00021
Cl39 -0.00129 -0.00038 0.00061
Cl40 -0.00010 0.00005 -0.00002
Cr1 0.00147 0.00081 -0.00171
Cr2 0.00024 -0.00148 -0.00060
Cr3 0.00699 -0.01567 -0.00317
Cr4 0.02379 -0.04382 0.02425
Cr5 -0.00075 0.00312 0.00157
Cr6 0.00000 0.00232 0.00096
Cr7 -0.00056 -0.00101 0.00001
Cr8 -0.00035 0.00057 -0.00109
Sn1 -0.00241 -0.00096 0.00083
Sn2 -0.00220 0.00095 0.00180
Sn3 0.00144 0.00097 -0.00046
Sn4 0.00166 -0.00106 -0.00166

Cl17 moved by -0.00357 0.00000 0.01457
Cl1 -0.00126 -0.00213 -0.00086
Cl2 0.00053 0.00014 0.00034
Cl3 0.00071 0.00074 -0.00004
Cl4 -0.00025 0.00157 0.00270
Cl5 -0.00032 0.00053 -0.00052
Cl6 0.00220 0.00076 -0.00060
Cl7 -0.00042 -0.00043 -0.00037
Cl8 -0.00016 0.00003 -0.00064
Cl9 0.00023 -0.00027 0.00019
Cl10 0.00015 0.00001 -0.00050
Cl11 -0.00109 0.00029 -0.00001
Cl12 0.00224 -0.00076 -0.00104
Cl13 0.00132 -0.00065 0.00058
Cl14 -0.00042 0.00052 0.00129
Cl15 -0.00204 -0.00004 0.00150
Cl16 -0.00084 -0.00417 0.00884
Cl17 0.04736 0.02353 -0.09765
Cl18 -0.00732 0.00120 0.00571
Cl19 -0.00009 -0.00017 0.00042
Cl20 0.00134 -0.00063 -0.00112
Cl21 -0.00044 0.00106 0.00089
Cl22 -0.00144 -0.00304 -0.00134
Cl23 0.00357 -0.00574 0.00021
Cl24 -0.00212 -0.00628 0.00622
Cl25 0.00091 -0.00037 -0.00020
Cl26 -0.00039 0.00001 0.00057
Cl27 0.00036 0.00059 0.00066
Cl28 -0.00228 0.00079 0.00080
Cl29 0.00113 0.00025 0.00012
Cl30 -0.00113 -0.00050 0.00015
Cl31 -0.00406 -0.00136 0.00132
Cl32 -0.00025 0.00001 0.00038
Cl33 0.00026 -0.00010 -0.00055
Cl34 -0.00119 -0.00121 -0.00126
Cl35 -0.00344 0.00400 -0.00364
Cl36 -0.00282 0.00424 0.00921
Cl37 0.00093 -0.00074 0.00131
Cl38 0.00366 -0.00032 0.00700
Cl39 -0.00145 -0.00030 0.00030
Cl40 -0.00009 0.00036 0.00029
Cr1 0.00074 -0.00008 -0.00222
Cr2 0.00014 -0.00224 -0.00102
Cr3 -0.03850 -0.00003 0.04176
Cr4 0.00476 -0.01216 0.02509
Cr5 -0.00104 0.00322 0.00228
Cr6 0.00040 0.00181 0.00135
Cr7 -0.00028 -0.00127 -0.00313
Cr8 0.00098 -0.00057 -0.00432
Sn1 -0.00225 -0.00110 0.00085
Sn2 -0.00153 0.00085 0.00230
Sn3 0.00285 0.00121 -0.00228
Sn4 0.00213 -0.00110 -0.00133

Cl17 moved by 0.00357 0.00000 -0.01457
Cl1 -0.00022 0.00176 0.00122
Cl2 0.00000 -0.00034 -0.00072
Cl3 0.00073 -0.00031 -0.00037
Cl4 -0.00030 -0.00130 -0.00223
Cl5 -0.00028 0.00048 -0.00045
Cl6 0.00216 0.00077 -0.00080
Cl7 -0.00018 -0.00059 -0.00061
Cl8 0.00000 0.00003 -0.00038
Cl9 0.00037 -0.00074 0.00079
Cl10 -0.00031 -0.00006 -0.00052
Cl11 -0.00091 0.00050 0.00012
Cl12 0.00212 -0.00078 -0.00036
Cl13 0.00143 -0.00016 0.00015
Cl14 -0.00007 -0.00016 0.00020
Cl15 -0.00070 0.00085 -0.00225
Cl16 0.00130 0.00361 -0.01001
Cl17 -0.05120 -0.02294 0.09917
Cl18 0.00481 -0.00176 -0.00572
Cl19 -0.00017 0.00022 0.00021
Cl20 0.00128 0.00113 0.00104
Cl21 -0.00100 -0.00063 -0.00049
Cl22 0.00193 0.00324 0.00102
Cl23 -0.00210 0.00527 -0.00064
Cl24 0.00166 0.00624 -0.00606
Cl25 0.00109 -0.00042 0.00008
Cl26 0.00057 0.00005 0.00044
Cl27 0.00024 0.00042 0.00032
Cl28 -0.00208 0.00075 0.00060
Cl29 0.00088 0.00054 -0.00024
Cl30 -0.00087 -0.00029 -0.00004
Cl31 -0.00030 -0.00017 0.00005
Cl32 0.00041 -0.00007 0.00064
Cl33 0.00024 0.00045 -0.00094
Cl34 -0.00156 0.00040 0.00051
Cl35 0.00286 -0.00430 0.00516
Cl36 0.00569 -0.00358 -0.00873
Cl37 0.00170 0.00022 -0.00140
Cl38 -0.00381 0.00024 -0.00628
Cl39 -0.00119 0.00082 -0.00022
Cl40 0.00035 -0.00031 -0.00091
Cr1 0.00105 0.00090 0.00027
Cr2 -0.00015 -0.00106 0.00101
Cr3 0.04369 -0.00057 -0.04641
Cr4 -0.00428 0.01473 -0.02451
Cr5 -0.00075 -0.00240 -0.00034
Cr6 -0.00038 -0.00408 -0.00133
Cr7 -0.00152 0.00043 0.00511
Cr8 -0.00098 0.00284 0.00435
Sn1 -0.00127 -0.00118 0.00197
Sn2 -0.00199 0.00143 0.00052
Sn3 0.00067 0.00107 -0.00053
Sn4 0.00138 -0.00118 -0.00150

Cl17 moved by 0.01382 -0.00583 -0.00001
Cl1 -0.00168 -0.00319 -0.00011
Cl2 0.00005 -0.00001 -0.00036
Cl3 0.00057 -0.00001 -0.00030
Cl4 -0.00085 -0.00077 -0.00145
Cl5 -0.00033 0.00050 -0.00042
Cl6 0.00223 0.00074 -0.00063
Cl7 -0.00021 -0.00064 -0.00076
Cl8 0.00016 0.00010 -0.00039
Cl9 0.00045 -0.00052 0.00054
Cl10 0.00015 -0.00005 -0.00050
Cl11 -0.00096 0.00044 0.00009
Cl12 0.00239 -0.00076 -0.00075
Cl13 0.00125 -0.00051 0.00047
Cl14 -0.00047 -0.00003 0.00066
Cl15 -0.00159 0.00047 -0.00082
Cl16 -0.00160 0.00225 -0.00366
Cl17 -0.11930 0.06163 0.00845
Cl18 0.00068 -0.00012 -0.00472
Cl19 -0.00036 -0.00005 0.00037
Cl20 0.00033 -0.00186 -0.00062
Cl21 -0.00090 -0.00013 -0.00004
Cl22 0.00344 0.00322 -0.00098
Cl23 0.00086 -0.00494 0.00254
Cl24 -0.00371 -0.00112 0.00294
Cl25 0.00129 -0.00047 -0.00001
Cl26 0.00087 0.00012 0.00036
Cl27 0.00037 0.00052 0.00054
Cl28 -0.00213 0.00077 0.00076
Cl29 0.00113 0.00020 0.00008
Cl30 -0.00099 -0.00013 -0.00025
Cl31 0.00106 0.00038 -0.00094
Cl32 0.00043 -0.00007 0.00067
Cl33 0.00015 0.00018 -0.00070
Cl34 -0.00158 -0.00058 -0.00055
Cl35 0.01507 -0.00849 -0.00039
Cl36 0.00106 -0.00106 -0.00210
Cl37 0.00119 -0.00010 -0.00026
Cl38 0.00177 0.00017 0.00422
Cl39 -0.00154 -0.00003 0.00010
Cl40 0.00000 -0.00018 -0.00042
Cr1 0.00184 0.00121 -0.00072
Cr2 0.00034 -0.00125 0.00011
Cr3 0.05714 -0.00906 -0.03258
Cr4 0.04166 -0.04006 0.02575
Cr5 0.00058 0.00100 0.00110
Cr6 0.00151 0.00071 0.00174
Cr7 0.00039 -0.00078 0.00211
Cr8 0.00104 0.00235 0.00096
Sn1 -0.00231 -0.00093 0.00104
Sn2 -0.00287 0.00119 0.00124
Sn3 0.00067 0.00087 0.00046
Sn4 0.00123 -0.00111 -0.00186

Cl17 moved by -0.01382 0.00583 0.00001
Cl1 0.00020 0.00280 0.00049
Cl2 0.00049 -0.00019 -0.00002
Cl3 0.00087 0.00045 -0.00010
Cl4 0.00033 0.00098 0.00185
Cl5 -0.00027 0.00052 -0.00055
Cl6 0.00213 0.00079 -0.00077
Cl7 -0.00039 -0.00037 -0.00021
Cl8 -0.00034 -0.00004 -0.00064
Cl9 0.00015 -0.00049 0.00043
Cl10 -0.00032 -0.00001 -0.00052
Cl11 -0.00104 0.00035 0.00002
Cl12 0.00196 -0.00077 -0.00065
Cl13 0.00149 -0.00030 0.00026
Cl14 -0.00003 0.00040 0.00084
Cl15 -0.00115 0.00033 0.00010
Cl16 0.00212 -0.00258 0.00211
Cl17 0.11588 -0.05954 -0.00878
Cl18 -0.00329 -0.00038 0.00472
Cl19 0.00011 0.00011 0.00026
Cl20 0.00233 0.00241 0.00055
Cl21 -0.00054 0.00057 0.00044
Cl22 -0.00287 -0.00299 0.00060
Cl23 0.00058 0.00445 -0.00288
Cl24 0.00316 0.00089 -0.00251
Cl25 0.00071 -0.00031 -0.00010
Cl26 -0.00072 -0.00006 0.00066
Cl27 0.00023 0.00049 0.00044
Cl28 -0.00224 0.00077 0.00064
Cl29 0.00087 0.00059 -0.00020
Cl30 -0.00102 -0.00067 0.00037
Cl31 -0.00554 -0.00196 0.00239
Cl32 -0.00027 0.00001 0.00035
Cl33 0.00035 0.00018 -0.00079
Cl34 -0.00115 -0.00023 -0.00019
Cl35 -0.01499 0.00779 0.00184
Cl36 0.00163 0.00187 0.00287
Cl37 0.00145 -0.00042 0.00017
Cl38 -0.00201 -0.00022 -0.00357
Cl39 -0.00110 0.00055 -0.00002
Cl40 0.00026 0.00023 -0.00020
Cr1 -0.00005 -0.00039 -0.00125
Cr2 -0.00035 -0.00208 -0.00011
Cr3 -0.05326 0.00848 0.02852
Cr4 -0.04054 0.04130 -0.02395
Cr5 -0.00241 -0.00017 0.00086
Cr6 -0.00150 -0.00300 -0.00173
Cr7 -0.00222 -0.00003 -0.00014
Cr8 -0.00102 -0.00008 -0.00097
Sn1 -0.00120 -0.00135 0.00178
Sn2 -0.00063 0.00108 0.00158
Sn3 0.00287 0.00141 -0.00333
Sn4 0.00229 -0.00117 -0.00095

Cl18 moved by 0.00000 0.01500 0.00000
Cl1 -0.00079 -0.00026 0.00027
Cl2 0.00033 0.00057 -0.00147
Cl3 0.00267 0.01096 0.00237
Cl4 -0.00022 -0.00002 0.00045
Cl5 -0.00025 0.00064 -0.00063
Cl6 0.00216 0.00076 -0.00075
Cl7 -0.00025 -0.00046 -0.00037
Cl8 0.00014 -0.00010 -0.00037
Cl9 0.00061 -0.00102 0.00108
Cl10 -0.00004 0.00002 -0.00049
Cl11 -0.00089 0.00053 0.00006
Cl12 0.00215 -0.00082 -0.00048
Cl13 0.00112 -0.00044 0.00065
Cl14 -0.00038 0.00043 0.00103
Cl15 -0.00275 0.00061 0.00310
Cl16 0.00017 -0.00012 -0.00035
Cl17 -0.00078 -0.00254 0.00097
Cl18 -0.03376 -0.07892 -0.02920
Cl19 -0.00074 0.00418 -0.00073
Cl20 0.00128 0.00055 0.00015
Cl21 0.00212 0.00494 0.00347
Cl22 -0.00265 0.00396 0.00511
Cl23 0.00083 -0.00030 -0.00004
Cl24 -0.00578 0.00310 0.00243
Cl25 0.00107 -0.00064 0.00001
Cl26 0.00023 0.00001 0.00060
Cl27 0.00029 0.00053 0.00049
Cl28 -0.00192 0.00078 0.00044
Cl29 0.00100 0.00041 -0.00009
Cl30 -0.00090 -0.00056 0.00023
Cl31 -0.00222 -0.00080 0.00086
Cl32 0.00045 -0.00014 0.00057
Cl33 0.00034 0.00075 -0.00154
Cl34 -0.00136 -0.00016 -0.00013
Cl35 0.00243 0.00008 -0.00256
Cl36 0.00994 0.00209 -0.00213
Cl37 0.00050 -0.00276 -0.00046
Cl38 -0.00034 0.00005 0.00075
Cl39 -0.00154 0.00023 0.00033
Cl40 0.00018 0.00065 0.00027
Cr1 0.00145 0.00002 -0.00171
Cr2 0.00001 -0.00515 0.00096
Cr3 0.00675 0.01490 -0.00326
Cr4 -0.00034 0.00223 -0.00112
Cr5 -0.00072 -0.00227 0.00153
Cr6 0.00022 -0.00129 -0.00061
Cr7 -0.00060 0.00030 -0.00005
Cr8 0.02213 0.04378 0.02130
Sn1 -0.00173 -0.00123 0.00147
Sn2 -0.00207 0.00206 0.00059
Sn3 0.00144 0.00126 -0.00196
Sn4 0.00101 -0.00138 -0.00108

Cl18 moved by 0.00000 -0.01500 0.00000
Cl1 -0.00065 -0.00017 0.00013
Cl2 0.00021 -0.00076 0.00106
Cl3 -0.00129 -0.01095 -0.00286
Cl4 -0.00031 0.00022 -0.00008
Cl5 -0.00036 0.00037 -0.00034
Cl6 0.00219 0.00077 -0.00066
Cl7 -0.00035 -0.00056 -0.00061
Cl8 -0.00030 0.00016 -0.00065
Cl9 -0.00002 -0.00001 -0.00011
Cl10 -0.00013 -0.00007 -0.00053
Cl11 -0.00111 0.00027 0.00006
Cl12 0.00221 -0.00072 -0.00092
Cl13 0.00162 -0.00037 0.00008
Cl14 -0.00011 -0.00007 0.00046
Cl15 0.00001 0.00019 -0.00386
Cl16 0.00033 -0.00025 -0.00115
Cl17 0.00106 0.00249 -0.00162
Cl18 0.03254 0.08019 0.03127
Cl19 0.00046 -0.00396 0.00136
Cl20 0.00136 -0.00003 -0.00023
Cl21 -0.00362 -0.00456 -0.00313
Cl22 0.00313 -0.00372 -0.00535
Cl23 0.00061 -0.00013 -0.00036
Cl24 0.00513 -0.00328 -0.00203
Cl25 0.00093 -0.00015 -0.00013
Cl26 -0.00006 0.00005 0.00042
Cl27 0.00031 0.00048 0.00048
Cl28 -0.00244 0.00076 0.00096
Cl29 0.00101 0.00038 -0.00003
Cl30 -0.00111 -0.00023 -0.00012
Cl31 -0.00213 -0.00073 0.00053
Cl32 -0.00029 0.00008 0.00047
Cl33 0.00015 -0.00039 0.00005
Cl34 -0.00138 -0.00065 -0.00061
Cl35 -0.00292 -0.00044 0.00409
Cl36 -0.00729 -0.00127 0.00286
Cl37 0.00218 0.00228 0.00043
Cl38 0.00007 -0.00010 -0.00014
Cl39 -0.00109 0.00029 -0.00025
Cl40 0.00008 -0.00061 -0.00090
Cr1 0.00035 0.00081 -0.00024
Cr2 0.00001 0.00185 -0.00095
Cr3 -0.00465 -0.01557 0.00107
Cr4 0.00033 0.00107 0.00116
Cr5 -0.00107 0.00310 0.00042
Cr6 -0.00022 -0.00099 0.00062
Cr7 -0.00120 -0.00112 0.00203
Cr8 -0.02353 -0.04325 -0.02311
Sn1 -0.00179 -0.00105 0.00135
Sn2 -0.00144 0.00023 0.00223
Sn3 0.00208 0.00101 -0.00085
Sn4 0.00249 -0.00089 -0.00175

Cl18 moved by -0.00357 0.00000 0.01457
Cl1 -0.00073 -0.00075 0.00036
Cl2 0.00028 -0.00158 0.00231
Cl3 0.00029 0.00225 -0.00117
Cl4 0.00002 -0.00014 0.00072
Cl5 -0.00044 0.00075 -0.00079
Cl6 0.00213 0.00080 -0.00073
Cl7 -0.00024 -0.00033 -0.00018
Cl8 -0.00006 0.00002 -0.00052
Cl9 0.00079 -0.00041 0.00082
Cl10 -0.00024 -0.00001 -0.00051
Cl11 -0.00120 0.00016 -0.00022
Cl12 0.00228 -0.00076 -0.00066
Cl13 0.00120 -0.00075 0.00093
Cl14 -0.00030 0.00041 0.00095
Cl15 -0.00208 0.00399 0.00869
Cl16 -0.00042 0.00024 0.00107
Cl17 -0.00598 -0.00138 0.00545
Cl18 0.04957 -0.02144 -0.09836
Cl19 -0.00011 0.00090 -0.00077
Cl20 0.00135 0.00045 0.00008
Cl21 0.00204 0.00567 0.00064
Cl22 -0.00141 0.00604 0.00536
Cl23 0.00100 -0.00108 0.00051
Cl24 -0.00187 0.00298 -0.00103
Cl25 0.00109 -0.00044 -0.00012
Cl26 0.00022 -0.00001 0.00065
Cl27 0.00025 0.00049 0.00048
Cl28 -0.00241 0.00086 0.00063
Cl29 0.00094 0.00052 -0.00012
Cl30 -0.00093 -0.00063 0.00030
Cl31 -0.00247 -0.00088 0.00114
Cl32 -0.00221 0.00005 0.00058
Cl33 0.00044 0.00098 -0.00162
Cl34 -0.00135 -0.00011 -0.00017
Cl35 -0.00442 -0.00396 0.00975
Cl36 -0.00213 -0.00398 -0.00399
Cl37 0.00488 -0.00004 0.00620
Cl38 -0.00052 0.00044 0.00167
Cl39 -0.00154 -0.00008 0.00064
Cl40 0.00002 0.00057 -0.00004
Cr1 0.00071 0.00093 -0.00222
Cr2 0.00034 -0.00464 0.00130
Cr3 -0.04137 -0.00038 0.04399
Cr4 0.00102 0.00347 -0.00421
Cr5 -0.00102 -0.00246 0.00224
Cr6 0.00013 -0.00054 -0.00101
Cr7 -0.00033 0.00053 -0.00318
Cr8 0.00388 0.01349 0.02389
Sn1 -0.00141 -0.00127 0.00154
Sn2 -0.00215 0.00117 0.00144
Sn3 0.00170 0.00125 -0.00250
Sn4 0.00274 -0.00136 -0.00021

Cl18 moved by 0.00357 0.00000 -0.01457
Cl1 -0.00071 0.00030 0.00005
Cl2 0.00026 0.00144 -0.00279
Cl3 0.00118 -0.00174 0.00080
Cl4 -0.00055 0.00035 -0.00034
Cl5 -0.00016 0.00026 -0.00018
Cl6 0.00222 0.00073 -0.00067
Cl7 -0.00036 -0.00068 -0.00079
Cl8 -0.00010 0.00004 -0.00050
Cl9 -0.00018 -0.00060 0.00015
Cl10 0.00007 -0.00005 -0.00051
Cl11 -0.00079 0.00064 0.00034
Cl12 0.00208 -0.00078 -0.00074
Cl13 0.00155 -0.00005 -0.00019
Cl14 -0.00020 -0.00005 0.00055
Cl15 -0.00065 -0.00338 -0.00973
Cl16 0.00091 -0.00059 -0.00256
Cl17 0.00611 0.00129 -0.00599
Cl18 -0.04822 0.02147 0.09631
Cl19 -0.00014 -0.00086 0.00140
Cl20 0.00128 0.00007 -0.00017
Cl21 -0.00350 -0.00525 -0.00021
Cl22 0.00187 -0.00568 -0.00554
Cl23 0.00044 0.00063 -0.00092
Cl24 0.00139 -0.00318 0.00135
Cl25 0.00091 -0.00036 0.00000
Cl26 -0.00005 0.00006 0.00037
Cl27 0.00035 0.00052 0.00050
Cl28 -0.00194 0.00068 0.00077
Cl29 0.00107 0.00028 0.00001
Cl30 -0.00108 -0.00016 -0.00018
Cl31 -0.00189 -0.00066 0.00026
Cl32 0.00242 -0.00011 0.00044
Cl33 0.00006 -0.00063 0.00012
Cl34 -0.00140 -0.00069 -0.00058
Cl35 0.00380 0.00347 -0.00798
Cl36 0.00497 0.00484 0.00471
Cl37 -0.00234 -0.00050 -0.00637
Cl38 0.00026 -0.00048 -0.00103
Cl39 -0.00110 0.00060 -0.00055
Cl40 0.00024 -0.00051 -0.00058
Cr1 0.00110 -0.00011 0.00025
Cr2 -0.00036 0.00131 -0.00132
Cr3 0.03981 -0.00019 -0.04327
Cr4 -0.00101 -0.00013 0.00419
Cr5 -0.00079 0.00328 -0.00027
Cr6 -0.00013 -0.00171 0.00101
Cr7 -0.00148 -0.00137 0.00511
Cr8 -0.00434 -0.01194 -0.02445
Sn1 -0.00210 -0.00100 0.00128
Sn2 -0.00136 0.00110 0.00139
Sn3 0.00182 0.00102 -0.00032
Sn4 0.00078 -0.00092 -0.00262

Cl18 moved by 0.01382 -0.00583 -0.00001
Cl1 -0.00080 0.00004 0.00006
Cl2 -0.00035 0.00026 -0.00084
Cl3 -0.00181 -0.00536 -0.00258
Cl4 -0.00051 0.00009 -0.00017
Cl5 -0.00014 0.00031 -0.00027
Cl6 0.00230 0.00077 -0.00076
Cl7 -0.00027 -0.00055 -0.00056
Cl8 0.00007 -0.00003 -0.00042
Cl9 0.00095 -0.00052 0.00120
Cl10 0.00018 -0.00002 -0.00047
Cl11 -0.00079 0.00066 0.00029
Cl12 0.00210 -0.00079 -0.00062
Cl13 0.00136 -0.00015 0.00007
Cl14 -0.00028 0.00008 0.00063
Cl15 -0.00224 -0.00205 -0.00566
Cl16 0.00009 -0.00027 -0.00151
Cl17 0.00279 0.00172 -0.00596
Cl18 -0.09174 0.00019 0.03142
Cl19 -0.00068 -0.00105 0.00056
Cl20 0.00114 0.00011 -0.00013
Cl21 -0.00278 0.00122 0.00032
Cl22 -0.00069 -0.00208 -0.00179
Cl23 0.00046 0.00019 -0.00057
Cl24 0.00677 -0.00537 -0.00224
Cl25 0.00093 -0.00039 -0.00001
Cl26 0.00010 0.00006 0.00047
Cl27 0.00038 0.00056 0.00051
Cl28 -0.00182 0.00069 0.00060
Cl29 0.00110 0.00030 -0.00001
Cl30 -0.00101 -0.00028 -0.00002
Cl31 -0.00199 -0.00069 0.00047
Cl32 0.00298 0.00003 0.00006
Cl33 -0.00005 -0.00013 -0.00031
Cl34 -0.00147 -0.00060 -0.00052
Cl35 -0.00275 0.00097 0.00091
Cl36 0.00991 0.00750 0.00088
Cl37 0.00384 0.00148 0.00405
Cl38 -0.00010 -0.00025 -0.00023
Cl39 -0.00126 0.00048 -0.00028
Cl40 -0.00013 -0.00020 -0.00073
Cr1 0.00140 -0.00008 -0.00015
Cr2 0.00151 -0.00074 0.00103
Cr3 0.04974 -0.00400 -0.02818
Cr4 0.00134 -0.00001 0.00181
Cr5 0.00040 0.00207 0.00067
Cr6 0.00015 -0.00141 0.00057
Cr7 0.00014 -0.00056 0.00284
Cr8 0.02364 0.00745 0.00675
Sn1 -0.00240 -0.00111 0.00135
Sn2 -0.00188 0.00153 0.00078
Sn3 0.00155 0.00098 -0.00102
Sn4 0.00059 -0.00104 -0.00230

Cl18 moved by -0.01382 0.00583 0.00001
Cl1 -0.00064 -0.00048 0.00035
Cl2 0.00087 -0.00048 0.00048
Cl3 0.00321 0.00576 0.00217
Cl4 -0.00002 0.00011 0.00055
Cl5 -0.00046 0.00070 -0.00070
Cl6 0.00206 0.00076 -0.00064
Cl7 -0.00033 -0.00046 -0.00041
Cl8 -0.00022 0.00009 -0.00060
Cl9 -0.00033 -0.00049 -0.00020
Cl10 -0.00034 -0.00004 -0.00054
Cl11 -0.00121 0.00014 -0.00017
Cl12 0.00226 -0.00075 -0.00078
Cl13 0.00139 -0.00066 0.00067
Cl14 -0.00022 0.00028 0.00087
Cl15 -0.00054 0.00284 0.00486
Cl16 0.00041 -0.00008 0.00002
Cl17 -0.00257 -0.00181 0.00542
Cl18 0.09134 -0.00065 -0.03368
Cl19 0.00043 0.00111 0.00007
Cl20 0.00150 0.00041 0.00005
Cl21 0.00136 -0.00076 0.00008
Cl22 0.00125 0.00228 0.00140
Cl23 0.00099 -0.00063 0.00017
Cl24 -0.00762 0.00535 0.00271
Cl25 0.00107 -0.00040 -0.00010
Cl26 0.00007 0.00000 0.00054
Cl27 0.00022 0.00046 0.00046
Cl28 -0.00253 0.00084 0.00079
Cl29 0.00091 0.00049 -0.00011
Cl30 -0.00100 -0.00051 0.00013
Cl31 -0.00237 -0.00084 0.00093
Cl32 -0.00270 -0.00008 0.00093
Cl33 0.00054 0.00048 -0.00119
Cl34 -0.00128 -0.00020 -0.00023
Cl35 0.00232 -0.00133 0.00052
Cl36 -0.00731 -0.00685 -0.00009
Cl37 -0.00125 -0.00202 -0.00422
Cl38 -0.00016 0.00020 0.00086
Cl39 -0.00137 0.00004 0.00037
Cl40 0.00038 0.00024 0.00010
Cr1 0.00041 0.00091 -0.00181
Cr2 -0.00150 -0.00259 -0.00102
Cr3 -0.05009 0.00313 0.02847
Cr4 -0.00135 0.00334 -0.00183
Cr5 -0.00221 -0.00124 0.00131
Cr6 -0.00015 -0.00086 -0.00057
Cr7 -0.00192 -0.00028 -0.00091
Cr8 -0.02337 -0.00517 -0.00665
Sn1 -0.00113 -0.00116 0.00147
Sn2 -0.00165 0.00076 0.00202
Sn3 0.00196 0.00129 -0.00181
Sn4 0.00290 -0.00123 -0.00053

Cr1 moved by 0.00000 0.01500 0.00000
Cl1 -0.00157 -0.00326 0.00040
Cl2 -0.02096 0.04003 -0.02415
Cl3 0.00159 -0.00263 -0.00033
Cl4 0.02067 0.03943 0.02343
Cl5 0.00016 0.00008 -0.00008
Cl6 0.00117 0.00096 -0.00085
Cl7 -0.00075 -0.00147 -0.00104
Cl8 0.00017 -0.00058 -0.00041
Cl9 0.00028 -0.00053 0.00045
Cl10 -0.00063 0.00000 -0.00052
Cl11 -0.00051 0.00071 0.00033
Cl12 0.00231 -0.00087 -0.00093
Cl13 -0.02545 0.04631 -0.02067
Cl14 0.02487 0.04465 0.02166
Cl15 -0.00086 -0.00307 0.00277
Cl16 -0.00027 -0.00358 -0.00388
Cl17 0.00083 -0.00042 -0.00064
Cl18 -0.00202 -0.00066 0.00040
Cl19 -0.00028 0.00063 -0.00060
Cl20 0.00146 0.00097 0.00098
Cl21 -0.00076 -0.00225 -0.00034
Cl22 0.00025 0.00127 -0.00017
Cl23 0.00076 -0.00276 0.00034
Cl24 -0.00026 0.00106 0.00017
Cl25 0.00108 -0.00053 -0.00010
Cl26 -0.00024 -0.00026 0.00035
Cl27 -0.00010 0.00125 0.00095
Cl28 -0.00179 0.00066 0.00053
Cl29 0.00011 0.00033 -0.00007
Cl30 -0.00105 -0.00138 0.00041
Cl31 -0.00246 -0.00110 0.00067
Cl32 0.00157 0.00010 0.00071
Cl33 0.00186 0.00073 -0.00208
Cl34 -0.00297 0.00019 0.00117
Cl35 0.00013 -0.00034 0.00029
Cl36 0.00100 0.00024 0.00086
Cl37 0.00065 -0.00294 0.00274
Cl38 0.00037 -0.00273 -0.00246
Cl39 -0.00405 0.01549 -0.00032
Cl40 0.00336 0.01536 -0.00001
Cr1 0.00166 -0.22626 0.00025
Cr2 -0.01238 0.00006 0.01367
Cr3 0.00091 -0.00179 -0.00099
Cr4 -0.00075 0.00805 0.00304
Cr5 -0.00092 -0.00108 0.00089
Cr6 0.01221 0.00082 -0.01435
Cr7 -0.00055 0.03154 0.00099
Cr8 0.00075 0.00731 -0.00302
Sn1 0.00172 -0.00226 0.00092
Sn2 -0.00201 0.00185 0.00172
Sn3 0.00283 0.00365 -0.00099
Sn4 -0.00114 -0.00099 -0.00207

Cr1 moved by 0.00000 -0.01500 0.00000
Cl1 0.00014 0.00284 0.00001
Cl2 0.02317 -0.04274 0.02554
Cl3 -0.00016 0.00308 -0.00007
Cl4 -0.02289 -0.04164 -0.02477
Cl5 -0.00076 0.00093 -0.00089
Cl6 0.00318 0.00058 -0.00055
Cl7 0.00015 0.00046 0.00007
Cl8 -0.00031 0.00064 -0.00060
Cl9 0.00032 -0.00048 0.00053
Cl10 0.00046 -0.00006 -0.00049
Cl11 -0.00149 0.00009 -0.00021
Cl12 0.00205 -0.00067 -0.00047
Cl13 0.02673 -0.04515 0.01948
Cl14 -0.02397 -0.04251 -0.01830
Cl15 -0.00189 0.00386 -0.00351
Cl16 0.00077 0.00321 0.00238
Cl17 -0.00057 0.00037 0.00002
Cl18 -0.00061 0.00013 -0.00032
Cl19 0.00003 -0.00057 0.00122
Cl20 0.00116 -0.00044 -0.00105
Cl21 -0.00068 0.00269 0.00073
Cl22 0.00028 -0.00106 -0.00021
Cl23 0.00068 0.00232 -0.00073
Cl24 -0.00027 -0.00127 0.00021
Cl25 0.00092 -0.00026 -0.00001
Cl26 0.00041 0.00032 0.00067
Cl27 0.00070 -0.00024 0.00003
Cl28 -0.00257 0.00088 0.00087
Cl29 0.00190 0.00046 -0.00005
Cl30 -0.00096 0.00058 -0.00029
Cl31 -0.00189 -0.00043 0.00073
Cl32 -0.00142 -0.00015 0.00031
Cl33 -0.00137 -0.00038 0.00059
Cl34 0.00022 -0.00100 -0.00193
Cl35 -0.00063 -0.00001 0.00121
Cl36 0.00176 0.00056 -0.00011
Cl37 0.00197 0.00243 -0.00284
Cl38 -0.00063 0.00268 0.00309
Cl39 0.00107 -0.01497 0.00073
Cl40 -0.00274 -0.01532 -0.00095
Cr1 0.00022 0.22875 -0.00217
Cr2 0.01238 -0.00342 -0.01356
Cr3 0.00090 0.00098 -0.00097
Cr4 0.00074 -0.00473 -0.00306
Cr5 -0.00089 0.00191 0.00107
Cr6 -0.01221 -0.00311 0.01424
Cr7 -0.00127 -0.03284 0.00097
Cr8 -0.00074 -0.00505 0.00303
Sn1 -0.00523 -0.00001 0.00190
Sn2 -0.00152 0.00044 0.00109
Sn3 0.00068 -0.00137 -0.00184
Sn4 0.00466 -0.00129 -0.00076

Cr1 moved by -0.00357 0.00000 0.01457
Cl1 -0.00178 0.00300 -0.00112
Cl2 0.01257 -0.01542 0.02998
Cl3 -0.00034 -0.00299 -0.00156
Cl4 0.01181 0.01471 0.03020
Cl5 -0.00030 0.00100 -0.00129
Cl6 0.00166 0.00084 -0.00060
Cl7 -0.00036 -0.00031 -0.00013
Cl8 -0.00089 0.00024 -0.00068
Cl9 0.00011 -0.00021 0.00004
Cl10 -0.00007 0.00010 -0.00030
Cl11 -0.00107 -0.00013 -0.00049
Cl12 0.00193 -0.00070 -0.00063
Cl13 0.00910 -0.01711 0.02552
Cl14 0.00790 0.01757 0.02648
Cl15 -0.00040 -0.00053 0.00114
Cl16 0.00130 0.00074 0.00075
Cl17 0.00052 0.00081 -0.00143
Cl18 -0.00092 -0.00110 -0.00104
Cl19 0.00115 0.00104 -0.00365
Cl20 0.00257 -0.00083 -0.00402
Cl21 -0.00037 -0.00239 -0.00020
Cl22 -0.00042 0.00006 -0.00145
Cl23 0.00101 0.00239 -0.00068
Cl24 -0.00097 -0.00004 -0.00107
Cl25 0.00069 -0.00058 -0.00036
Cl26 0.00121 0.00026 0.00109
Cl27 0.00007 0.00117 0.00129
Cl28 -0.00127 0.00047 -0.00065
Cl29 0.00029 0.00039 0.00011
Cl30 -0.00084 -0.00028 0.00014
Cl31 -0.00174 -0.00064 0.00042
Cl32 -0.00006 -0.00015 0.00021
Cl33 0.00151 0.00120 -0.00480
Cl34 -0.00016 -0.00147 -0.00455
Cl35 0.00004 0.00051 -0.00024
Cl36 0.00166 -0.00029 -0.00063
Cl37 0.00084 -0.00075 0.00112
Cl38 -0.00061 0.00052 0.00154
Cl39 -0.04382 0.00389 0.04137
Cl40 -0.04650 -0.00355 0.04425
Cr1 0.05522 0.00055 -0.22205
Cr2 -0.00042 0.01496 0.02209
Cr3 0.00081 -0.00040 0.00270
Cr4 -0.00021 -0.00153 0.00135
Cr5 -0.00322 0.00050 0.01010
Cr6 0.00006 -0.01753 0.02197
Cr7 -0.00838 -0.00046 -0.01335
Cr8 -0.00019 0.00425 0.00127
Sn1 0.00006 -0.00232 0.00026
Sn2 -0.00018 0.00079 0.00232
Sn3 0.00006 0.00061 -0.00215
Sn4 0.00133 -0.00086 0.00142

Cr1 moved by 0.00357 0.00000 -0.01457
Cl1 0.00034 -0.00342 0.00153
Cl2 -0.01168 0.01479 -0.03026
Cl3 0.00178 0.00344 0.00116
Cl4 -0.01271 -0.01491 -0.02990
Cl5 -0.00029 0.00001 0.00032
Cl6 0.00270 0.00069 -0.00080
Cl7 -0.00024 -0.00071 -0.00084
Cl8 0.00073 -0.00018 -0.00034
Cl9 0.00049 -0.00081 0.00094
Cl10 -0.00009 -0.00016 -0.00071
Cl11 -0.00092 0.00092 0.00060
Cl12 0.00242 -0.00083 -0.00076
Cl13 -0.00680 0.01701 -0.02522
Cl14 -0.00791 -0.01648 -0.02448
Cl15 -0.00236 0.00132 -0.00187
Cl16 -0.00080 -0.00111 -0.00225
Cl17 -0.00026 -0.00086 0.00080
Cl18 -0.00171 0.00058 0.00113
Cl19 -0.00140 -0.00100 0.00428
Cl20 0.00006 0.00134 0.00394
Cl21 -0.00108 0.00281 0.00060
Cl22 0.00095 0.00015 0.00108
Cl23 0.00043 -0.00285 0.00027
Cl24 0.00044 -0.00016 0.00143
Cl25 0.00130 -0.00022 0.00025
Cl26 -0.00106 -0.00020 -0.00008
Cl27 0.00052 -0.00016 -0.00033
Cl28 -0.00307 0.00106 0.00204
Cl29 0.00171 0.00040 -0.00023
Cl30 -0.00117 -0.00051 -0.00002
Cl31 -0.00262 -0.00090 0.00098
Cl32 0.00023 0.00009 0.00081
Cl33 -0.00101 -0.00085 0.00331
Cl34 -0.00259 0.00067 0.00378
Cl35 -0.00054 -0.00085 0.00174
Cl36 0.00109 0.00109 0.00138
Cl37 0.00178 0.00024 -0.00121
Cl38 0.00036 -0.00055 -0.00091
Cl39 0.04463 -0.00303 -0.04410
Cl40 0.04330 0.00390 -0.04206
Cr1 -0.05342 -0.00146 0.22002
Cr2 0.00033 -0.01804 -0.02186
Cr3 0.00100 -0.00042 -0.00466
Cr4 0.00020 0.00484 -0.00135
Cr5 0.00141 0.00033 -0.00814
Cr6 0.00002 0.01552 -0.02221
Cr7 0.00657 -0.00031 0.01530
Cr8 0.00021 -0.00200 -0.00127
Sn1 -0.00359 0.00005 0.00256
Sn2 -0.00333 0.00149 0.00050
Sn3 0.00346 0.00166 -0.00067
Sn4 0.00217 -0.00142 -0.00423

Cr1 moved by 0.01382 -0.00583 -0.00001
Cl1 0.00139 0.00007 0.00043
Cl2 0.03914 -0.03466 0.02932
Cl3 0.00224 0.00225 0.00013
Cl4 0.02128 0.00145 0.00995
Cl5 -0.00074 0.00073 -0.00059
Cl6 0.00234 0.00054 -0.00104
Cl7 -0.00040 -0.00046 -0.00056
Cl8 -0.00122 0.00042 -0.00063
Cl9 0.00000 -0.00019 0.00025
Cl10 -0.00073 -0.00028 -0.00085
Cl11 -0.00140 0.00050 0.00006
Cl12 0.00165 -0.00066 -0.00038
Cl13 0.04311 -0.03906 0.01918
Cl14 0.02239 0.00389 0.00499
Cl15 -0.00013 0.00169 -0.00091
Cl16 0.00196 0.00109 0.00113
Cl17 0.00058 -0.00040 -0.00015
Cl18 -0.00033 0.00040 -0.00011
Cl19 0.00110 -0.00053 0.00154
Cl20 0.00241 0.00026 0.00040
Cl21 0.00052 0.00199 0.00101
Cl22 0.00090 -0.00009 0.00056
Cl23 0.00201 -0.00006 0.00017
Cl24 0.00036 -0.00082 0.00093
Cl25 0.00056 -0.00068 -0.00026
Cl26 -0.00085 0.00000 0.00003
Cl27 -0.00032 -0.00055 -0.00048
Cl28 -0.00302 0.00100 0.00167
Cl29 0.00108 0.00016 -0.00028
Cl30 -0.00130 0.00040 -0.00039
Cl31 -0.00244 -0.00070 0.00068
Cl32 -0.00126 -0.00007 0.00044
Cl33 0.00076 0.00028 0.00098
Cl34 0.00032 -0.00093 0.00019
Cl35 -0.00018 -0.00032 0.00111
Cl36 0.00172 0.00067 0.00036
Cl37 0.00296 0.00063 -0.00090
Cl38 0.00112 0.00117 0.00161
Cl39 0.05286 -0.01080 -0.02648
Cl40 0.05056 -0.00018 -0.02538
Cr1 -0.19582 0.08964 0.00175
Cr2 -0.01170 -0.01372 -0.00974
Cr3 -0.00077 0.00012 -0.00148
Cr4 -0.00202 -0.00010 -0.00198
Cr5 -0.00253 0.00101 -0.00158
Cr6 -0.02095 0.00941 0.00140
Cr7 -0.01330 -0.01261 -0.00910
Cr8 -0.00254 -0.00197 0.00039
Sn1 -0.00086 0.00093 0.00342
Sn2 0.00075 0.00069 0.00176
Sn3 0.00366 0.00026 -0.00050
Sn4 0.00508 -0.00180 -0.00209

Cr1 moved by -0.01382 0.00583 0.00001
Cl1 -0.00283 -0.00049 -0.00003
Cl2 -0.03728 0.03197 -0.02791
Cl3 -0.00080 -0.00180 -0.00053
Cl4 -0.02162 -0.00104 -0.00945
Cl5 0.00014 0.00028 -0.00038
Cl6 0.00202 0.00099 -0.00037
Cl7 -0.00020 -0.00055 -0.00041
Cl8 0.00107 -0.00037 -0.00038
Cl9 0.00061 -0.00083 0.00073
Cl10 0.00056 0.00022 -0.00017
Cl11 -0.00060 0.00029 0.00005
Cl12 0.00271 -0.00087 -0.00102
Cl13 -0.04158 0.04038 -0.02023
Cl14 -0.02306 -0.00369 -0.00369
Cl15 -0.00262 -0.00089 0.00018
Cl16 -0.00146 -0.00146 -0.00263
Cl17 -0.00032 0.00034 -0.00047
Cl18 -0.00230 -0.00092 0.00019
Cl19 -0.00136 0.00057 -0.00093
Cl20 0.00022 0.00025 -0.00047
Cl21 -0.00198 -0.00156 -0.00062
Cl22 -0.00036 0.00030 -0.00093
Cl23 -0.00057 -0.00039 -0.00056
Cl24 -0.00089 0.00062 -0.00056
Cl25 0.00144 -0.00011 0.00014
Cl26 0.00102 0.00006 0.00099
Cl27 0.00091 0.00155 0.00144
Cl28 -0.00135 0.00054 -0.00028
Cl29 0.00093 0.00062 0.00016
Cl30 -0.00071 -0.00119 0.00051
Cl31 -0.00192 -0.00083 0.00072
Cl32 0.00143 0.00001 0.00058
Cl33 -0.00026 0.00008 -0.00246
Cl34 -0.00306 0.00012 -0.00094
Cl35 -0.00031 -0.00004 0.00038
Cl36 0.00102 0.00013 0.00039
Cl37 -0.00032 -0.00113 0.00081
Cl38 -0.00137 -0.00120 -0.00098
Cl39 -0.05338 0.01154 0.02455
Cl40 -0.05262 0.00024 0.02707
Cr1 0.19771 -0.08867 -0.00404
Cr2 0.01173 0.01039 0.00978
Cr3 0.00257 -0.00094 -0.00048
Cr4 0.00201 0.00341 0.00198
Cr5 0.00072 -0.00018 0.00354
Cr6 0.02094 -0.01170 -0.00136
Cr7 0.01145 0.01176 0.01108
Cr8 0.00256 0.00423 -0.00038
Sn1 -0.00266 -0.00318 -0.00059
Sn2 -0.00428 0.00159 0.00105
Sn3 -0.00015 0.00202 -0.00233
Sn4 -0.00157 -0.00048 -0.00073

Cr2 moved by 0.01382 -0.00583 -0.00001
Cl1 -0.00005 -0.00044 0.00096
Cl2 0.00159 0.00173 0.00060
Cl3 0.02224 0.00110 0.00919
Cl4 0.00123 0.00214 0.00054
Cl5 -0.00092 0.00015 -0.00028
Cl6 0.00071 0.00065 0.00003
Cl7 -0.00049 -0.00034 -0.00053
Cl8 -0.00016 -0.00003 -0.00055
Cl9 0.00029 -0.00059 0.00053
Cl10 -0.00150 -0.00016 -0.00066
Cl11 -0.00174 0.00042 0.00004
Cl12 0.00216 -0.00083 -0.00076
Cl13 0.00259 -0.00093 0.00157
Cl14 0.05049 -0.00013 -0.02480
Cl15 0.00024 0.00134 -0.00130
Cl16 0.00124 0.00046 -0.00083
Cl17 0.00023 -0.00018 0.00009
Cl18 0.00037 0.00110 0.00199
Cl19 0.04245 -0.03961 0.02118
Cl20 0.00314 -0.00027 0.00065
Cl21 0.03721 -0.03125 0.02772
Cl22 0.00244 0.00036 0.00003
Cl23 0.00138 -0.00091 0.00055
Cl24 0.00097 0.00005 0.00055
Cl25 0.00097 -0.00056 -0.00003
Cl26 -0.00052 0.00010 0.00030
Cl27 -0.00042 0.00080 0.00070
Cl28 -0.00348 0.00068 0.00102
Cl29 0.00008 0.00011 -0.00006
Cl30 -0.00137 0.00032 -0.00036
Cl31 -0.00227 -0.00064 0.00052
Cl32 -0.00096 0.00000 0.00035
Cl33 0.05076 -0.01112 -0.02394
Cl34 -0.00026 -0.00037 0.00003
Cl35 0.00022 -0.00054 0.00090
Cl36 0.00250 0.00160 0.00161
Cl37 0.00264 0.00111 -0.00058
Cl38 0.00026 0.00027 0.00031
Cl39 -0.00072 0.00034 0.00187
Cl40 0.02249 0.00402 0.00415
Cr1 -0.01084 -0.01167 -0.01085
Cr2 -0.19297 0.08645 0.00080
Cr3 -0.00109 -0.00220 -0.00294
Cr4 -0.00174 0.00219 -0.00058
Cr5 -0.02222 0.01116 0.00197
Cr6 -0.00175 -0.00056 -0.00265
Cr7 -0.00352 -0.00358 0.00142
Cr8 -0.01249 -0.01140 -0.01024
Sn1 0.00312 -0.00105 0.00062
Sn2 -0.00148 0.00151 0.00154
Sn3 0.00306 0.00005 -0.00060
Sn4 0.00594 -0.00085 -0.00180

Cr2 moved by -0.01382 0.00583 0.00001
Cl1 -0.00139 0.00000 -0.00056
Cl2 -0.00104 -0.00192 -0.00096
Cl3 -0.02100 -0.00087 -0.00971
Cl4 -0.00176 -0.00196 -0.00017
Cl5 0.00032 0.00086 -0.00070
Cl6 0.00363 0.00088 -0.00142
Cl7 -0.00011 -0.00067 -0.00045
Cl8 0.00000 0.00009 -0.00047
Cl9 0.00031 -0.00042 0.00045
Cl10 0.00132 0.00010 -0.00035
Cl11 -0.00026 0.00038 0.00007
Cl12 0.00220 -0.00070 -0.00064
Cl13 0.00016 0.00014 -0.00083
Cl14 -0.04865 0.00046 0.02404
Cl15 -0.00298 -0.00054 0.00056
Cl16 -0.00075 -0.00083 -0.00066
Cl17 0.00002 0.00013 -0.00071
Cl18 -0.00301 -0.00161 -0.00189
Cl19 -0.04150 0.03761 -0.01876
Cl20 -0.00051 0.00080 -0.00073
Cl21 -0.04005 0.03419 -0.02910
Cl22 -0.00190 -0.00017 -0.00040
Cl23 0.00007 0.00047 -0.00094
Cl24 -0.00151 -0.00024 -0.00019
Cl25 0.00104 -0.00023 -0.00008
Cl26 0.00070 -0.00005 0.00071
Cl27 0.00102 0.00021 0.00028
Cl28 -0.00086 0.00085 0.00037
Cl29 0.00193 0.00068 -0.00005
Cl30 -0.00063 -0.00111 0.00048
Cl31 -0.00209 -0.00089 0.00088
Cl32 0.00113 -0.00005 0.00067
Cl33 -0.05242 0.01128 0.02443
Cl34 -0.00247 -0.00043 -0.00079
Cl35 -0.00071 0.00018 0.00059
Cl36 0.00023 -0.00081 -0.00087
Cl37 0.00000 -0.00162 0.00049
Cl38 -0.00052 -0.00032 0.00031
Cl39 -0.00192 0.00017 -0.00180
Cl40 -0.02204 -0.00379 -0.00456
Cr1 0.01262 0.01251 0.00884
Cr2 0.19297 -0.09003 -0.00052
Cr3 0.00291 0.00140 0.00098
Cr4 0.00175 0.00113 0.00058
Cr5 0.02044 -0.01031 -0.00005
Cr6 0.00175 -0.00172 0.00265
Cr7 0.00171 0.00276 0.00054
Cr8 0.01254 0.01369 0.01021
Sn1 -0.00662 -0.00122 0.00217
Sn2 -0.00204 0.00077 0.00128
Sn3 0.00046 0.00223 -0.00222
Sn4 -0.00244 -0.00143 -0.00099

Cr2 moved by -0.00357 0.00000 0.01457
Cl1 -0.00136 -0.00025 -0.00096
Cl2 0.00060 -0.00273 -0.00058
Cl3 0.01293 0.01534 0.02978
Cl4 -0.00132 -0.00304 -0.00118
Cl5 0.00046 0.00043 0.00010
Cl6 0.00230 0.00059 0.00106
Cl7 -0.00041 -0.00075 -0.00095
Cl8 -0.00058 0.00007 -0.00080
Cl9 0.00019 -0.00026 0.00003
Cl10 0.00030 -0.00005 -0.00010
Cl11 0.00007 0.00033 0.00075
Cl12 0.00225 -0.00084 -0.00120
Cl13 0.00271 0.00061 -0.00352
Cl14 -0.04025 -0.00369 0.04062
Cl15 -0.00180 -0.00011 0.00077
Cl16 0.00061 -0.00099 -0.00176
Cl17 0.00042 0.00061 -0.00129
Cl18 -0.00023 0.00068 0.00153
Cl19 0.00844 -0.01748 0.02630
Cl20 0.00245 -0.00076 -0.00421
Cl21 0.01113 -0.01450 0.03011
Cl22 -0.00079 0.00324 -0.00155
Cl23 0.00008 -0.00019 -0.00136
Cl24 0.00007 0.00254 -0.00021
Cl25 0.00081 -0.00077 -0.00050
Cl26 -0.00042 -0.00001 0.00022
Cl27 0.00106 0.00058 0.00107
Cl28 -0.00205 0.00094 0.00246
Cl29 0.00207 0.00046 0.00063
Cl30 -0.00119 -0.00002 -0.00038
Cl31 -0.00210 -0.00070 0.00020
Cl32 0.00047 -0.00001 0.00092
Cl33 -0.04310 0.00373 0.04182
Cl34 -0.00003 -0.00141 -0.00427
Cl35 0.00011 0.00064 -0.00026
Cl36 0.00095 0.00090 0.00151
Cl37 0.00240 -0.00118 0.00144
Cl38 0.00017 -0.00067 -0.00066
Cl39 -0.00018 0.00129 -0.00414
Cl40 0.00822 0.01679 0.02517
Cr1 0.00052 0.01646 0.02087
Cr2 0.05056 -0.00076 -0.21785
Cr3 0.00067 -0.00354 0.00036
Cr4 -0.00015 0.00166 0.00339
Cr5 -0.00137 -0.01589 0.02306
Cr6 -0.00233 -0.00113 0.00902
Cr7 -0.00115 0.00273 0.00231
Cr8 -0.00760 0.00110 -0.01405
Sn1 -0.00490 -0.00092 -0.00222
Sn2 -0.00091 0.00130 0.00320
Sn3 0.00260 0.00098 0.00038
Sn4 -0.00139 -0.00136 -0.00504

Cr6 moved by 0.01382 -0.00583 -0.00001
Cl1 0.03715 -0.03150 0.02755
Cl2 0.00231 0.00012 0.00008
Cl3 0.00137 -0.00052 0.00062
Cl4 0.00092 0.00030 0.00055
Cl5 -0.00028 0.00025 -0.00043
Cl6 0.00213 0.00069 -0.00074
Cl7 -0.00085 -0.00049 -0.00057
Cl8 -0.00139 0.00028 -0.00088
Cl9 -0.00001 -0.00050 0.00029
Cl10 -0.00044 -0.00016 -0.00067
Cl11 -0.00117 -0.00018 -0.00035
Cl12 0.00190 -0.00081 -0.00070
Cl13 0.05293 -0.01218 -0.02506
Cl14 0.00098 0.00020 0.00114
Cl15 -0.00092 0.00005 -0.00027
Cl16 0.00134 0.00100 0.00050
Cl17 0.00141 0.00131 -0.00081
Cl18 -0.00094 0.00001 0.00002
Cl19 0.00044 0.00014 0.00206
Cl20 0.02397 0.00442 0.00439
Cl21 -0.00007 0.00001 0.00097
Cl22 0.00149 0.00187 0.00058
Cl23 0.02227 0.00082 0.00927
Cl24 0.00114 0.00192 0.00053
Cl25 0.00047 -0.00148 -0.00069
Cl26 -0.00193 -0.00039 -0.00008
Cl27 0.00007 0.00016 0.00004
Cl28 -0.00212 0.00066 0.00062
Cl29 0.00094 0.00017 -0.00014
Cl30 -0.00189 0.00060 -0.00045
Cl31 -0.00325 -0.00074 0.00131
Cl32 -0.00023 -0.00012 0.00036
Cl33 0.00155 -0.00030 0.00043
Cl34 0.05004 -0.00050 -0.02818
Cl35 0.00142 0.00067 -0.00012
Cl36 0.00238 0.00105 0.00019
Cl37 0.00142 -0.00040 0.00034
Cl38 0.00158 0.00134 0.00229
Cl39 0.04150 -0.03873 0.02029
Cl40 0.00191 -0.00052 0.00038
Cr1 -0.02007 0.01091 0.00048
Cr2 -0.00175 -0.00108 -0.00264
Cr3 -0.00166 -0.00350 -0.00055
Cr4 -0.01249 -0.01087 -0.01028
Cr5 -0.01233 -0.01160 -0.00845
Cr6 -0.19524 0.08607 0.00495
Cr7 -0.00286 -0.00212 -0.00094
Cr8 -0.00178 0.00171 -0.00048
Sn1 -0.00102 -0.00035 0.00220
Sn2 0.00080 0.00212 0.00262
Sn3 0.00658 0.00035 -0.00081
Sn4 0.00229 -0.00013 -0.00077

Cr6 moved by -0.01382 0.00583 0.00001
Cl1 -0.03999 0.03356 -0.02893
Cl2 -0.00178 -0.00034 -0.00045
Cl3 0.00007 0.00095 -0.00102
Cl4 -0.00145 -0.00009 -0.00018
Cl5 -0.00033 0.00077 -0.00055
Cl6 0.00223 0.00084 -0.00066
Cl7 0.00025 -0.00052 -0.00041
Cl8 0.00124 -0.00022 -0.00014
Cl9 0.00062 -0.00051 0.00068
Cl10 0.00027 0.00011 -0.00034
Cl11 -0.00083 0.00097 0.00047
Cl12 0.00247 -0.00073 -0.00070
Cl13 -0.05226 0.01119 0.02783
Cl14 -0.00147 0.00017 0.00034
Cl15 -0.00183 0.00076 -0.00046
Cl16 -0.00086 -0.00138 -0.00200
Cl17 -0.00115 -0.00135 0.00018
Cl18 -0.00170 -0.00052 0.00006
Cl19 -0.00069 -0.00009 -0.00145
Cl20 -0.02116 -0.00375 -0.00428
Cl21 -0.00137 0.00043 -0.00058
Cl22 -0.00094 -0.00166 -0.00094
Cl23 -0.02103 -0.00146 -0.00978
Cl24 -0.00168 -0.00214 -0.00016
Cl25 0.00153 0.00069 0.00057
Cl26 0.00208 0.00044 0.00109
Cl27 0.00053 0.00086 0.00094
Cl28 -0.00224 0.00087 0.00078
Cl29 0.00107 0.00062 0.00002
Cl30 -0.00011 -0.00139 0.00056
Cl31 -0.00112 -0.00079 0.00009
Cl32 0.00040 0.00006 0.00066
Cl33 -0.00105 0.00066 -0.00191
Cl34 -0.05057 -0.00030 0.02515
Cl35 -0.00192 -0.00104 0.00161
Cl36 0.00036 -0.00024 0.00057
Cl37 0.00122 -0.00011 -0.00042
Cl38 -0.00184 -0.00137 -0.00166
Cl39 -0.04289 0.03717 -0.01841
Cl40 -0.00165 0.00057 -0.00099
Cr1 0.02188 -0.01006 -0.00249
Cr2 0.00175 -0.00224 0.00264
Cr3 0.00344 0.00268 -0.00142
Cr4 0.01254 0.01421 0.01026
Cr5 0.01051 0.01244 0.01037
Cr6 0.19524 -0.08860 -0.00469
Cr7 0.00107 0.00131 0.00291
Cr8 0.00178 0.00056 0.00047
Sn1 -0.00250 -0.00192 0.00062
Sn2 -0.00433 0.00016 0.00020
Sn3 -0.00305 0.00194 -0.00201
Sn4 0.00122 -0.00216 -0.00205

Cr6 moved by -0.00357 0.00000 0.01457
Cl1 0.01096 -0.01447 0.02974
Cl2 -0.00078 0.00321 -0.00158
Cl3 0.00005 0.00026 -0.00142
Cl4 0.00013 0.00273 -0.00018
Cl5 -0.00057 0.00098 -0.00117
Cl6 0.00225 0.00087 -0.00149
Cl7 -0.00010 -0.00034 0.00003
Cl8 0.00089 -0.00021 -0.00025
Cl9 0.00050 -0.00067 0.00100
Cl10 -0.00060 -0.00006 -0.00086
Cl11 -0.00134 0.00014 -0.00041
Cl12 0.00184 -0.00068 0.00017
Cl13 -0.04476 0.00362 0.04551
Cl14 0.00097 -0.00084 -0.00309
Cl15 -0.00104 0.00121 -0.00139
Cl16 -0.00014 0.00036 0.00037
Cl17 0.00117 -0.00095 0.00118
Cl18 -0.00103 -0.00091 -0.00093
Cl19 0.00103 0.00099 -0.00399
Cl20 0.00889 0.01603 0.02480
Cl21 -0.00139 0.00017 -0.00102
Cl22 0.00067 -0.00251 -0.00055
Cl23 0.01274 0.01442 0.02942
Cl24 -0.00131 -0.00343 -0.00121
Cl25 0.00145 0.00081 0.00094
Cl26 0.00104 0.00027 0.00076
Cl27 0.00003 0.00003 -0.00020
Cl28 -0.00211 0.00066 -0.00009
Cl29 0.00066 0.00065 -0.00053
Cl30 -0.00055 -0.00161 0.00106
Cl31 -0.00252 -0.00085 0.00157
Cl32 -0.00044 0.00001 0.00016
Cl33 0.00146 0.00120 -0.00458
Cl34 -0.04402 -0.00471 0.04183
Cl35 -0.00063 -0.00072 0.00187
Cl36 0.00172 -0.00040 -0.00064
Cl37 0.00160 0.00039 -0.00102
Cl38 0.00091 0.00092 0.00182
Cl39 0.00672 -0.01621 0.02536
Cl40 0.00129 -0.00093 -0.00460
Cr1 0.00066 -0.01650 0.02117
Cr2 -0.00234 -0.00166 0.00902
Cr3 0.00064 0.00271 0.00028
Cr4 -0.00755 0.00163 -0.01404
Cr5 -0.00107 0.01708 0.02289
Cr6 0.05554 -0.00028 -0.22084
Cr7 -0.00114 -0.00353 0.00223
Cr8 -0.00004 0.00113 0.00343
Sn1 -0.00061 -0.00099 0.00376
Sn2 -0.00308 0.00021 -0.00122
Sn3 0.00044 0.00208 -0.00404
Sn4 0.00290 -0.00129 0.00094

Sn1 moved by 0.00000 0.01500 0.00000
Cl1 -0.00061 0.00014 0.00029
Cl2 -0.00045 -0.00074 -0.00111
Cl3 0.00095 0.00062 -0.00007
Cl4 -0.00022 -0.00021 0.00036
Cl5 -0.00082 -0.00357 -0.00038
Cl6 0.01874 0.01551 -0.02505
Cl7 0.00097 0.00223 -0.00013
Cl8 -0.00033 0.00004 -0.00045
Cl9 0.00025 -0.00115 0.00106
Cl10 0.01808 0.01089 0.00464
Cl11 -0.00106 -0.00429 0.00016
Cl12 0.00124 -0.00040 0.00073
Cl13 0.00126 -0.00021 0.00024
Cl14 -0.00047 0.00043 0.00126
Cl15 -0.00073 -0.00023 -0.00025
Cl16 0.00041 -0.00034 -0.00090
Cl17 0.00028 -0.00021 -0.00024
Cl18 -0.00133 -0.00035 -0.00010
Cl19 -0.00035 0.00020 0.00033
Cl20 0.00120 0.00039 0.00005
Cl21 -0.00061 0.00047 0.00033
Cl22 0.00013 -0.00015 -0.00034
Cl23 0.00144 -0.00003 0.00044
Cl24 -0.00017 -0.00011 0.00026
Cl25 0.00119 0.00018 0.00022
Cl26 0.00120 0.00055 -0.00070
Cl27 0.01481 0.12287 0.08736
Cl28 -0.00222 -0.00185 0.00015
Cl29 -0.04742 0.14876 -0.07702
Cl30 -0.00013 -0.00015 -0.00081
Cl31 -0.00188 -0.00044 0.00074
Cl32 0.00030 -0.00318 0.00065
Cl33 0.00028 0.00024 -0.00086
Cl34 -0.00147 -0.00041 -0.00036
Cl35 -0.00017 -0.00027 0.00076
Cl36 0.00085 0.00035 -0.00018
Cl37 0.00132 -0.00051 0.00018
Cl38 -0.00013 -0.00011 0.00027
Cl39 -0.00211 0.00117 -0.00018
Cl40 -0.00001 0.00022 -0.00005
Cr1 0.00266 -0.00071 -0.00176
Cr2 -0.00010 -0.00214 0.00019
Cr3 0.00109 0.00030 -0.00057
Cr4 -0.00079 0.00259 -0.00036
Cr5 -0.00025 0.00055 0.00085
Cr6 -0.00012 -0.00344 0.00012
Cr7 -0.00081 0.00210 0.00046
Cr8 -0.00097 0.00090 0.00073
Sn1 -0.00167 -0.29913 0.00946
Sn2 -0.00070 0.00098 -0.00077
Sn3 -0.00287 -0.00243 0.00118
Sn4 0.00230 0.01411 -0.00083

Sn1 moved by 0.00000 -0.01500 0.00000
Cl1 -0.00083 -0.00057 0.00012
Cl2 0.00099 0.00054 0.00073
Cl3 0.00049 -0.00018 -0.00034
Cl4 -0.00031 0.00042 0.00002
Cl5 0.00021 0.00455 -0.00062
Cl6 -0.01384 -0.01345 0.02290
Cl7 -0.00157 -0.00325 -0.00084
Cl8 0.00017 0.00002 -0.00058
Cl9 0.00035 0.00015 -0.00010
Cl10 -0.01940 -0.01132 -0.00595
Cl11 -0.00096 0.00513 -0.00008
Cl12 0.00312 -0.00114 -0.00212
Cl13 0.00149 -0.00060 0.00050
Cl14 -0.00002 -0.00008 0.00024
Cl15 -0.00201 0.00103 -0.00049
Cl16 0.00009 -0.00001 -0.00061
Cl17 -0.00003 0.00015 -0.00039
Cl18 -0.00130 -0.00017 0.00018
Cl19 0.00009 -0.00014 0.00030
Cl20 0.00143 0.00014 -0.00013
Cl21 -0.00084 -0.00003 0.00007
Cl22 0.00040 0.00035 -0.00004
Cl23 0.00001 -0.00041 -0.00084
Cl24 -0.00036 -0.00009 0.00011
Cl25 0.00081 -0.00096 -0.00034
Cl26 -0.00103 -0.00049 0.00172
Cl27 -0.01512 -0.12753 -0.09225
Cl28 -0.00215 0.00338 0.00125
Cl29 0.04611 -0.14043 0.07168
Cl30 -0.00187 -0.00065 0.00094
Cl31 -0.00248 -0.00110 0.00066
Cl32 -0.00014 0.00313 0.00036
Cl33 0.00021 0.00011 -0.00064
Cl34 -0.00128 -0.00039 -0.00039
Cl35 -0.00033 -0.00007 0.00074
Cl36 0.00191 0.00045 0.00094
Cl37 0.00132 -0.00002 -0.00027
Cl38 -0.00013 0.00005 0.00036
Cl39 -0.00051 -0.00065 0.00028
Cl40 0.00027 -0.00017 -0.00058
Cr1 -0.00085 0.00155 -0.00019
Cr2 0.00012 -0.00118 -0.00020
Cr3 0.00070 -0.00111 -0.00139
Cr4 0.00079 0.00074 0.00036
Cr5 -0.00155 0.00025 0.00110
Cr6 0.00013 0.00118 -0.00012
Cr7 -0.00101 -0.00292 0.00149
Cr8 0.00096 0.00136 -0.00073
Sn1 0.00299 0.29483 0.00553
Sn2 -0.00282 0.00129 0.00360
Sn3 0.00638 0.00473 -0.00400
Sn4 0.00122 -0.01640 -0.00200

Sn1 moved by -0.00357 0.00000 0.01457
Cl1 -0.00101 -0.00013 -0.00019
Cl2 -0.00006 -0.00021 -0.00061
Cl3 0.00153 -0.00039 0.00098
Cl4 -0.00029 0.00035 0.00036
Cl5 -0.00001 -0.00119 0.00159
Cl6 -0.10517 -0.02740 0.16233
Cl7 0.00108 -0.00323 -0.00506
Cl8 -0.00045 -0.00010 -0.00137
Cl9 0.00027 -0.00061 -0.00038
Cl10 0.00284 0.00057 0.01024
Cl11 -0.00050 0.00244 0.00214
Cl12 0.00309 -0.00135 -0.00273
Cl13 0.00136 -0.00030 0.00029
Cl14 -0.00020 0.00106 0.00219
Cl15 -0.00195 0.00046 0.00016
Cl16 0.00035 -0.00021 -0.00100
Cl17 0.00005 0.00038 -0.00077
Cl18 -0.00119 -0.00021 0.00012
Cl19 0.00174 -0.00097 -0.00037
Cl20 0.00159 -0.00020 -0.00105
Cl21 -0.00035 -0.00022 0.00073
Cl22 0.00017 0.00036 -0.00033
Cl23 0.00032 -0.00015 -0.00071
Cl24 -0.00004 0.00038 0.00014
Cl25 0.00017 -0.00211 -0.00136
Cl26 0.00035 -0.00035 -0.00145
Cl27 0.00848 0.08287 0.07542
Cl28 -0.00241 0.00103 0.00307
Cl29 0.01989 -0.05966 0.04377
Cl30 -0.00036 -0.00073 -0.00143
Cl31 0.00004 -0.00064 -0.00335
Cl32 0.00084 0.00009 0.00257
Cl33 0.00033 0.00010 -0.00058
Cl34 -0.00119 -0.00070 -0.00108
Cl35 -0.00003 0.00004 0.00033
Cl36 0.00155 0.00019 0.00048
Cl37 0.00090 -0.00076 0.00082
Cl38 -0.00039 -0.00025 0.00024
Cl39 -0.00224 0.00098 -0.00006
Cl40 0.00004 0.00050 0.00050
Cr1 0.00224 -0.00088 -0.00224
Cr2 -0.00180 -0.00099 -0.00331
Cr3 0.00078 -0.00078 -0.00050
Cr4 0.00030 0.00112 0.00165
Cr5 -0.00246 0.00035 0.00352
Cr6 0.00059 -0.00125 0.00222
Cr7 -0.00037 -0.00026 0.00080
Cr8 0.00000 0.00259 -0.00231
Sn1 0.07615 0.00371 -0.29079
Sn2 -0.00153 0.00353 0.00684
Sn3 -0.00225 0.00470 0.01057
Sn4 -0.00081 -0.00158 -0.01102

Sn1 moved by 0.00357 0.00000 -0.01457
Cl1 -0.00043 -0.00031 0.00060
Cl2 0.00059 0.00000 0.00023
Cl3 -0.00008 0.00082 -0.00139
Cl4 -0.00024 -0.00014 0.00002
Cl5 -0.00060 0.00219 -0.00254
Cl6 0.10203 0.02679 -0.15418
Cl7 -0.00173 0.00227 0.00418
Cl8 0.00029 0.00015 0.00035
Cl9 0.00033 -0.00040 0.00135
Cl10 -0.00428 -0.00075 -0.01171
Cl11 -0.00150 -0.00163 -0.00201
Cl12 0.00127 -0.00019 0.00133
Cl13 0.00140 -0.00050 0.00045
Cl14 -0.00030 -0.00072 -0.00068
Cl15 -0.00081 0.00034 -0.00090
Cl16 0.00015 -0.00014 -0.00050
Cl17 0.00020 -0.00043 0.00015
Cl18 -0.00144 -0.00032 -0.00003
Cl19 -0.00198 0.00102 0.00100
Cl20 0.00104 0.00072 0.00097
Cl21 -0.00109 0.00066 -0.00032
Cl22 0.00037 -0.00015 -0.00004
Cl23 0.00112 -0.00029 0.00030
Cl24 -0.00049 -0.00059 0.00023
Cl25 0.00184 0.00130 0.00123
Cl26 -0.00017 0.00042 0.00247
Cl27 -0.00862 -0.08539 -0.07590
Cl28 -0.00195 0.00051 -0.00167
Cl29 -0.01845 0.06151 -0.04357
Cl30 -0.00165 -0.00004 0.00154
Cl31 -0.00440 -0.00088 0.00473
Cl32 -0.00068 -0.00015 -0.00154
Cl33 0.00017 0.00024 -0.00091
Cl34 -0.00157 -0.00010 0.00033
Cl35 -0.00046 -0.00039 0.00117
Cl36 0.00121 0.00062 0.00027
Cl37 0.00173 0.00024 -0.00091
Cl38 0.00012 0.00020 0.00038
Cl39 -0.00038 -0.00046 0.00015
Cl40 0.00022 -0.00045 -0.00113
Cr1 -0.00043 0.00172 0.00030
Cr2 0.00179 -0.00233 0.00329
Cr3 0.00102 -0.00004 -0.00148
Cr4 -0.00029 0.00220 -0.00165
Cr5 0.00065 0.00046 -0.00158
Cr6 -0.00059 -0.00101 -0.00221
Cr7 -0.00143 -0.00057 0.00118
Cr8 0.00000 -0.00032 0.00231
Sn1 -0.06957 -0.00124 0.28563
Sn2 -0.00199 -0.00122 -0.00400
Sn3 0.00574 -0.00253 -0.01344
Sn4 0.00431 -0.00071 0.00814

Sn1 moved by 0.01382 -0.00583 -0.00001
Cl1 -0.00100 0.00000 -0.00010
Cl2 0.00021 -0.00073 -0.00017
Cl3 -0.00038 0.00126 -0.00104
Cl4 -0.00079 -0.00085 -0.00040
Cl5 0.00074 0.00123 0.00009
Cl6 0.06037 0.00975 -0.07299
Cl7 -0.00043 0.00114 0.00209
Cl8 0.00081 -0.00002 -0.00031
Cl9 0.00064 0.00010 0.00003
Cl10 0.17486 0.01369 0.04612
Cl11 0.00004 0.00356 0.00089
Cl12 0.00300 -0.00086 -0.00140
Cl13 0.00122 -0.00030 -0.00011
Cl14 -0.00360 -0.00177 0.00090
Cl15 -0.00235 0.00083 -0.00002
Cl16 -0.00006 -0.00027 -0.00075
Cl17 -0.00024 0.00064 -0.00088
Cl18 -0.00194 -0.00020 0.00027
Cl19 -0.00102 0.00026 0.00110
Cl20 0.00103 -0.00008 -0.00021
Cl21 -0.00148 0.00125 -0.00023
Cl22 -0.00011 -0.00047 -0.00053
Cl23 0.00003 0.00013 -0.00093
Cl24 -0.00132 -0.00104 -0.00115
Cl25 0.00165 0.00013 0.00014
Cl26 0.00087 0.00030 0.00156
Cl27 0.00549 -0.03492 -0.02408
Cl28 -0.00138 0.00178 0.00130
Cl29 0.04293 -0.09684 0.05176
Cl30 -0.00101 0.00010 0.00068
Cl31 -0.00260 -0.00067 0.00247
Cl32 0.00192 0.00126 0.00131
Cl33 -0.00079 -0.00005 0.00018
Cl34 -0.00160 -0.00097 -0.00084
Cl35 -0.00070 0.00033 0.00017
Cl36 -0.00045 -0.00030 0.00098
Cl37 -0.00013 0.00051 0.00045
Cl38 -0.00062 -0.00009 0.00057
Cl39 -0.00124 0.00019 -0.00029
Cl40 -0.00076 -0.00045 -0.00042
Cr1 0.00247 0.00402 0.00159
Cr2 0.00455 -0.00229 -0.00192
Cr3 0.00325 -0.00045 0.00095
Cr4 0.00110 0.00010 0.00113
Cr5 0.00105 0.00302 0.00117
Cr6 0.00069 -0.00047 0.00119
Cr7 0.00138 -0.00040 0.00013
Cr8 0.00406 -0.00144 -0.00063
Sn1 -0.28211 0.10944 0.00024
Sn2 -0.00437 0.00022 0.00194
Sn3 0.00146 -0.00174 -0.00673
Sn4 -0.00334 -0.00759 -0.00527

Sn1 moved by -0.01382 0.00583 0.00001
Cl1 -0.00044 -0.00044 0.00051
Cl2 0.00032 0.00053 -0.00021
Cl3 0.00183 -0.00083 0.00063
Cl4 0.00027 0.00107 0.00078
Cl5 -0.00134 -0.00022 -0.00107
Cl6 -0.05634 -0.00904 0.07360
Cl7 -0.00017 -0.00214 -0.00302
Cl8 -0.00097 0.00007 -0.00071
Cl9 -0.00003 -0.00111 0.00094
Cl10 -0.16557 -0.01175 -0.04393
Cl11 -0.00203 -0.00271 -0.00078
Cl12 0.00136 -0.00068 0.00000
Cl13 0.00154 -0.00050 0.00086
Cl14 0.00319 0.00217 0.00061
Cl15 -0.00040 -0.00003 -0.00071
Cl16 0.00055 -0.00008 -0.00075
Cl17 0.00049 -0.00069 0.00025
Cl18 -0.00070 -0.00033 -0.00019
Cl19 0.00077 -0.00020 -0.00048
Cl20 0.00160 0.00061 0.00013
Cl21 0.00003 -0.00082 0.00063
Cl22 0.00064 0.00067 0.00015
Cl23 0.00141 -0.00057 0.00052
Cl24 0.00078 0.00083 0.00152
Cl25 0.00036 -0.00093 -0.00026
Cl26 -0.00069 -0.00024 -0.00054
Cl27 -0.00533 0.03648 0.02533
Cl28 -0.00297 -0.00024 0.00010
Cl29 -0.04105 0.10130 -0.05420
Cl30 -0.00099 -0.00089 -0.00056
Cl31 -0.00176 -0.00086 -0.00106
Cl32 -0.00175 -0.00132 -0.00028
Cl33 0.00129 0.00040 -0.00169
Cl34 -0.00115 0.00017 0.00009
Cl35 0.00019 -0.00067 0.00133
Cl36 0.00320 0.00110 -0.00023
Cl37 0.00275 -0.00103 -0.00053
Cl38 0.00036 0.00003 0.00006
Cl39 -0.00139 0.00033 0.00039
Cl40 0.00103 0.00051 -0.00020
Cr1 -0.00067 -0.00325 -0.00359
Cr2 -0.00459 -0.00104 0.00197
Cr3 -0.00144 -0.00036 -0.00291
Cr4 -0.00109 0.00322 -0.00113
Cr5 -0.00285 -0.00221 0.00079
Cr6 -0.00068 -0.00179 -0.00120
Cr7 -0.00319 -0.00043 0.00181
Cr8 -0.00406 0.00371 0.00063
Sn1 0.26999 -0.11711 -0.00060
Sn2 0.00084 0.00206 0.00089
Sn3 0.00202 0.00400 0.00389
Sn4 0.00681 0.00527 0.00242
```

### The modes' shifts

Each relaxed mode's eigenvector was applied to the two cells' dynamical matrices, which gives its frequency in each to first order and keeps the modes paired. The bulk modulus from the two cells is 0.2855/0.02400 = 11.9 GPa. For the highest mode the slope is (406.69 − 404.04)/0.2855 = 9.28 cm⁻¹ per GPa, and its Grüneisen parameter, the modulus times the slope over the frequency, is 11.9 × 9.28/405.4 = 0.27. An error bar is half the difference between the slopes from squeezing and from stretching, so it holds both the noise and the curvature.

| cm⁻¹ | Symmetry | Squeezed | Stretched | Slope (cm⁻¹ per GPa) | Grüneisen parameter | Kinetic energy and motion |
| --- | --- | --- | --- | --- | --- | --- |
| 12.78 | Bu | 14.03 | 11.70 | 8.13 ± 0.36 | 7.57 | Cl 78%, Sn 17% |
| 18.76 | Au | 20.01 | 17.66 | 8.25 ± 0.22 | 5.23 | Cl 79%, Sn 16% |
| 19.61 | Au | 20.62 | 18.69 | 6.75 ± 0.11 | 4.09 | Cl 73%, Sn 18% |
| 21.35 | Bg | 22.03 | 20.79 | 4.32 ± 0.26 | 2.41 | Cl 83%, Sn 17% |
| 22.16 | Bu | 23.70 | 20.74 | 10.36 ± 0.12 | 5.56 | Cl 69%, Sn 21% |
| 22.23 | Ag | 23.18 | 21.34 | 6.42 ± 0.02 | 3.43 | Cl 56%, Sn 44% |
| 22.96 | Bg | 24.44 | 21.59 | 9.99 ± 0.02 | 5.18 | Cl 68%, Sn 32% |
| 27.96 | Ag | 29.23 | 26.77 | 8.63 ± 0.03 | 3.67 | Cl 59%, Sn 41% |
| 28.27 | Au | 29.58 | 27.05 | 8.87 ± 0.01 | 3.73 | Cl 63%, Sn 36% |
| 31.55 | Au | 33.63 | 29.67 | 13.86 ± 0.24 | 5.23 | Cl 77%, Sn 23% |
| 33.34 | Bu | 34.58 | 32.17 | 8.45 ± 0.02 | 3.02 | Cl 71%, Sn 29% |
| 34.97 | Ag | 36.06 | 34.05 | 7.04 ± 0.38 | 2.40 | Cl 98% |
| 35.26 | Bg | 36.60 | 34.03 | 9.00 ± 0.07 | 3.04 | Cl 66%, Sn 31% |
| 37.94 | Bg | 39.57 | 36.42 | 11.03 ± 0.03 | 3.46 | Cl 60%, Sn 37% |
| 39.42 | Ag | 41.43 | 37.54 | 13.61 ± 0.02 | 4.11 | Cl 65%, Sn 35% |
| 42.84 | Au | 45.05 | 40.80 | 14.86 ± 0.09 | 4.13 | Cl 80%, Sn 20% |
| 43.18 | Ag | 45.01 | 41.56 | 12.10 ± 0.31 | 3.33 | Cl 88% |
| 43.82 | Bu | 45.66 | 42.14 | 12.33 ± 0.09 | 3.35 | Cl 85% |
| 44.85 | Bu | 46.88 | 43.00 | 13.60 ± 0.22 | 3.61 | Cl 97% |
| 45.08 | Bg | 46.41 | 43.87 | 8.91 ± 0.15 | 2.35 | Cl 90% |
| 46.90 | Au | 48.94 | 45.01 | 13.77 ± 0.06 | 3.49 | Cl 90% |
| 47.50 | Ag | 49.50 | 45.62 | 13.58 ± 0.03 | 3.40 | Cl 82%, Sn 18% |
| 49.54 | Bg | 50.72 | 48.49 | 7.82 ± 0.19 | 1.88 | Cl 79%, Sn 15% |
| 53.52 | Bu | 56.62 | 50.56 | 21.22 ± 0.18 | 4.72 | Cl 69%, Sn 20% |
| 54.26 | Bg | 55.75 | 52.89 | 10.02 ± 0.13 | 2.20 | Cl 81% |
| 58.27 | Bg | 59.88 | 56.82 | 10.73 ± 0.23 | 2.19 | Cl 77%, Cr 20% |
| 60.00 | Au | 61.42 | 58.72 | 9.47 ± 0.20 | 1.88 | Cl 75%, Cr 24% |
| 73.55 | Bu | 74.12 | 73.06 | 3.72 ± 0.15 | 0.60 | Cl 80%, Cr 19% |
| 74.03 | Bg | 75.02 | 73.13 | 6.63 ± 0.12 | 1.06 | Cl 61%, Cr 38% |
| 78.21 | Bu | 79.44 | 77.05 | 8.39 ± 0.02 | 1.28 | Cl 81%, Cr 18% |
| 78.28 | Ag | 79.01 | 77.55 | 5.10 ± 0.20 | 0.78 | Cl 74%, Cr 26% |
| 93.38 | Bu | 93.83 | 93.00 | 2.93 ± 0.14 | 0.37 | Cl 76%, Cr 24% |
| 94.84 | Bu | 95.33 | 94.42 | 3.19 ± 0.14 | 0.40 | Cl 90% |
| 95.31 | Bg | 95.84 | 94.86 | 3.40 ± 0.20 | 0.42 | Cl 99% |
| 95.33 | Ag | 95.95 | 94.75 | 4.20 ± 0.03 | 0.52 | Cl 87% |
| 96.54 | Ag | 97.12 | 95.98 | 3.99 ± 0.07 | 0.49 | Cl 82%, Cr 17% |
| 97.70 | Au | 98.17 | 97.26 | 3.19 ± 0.06 | 0.39 | Cl 91% |
| 99.37 | Bu | 99.97 | 98.85 | 3.91 ± 0.11 | 0.47 | Cl 98% |
| 99.78 | Bg | 100.69 | 98.93 | 6.14 ± 0.01 | 0.73 | Cl 78%, Cr 22% |
| 99.95 | Au | 100.73 | 99.23 | 5.28 ± 0.05 | 0.63 | Cl 87% |
| 100.44 | Bg | 101.22 | 99.75 | 5.16 ± 0.12 | 0.61 | Cl 99% |
| 102.00 | Au | 102.83 | 101.25 | 5.52 ± 0.10 | 0.64 | Cl 98% |
| 102.17 | Ag | 102.73 | 101.68 | 3.70 ± 0.13 | 0.43 | Cl 98% |
| 110.64 | Ag | 110.61 | 110.68 | -0.25 ± 0.10 | -0.03 | Cl 79%, Sn 21% |
| 111.89 | Au | 112.06 | 111.75 | 1.10 ± 0.06 | 0.12 | Cl 79%, Sn 19% |
| 112.10 | Bg | 113.21 | 111.06 | 7.52 ± 0.02 | 0.80 | Cl 93% |
| 112.89 | Ag | 113.44 | 112.40 | 3.62 ± 0.09 | 0.38 | Cl 94% |
| 114.21 | Bg | 115.04 | 113.40 | 5.75 ± 0.11 | 0.60 | Cl 100% |
| 114.91 | Bu | 115.02 | 114.85 | 0.60 ± 0.14 | 0.06 | Cl 75%, Sn 25% |
| 115.21 | Au | 116.01 | 114.51 | 5.26 ± 0.17 | 0.54 | Cl 81% |
| 115.90 | Au | 116.39 | 115.47 | 3.23 ± 0.11 | 0.33 | Cl 80%, Sn 19% |
| 116.08 | Ag | 117.02 | 115.19 | 6.41 ± 0.04 | 0.66 | Cl 97% |
| 120.00 | Bg | 120.32 | 119.75 | 1.99 ± 0.21 | 0.20 | Cl 76%, Sn 23% |
| 120.17 | Ag | 120.71 | 119.71 | 3.52 ± 0.19 | 0.35 | Cl 79%, Sn 20% |
| 120.59 | Au | 121.03 | 120.22 | 2.86 ± 0.17 | 0.28 | Cl 78%, Sn 22% |
| 121.11 | Bu | 121.17 | 121.10 | 0.25 ± 0.19 | 0.02 | Cl 76%, Sn 24% |
| 124.92 | Bu | 125.97 | 123.90 | 7.24 ± 0.11 | 0.69 | Cl 92% |
| 125.87 | Ag | 126.34 | 125.45 | 3.13 ± 0.10 | 0.30 | Cl 82%, Sn 18% |
| 125.90 | Bg | 126.10 | 125.74 | 1.23 ± 0.11 | 0.12 | Cl 77%, Sn 23% |
| 127.20 | Bg | 127.55 | 126.89 | 2.32 ± 0.08 | 0.22 | Cl 80%, Sn 20% |
| 127.69 | Bu | 128.30 | 127.15 | 4.03 ± 0.10 | 0.38 | Cl 82%, Sn 17% |
| 135.36 | Bu | 136.26 | 134.49 | 6.20 ± 0.11 | 0.54 | Cl 95% |
| 135.38 | Ag | 136.34 | 134.44 | 6.67 ± 0.12 | 0.59 | Cl 81%, Cr 19% |
| 137.19 | Ag | 138.04 | 136.35 | 5.92 ± 0.14 | 0.51 | Cl 85% |
| 138.91 | Au | 139.48 | 138.35 | 3.96 ± 0.08 | 0.34 | Cl 84%, Cr 16% |
| 139.60 | Bu | 140.63 | 138.60 | 7.09 ± 0.12 | 0.60 | Cl 87% |
| 141.34 | Bu | 142.40 | 140.33 | 7.24 ± 0.05 | 0.61 | Cl 72%, Cr 28% |
| 142.27 | Bu | 142.75 | 141.80 | 3.32 ± 0.05 | 0.28 | Cl 65%, Cr 34% |
| 142.55 | Bg | 143.49 | 141.62 | 6.55 ± 0.15 | 0.55 | Cl 98% |
| 143.18 | Au | 144.15 | 142.23 | 6.72 ± 0.14 | 0.56 | Cl 91% |
| 143.60 | Ag | 144.38 | 142.87 | 5.31 ± 0.02 | 0.44 | Cl 66%, Cr 34% |
| 145.41 | Au | 146.50 | 144.35 | 7.51 ± 0.16 | 0.61 | Cl 89% |
| 146.62 | Bg | 147.85 | 145.44 | 8.47 ± 0.11 | 0.69 | Cl 83%, Cr 17% |
| 150.37 | Au | 151.14 | 149.63 | 5.29 ± 0.08 | 0.42 | Cl 75%, Cr 25% |
| 161.22 | Bg | 161.58 | 160.88 | 2.48 ± 0.03 | 0.18 | Cl 50%, Cr 50% |
| 161.39 | Bg | 161.94 | 160.84 | 3.85 ± 0.16 | 0.28 | Cl 76%, Cr 24% |
| 162.49 | Ag | 164.02 | 161.01 | 10.52 ± 0.20 | 0.77 | Cl 100% |
| 167.87 | Bu | 168.88 | 166.91 | 6.91 ± 0.05 | 0.49 | Cl 92% |
| 169.02 | Au | 170.09 | 168.01 | 7.27 ± 0.04 | 0.51 | Cl 92% |
| 179.11 | Bg | 180.11 | 178.14 | 6.89 ± 0.12 | 0.46 | Cl 86% |
| 179.25 | Au | 180.28 | 178.27 | 7.03 ± 0.07 | 0.47 | Cl 85%, Cr 15% |
| 184.66 | Ag | 185.67 | 183.69 | 6.94 ± 0.08 | 0.45 | Cl 88% |
| 194.36 | Ag | 194.91 | 193.83 | 3.78 ± 0.06 | 0.23 | Cl 71%, Cr 29% |
| 195.24 | Bu | 195.86 | 194.64 | 4.26 ± 0.07 | 0.26 | Cl 71%, Cr 29% |
| 195.36 | Au | 195.91 | 194.85 | 3.70 ± 0.01 | 0.23 | Cl 71%, Cr 29% |
| 197.43 | Bg | 198.24 | 196.66 | 5.56 ± 0.02 | 0.33 | Cl 71%, Cr 29% |
| 207.73 | Bg | 208.15 | 207.33 | 2.86 ± 0.01 | 0.16 | Cl 61%, Cr 39% |
| 207.91 | Ag | 208.39 | 207.46 | 3.25 ± 0.02 | 0.19 | Cl 61%, Cr 39% |
| 210.19 | Bu | 210.75 | 209.66 | 3.82 ± 0.02 | 0.22 | Cl 68%, Cr 32% |
| 239.28 | Bu | 240.36 | 238.21 | 7.55 ± 0.26 | 0.38 | Cl 100%; stretches Cr–Cl |
| 239.75 | Ag | 240.92 | 238.56 | 8.26 ± 0.30 | 0.41 | Cl 100%; stretches Cr–Cl |
| 242.47 | Bg | 243.38 | 241.57 | 6.37 ± 0.21 | 0.31 | Cl 98%; stretches Cr–Cl |
| 242.68 | Au | 243.96 | 241.40 | 8.98 ± 0.28 | 0.44 | Cl 99%; stretches Cr–Cl |
| 243.33 | Ag | 244.45 | 242.24 | 7.76 ± 0.18 | 0.38 | Cl 98%; stretches Cr–Cl |
| 247.90 | Bg | 249.31 | 246.49 | 9.85 ± 0.31 | 0.47 | Cl 99%; stretches Cr–Cl |
| 251.25 | Au | 252.59 | 249.93 | 9.34 ± 0.28 | 0.44 | Cl 99%; stretches Cr–Cl |
| 252.48 | Bg | 253.94 | 251.03 | 10.20 ± 0.27 | 0.48 | Cl 99%; stretches Cr–Cl |
| 253.95 | Ag | 255.21 | 252.70 | 8.77 ± 0.27 | 0.41 | Cl 99%; stretches Cr–Cl |
| 255.06 | Bu | 256.46 | 253.68 | 9.73 ± 0.27 | 0.45 | Cl 99%; stretches Cr–Cl |
| 255.13 | Au | 256.75 | 253.55 | 11.21 ± 0.27 | 0.52 | Cl 100%; stretches Cr–Cl |
| 255.74 | Bu | 257.34 | 254.17 | 11.12 ± 0.25 | 0.52 | Cl 99%; stretches Cr–Cl |
| 260.15 | Ag | 261.45 | 258.90 | 8.93 ± 0.14 | 0.41 | Cl 100%; stretches Cr–Cl |
| 260.39 | Bu | 261.82 | 258.99 | 9.90 ± 0.23 | 0.45 | Cl 97%; stretches Cr–Cl |
| 266.24 | Bg | 267.49 | 265.03 | 8.62 ± 0.11 | 0.39 | Cl 98%; stretches Cr–Cl |
| 266.51 | Au | 267.93 | 265.15 | 9.73 ± 0.15 | 0.43 | Cl 98%; stretches Cr–Cl |
| 286.59 | Au | 287.39 | 285.80 | 5.57 ± 0.11 | 0.23 | Cl 100%; stretches Cr–Cl |
| 288.17 | Au | 289.23 | 287.14 | 7.30 ± 0.14 | 0.30 | Cl 100%; stretches Cr–Cl |
| 288.38 | Ag | 289.27 | 287.52 | 6.13 ± 0.12 | 0.25 | Cl 100%; stretches Cr–Cl |
| 289.94 | Bg | 291.25 | 288.67 | 9.03 ± 0.14 | 0.37 | Cl 100%; stretches Cr–Cl |
| 290.72 | Ag | 291.89 | 289.57 | 8.13 ± 0.21 | 0.33 | Cl 100%; stretches Cr–Cl |
| 292.45 | Bu | 293.84 | 291.08 | 9.67 ± 0.24 | 0.39 | Cl 100%; stretches Cr–Cl |
| 293.03 | Ag | 294.47 | 291.63 | 9.94 ± 0.22 | 0.40 | Cl 100%; stretches Cr–Cl |
| 293.23 | Au | 294.60 | 291.86 | 9.62 ± 0.34 | 0.39 | Cl 100%; stretches Cr–Cl |
| 303.51 | Bg | 305.23 | 301.80 | 12.02 ± 0.43 | 0.47 | Cl 53%, Cr 47%; stretches Cr–Cl |
| 305.48 | Ag | 307.10 | 303.84 | 11.41 ± 0.44 | 0.44 | Cr 54%, Cl 46%; stretches Cr–Cl |
| 305.77 | Bg | 307.54 | 304.00 | 12.40 ± 0.47 | 0.48 | Cr 54%, Cl 46%; stretches Cr–Cl |
| 305.90 | Bu | 307.74 | 304.04 | 12.96 ± 0.49 | 0.50 | Cr 54%, Cl 46%; stretches Cr–Cl |
| 321.55 | Bu | 323.14 | 319.97 | 11.10 ± 0.39 | 0.41 | Cr 58%, Cl 42%; stretches Cr–Cl |
| 322.20 | Au | 323.81 | 320.58 | 11.31 ± 0.40 | 0.42 | Cr 59%, Cl 41%; stretches Cr–Cl |
| 323.14 | Bu | 324.59 | 321.69 | 10.17 ± 0.34 | 0.37 | Cr 54%, Cl 46%; stretches Cr–Cl |
| 324.77 | Ag | 326.53 | 323.02 | 12.29 ± 0.40 | 0.45 | Cr 53%, Cl 47%; stretches Cr–Cl |
| 325.51 | Bu | 327.22 | 323.82 | 11.90 ± 0.35 | 0.44 | Cr 51%, Cl 49%; stretches Cr–Cl |
| 335.25 | Bg | 336.74 | 333.76 | 10.45 ± 0.36 | 0.37 | Cr 55%, Cl 45%; stretches Cr–Cl |
| 336.61 | Au | 338.08 | 335.15 | 10.26 ± 0.31 | 0.36 | Cr 55%, Cl 45%; stretches Cr–Cl |
| 340.86 | Au | 342.19 | 339.51 | 9.40 ± 0.36 | 0.33 | Cr 56%, Cl 44%; stretches Cr–Cl |
| 344.32 | Bg | 345.87 | 342.78 | 10.84 ± 0.34 | 0.37 | Cr 58%, Cl 42%; stretches Cr–Cl |
| 345.19 | Ag | 346.86 | 343.55 | 11.60 ± 0.34 | 0.40 | Cr 58%, Cl 42%; stretches Cr–Cl |
| 356.28 | Ag | 356.73 | 355.81 | 3.22 ± 0.12 | 0.11 | Cl 99%; stretches Sn–Cl |
| 356.60 | Au | 357.02 | 356.17 | 2.98 ± 0.13 | 0.10 | Cl 99%; stretches Sn–Cl |
| 356.89 | Bg | 357.43 | 356.34 | 3.83 ± 0.15 | 0.13 | Cl 95%; stretches Sn–Cl |
| 357.79 | Bu | 358.35 | 357.24 | 3.90 ± 0.14 | 0.13 | Cl 98%; stretches Sn–Cl |
| 357.85 | Bg | 359.09 | 356.61 | 8.69 ± 0.26 | 0.29 | Cr 56%, Cl 43%; stretches Cr–Cl |
| 360.24 | Bu | 361.60 | 358.87 | 9.55 ± 0.32 | 0.32 | Cr 61%, Cl 39%; stretches Cr–Cl |
| 361.66 | Ag | 363.02 | 360.30 | 9.54 ± 0.31 | 0.31 | Cr 60%, Cl 39%; stretches Cr–Cl |
| 366.17 | Bu | 367.78 | 364.58 | 11.23 ± 0.34 | 0.36 | Cr 63%, Cl 37%; stretches Cr–Cl |
| 366.63 | Bg | 367.85 | 365.42 | 8.50 ± 0.29 | 0.28 | Cr 59%, Cl 40%; stretches Cr–Cl |
| 368.12 | Au | 369.54 | 366.70 | 9.97 ± 0.31 | 0.32 | Cr 62%, Cl 38%; stretches Cr–Cl |
| 369.11 | Ag | 370.58 | 367.65 | 10.27 ± 0.35 | 0.33 | Cr 60%, Cl 39%; stretches Cr–Cl |
| 369.45 | Bg | 371.16 | 367.75 | 11.94 ± 0.36 | 0.38 | Cr 63%, Cl 37%; stretches Cr–Cl |
| 370.17 | Au | 371.73 | 368.61 | 10.92 ± 0.35 | 0.35 | Cr 60%, Cl 39%; stretches Cr–Cl |
| 383.80 | Au | 384.19 | 383.38 | 2.84 ± 0.18 | 0.09 | Cl 73%, Sn 25%; stretches Sn–Cl |
| 384.83 | Ag | 385.38 | 384.28 | 3.84 ± 0.13 | 0.12 | Cl 73%, Sn 25%; stretches Sn–Cl |
| 386.30 | Bu | 387.20 | 385.38 | 6.38 ± 0.27 | 0.20 | Cl 55%, Cr 32%; stretches Cr–Cl and Sn–Cl |
| 387.67 | Bu | 388.37 | 386.94 | 5.02 ± 0.27 | 0.15 | Cl 66%, Sn 21%; stretches Sn–Cl |
| 388.84 | Ag | 389.59 | 388.07 | 5.32 ± 0.23 | 0.16 | Cl 74%, Sn 26%; stretches Sn–Cl |
| 389.30 | Bg | 389.72 | 388.87 | 2.96 ± 0.13 | 0.09 | Cl 71%, Sn 28%; stretches Sn–Cl |
| 390.28 | Au | 390.98 | 389.56 | 4.98 ± 0.21 | 0.15 | Cl 74%, Sn 26%; stretches Sn–Cl |
| 392.54 | Bu | 393.00 | 392.08 | 3.23 ± 0.14 | 0.10 | Cl 71%, Sn 28%; stretches Sn–Cl |
| 396.56 | Au | 397.76 | 395.39 | 8.31 ± 0.19 | 0.25 | Cl 73%, Sn 26%; stretches Sn–Cl |
| 397.03 | Ag | 398.07 | 396.00 | 7.25 ± 0.22 | 0.22 | Cl 73%, Sn 26%; stretches Sn–Cl |
| 397.67 | Bg | 398.82 | 396.55 | 7.97 ± 0.16 | 0.24 | Cl 73%, Sn 26%; stretches Sn–Cl |
| 401.60 | Bg | 402.30 | 400.86 | 5.04 ± 0.30 | 0.15 | Cl 71%, Sn 28%; stretches Sn–Cl |
| 405.35 | Bu | 406.69 | 404.04 | 9.28 ± 0.20 | 0.27 | Cl 64%, Sn 20%, Cr 16%; stretches Sn–Cl |

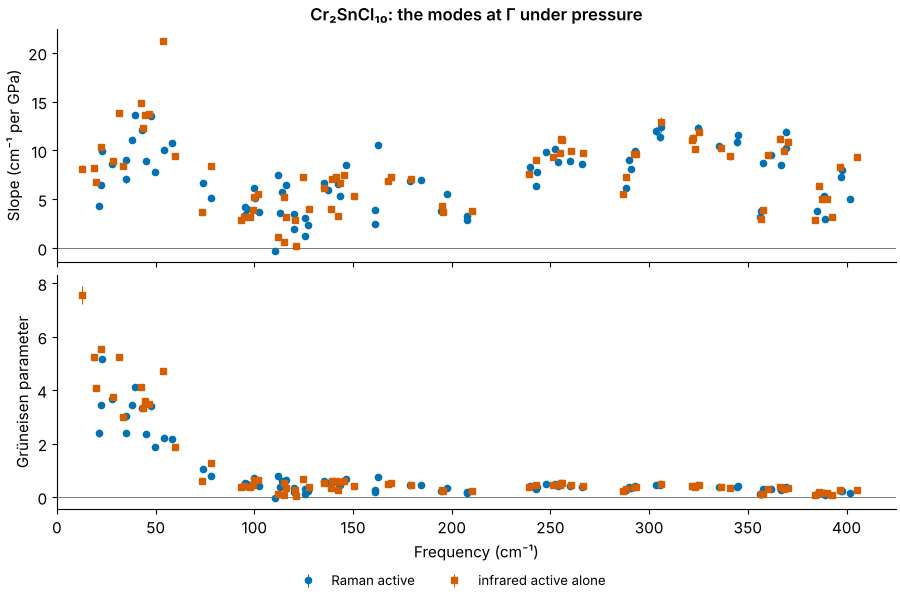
The slope with pressure (top) and the Grüneisen parameter (bottom) of each mode at Γ of polymorph S2 of Cr2SnCl10. An error bar is half the difference between the slopes from squeezing and from stretching.

The error bars are numerical, and rounded up. They leave out the functional's own error, which is usually the larger, and all effects of temperature.


```
Our DFT code, r²SCAN+rVV10+U with spin, the forces in the squeezed cell: 52 atoms (C2/c at rest), 3×2×2 k-points, 500 eV, 12 s (median of 79 runs) on one NVIDIA GB200 GPU
Our DFT code, r²SCAN+rVV10+U with spin, the forces in the stretched cell: 52 atoms (C2/c at rest), 3×2×2 k-points, 500 eV, 12 s (median of 79 runs) on one NVIDIA GB200 GPU
```

## Thermal expansion and heat capacity of polymorph S2

The phonons here are calculated in the learned interatomic potential that was used for the structure search.

A harmonic crystal doesn't expand. A real one does because its frequencies change with strain, so that straining it can lower the phonons' free energy at the cost of some elastic energy. Two routes are taken. The first expands to first order about the static structure, which gives every direction. The second finds the least of the free energy over several volumes, which also gives the bulk modulus against temperature, but it keeps the static shape of the cell at each volume. Neither includes the change of frequency that the phonons' own amplitudes bring.

### Polymorph S2

The structure (C2/c, 52 atoms) was taken from DFT and relaxed again in the learned potential, since phonons need a structure at rest in the forces that are used. Its volume went from 27.711 to 27.463 Å³ per atom, a change of −0.9%, and the furthest that an atom moved within the cell was 0.070 Å. The conventional cell is then a = 24.242, b = 10.232 and c = 11.857 Å, with α = 90.0°, β = 103.8° and γ = 90.0°.

The force constants come from moving each of the 52 atoms of the primitive cell by ±0.02 Å along three axes, in a supercell of 1560 atoms whose shortest repeat is 36.7 Å. On a mesh of 8×6×6 wave vectors, which avoids Γ, the frequencies reach 12.67 THz and average 5.93 THz. The lowest is 0.10 THz, so none is imaginary.

The mesh's modes are spread as follows, per atom of the crystal. Each mode is divided among the elements by their shares of its kinetic energy.

| Frequency (THz) | All | Cl | Cr | Sn |
| --- | --- | --- | --- | --- |
| 0.00 to 0.42 | 0.0152 | 0.0092 | 0.0010 | 0.0051 |
| 0.42 to 0.84 | 0.1525 | 0.1065 | 0.0045 | 0.0414 |
| 0.84 to 1.27 | 0.1840 | 0.1349 | 0.0078 | 0.0414 |
| 1.27 to 1.69 | 0.1930 | 0.1575 | 0.0127 | 0.0228 |
| 1.69 to 2.11 | 0.0570 | 0.0416 | 0.0144 | 0.0010 |
| 2.11 to 2.53 | 0.0425 | 0.0314 | 0.0109 | 0.0002 |
| 2.53 to 2.96 | 0.0764 | 0.0644 | 0.0117 | 0.0003 |
| 2.96 to 3.38 | 0.1736 | 0.1618 | 0.0104 | 0.0014 |
| 3.38 to 3.80 | 0.2612 | 0.2154 | 0.0100 | 0.0358 |
| 3.80 to 4.22 | 0.1891 | 0.1527 | 0.0179 | 0.0185 |
| 4.22 to 4.65 | 0.1282 | 0.1103 | 0.0177 | 0.0002 |
| 4.65 to 5.07 | 0.0401 | 0.0313 | 0.0087 | 0.0000 |
| 5.07 to 5.49 | 0.0904 | 0.0729 | 0.0175 | 0.0000 |
| 5.49 to 5.91 | 0.0827 | 0.0615 | 0.0212 | 0.0000 |
| 5.91 to 6.33 | 0.0833 | 0.0527 | 0.0306 | 0.0000 |
| 7.18 to 7.60 | 0.0913 | 0.0907 | 0.0006 | 0.0000 |
| 7.60 to 8.02 | 0.1550 | 0.1533 | 0.0017 | 0.0000 |
| 8.02 to 8.45 | 0.0613 | 0.0605 | 0.0008 | 0.0000 |
| 8.87 to 9.29 | 0.2308 | 0.1917 | 0.0390 | 0.0000 |
| 9.71 to 10.14 | 0.0828 | 0.0395 | 0.0432 | 0.0000 |
| 10.14 to 10.56 | 0.0710 | 0.0324 | 0.0386 | 0.0001 |
| 10.56 to 10.98 | 0.0498 | 0.0207 | 0.0291 | 0.0000 |
| 10.98 to 11.40 | 0.2133 | 0.1300 | 0.0822 | 0.0011 |
| 11.40 to 11.82 | 0.0366 | 0.0145 | 0.0216 | 0.0004 |
| 11.82 to 12.25 | 0.1255 | 0.0893 | 0.0046 | 0.0316 |
| 12.25 to 12.67 | 0.1132 | 0.0808 | 0.0031 | 0.0293 |

#### Heat capacity and entropy

With x = hν/kT, a mode adds k·x²eˣ/(eˣ − 1)² to the heat capacity, k[x/(eˣ − 1) − ln(1 − e⁻ˣ)] to the entropy, and hν/2 + kT ln(1 − e⁻ˣ) to the free energy. These are averaged over the mesh, and given per atom. The mean square frequency is 49.46 THz², which corresponds to a Debye temperature of (h/k)·√(5⟨ν²⟩/3) = 436 K.

| T (K) | Free energy (meV) | Energy (meV) | Entropy (k) | Cv (k) | Cv (J/(g K)) |
| --- | --- | --- | --- | --- | --- |
| 0 | 36.76 | 36.76 | 0.0000 | 0.0000 | 0.0000 |
| 30 | 36.37 | 37.41 | 0.4032 | 0.5682 | 0.1064 |
| 40 | 35.94 | 37.99 | 0.5943 | 0.7689 | 0.1440 |
| 50 | 35.34 | 38.73 | 0.7864 | 0.9572 | 0.1792 |
| 75 | 33.14 | 41.24 | 1.2540 | 1.3629 | 0.2552 |
| 100 | 29.96 | 44.55 | 1.6932 | 1.6946 | 0.3173 |
| 125 | 25.87 | 48.50 | 2.1011 | 1.9609 | 0.3672 |
| 150 | 20.93 | 52.96 | 2.4778 | 2.1682 | 0.4060 |
| 200 | 8.78 | 62.96 | 3.1435 | 2.4487 | 0.4585 |
| 250 | −6.02 | 73.90 | 3.7094 | 2.6157 | 0.4898 |
| 300 | −23.07 | 85.41 | 4.1962 | 2.7196 | 0.5093 |
| 350 | −42.09 | 97.28 | 4.6208 | 2.7875 | 0.5220 |
| 400 | −62.82 | 109.40 | 4.9963 | 2.8339 | 0.5307 |
| 450 | −85.08 | 121.68 | 5.3320 | 2.8668 | 0.5368 |
| 500 | −108.72 | 134.09 | 5.6354 | 2.8910 | 0.5414 |
| 600 | −159.63 | 159.15 | 6.1656 | 2.9232 | 0.5474 |
| 700 | −214.76 | 184.43 | 6.6178 | 2.9431 | 0.5511 |
| 800 | −273.52 | 209.86 | 7.0117 | 2.9562 | 0.5536 |
| 900 | −335.48 | 235.37 | 7.3605 | 2.9652 | 0.5553 |
| 1000 | −400.28 | 260.95 | 7.6732 | 2.9717 | 0.5565 |

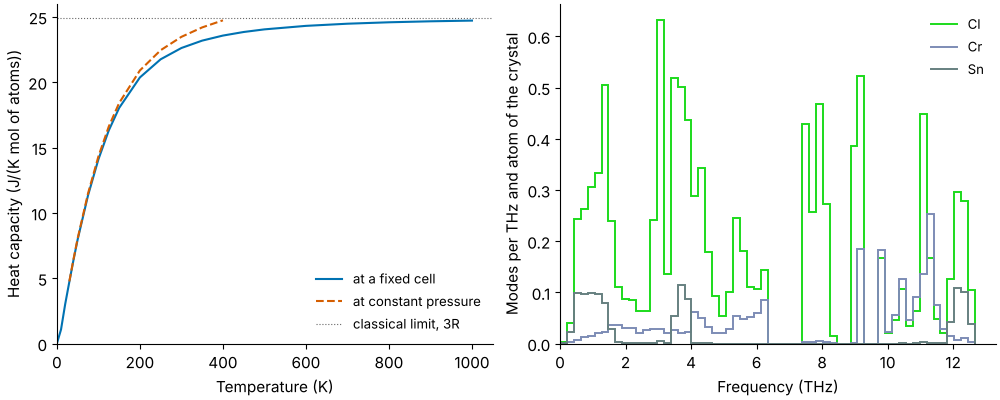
The lattice's heat capacity in S2 (left), and the density of the phonons from which it comes, divided among the elements by their shares of each mode's kinetic energy (right). The curve at constant pressure ends before the strain from warming passes 1.7% in the mean or 3% in one direction.

#### Stiffness

The cell was strained by ±0.6% in each of the six Voigt directions, with shears as engineering strains, and its atoms were relaxed each time. x, y and z are the Cartesian axes in which the conventional cell's unit vectors are a = (1.000, 0.000, 0.000), b = (0.000, 1.000, 0.000), c = (−0.238, 0.000, 0.971). Stresses are in GPa, and positive in tension.

| Strain | xx | yy | zz | yz | xz | xy | Energy (meV/atom) | Largest shift (Å) |
| --- | --- | --- | --- | --- | --- | --- | --- | --- |
| +xx | 0.101 | 0.020 | 0.042 | 0.000 | 0.007 | 0.000 | 0.056 | 0.014 |
| −xx | −0.112 | −0.023 | −0.045 | 0.000 | −0.007 | 0.000 | 0.060 | 0.014 |
| +yy | 0.021 | 0.226 | 0.060 | 0.000 | −0.011 | 0.000 | 0.117 | 0.021 |
| −yy | −0.022 | −0.235 | −0.062 | 0.000 | 0.012 | 0.000 | 0.120 | 0.021 |
| +zz | 0.042 | 0.060 | 0.207 | 0.000 | −0.036 | 0.000 | 0.107 | 0.021 |
| −zz | −0.045 | −0.062 | −0.214 | 0.000 | 0.038 | 0.000 | 0.109 | 0.022 |
| +yz | 0.000 | 0.000 | −0.001 | 0.080 | 0.000 | −0.016 | 0.044 | 0.011 |
| −yz | 0.000 | 0.000 | −0.001 | −0.080 | 0.000 | 0.016 | 0.044 | 0.011 |
| +xz | 0.006 | −0.012 | −0.037 | 0.000 | 0.028 | 0.000 | 0.017 | 0.009 |
| −xz | −0.007 | 0.011 | 0.036 | 0.000 | −0.029 | 0.000 | 0.018 | 0.009 |
| +xy | −0.001 | 0.000 | 0.000 | −0.016 | 0.000 | 0.019 | 0.013 | 0.010 |
| −xy | −0.001 | 0.000 | 0.000 | 0.016 | 0.000 | −0.019 | 0.013 | 0.010 |

Each column of the stiffness is the difference between two such stresses over 0.012. So C₁₁ = (0.101 − (−0.112))/0.012 = 17.8 GPa. Making the matrix symmetric and giving it the relaxed structure's symmetry changes no entry by more than 0.1 GPa.

| C (GPa) | xx | yy | zz | yz | xz | xy |
| --- | --- | --- | --- | --- | --- | --- |
| xx | 17.8 | 3.6 | 7.2 | 0.0 | 1.1 | 0.0 |
| yy | 3.6 | 38.4 | 10.2 | 0.0 | −1.9 | 0.0 |
| zz | 7.2 | 10.2 | 35.1 | 0.0 | −6.1 | 0.0 |
| yz | 0.0 | 0.0 | 0.0 | 13.4 | 0.0 | −2.7 |
| xz | 1.1 | −1.9 | −6.1 | 0.0 | 4.7 | 0.0 |
| xy | 0.0 | 0.0 | 0.0 | −2.7 | 0.0 | 3.1 |

Its least eigenvalue is 2.5 GPa, so it resists every strain. Its inverse is the compliance S, and one over the sum of S's upper left nine entries is the static bulk modulus under even pressure, 12.5 GPa.

#### Grüneisen parameters

The force constants were calculated again in each of the twelve strained cells. A mode with eigenvector e and angular frequency ω then has γᵢ = −⟨e|∂D/∂εᵢ|e⟩/(2ω²) = −∂ln ω/∂εᵢ, where D is the dynamical matrix, and its volume parameter is the mean of γ along x, y and z. The optical modes at Γ are these. Each tensor is given the relaxed structure's symmetry, since a supercell can have less. Modes within 0.005 THz share their mean. No separate long-range electric term is added to the phonons, so the splitting of longitudinal from transverse optical modes is missing at Γ and rough near it.

| Mode | THz | Mostly | γ xx | γ yy | γ zz | γ volume |
| --- | --- | --- | --- | --- | --- | --- |
| 4 | 0.44 | Cl 75% | 7.89 | −0.72 | 2.11 | 3.09 |
| 5 | 0.52 | Cl 95% | 4.85 | 13.30 | 0.91 | 6.35 |
| 6 | 0.61 | Cl 61% | 7.93 | 0.55 | 0.10 | 2.86 |
| 7 | 0.64 | Cl 83% | 2.88 | 2.34 | 1.09 | 2.10 |
| 8 | 0.66 | Cl 59% | 5.41 | 2.52 | 4.72 | 4.21 |
| 9 | 0.67 | Cl 72% | 8.32 | 1.20 | 2.31 | 3.94 |
| 10 | 0.70 | Cl 73% | 6.83 | 6.06 | 3.67 | 5.52 |
| 11 | 0.87 | Cl 59% | 3.42 | 3.60 | 4.49 | 3.83 |
| 12 | 0.89 | Cl 59% | 4.23 | 2.63 | 2.91 | 3.26 |
| 13 | 0.96 | Cl 75% | 6.87 | 1.72 | 2.03 | 3.54 |
| 14 | 1.08 | Cl 70% | 2.86 | 3.00 | 3.50 | 3.12 |
| 15 | 1.09 | Cl 61% | 4.79 | 1.33 | 3.00 | 3.04 |
| 16 | 1.11 | Cl 96% | 4.23 | 0.53 | 2.01 | 2.25 |
| 17 | 1.18 | Cl 73% | 4.61 | 0.95 | 5.82 | 3.80 |
| 18 | 1.19 | Cl 66% | 2.46 | 1.92 | 4.39 | 2.92 |
| 19 | 1.27 | Cl 81% | 6.66 | 2.03 | 2.99 | 3.89 |
| 20 | 1.28 | Cl 82% | 4.38 | 3.87 | 3.00 | 3.75 |
| 21 | 1.28 | Cl 95% | 4.38 | 3.87 | 3.00 | 3.75 |
| 22 | 1.34 | Cl 87% | 2.48 | 4.52 | 3.33 | 3.44 |
| 23 | 1.37 | Cl 84% | 4.33 | 4.04 | 2.66 | 3.68 |
| 24 | 1.43 | Cl 91% | 3.29 | 4.38 | 3.34 | 3.67 |
| 25 | 1.45 | Cl 83% | 3.52 | 4.28 | 2.85 | 3.55 |
| 26 | 1.52 | Cl 77% | 1.63 | 2.40 | 3.16 | 2.39 |
| 27 | 1.62 | Cl 73% | 4.60 | 1.64 | 3.62 | 3.28 |
| 28 | 1.63 | Cl 80% | 4.60 | 1.64 | 3.62 | 3.28 |
| 29 | 1.75 | Cl 76% | 2.65 | 0.76 | 2.53 | 1.98 |
| 30 | 1.81 | Cl 75% | 2.45 | 0.81 | 1.47 | 1.58 |
| 31 | 2.25 | Cl 81% | 0.40 | 1.50 | 0.53 | 0.81 |
| 32 | 2.27 | Cl 61% | 1.49 | 0.73 | 0.75 | 0.99 |
| 33 | 2.38 | Cl 81% | 1.24 | 1.61 | 1.04 | 1.30 |
| 34 | 2.39 | Cl 74% | 0.74 | 0.61 | 1.08 | 0.81 |
| 35 | 2.88 | Cl 74% | 0.39 | 0.14 | 0.65 | 0.40 |
| 36 | 2.92 | Cl 93% | 0.40 | 0.22 | 0.52 | 0.38 |
| 37 | 2.94 | Cl 74% | 0.65 | 0.04 | 1.01 | 0.57 |
| 38 | 2.96 | Cl 96% | 0.43 | 0.48 | 0.39 | 0.43 |
| 39 | 2.97 | Cl 95% | 0.26 | 0.64 | 0.59 | 0.50 |
| 40 | 2.98 | Cl 80% | 0.26 | 0.64 | 0.59 | 0.50 |
| 41 | 3.00 | Cl 79% | 0.26 | 1.12 | 0.95 | 0.78 |
| 42 | 3.06 | Cl 97% | 0.58 | 0.60 | 0.62 | 0.60 |
| 43 | 3.09 | Cl 98% | 0.42 | 0.87 | 0.63 | 0.64 |
| 44 | 3.10 | Cl 100% | 0.76 | 0.43 | 0.64 | 0.61 |
| 45 | 3.14 | Cl 98% | 0.46 | 0.56 | 0.50 | 0.50 |
| 46 | 3.16 | Cl 99% | 0.63 | 0.96 | 0.66 | 0.75 |
| 47 | 3.38 | Cl 93% | 0.32 | 1.78 | 1.39 | 1.16 |
| 48 | 3.39 | Cl 91% | 0.06 | 0.47 | 0.46 | 0.33 |
| 49 | 3.42 | Cl 88% | 0.22 | 1.29 | 1.09 | 0.87 |
| 50 | 3.47 | Cl 99% | 0.33 | 0.40 | 0.68 | 0.47 |
| 51 | 3.47 | Cl 82% | 0.33 | 0.40 | 0.68 | 0.47 |
| 52 | 3.54 | Cl 95% | 0.39 | 0.75 | 0.57 | 0.57 |
| 53 | 3.54 | Cl 80% | 0.39 | 0.75 | 0.57 | 0.57 |
| 54 | 3.56 | Cl 74% | 0.16 | −0.02 | −0.15 | 0.00 |
| 55 | 3.59 | Cl 74% | 0.10 | 0.07 | 0.00 | 0.06 |
| 56 | 3.71 | Cl 76% | 0.28 | 0.21 | 0.31 | 0.27 |
| 57 | 3.71 | Cl 78% | 0.28 | 0.21 | 0.31 | 0.27 |
| 58 | 3.72 | Cl 77% | 0.28 | 0.21 | 0.31 | 0.27 |
| 59 | 3.76 | Cl 76% | 0.10 | 0.06 | 0.19 | 0.11 |
| 60 | 3.78 | Cl 94% | 0.11 | 2.08 | 1.88 | 1.36 |
| 61 | 3.89 | Cl 81% | 0.24 | 0.61 | 0.54 | 0.46 |
| 62 | 3.92 | Cl 77% | 0.11 | 0.24 | 0.13 | 0.16 |
| 63 | 3.94 | Cl 79% | 0.19 | 0.42 | 0.41 | 0.34 |
| 64 | 3.95 | Cl 79% | 0.12 | 0.51 | 0.33 | 0.32 |
| 65 | 4.08 | Cl 77% | 0.10 | 1.57 | 0.36 | 0.68 |
| 66 | 4.13 | Cl 92% | 0.25 | 0.96 | 1.23 | 0.82 |
| 67 | 4.17 | Cl 88% | 0.29 | 0.60 | 0.99 | 0.63 |
| 68 | 4.18 | Cl 84% | 0.19 | 0.16 | 0.92 | 0.42 |
| 69 | 4.25 | Cl 87% | 0.34 | 0.85 | 0.82 | 0.67 |
| 70 | 4.27 | Cl 74% | 0.31 | 0.94 | 0.70 | 0.65 |
| 71 | 4.32 | Cl 97% | 0.29 | 1.61 | 0.47 | 0.79 |
| 72 | 4.32 | Cl 91% | 0.25 | 1.09 | 0.85 | 0.73 |
| 73 | 4.33 | Cl 64% | 0.17 | −0.30 | 0.95 | 0.27 |
| 74 | 4.37 | Cl 64% | 0.46 | −0.14 | 1.01 | 0.44 |
| 75 | 4.44 | Cl 88% | 0.20 | 1.32 | 0.87 | 0.80 |
| 76 | 4.46 | Cl 84% | 0.30 | 1.07 | 1.13 | 0.83 |
| 77 | 4.61 | Cl 73% | 0.33 | 0.23 | 0.85 | 0.47 |
| 78 | 4.90 | Cl 100% | 0.38 | 1.54 | 1.58 | 1.17 |
| 79 | 4.95 | Cl 77% | 0.03 | 0.94 | 0.33 | 0.43 |
| 80 | 4.96 | Cr 55% | −0.02 | 0.52 | 0.44 | 0.31 |
| 81 | 5.15 | Cl 91% | 0.35 | 1.04 | 0.13 | 0.51 |
| 82 | 5.18 | Cl 92% | 0.48 | 0.08 | 1.14 | 0.56 |
| 83 | 5.45 | Cl 85% | 0.28 | 0.88 | 0.50 | 0.55 |
| 84 | 5.46 | Cl 86% | 0.28 | 0.88 | 0.50 | 0.55 |
| 85 | 5.58 | Cl 88% | 0.42 | −0.02 | 0.81 | 0.40 |
| 86 | 5.83 | Cl 68% | 0.18 | −0.39 | 0.13 | −0.03 |
| 87 | 5.87 | Cl 69% | 0.11 | 0.43 | −0.07 | 0.16 |
| 88 | 5.89 | Cl 69% | 0.30 | −0.37 | 0.19 | 0.04 |
| 89 | 5.90 | Cl 70% | 0.12 | 0.42 | −0.06 | 0.16 |
| 90 | 6.18 | Cl 57% | 0.11 | −0.40 | −0.20 | −0.16 |
| 91 | 6.20 | Cl 57% | 0.10 | −0.22 | −0.41 | −0.18 |
| 92 | 6.29 | Cl 65% | 0.18 | −0.03 | −0.09 | 0.02 |
| 93 | 7.43 | Cl 100% | 0.14 | 0.74 | 0.61 | 0.49 |
| 94 | 7.45 | Cl 100% | 0.20 | 0.63 | 0.74 | 0.52 |
| 95 | 7.48 | Cl 99% | 0.14 | 0.76 | 0.32 | 0.40 |
| 96 | 7.51 | Cl 99% | 0.29 | 0.40 | 0.77 | 0.49 |
| 97 | 7.53 | Cl 99% | 0.24 | 0.62 | 0.87 | 0.58 |
| 98 | 7.69 | Cl 99% | 0.19 | 1.12 | 0.47 | 0.59 |
| 99 | 7.78 | Cl 99% | 0.18 | 0.57 | 1.07 | 0.60 |
| 100 | 7.82 | Cl 99% | 0.28 | 0.73 | 0.96 | 0.66 |
| 101 | 7.87 | Cl 99% | 0.19 | 0.73 | 0.72 | 0.55 |
| 102 | 7.90 | Cl 99% | 0.23 | 0.85 | 1.03 | 0.70 |
| 103 | 7.90 | Cl 99% | 0.23 | 0.85 | 1.03 | 0.70 |
| 104 | 7.92 | Cl 99% | 0.26 | 1.08 | 0.67 | 0.67 |
| 105 | 8.01 | Cl 98% | 0.21 | 1.19 | 0.38 | 0.59 |
| 106 | 8.05 | Cl 100% | 0.35 | 0.19 | 1.04 | 0.53 |
| 107 | 8.19 | Cl 98% | 0.23 | 0.79 | 0.45 | 0.49 |
| 108 | 8.21 | Cl 99% | 0.27 | 0.98 | 0.39 | 0.55 |
| 109 | 8.92 | Cl 100% | 0.14 | 0.43 | 0.36 | 0.31 |
| 110 | 8.96 | Cl 100% | 0.22 | 0.42 | 0.35 | 0.33 |
| 111 | 8.96 | Cl 100% | 0.22 | 0.42 | 0.35 | 0.33 |
| 112 | 9.01 | Cl 100% | 0.34 | 0.43 | 0.42 | 0.40 |
| 113 | 9.08 | Cl 98% | 0.14 | 0.56 | 0.55 | 0.42 |
| 114 | 9.14 | Cl 99% | 0.27 | 0.62 | 0.55 | 0.48 |
| 115 | 9.15 | Cl 98% | 0.24 | 0.48 | 0.78 | 0.50 |
| 116 | 9.17 | Cl 55% | 0.19 | 0.91 | 0.86 | 0.65 |
| 117 | 9.23 | Cl 51% | 0.19 | 0.89 | 0.86 | 0.65 |
| 118 | 9.24 | Cr 52% | 0.17 | 0.98 | 0.89 | 0.68 |
| 119 | 9.24 | Cl 100% | 0.14 | 0.68 | 0.64 | 0.49 |
| 120 | 9.25 | Cr 53% | 0.21 | 0.90 | 0.94 | 0.68 |
| 121 | 9.77 | Cr 57% | 0.24 | 0.50 | 1.00 | 0.58 |
| 122 | 9.78 | Cr 58% | 0.14 | 1.09 | 0.42 | 0.55 |
| 123 | 9.84 | Cr 52% | 0.07 | 0.98 | 0.43 | 0.49 |
| 124 | 9.88 | Cr 51% | 0.15 | 1.11 | 0.37 | 0.54 |
| 125 | 9.91 | Cl 51% | 0.27 | 0.39 | 1.14 | 0.60 |
| 126 | 10.26 | Cr 53% | 0.17 | 0.43 | 0.86 | 0.49 |
| 127 | 10.28 | Cr 53% | 0.22 | 0.46 | 0.78 | 0.48 |
| 128 | 10.44 | Cr 54% | 0.08 | 0.72 | 0.40 | 0.40 |
| 129 | 10.59 | Cr 56% | 0.22 | 0.35 | 0.74 | 0.43 |
| 130 | 10.61 | Cr 56% | 0.15 | 0.77 | 0.33 | 0.42 |
| 131 | 10.97 | Cr 60% | 0.16 | 0.25 | 0.90 | 0.44 |
| 132 | 11.09 | Cr 60% | 0.13 | 0.28 | 0.70 | 0.37 |
| 133 | 11.12 | Cl 75% | 0.17 | 0.10 | 0.34 | 0.20 |
| 134 | 11.13 | Cl 99% | 0.15 | 0.05 | 0.05 | 0.08 |
| 135 | 11.13 | Cl 78% | 0.18 | 0.08 | 0.27 | 0.18 |
| 136 | 11.13 | Cl 85% | 0.18 | 0.08 | 0.27 | 0.18 |
| 137 | 11.17 | Cl 98% | 0.19 | 0.05 | 0.08 | 0.11 |
| 138 | 11.27 | Cr 62% | 0.15 | 0.72 | 0.33 | 0.40 |
| 139 | 11.28 | Cr 59% | 0.04 | 0.90 | 0.18 | 0.37 |
| 140 | 11.31 | Cr 61% | 0.11 | 0.81 | 0.29 | 0.41 |
| 141 | 11.37 | Cr 62% | 0.16 | 0.46 | 0.61 | 0.41 |
| 142 | 11.38 | Cr 59% | 0.10 | 0.64 | 0.37 | 0.37 |
| 143 | 11.40 | Cr 60% | 0.18 | 0.53 | 0.50 | 0.40 |
| 144 | 11.93 | Cr 49% | 0.04 | 0.58 | 0.52 | 0.38 |
| 145 | 11.95 | Cl 73% | 0.11 | 0.02 | 0.02 | 0.05 |
| 146 | 11.98 | Cl 73% | 0.17 | 0.01 | 0.03 | 0.07 |
| 147 | 12.07 | Cl 73% | 0.16 | 0.02 | 0.00 | 0.06 |
| 148 | 12.10 | Cl 74% | 0.25 | 0.00 | 0.10 | 0.12 |
| 149 | 12.12 | Cl 71% | 0.13 | 0.00 | 0.01 | 0.04 |
| 150 | 12.16 | Cl 74% | 0.25 | 0.00 | 0.07 | 0.11 |
| 151 | 12.21 | Cl 71% | 0.13 | 0.03 | 0.07 | 0.08 |
| 152 | 12.34 | Cl 73% | 0.34 | 0.07 | 0.11 | 0.18 |
| 153 | 12.37 | Cl 73% | 0.29 | 0.06 | 0.10 | 0.15 |
| 154 | 12.37 | Cl 73% | 0.33 | 0.10 | 0.11 | 0.18 |
| 155 | 12.50 | Cl 71% | 0.22 | 0.04 | 0.07 | 0.11 |
| 156 | 12.59 | Cl 66% | 0.29 | 0.23 | 0.23 | 0.25 |

Over the whole mesh, with the branches numbered by frequency at each wave vector:

| Branch | Range (THz) | Mean γ | Its standard deviation | Heat capacity at 300 K (k) | Mostly |
| --- | --- | --- | --- | --- | --- |
| 1 | 0.10 to 0.48 | 3.11 | 0.55 | 0.993 | Cl 62% |
| 2 | 0.19 to 0.51 | 3.22 | 0.58 | 1.000 | Cl 61% |
| 3 | 0.30 to 0.58 | 3.96 | 0.52 | 0.999 | Cl 70% |
| 4 | 0.48 to 0.60 | 4.15 | 0.61 | 0.999 | Cl 74% |
| 5 | 0.52 to 0.72 | 4.05 | 0.65 | 0.999 | Cl 75% |
| 6 | 0.60 to 0.77 | 3.91 | 0.59 | 0.999 | Cl 73% |
| 7 | 0.63 to 0.81 | 3.59 | 0.63 | 0.999 | Cl 71% |
| 8 | 0.65 to 0.87 | 3.51 | 0.53 | 0.999 | Cl 69% |
| 9 | 0.69 to 0.89 | 3.48 | 0.56 | 0.999 | Cl 68% |
| 10 | 0.73 to 0.95 | 3.35 | 0.44 | 0.998 | Cl 70% |
| 11 | 0.83 to 0.99 | 3.37 | 0.40 | 0.998 | Cl 71% |
| 12 | 0.89 to 1.03 | 3.23 | 0.44 | 0.998 | Cl 73% |
| 13 | 0.96 to 1.06 | 3.09 | 0.42 | 0.998 | Cl 74% |
| 14 | 1.02 to 1.15 | 3.15 | 0.29 | 0.998 | Cl 75% |
| 15 | 1.05 to 1.17 | 3.12 | 0.32 | 0.997 | Cl 74% |
| 16 | 1.08 to 1.18 | 3.16 | 0.29 | 0.997 | Cl 76% |
| 17 | 1.11 to 1.27 | 2.94 | 0.62 | 0.997 | Cl 72% |
| 18 | 1.12 to 1.29 | 3.18 | 0.48 | 0.997 | Cl 75% |
| 19 | 1.18 to 1.32 | 3.35 | 0.24 | 0.997 | Cl 78% |
| 20 | 1.20 to 1.36 | 3.36 | 0.24 | 0.996 | Cl 81% |
| 21 | 1.26 to 1.39 | 3.30 | 0.32 | 0.996 | Cl 83% |
| 22 | 1.29 to 1.41 | 3.15 | 0.37 | 0.996 | Cl 82% |
| 23 | 1.31 to 1.44 | 3.16 | 0.36 | 0.996 | Cl 82% |
| 24 | 1.38 to 1.49 | 3.10 | 0.37 | 0.996 | Cl 86% |
| 25 | 1.43 to 1.54 | 3.08 | 0.51 | 0.995 | Cl 85% |
| 26 | 1.45 to 1.58 | 3.12 | 0.42 | 0.995 | Cl 83% |
| 27 | 1.48 to 1.62 | 3.07 | 0.59 | 0.995 | Cl 77% |
| 28 | 1.54 to 1.66 | 2.88 | 0.66 | 0.995 | Cl 76% |
| 29 | 1.61 to 1.88 | 1.96 | 0.38 | 0.994 | Cl 74% |
| 30 | 1.69 to 2.00 | 1.62 | 0.40 | 0.993 | Cl 73% |
| 31 | 1.78 to 2.16 | 1.31 | 0.35 | 0.992 | Cl 74% |
| 32 | 1.91 to 2.29 | 1.08 | 0.13 | 0.990 | Cl 72% |
| 33 | 2.21 to 2.51 | 1.03 | 0.10 | 0.989 | Cl 75% |
| 34 | 2.32 to 2.73 | 0.95 | 0.15 | 0.986 | Cl 71% |
| 35 | 2.53 to 2.92 | 0.82 | 0.20 | 0.984 | Cl 75% |
| 36 | 2.61 to 2.95 | 0.62 | 0.24 | 0.983 | Cl 83% |
| 37 | 2.92 to 2.96 | 0.36 | 0.11 | 0.982 | Cl 97% |
| 38 | 2.93 to 2.99 | 0.39 | 0.10 | 0.982 | Cl 97% |
| 39 | 2.97 to 3.03 | 0.48 | 0.08 | 0.981 | Cl 96% |
| 40 | 3.00 to 3.08 | 0.53 | 0.05 | 0.981 | Cl 93% |
| 41 | 3.03 to 3.11 | 0.64 | 0.05 | 0.980 | Cl 94% |
| 42 | 3.07 to 3.13 | 0.66 | 0.05 | 0.980 | Cl 95% |
| 43 | 3.09 to 3.15 | 0.61 | 0.06 | 0.980 | Cl 96% |
| 44 | 3.11 to 3.16 | 0.62 | 0.06 | 0.979 | Cl 96% |
| 45 | 3.12 to 3.31 | 0.71 | 0.12 | 0.979 | Cl 90% |
| 46 | 3.14 to 3.45 | 0.83 | 0.14 | 0.977 | Cl 87% |
| 47 | 3.18 to 3.48 | 0.83 | 0.18 | 0.976 | Cl 90% |
| 48 | 3.30 to 3.50 | 0.71 | 0.17 | 0.975 | Cl 90% |
| 49 | 3.40 to 3.53 | 0.52 | 0.32 | 0.975 | Cl 86% |
| 50 | 3.43 to 3.55 | 0.56 | 0.23 | 0.974 | Cl 88% |
| 51 | 3.47 to 3.56 | 0.41 | 0.28 | 0.974 | Cl 84% |
| 52 | 3.50 to 3.59 | 0.48 | 0.20 | 0.974 | Cl 85% |
| 53 | 3.52 to 3.63 | 0.43 | 0.25 | 0.973 | Cl 83% |
| 54 | 3.54 to 3.65 | 0.37 | 0.25 | 0.973 | Cl 80% |
| 55 | 3.59 to 3.68 | 0.20 | 0.16 | 0.972 | Cl 77% |
| 56 | 3.62 to 3.72 | 0.25 | 0.16 | 0.972 | Cl 77% |
| 57 | 3.65 to 3.78 | 0.26 | 0.13 | 0.971 | Cl 77% |
| 58 | 3.70 to 3.79 | 0.30 | 0.15 | 0.971 | Cl 78% |
| 59 | 3.71 to 3.83 | 0.41 | 0.30 | 0.970 | Cl 80% |
| 60 | 3.74 to 3.85 | 0.49 | 0.35 | 0.970 | Cl 81% |
| 61 | 3.75 to 3.89 | 0.58 | 0.32 | 0.970 | Cl 83% |
| 62 | 3.78 to 3.92 | 0.45 | 0.25 | 0.969 | Cl 81% |
| 63 | 3.84 to 3.93 | 0.42 | 0.16 | 0.968 | Cl 81% |
| 64 | 3.88 to 3.95 | 0.34 | 0.10 | 0.968 | Cl 79% |
| 65 | 3.89 to 4.00 | 0.37 | 0.12 | 0.968 | Cl 80% |
| 66 | 3.92 to 4.08 | 0.43 | 0.15 | 0.967 | Cl 79% |
| 67 | 3.94 to 4.14 | 0.61 | 0.16 | 0.966 | Cl 84% |
| 68 | 3.95 to 4.21 | 0.59 | 0.12 | 0.964 | Cl 82% |
| 69 | 4.12 to 4.22 | 0.67 | 0.06 | 0.964 | Cl 82% |
| 70 | 4.15 to 4.27 | 0.70 | 0.07 | 0.963 | Cl 82% |
| 71 | 4.16 to 4.28 | 0.67 | 0.07 | 0.963 | Cl 82% |
| 72 | 4.17 to 4.33 | 0.67 | 0.09 | 0.962 | Cl 84% |
| 73 | 4.28 to 4.40 | 0.75 | 0.05 | 0.961 | Cl 92% |
| 74 | 4.32 to 4.43 | 0.76 | 0.07 | 0.960 | Cl 91% |
| 75 | 4.42 to 4.57 | 0.72 | 0.17 | 0.958 | Cl 84% |
| 76 | 4.46 to 4.63 | 0.68 | 0.21 | 0.957 | Cl 82% |
| 77 | 4.57 to 4.76 | 0.71 | 0.27 | 0.955 | Cl 83% |
| 78 | 4.62 to 4.96 | 0.63 | 0.34 | 0.953 | Cl 80% |
| 79 | 4.82 to 5.31 | 0.44 | 0.23 | 0.947 | Cl 74% |
| 80 | 5.02 to 5.34 | 0.47 | 0.11 | 0.944 | Cl 78% |
| 81 | 5.18 to 5.43 | 0.52 | 0.06 | 0.942 | Cl 82% |
| 82 | 5.25 to 5.45 | 0.56 | 0.09 | 0.941 | Cl 83% |
| 83 | 5.35 to 5.50 | 0.53 | 0.10 | 0.939 | Cl 80% |
| 84 | 5.39 to 5.58 | 0.47 | 0.13 | 0.938 | Cl 77% |
| 85 | 5.57 to 5.72 | 0.26 | 0.11 | 0.936 | Cl 81% |
| 86 | 5.59 to 5.75 | 0.20 | 0.11 | 0.934 | Cl 77% |
| 87 | 5.62 to 5.83 | 0.11 | 0.10 | 0.932 | Cl 71% |
| 88 | 5.80 to 6.07 | −0.01 | 0.10 | 0.929 | Cl 65% |
| 89 | 5.86 to 6.16 | −0.05 | 0.08 | 0.926 | Cl 63% |
| 90 | 5.99 to 6.19 | −0.03 | 0.08 | 0.924 | Cl 64% |
| 91 | 6.09 to 6.25 | −0.07 | 0.06 | 0.923 | Cl 62% |
| 92 | 6.13 to 6.30 | 0.00 | 0.04 | 0.921 | Cl 64% |
| 93 | 7.42 to 7.49 | 0.51 | 0.01 | 0.890 | Cl 100% |
| 94 | 7.44 to 7.50 | 0.50 | 0.02 | 0.889 | Cl 99% |
| 95 | 7.48 to 7.51 | 0.50 | 0.04 | 0.888 | Cl 99% |
| 96 | 7.49 to 7.55 | 0.52 | 0.03 | 0.888 | Cl 99% |
| 97 | 7.52 to 7.65 | 0.52 | 0.03 | 0.886 | Cl 99% |
| 98 | 7.63 to 7.71 | 0.58 | 0.02 | 0.883 | Cl 99% |
| 99 | 7.67 to 7.81 | 0.59 | 0.02 | 0.882 | Cl 99% |
| 100 | 7.70 to 7.85 | 0.61 | 0.02 | 0.880 | Cl 99% |
| 101 | 7.83 to 7.88 | 0.58 | 0.04 | 0.878 | Cl 99% |
| 102 | 7.86 to 7.92 | 0.60 | 0.06 | 0.877 | Cl 99% |
| 103 | 7.89 to 7.96 | 0.59 | 0.04 | 0.876 | Cl 99% |
| 104 | 7.91 to 8.00 | 0.60 | 0.03 | 0.876 | Cl 99% |
| 105 | 7.97 to 8.06 | 0.64 | 0.04 | 0.874 | Cl 99% |
| 106 | 8.03 to 8.11 | 0.56 | 0.03 | 0.872 | Cl 99% |
| 107 | 8.05 to 8.21 | 0.53 | 0.02 | 0.870 | Cl 99% |
| 108 | 8.09 to 8.26 | 0.52 | 0.01 | 0.869 | Cl 99% |
| 109 | 8.91 to 8.93 | 0.30 | 0.01 | 0.846 | Cl 100% |
| 110 | 8.92 to 8.95 | 0.32 | 0.01 | 0.846 | Cl 100% |
| 111 | 8.96 to 8.99 | 0.34 | 0.01 | 0.845 | Cl 100% |
| 112 | 8.98 to 9.02 | 0.37 | 0.01 | 0.844 | Cl 100% |
| 113 | 9.05 to 9.14 | 0.44 | 0.02 | 0.841 | Cl 99% |
| 114 | 9.09 to 9.18 | 0.48 | 0.02 | 0.839 | Cl 98% |
| 115 | 9.15 to 9.20 | 0.51 | 0.01 | 0.838 | Cl 95% |
| 116 | 9.18 to 9.22 | 0.59 | 0.07 | 0.837 | Cl 73% |
| 117 | 9.22 to 9.24 | 0.64 | 0.05 | 0.837 | Cl 60% |
| 118 | 9.23 to 9.24 | 0.63 | 0.04 | 0.836 | Cl 62% |
| 119 | 9.24 to 9.27 | 0.66 | 0.06 | 0.836 | Cl 60% |
| 120 | 9.25 to 9.27 | 0.70 | 0.01 | 0.836 | Cl 51% |
| 121 | 9.77 to 9.80 | 0.56 | 0.01 | 0.819 | Cr 55% |
| 122 | 9.79 to 9.85 | 0.54 | 0.02 | 0.818 | Cr 52% |
| 123 | 9.84 to 9.92 | 0.56 | 0.01 | 0.816 | Cr 51% |
| 124 | 9.86 to 9.97 | 0.56 | 0.03 | 0.814 | Cr 51% |
| 125 | 9.91 to 10.41 | 0.47 | 0.04 | 0.804 | Cr 54% |
| 126 | 10.12 to 10.43 | 0.46 | 0.03 | 0.801 | Cr 54% |
| 127 | 10.33 to 10.46 | 0.45 | 0.02 | 0.798 | Cr 54% |
| 128 | 10.41 to 10.50 | 0.45 | 0.02 | 0.796 | Cr 54% |
| 129 | 10.60 to 10.89 | 0.41 | 0.02 | 0.787 | Cr 58% |
| 130 | 10.62 to 10.96 | 0.41 | 0.01 | 0.784 | Cr 58% |
| 131 | 10.85 to 11.06 | 0.41 | 0.01 | 0.779 | Cr 59% |
| 132 | 10.99 to 11.12 | 0.39 | 0.05 | 0.776 | Cr 57% |
| 133 | 11.02 to 11.13 | 0.20 | 0.14 | 0.774 | Cl 76% |
| 134 | 11.11 to 11.13 | 0.11 | 0.05 | 0.773 | Cl 93% |
| 135 | 11.13 to 11.16 | 0.14 | 0.08 | 0.773 | Cl 88% |
| 136 | 11.14 to 11.17 | 0.15 | 0.08 | 0.772 | Cl 88% |
| 137 | 11.15 to 11.20 | 0.18 | 0.11 | 0.772 | Cl 83% |
| 138 | 11.17 to 11.26 | 0.37 | 0.03 | 0.770 | Cr 56% |
| 139 | 11.23 to 11.30 | 0.39 | 0.01 | 0.768 | Cr 60% |
| 140 | 11.26 to 11.33 | 0.40 | 0.01 | 0.767 | Cr 60% |
| 141 | 11.32 to 11.41 | 0.39 | 0.01 | 0.765 | Cr 61% |
| 142 | 11.35 to 11.43 | 0.40 | 0.01 | 0.764 | Cr 60% |
| 143 | 11.39 to 11.66 | 0.41 | 0.01 | 0.761 | Cr 60% |
| 144 | 11.52 to 11.96 | 0.34 | 0.11 | 0.750 | Cl 47% |
| 145 | 11.96 to 12.04 | 0.06 | 0.02 | 0.742 | Cl 73% |
| 146 | 11.99 to 12.06 | 0.08 | 0.04 | 0.741 | Cl 72% |
| 147 | 12.04 to 12.10 | 0.07 | 0.02 | 0.740 | Cl 73% |
| 148 | 12.05 to 12.11 | 0.07 | 0.01 | 0.739 | Cl 72% |
| 149 | 12.11 to 12.18 | 0.11 | 0.02 | 0.737 | Cl 72% |
| 150 | 12.14 to 12.22 | 0.10 | 0.01 | 0.736 | Cl 72% |
| 151 | 12.20 to 12.38 | 0.17 | 0.05 | 0.731 | Cl 70% |
| 152 | 12.34 to 12.40 | 0.16 | 0.01 | 0.729 | Cl 72% |
| 153 | 12.36 to 12.43 | 0.14 | 0.02 | 0.728 | Cl 72% |
| 154 | 12.38 to 12.45 | 0.16 | 0.02 | 0.727 | Cl 72% |
| 155 | 12.43 to 12.50 | 0.14 | 0.03 | 0.725 | Cl 71% |
| 156 | 12.45 to 12.67 | 0.19 | 0.02 | 0.723 | Cl 71% |

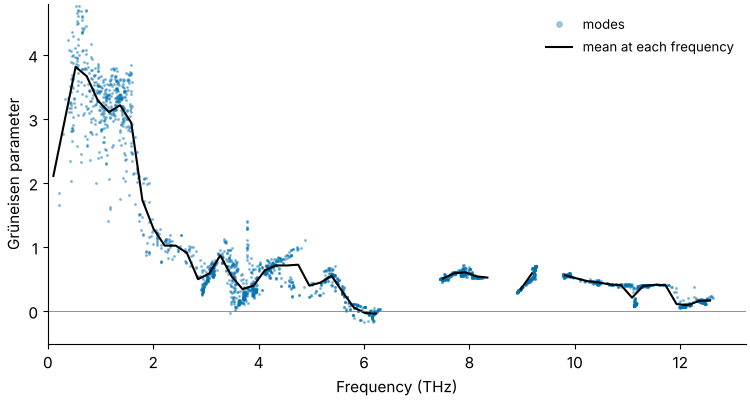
The volume Grüneisen parameters of 2,500 modes of S2 picked at random from the mesh, of which 4 lie outside the plot. A positive one softens as the crystal swells. Modes with a negative one hold 1.9% of the heat capacity at 300 K.

#### Expansion to first order

Warming at a fixed cell builds up a thermal pressure, positive in compression, whose slope with temperature is Σ c·γᵢ/V over the modes, where c is a mode's heat capacity. Letting the cell yield turns that into α = S·Σ c·γ/V. At 300 K, Cv = 2.7196 k per atom and V = 27.463 Å³ per atom, so Cv/V = 1.3672 MPa/K.

| Direction | γ, weighted by heat capacity | Thermal pressure's slope (MPa/K) | α (10⁻⁶/K) |
| --- | --- | --- | --- |
| xx | 1.109 | 1.517 | 70.22 |
| yy | 1.037 | 1.418 | 25.83 |
| zz | 1.007 | 1.377 | 21.04 |
| yz | 0.000 | 0.000 | 0.00 |
| xz | 0.000 | 0.000 | 21.35 |
| xy | 0.000 | 0.000 | 0.00 |

The first three add up to a volume coefficient of 117.1×10⁻⁶/K, and the shears are engineering strains. The tensor's principal values are 18.8, 25.8, 72.4×10⁻⁶/K. Zero-point motion alone swells the static cell by 0.74% in volume. The heat capacity at constant pressure adds T·V·α·C·α, which is 0.1027 k per atom at 300 K.

| T (K) | γ = αBV/Cv | α along a (10⁻⁶/K) | along b | along c | α volume | Volume over the static one (%) | Cp (J/(K mol of atoms)) |
| --- | --- | --- | --- | --- | --- | --- | --- |
| 30 | 3.054 | 50.81 | 12.04 | 5.51 | 69.78 | 0.850 | 4.757 |
| 40 | 2.573 | 56.43 | 14.10 | 7.36 | 79.56 | 0.925 | 6.448 |
| 50 | 2.236 | 59.72 | 15.67 | 8.84 | 86.06 | 1.008 | 8.038 |
| 75 | 1.753 | 63.91 | 18.51 | 11.60 | 96.08 | 1.237 | 11.479 |
| 100 | 1.500 | 65.98 | 20.52 | 13.61 | 102.25 | 1.485 | 14.310 |
| 125 | 1.351 | 67.26 | 22.02 | 15.09 | 106.54 | 1.746 | 16.601 |
| 150 | 1.257 | 68.13 | 23.12 | 16.19 | 109.61 | 2.017 | 18.403 |
| 200 | 1.153 | 69.22 | 24.53 | 17.60 | 113.52 | 2.576 | 20.896 |
| 250 | 1.100 | 69.83 | 25.34 | 18.40 | 115.74 | 3.149 | 22.444 |
| 300 | 1.071 | 70.21 | 25.83 | 18.89 | 117.08 | 3.732 | 23.466 |
| 350 | 1.052 | 70.45 | 26.14 | 19.20 | 117.95 | 4.319 | 24.187 |
| 400 | 1.040 | 70.62 | 26.36 | 19.42 | 118.54 | 4.911 | 24.729 |

Under 30 K the mesh is too coarse for the few modes that count. By 450 K the strain from warming has passed 1.7% in the mean or 3% in one direction, and a theory of first order gives no value.

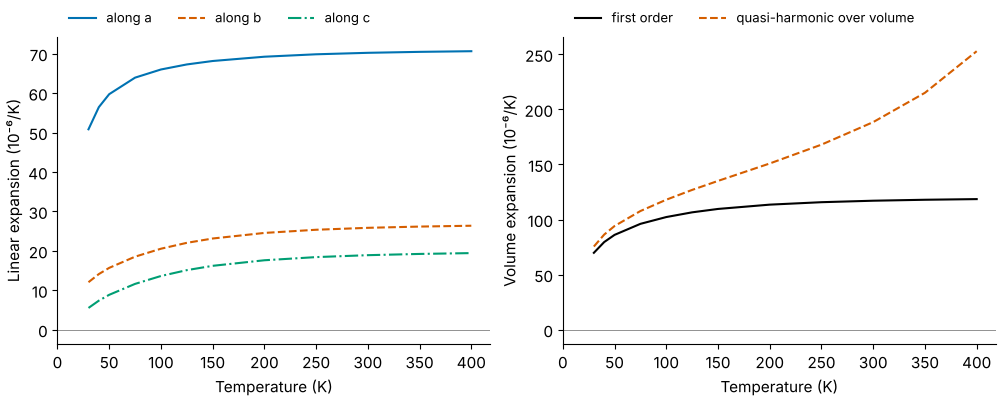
The coefficients of thermal expansion of S2, along the conventional cell's axes to first order (left) and of its volume (right). The first-order curves end before the strain from warming passes 1.7% in the mean or 3% in one direction. The quasi-harmonic curve ends where its least free energy leaves the volumes in the fit, or at 1,000 K.

#### The quasi-harmonic approximation over volume

At each of these volumes the cell's shape and the atoms were relaxed in the static potential, and the phonons were calculated again. Energies are in meV per atom, the static one being measured from the static minimum.

| Change (%) | Volume (Å³/atom) | Static energy | Static pressure (GPa) | Lowest mode (THz) | Mean (THz) | Phonons' free energy at 0 K | 300 K | 600 K | 900 K | In the fit |
| --- | --- | --- | --- | --- | --- | --- | --- | --- | --- | --- |
| −3.5 | 26.502 | 1.47 | 0.519 | 0.12 | 6.024 | 37.37 | −20.27 | −154.17 | −327.33 | yes |
| −2.0 | 26.914 | 0.46 | 0.276 | 0.11 | 5.979 | 37.09 | −21.49 | −156.56 | −330.89 | yes |
| −1.0 | 27.189 | 0.11 | 0.132 | 0.10 | 5.952 | 36.92 | −22.29 | −158.11 | −333.21 | yes |
| 0.0 | 27.463 | 0.00 | 0.000 | 0.10 | 5.925 | 36.76 | −23.07 | −159.63 | −335.47 | yes |
| 1.0 | 27.738 | 0.10 | −0.119 | 0.09 | 5.900 | 36.60 | −23.87 | −161.20 | −337.81 | yes |
| 2.0 | 28.012 | 0.40 | −0.225 | 0.08 | 5.877 | 36.46 | −24.66 | −162.74 | −340.12 | yes |
| 3.5 | 28.424 | 1.16 | −0.363 | 0.08 | 5.845 | 36.26 | −25.83 | −165.04 | −343.56 | yes |
| 5.0 | 28.836 | 2.24 | −0.474 | 0.06 | 5.817 | 36.09 | −27.01 | −167.37 | −347.03 | yes |
| 7.0 | 29.386 | 4.07 | −0.582 | 0.05 | 5.786 | 35.89 | −28.53 | −170.37 | −351.52 | yes |
| 9.5 | 30.072 | 6.75 | −0.657 | 0.02 | 5.758 | 35.72 | −30.35 | −173.96 | −356.90 | no |

Modes that are imaginary or under 0.1 THz are left out of the sums, and take their entropy with them. So the fit uses the longest run of volumes round the static one in which a real lowest mode keeps a third of its frequency, the share that is left out changes by under 0.05%, the cell relaxed, and the results lie on smooth curves.

The static energy is fitted by a third-order Birch–Murnaghan curve, which gives the calculated pressures within 0.01 GPa, and the phonons' free energy by a parabola, which misses it at 300 K by at most 0.013 meV per atom. Their sum F is least at the equilibrium volume. There B = V·∂²F/∂V², α = (∂s/∂V)/B with s the entropy, and Cp = Cv + T·V·B·α².

| T (K) | Volume (Å³/atom) | B (GPa) | α volume (10⁻⁶/K) | The same to first order | Cp (J/(K mol of atoms)) |
| --- | --- | --- | --- | --- | --- |
| 0 | 27.6619 | 12.1 | 0.0 | 0.0 | 0.000 |
| 50 | 27.7427 | 11.6 | 94.1 | 86.1 | 8.101 |
| 75 | 27.8133 | 11.3 | 107.7 | 96.1 | 11.554 |
| 100 | 27.8919 | 10.9 | 118.0 | 102.3 | 14.408 |
| 125 | 27.9777 | 10.5 | 126.9 | 106.5 | 16.727 |
| 150 | 28.0692 | 10.2 | 135.1 | 109.6 | 18.563 |
| 200 | 28.2704 | 9.4 | 150.9 | 113.5 | 21.149 |
| 250 | 28.4967 | 8.5 | 168.0 | 115.7 | 22.839 |
| 300 | 28.7512 | 7.7 | 188.5 | 117.1 | 24.079 |
| 350 | 29.0417 | 6.7 | 215.1 | 118.0 | 25.133 |
| 400 | 29.3813 | 5.7 | 252.8 | 118.5 | 26.202 |

By 450 K the least free energy has left the volumes in the fit, and no value is given.

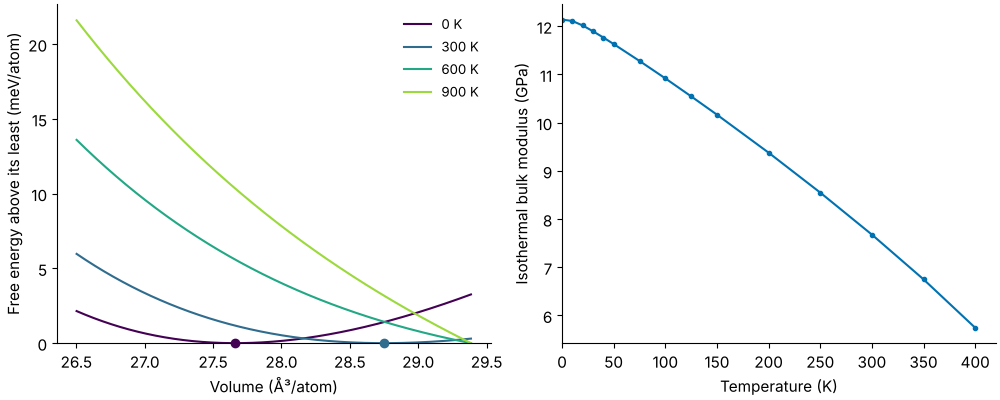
The fitted quasi-harmonic free energy of S2 against volume, each curve measured from its own lowest value, with a dot on each minimum that lies inside the range (left). The bulk modulus is the curvature at the minimum (right).

#### Error bars

The first-order calculation was repeated with a supercell of 728 atoms, a mesh of 6×4×4 and strains of ±1.0%. Its lowest mode is 0.15 THz. At 300 K the two runs give the following.

| Run | α along a (10⁻⁶/K) | along b | along c | α volume | γ = αBV/Cv | Static B (GPa) | Cp (J/(K mol of atoms)) | Entropy (J/(K mol of atoms)) |
| --- | --- | --- | --- | --- | --- | --- | --- | --- |
| Main | 70.21 | 25.83 | 18.89 | 117.08 | 1.07 | 12.50 | 23.47 | 34.89 |
| Repeated | 69.50 | 26.03 | 19.17 | 117.27 | 1.08 | 12.54 | 23.47 | 34.90 |

The fit over volume was repeated without an outer volume.

| Fit | B (GPa) | α volume (10⁻⁶/K) |
| --- | --- | --- |
| All volumes | 7.68 | 188.48 |
| Without the smallest | 7.55 | 191.96 |
| Without the largest | 7.88 | 184.52 |

The potential was tested against r²SCAN+rVV10 (with parallel spins, and U = 2.30 eV on Cr, from the calculation of U) in a cell of 52 atoms of S2, at rest and with every atom moved at random by about 0.06 Å along each axis, one way and then the opposite way. The part of the forces that changes sign is harmonic, and the part that keeps its sign is anharmonic.

| Part | DFT's rms force (eV/Å) | The potential's over DFT's, by least squares | Rms miss |
| --- | --- | --- | --- |
| Harmonic | 0.7519 | 0.98 | 4% |
| Anharmonic | 0.1915 | 1.00 | 2% |

Scaling each set of constants to match DFT gives a further row. The expansion goes as the cubic constants over the square of the harmonic ones, γ as their plain ratio, B as the harmonic ones, and the entropy as −1.5R times their logarithm.

| Value | Source | Arithmetic | Change |
| --- | --- | --- | --- |
| Volume expansion, first order (10⁻⁶/K) | supercell, mesh and strain | 117.27 − 117.08 | 0.19 |
| Volume expansion, first order (10⁻⁶/K) | the two theories | 188.48 − 117.08 | 71.40 |
| Volume expansion, first order (10⁻⁶/K) | the overall force ratio to DFT | 117.08 × (0.98²/1.00 − 1) | −4.64 |
| Volume expansion, quasi-harmonic over volume (10⁻⁶/K) | the two theories | 117.08 − 188.48 | −71.40 |
| Volume expansion, quasi-harmonic over volume (10⁻⁶/K) | the fit's range | 184.52 − 188.48 | −3.96 |
| Volume expansion, quasi-harmonic over volume (10⁻⁶/K) | the overall force ratio to DFT | 188.48 × (0.98²/1.00 − 1) | −7.46 |
| Grüneisen parameter, αBV/Cv | supercell, mesh and strain | 1.08 − 1.07 | 0.01 |
| Grüneisen parameter, αBV/Cv | the two theories | 71.40 × 0.0091, which is BV/Cv in 10⁶ K | 0.65 |
| Grüneisen parameter, αBV/Cv | the overall force ratio to DFT | 1.07 × (0.98/1.00 − 1) | −0.02 |
| Cp (J/(K mol of atoms)) | supercell, mesh and strain | 23.47 − 23.47 | 0.00 |
| Cp (J/(K mol of atoms)) | the expansion's bar | 2 × 71.55/117.08 × 0.85, which is Cp − Cv | 1.04 |
| Vibrational entropy (J/(K mol of atoms)) | supercell, mesh and strain | 34.90 − 34.89 | 0.01 |
| Vibrational entropy (J/(K mol of atoms)) | the overall force ratio to DFT | 1.5R × ln 0.98 | −0.25 |
| Static bulk modulus (GPa) | supercell, mesh and strain | 12.54 − 12.50 | 0.04 |
| Static bulk modulus (GPa) | the overall force ratio to DFT | 12.50 × (1/0.98 − 1) | 0.26 |
| Bulk modulus, quasi-harmonic over volume (GPa) | the fit's range | 7.88 − 7.68 | 0.20 |
| Bulk modulus, quasi-harmonic over volume (GPa) | the overall force ratio to DFT | 7.68 × (1/0.98 − 1) | 0.16 |

A value's bar is the root of the sum of the squares of its changes, and at least one in the last place that is printed.

### The polymorph's values

| At 300 K | Value | Error bar | The bar covers |
| --- | --- | --- | --- |
| Volume expansion, first order (10⁻⁶/K) | 117.1 | ±71.6 | supercell, mesh and strain; the two theories; the overall force ratio to DFT |
| Volume expansion, quasi-harmonic over volume (10⁻⁶/K) | 188.5 | ±71.9 | the two theories; the fit's range; the overall force ratio to DFT |
| Grüneisen parameter, αBV/Cv | 1.07 | ±0.65 | supercell, mesh and strain; the two theories; the overall force ratio to DFT |
| Cp (J/(K mol of atoms)) | 23.47 | ±1.04 | supercell, mesh and strain; the expansion's bar |
| Vibrational entropy (J/(K mol of atoms)) | 34.89 | ±0.25 | supercell, mesh and strain; the overall force ratio to DFT |
| Static bulk modulus (GPa) | 12.5 | ±0.3 | supercell, mesh and strain; the overall force ratio to DFT |
| Bulk modulus, quasi-harmonic over volume (GPa) | 7.7 | ±0.3 | the fit's range; the overall force ratio to DFT |
| Cp (J/(g K)) | 0.529 | ±0.023 | supercell, mesh and strain; the expansion's bar |
| Debye temperature of the hot limit, from the mean square frequency (K) | 436 | not calculated | nothing |

The linear expansion of S2 at 300 K, to first order and in 10⁻⁶/K, is:

| Run | Along a | Along b | Along c | Least principal value | Middle | Greatest |
| --- | --- | --- | --- | --- | --- | --- |
| Main | 70.2 | 25.8 | 18.9 | 18.8 | 25.8 | 72.4 |
| Repeated with other settings | 69.5 | 26.0 | 19.2 | 19.2 | 26.0 | 72.1 |

As a test, six supercells were drawn from the harmonic phonons' own distribution of displacements, with zero-point motion. This is the rms force that the harmonic constants miss in them, as a share of the whole, at the first of 100, 300 and 600 K where it passes 40%. The test's supercell is smaller than the phonons', and has harmonic constants of its own. A large share need not shift an element's mean frequency much.

| T (K) | All atoms of S2 | Cl | Cr | Sn |
| --- | --- | --- | --- | --- |
| 300 | 47% | 54% | 21% | 48% |

No bar covers anharmonicity beyond the quasi-harmonic level or the functional's error. The test against DFT enters only as overall ratios of the forces in a fixed cell, and strains nothing, so the potential's error can be far over these bars, most of all in the bulk modulus. The potential has no spins, so magnetic order, its heat capacity and its coupling to the lattice are left out. In S2 47% of the rms force at 300 K isn't harmonic, so its values at that temperature and above are rough. No separate long-range electric term is added to the phonons, so the splitting of longitudinal from transverse optical modes is missing at Γ and rough near it. Values above room temperature assume that the phase survives.

## Optical properties of Cr2SnCl10 in polymorph S2

It is one ordered structure, in space group C2/c.

#### Set-up

The cell has 52 atoms, and these vectors in Å, which fix the axes x, y and z and all fractional coordinates: a₁ = (0.0000, 10.2538, 0.0000); a₂ = (-2.8385, 0.0000, 11.5573); a₃ = (12.1616, -5.1269, -0.0093). The ground state is that of r²SCAN+rVV10 in VASP, at 600 eV on a 2×2×2 mesh, with 448 valence electrons. A Hubbard U − J of 2.3 eV on the d shell of Cr is added, as calculated in VASP for this composition, chosen within the range tried to match HSE06's moment, and the structure is kept as it was relaxed, without a U and with the relaxation's own spins. The spins are in the lowest collinear order that was found for a cell of 52 atoms, with all parallel.

```
       N       E                     dE             d eps       ncg     rms          rms(c)
DAV:   1     0.813591696692E+04    0.81359E+04   -0.17698E+05 11820   0.538E+03
DAV:   2     0.233916930440E+04   -0.57967E+04   -0.52803E+04 13455   0.178E+03
DAV:   3     0.684943084969E+02   -0.22707E+04   -0.21273E+04 13680   0.737E+02
DAV:   4    -0.539545616419E+03   -0.60804E+03   -0.58615E+03 13500   0.491E+02
DAV:   5    -0.653838526086E+03   -0.11429E+03   -0.11080E+03 13650   0.264E+02
DAV:   6    -0.675980818299E+03   -0.22142E+02   -0.21517E+02 13680   0.125E+02    0.695E+01
DAV:   7    -0.508431996028E+03    0.16755E+03   -0.26362E+02 13140   0.121E+02    0.340E+01
DAV:   8    -0.518417109190E+03   -0.99851E+01   -0.41024E+01 13620   0.482E+01    0.290E+01
DAV:   9    -0.521298207153E+03   -0.28811E+01   -0.96937E+00 13680   0.319E+01    0.174E+01
DAV:  10    -0.521664783923E+03   -0.36658E+00   -0.49665E+00 13650   0.182E+01    0.760E+00
DAV:  11    -0.522238901878E+03   -0.57412E+00   -0.11682E+00 13620   0.101E+01    0.307E+00
DAV:  12    -0.522197205003E+03    0.41697E-01   -0.22071E-01 13485   0.614E+00    0.155E+00
DAV:  13    -0.522179307765E+03    0.17897E-01   -0.10129E-01 13200   0.234E+00    0.968E-01
DAV:  14    -0.522174500017E+03    0.48077E-02   -0.29155E-02 12795   0.184E+00    0.395E-01
DAV:  15    -0.522170244833E+03    0.42552E-02   -0.67528E-03 13665   0.949E-01    0.269E-01
DAV:  16    -0.522167307029E+03    0.29378E-02   -0.18838E-03 13320   0.490E-01    0.168E-01
DAV:  17    -0.522164193932E+03    0.31131E-02   -0.23054E-03 12255   0.446E-01    0.180E-01
DAV:  18    -0.522163189639E+03    0.10043E-02   -0.53091E-03 11805   0.376E-01    0.104E-01
DAV:  19    -0.522163263505E+03   -0.73866E-04   -0.32118E-03 11655   0.236E-01    0.653E-02
DAV:  20    -0.522163265721E+03   -0.22164E-05   -0.23772E-04 10560   0.117E-01    0.604E-02
DAV:  21    -0.522163260302E+03    0.54188E-05   -0.47967E-05  6750   0.109E-01
   1 F= -.52216326E+03 E0= -.52216326E+03  d E =-.270926E-35  mag=    24.0005
```

Its density was then held while many empty bands were found on other meshes. ε₂ is the sum of the squared dipoles of all the vertical transitions at each energy, broadened by Gaussians of 0.1 eV, since tetrahedra need too much memory in so large a cell. This treats electrons and holes as independent, so it has no excitons, no local fields and no transitions that need a phonon. These are the optical run's main settings.

```
ENCUT = 600
NBANDS = 631
ISMEAR = 0
SIGMA = 0.1
ISPIN = 2
LDAU = True
LDAUL = -1 2 -1
LDAUU = 0.0 2.3 0.0
METAGGA = R2SCAN
LUSE_VDW = True
BPARAM = 11.95
CPARAM = 0.0093
ICHARG = 11
LOPTICS = True
OMEGAMAX = 120
NEDOS = 12001
CSHIFT = 1e-06
```

#### Convergence

On the 1×1×1 mesh VASP's real part begins with the static tensor:

```
  frequency dependent      REAL DIELECTRIC FUNCTION (independent particle, no local field effects) density-density
     E(ev)        X           Y           Z
    0.000000    3.452454    3.594005    3.593358
```

On the 2×2×2 mesh VASP's real part begins with the static tensor:

```
  frequency dependent      REAL DIELECTRIC FUNCTION (independent particle, no local field effects) density-density
     E(ev)        X           Y           Z
    0.000000    3.422823    3.569326    3.558123
```

| Mesh | Distinct points | Bands | Complete to (eV) | Least direct gap (eV) | ε₁(0) along x | Along y | Along z | Mean |
| --- | --- | --- | --- | --- | --- | --- | --- | --- |
| 1×1×1 | 1 | 660 | 25.86 | 3.325 | 3.452 | 3.594 | 3.593 | 3.546 |
| 2×2×2 | 6 | 660 | 25.67 | 3.321 | 3.423 | 3.569 | 3.558 | 3.516 |

A run is complete up to its top band's lowest level, measured from the valence top. VASP rounds the number of bands up to suit its processors, so two meshes can have unlike numbers. The finer mesh is the one used from here on. As a check, the static limit was also summed directly from the dipoles at the mesh's points, as ε = 1 + (8π e²/V) Σ w r²/ΔE, where r² is the squared dipole as a mean over x, y and z, with e² = 14.400 eV Å, V = 1440.97 Å³ and w each point's weight with its spins. That gives 3.516, against 3.517 from VASP. Up to 23 eV, where both runs are complete, this sum is 3.511 on the coarser mesh and 3.480 on the finer. The table shows how this sum and the oscillator strengths build up with the transitions' energy.

| Up to (eV) | ε₁(0) so far | Electrons' worth of strength |
| --- | --- | --- |
| 4 | 1.115 | 1.62 |
| 5 | 1.465 | 9.20 |
| 6 | 1.737 | 17.63 |
| 7 | 1.989 | 29.06 |
| 8 | 2.167 | 39.61 |
| 9 | 2.310 | 50.17 |
| 10 | 2.433 | 62.09 |
| 11 | 2.607 | 82.05 |
| 12 | 2.778 | 105.75 |
| 14 | 3.110 | 163.90 |
| 16 | 3.298 | 207.41 |
| 18 | 3.391 | 235.16 |
| 20 | 3.444 | 254.93 |
| 22 | 3.472 | 267.69 |
| 24 | 3.486 | 275.70 |
| 26 | 3.495 | 281.36 |
| 28 | 3.499 | 284.21 |
| 30 | 3.501 | 286.36 |
| all | 3.516 | 317.57 |

A complete set of bands would give about the cell's 448 electrons, so 130 are missing, all in transitions above 25.67 eV. One electron's strength at the energy ΔE adds (4π e² ħ²/mV)/ΔE² = 0.96 eV²/ΔE² to the static permittivity. So the permittivity here is too low, by at most 130 × 0.96/25.67² = 0.19, and by less as far as those transitions lie higher.

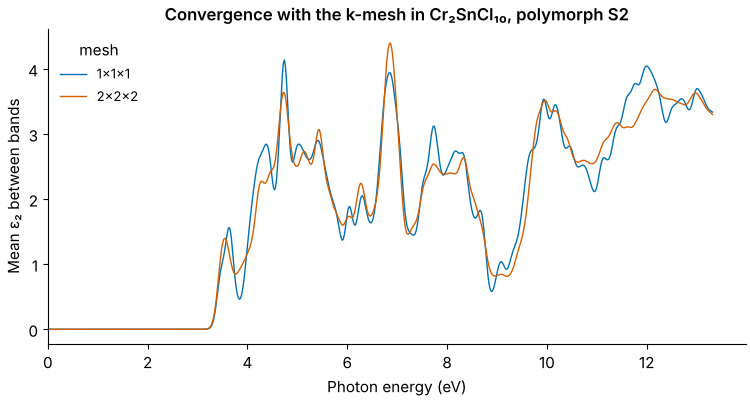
The mean ε₂ of transitions between bands on each k-mesh, as calculated, with no shift and no further smoothing.

#### The gap

The band edges were sought on the finer mesh and in a further run at the held density, at Γ and at the points where the band edges lay without a U. These are VASP's levels in eV round the gap, where the edges and the least direct gap lie.

```
 spin component 1
 k-point     2 :       0.5000    0.0000    0.0000
  band No.  band energies     occupation
    235      -0.3265      1.00000
    236      -0.3123      1.00000
    237       3.0117      0.00000
    238       3.0420      0.00000
 spin component 1
 k-point     1 :       0.5000    0.5000    0.0000
  band No.  band energies     occupation
    235      -0.3334      1.00000
    236      -0.3333      1.00000
    237       2.9880      0.00000
    238       2.9885      0.00000
```

So r²SCAN+rVV10+U has the valence top at (0.5, 0, 0), spin 1 and the conduction bottom at (0.5, 0.5, 0), spin 1, and its gap is 2.9880 − (-0.3123) = 3.300 eV. The least direct gap is 3.321 eV, at (0.5, 0.5, 0), spin 1.

A semilocal functional tends to make gaps too narrow, so the levels were calculated again in the hybrid HSE06, with no U. A gap needs fewer k-points than a spectrum does. It was run at 500 eV on a 2×1×1 mesh, with the points where the band edges lay without a U added at no weight where the mesh lacks them. r²SCAN+U was run first with the same settings and no rVV10, to give the starting orbitals and a gap to compare with.

```
 spin component 1
 k-point     1 :       0.0000    0.0000    0.0000
  band No.  band energies     occupation
    235      -0.3370      1.00000
    236      -0.3224      1.00000
    237       3.0052      0.00000
    238       3.0500      0.00000
 k-point     2 :       0.5000    0.0000    0.0000
  band No.  band energies     occupation
    235      -0.3212      1.00000
    236      -0.3071      1.00000
    237       3.0182      0.00000
    238       3.0491      0.00000
 spin component 2
 k-point     1 :       0.0000    0.0000    0.0000
  band No.  band energies     occupation
    211      -0.6017      1.00000
    212      -0.5978      1.00000
    213       3.3672      0.00000
    214       3.5332      0.00000
 k-point     2 :       0.5000    0.0000    0.0000
  band No.  band energies     occupation
    211      -0.6110      1.00000
    212      -0.5994      1.00000
    213       3.5107      0.00000
    214       3.5151      0.00000
```

Its gap is 3.0052 − (-0.3071) = 3.312 eV, and its least direct gap among these few points 3.325 eV. The hybrid then took these settings and cycles.

```
ENCUT = 500
NBANDS = 270
ISPIN = 2
GGA = PE
LHFCALC = True
HFSCREEN = 0.20787
PRECFOCK = Fast
```

```
       N       E                     dE             d eps       ncg     rms          rms(c)
DAV:   1    -0.300747173637E+03   -0.30075E+03   -0.77001E+00  3450   0.169E+01    0.369E+00
DAV:   2    -0.300859590705E+03   -0.11242E+00   -0.78223E-01  4320   0.507E+00    0.424E+00
DAV:   3    -0.300863627182E+03   -0.40365E-02   -0.50473E-02  4275   0.176E+00    0.348E+00
DAV:   4    -0.300861305383E+03    0.23218E-02   -0.56760E-03  2550   0.709E-01    0.262E+00
DAV:   5    -0.300859654539E+03    0.16508E-02   -0.48753E-03  2235   0.398E-01    0.199E+00
DAV:   6    -0.300858932394E+03    0.72215E-03   -0.18631E-03  1680   0.465E-01    0.149E+00
DAV:   7    -0.300858690713E+03    0.24168E-03   -0.24915E-03  1545   0.442E-01
   1 F= -.30085869E+03 E0= -.30085869E+03  d E =-.690083E-17  mag=    24.0000
```

These are its levels at every point that was run.

```
 spin component 1
 k-point     1 :       0.0000    0.0000    0.0000
  band No.  band energies     occupation
    235      -0.8852      1.00000
    236      -0.8553      1.00000
    237       3.2670      0.00000
    238       3.3104      0.00000
 k-point     2 :       0.5000    0.0000    0.0000
  band No.  band energies     occupation
    235      -0.8533      1.00000
    236      -0.8397      1.00000
    237       3.2871      0.00000
    238       3.3104      0.00000
 spin component 2
 k-point     1 :       0.0000    0.0000    0.0000
  band No.  band energies     occupation
    211      -1.1623      1.00000
    212      -1.1425      1.00000
    213       3.6826      0.00000
    214       3.8800      0.00000
 k-point     2 :       0.5000    0.0000    0.0000
  band No.  band energies     occupation
    211      -1.2008      1.00000
    212      -1.1903      1.00000
    213       3.8462      0.00000
    214       3.8550      0.00000
```

The valence top lies at (0.5, 0, 0) in spin 1 and the conduction bottom at Γ in spin 1, so the gap is 3.2670 − (-0.8397) = 4.107 eV. Among these points the least direct gap is 4.122 eV, at Γ. At the same settings the hybrid thus changes the gap by +0.794 eV. Those settings, with no rVV10, a lower cutoff and fewer points, take the gap from r²SCAN+rVV10+U's 3.300 to 3.312 eV, which no error bar here covers. Against the gap of the spectrum's own bands, HSE06's lies 4.1067 − 3.3003 = 0.8064 eV higher. Moving all their empty levels up by that puts their least direct gap at 3.321 + 0.806 = 4.13 eV.

These are the gaps within each spin, from the levels of those two runs.

| Spin | r²SCAN+U (eV) | HSE06 (eV) | Change |
| --- | --- | --- | --- |
| 1 | 3.312 | 4.107 | +0.795 |
| 2 | 3.965 | 4.825 | +0.860 |

For an error bar both were run again on a 1×1×1 mesh. First r²SCAN+U, then HSE06:

```
 spin component 1
 k-point     1 :       0.0000    0.0000    0.0000
  band No.  band energies     occupation
    235      -0.3295      1.00000
    236      -0.3175      1.00000
    237       3.0127      0.00000
    238       3.0554      0.00000
```

```
 spin component 1
 k-point     1 :       0.0000    0.0000    0.0000
  band No.  band energies     occupation
    235      -0.8823      1.00000
    236      -0.8522      1.00000
    237       3.2753      0.00000
    238       3.3178      0.00000
```

Here the gaps are 3.0127 − (-0.3175) = 3.330 eV and 3.2753 − (-0.8522) = 4.128 eV, so the hybrid's change is +0.797 eV. HSE06's gaps on the two meshes differ by |4.1067 − 4.1275| = 0.0208 eV.

Spin–orbit coupling was left out, since without a U no p, d or f shell of arsenic or a heavier element makes up 5% of either band edge.

#### Which transitions are allowed

A transition's oscillator strength along an axis is f = ΔE |r|² / (ħ²/2m), with r the dipole between its two states, read from VASP's file WAVEDER. It is added up over degenerate levels, for one spin. ħ²/2m is 3.810 eV Å². Here and below, physical constants are CODATA's. V1 is the highest filled band and C1 the lowest empty one. Here a transition counts as allowed if f reaches 0.05 along some axis, as forbidden if it stays under 0.001, and as weak in between. These are the lowest at the points of the further run, among those from at most the 11 highest filled bands to at most the 7 lowest empty ones, with r²SCAN+rVV10+U's own energies.

At (0.5, 0.5, 0):

| ΔE (eV) | Spin | From | To | r² along x, y, z (Å²) | f along x | f along y | f along z | Kind |
| --- | --- | --- | --- | --- | --- | --- | --- | --- |
| 3.322 | 1 | V1+2 (Cl p 56% and Cr d 43%) | C1+2 (Cr d 81% and Cl p 17%) | 0.0008, 0.0008, 0.0216 | 0.0007 | 0.0007 | 0.0188 | weak |
| 3.333 | 1 | V3 (Cl p 58% and Cr d 42%) | C1+2 (Cr d 81% and Cl p 17%) | 0.0008, 0.0000, 0.0073 | 0.0007 | 0.0000 | 0.0063 | weak |
| 3.337 | 1 | V4 (Cl p 57% and Cr d 42%) | C1+2 (Cr d 81% and Cl p 17%) | 0.0016, 0.0000, 0.0252 | 0.0014 | 0.0000 | 0.0221 | weak |
| 3.341 | 1 | V1+2 (Cl p 56% and Cr d 43%) | C3 (Cr d 81% and Cl p 17%) | 0.0000, 0.0000, 0.0144 | 0.0000 | 0.0000 | 0.0127 | weak |
| 3.348 | 1 | V1+2 (Cl p 56% and Cr d 43%) | C4 (Cr d 81% and Cl p 17%) | 0.0010, 0.0000, 0.0094 | 0.0009 | 0.0000 | 0.0082 | weak |
| 3.353 | 1 | V3 (Cl p 58% and Cr d 42%) | C3 (Cr d 81% and Cl p 17%) | 0.0003, 0.0000, 0.0154 | 0.0003 | 0.0000 | 0.0135 | weak |
| 3.356 | 1 | V4 (Cl p 57% and Cr d 42%) | C3 (Cr d 81% and Cl p 17%) | 0.0000, 0.0000, 0.0000 | 0.0000 | 0.0000 | 0.0000 | forbidden |
| 3.359 | 1 | V3 (Cl p 58% and Cr d 42%) | C4 (Cr d 81% and Cl p 17%) | 0.0000, 0.0000, 0.0000 | 0.0000 | 0.0000 | 0.0000 | forbidden |
| 3.363 | 1 | V4 (Cl p 57% and Cr d 42%) | C4 (Cr d 81% and Cl p 17%) | 0.0000, 0.0019, 0.0231 | 0.0000 | 0.0017 | 0.0204 | weak |
| 3.421 | 1 | V1+2 (Cl p 56% and Cr d 43%) | C5+6 (Cr d 82% and Cl p 16%) | 0.0120, 0.0061, 0.1558 | 0.0108 | 0.0055 | 0.1399 | allowed |
| 3.425 | 1 | V1+2 (Cl p 56% and Cr d 43%) | C7 (Cr d 81% and Cl p 15%) | 0.0000, 0.0027, 0.0450 | 0.0000 | 0.0024 | 0.0405 | weak |
| 3.432 | 1 | V3 (Cl p 58% and Cr d 42%) | C5+6 (Cr d 82% and Cl p 16%) | 0.0089, 0.0005, 0.0023 | 0.0080 | 0.0005 | 0.0020 | weak |

At Γ:

| ΔE (eV) | Spin | From | To | r² along x, y, z (Å²) | f along x | f along y | f along z | Kind |
| --- | --- | --- | --- | --- | --- | --- | --- | --- |
| 3.325 | 1 | V1 (Cr d 51% and Cl p 48%) | C1 (Cr d 82% and Cl p 17%) | 0.0000, 0.0000, 0.0000 | 0.0000 | 0.0000 | 0.0000 | forbidden |
| 3.341 | 1 | V2+3 (Cl p 59% and Cr d 40%) | C1 (Cr d 82% and Cl p 17%) | 0.0000, 0.0283, 0.0000 | 0.0000 | 0.0248 | 0.0000 | weak |
| 3.370 | 1 | V1 (Cr d 51% and Cl p 48%) | C2 (Cr d 81% and Cl p 17%) | 0.0000, 0.0000, 0.0000 | 0.0000 | 0.0000 | 0.0000 | forbidden |
| 3.374 | 1 | V1 (Cr d 51% and Cl p 48%) | C3 (Cr d 81% and Cl p 18%) | 0.0000, 0.0000, 0.0000 | 0.0000 | 0.0000 | 0.0000 | forbidden |
| 3.386 | 1 | V2+3 (Cl p 59% and Cr d 40%) | C2 (Cr d 81% and Cl p 17%) | 0.0000, 0.0020, 0.0000 | 0.0000 | 0.0018 | 0.0000 | weak |
| 3.390 | 1 | V2+3 (Cl p 59% and Cr d 40%) | C3 (Cr d 81% and Cl p 18%) | 0.0000, 0.0004, 0.0000 | 0.0000 | 0.0003 | 0.0000 | forbidden |
| 3.397 | 1 | V1 (Cr d 51% and Cl p 48%) | C4 (Cr d 83% and Cl p 15%) | 0.0000, 0.0000, 0.0000 | 0.0000 | 0.0000 | 0.0000 | forbidden |
| 3.403 | 1 | V1 (Cr d 51% and Cl p 48%) | C5 (Cr d 81% and Cl p 16%) | 0.0000, 0.0000, 0.0000 | 0.0000 | 0.0000 | 0.0000 | forbidden |
| 3.405 | 1 | V1 (Cr d 51% and Cl p 48%) | C6 (Cr d 82% and Cl p 16%) | 0.0000, 0.0000, 0.0000 | 0.0000 | 0.0000 | 0.0000 | forbidden |
| 3.413 | 1 | V4 (Cl p 76% and Cr d 23%) | C1 (Cr d 82% and Cl p 17%) | 0.0000, 0.0000, 0.0000 | 0.0000 | 0.0000 | 0.0000 | forbidden |
| 3.414 | 1 | V2+3 (Cl p 59% and Cr d 40%) | C4 (Cr d 83% and Cl p 15%) | 0.0005, 0.0000, 0.0013 | 0.0004 | 0.0000 | 0.0012 | weak |
| 3.419 | 1 | V2+3 (Cl p 59% and Cr d 40%) | C5 (Cr d 81% and Cl p 16%) | 0.0017, 0.0000, 0.0021 | 0.0015 | 0.0000 | 0.0019 | weak |

The lowest transition, at (0.5, 0.5, 0), goes from Cl p 56% and Cr d 43% to Cr d 81% and Cl p 17%. It is weak, with f = 0.019 along z. The lowest allowed one at the points listed lies 0.099 eV higher, at (0.5, 0.5, 0).

#### The spectrum

These are rows of VASP's imaginary part, every 0.1 eV and then every 0.5, on the 2×2×2 mesh, from just under the gap, before any shift.

```
  frequency dependent IMAGINARY DIELECTRIC FUNCTION (independent particle, no local field effects) density-density
     E(ev)      X         Y         Z
    3.100000    0.000019    0.000124    0.000234
    3.200000    0.001478    0.009063    0.011643
    3.300000    0.036489    0.157187    0.151925
    3.400000    0.334636    0.848160    0.727974
    3.500000    1.060595    1.544534    1.326887
    3.600000    1.245603    1.243296    1.407310
    3.700000    0.675750    1.060547    1.060294
    3.800000    0.444679    1.130626    1.038096
    3.900000    0.587929    1.171404    1.228769
    4.000000    0.857046    1.177818    1.462403
    4.100000    1.257472    1.435226    1.559289
    4.200000    2.015172    2.038609    2.037821
    4.300000    2.353870    2.238768    2.247078
    4.400000    2.349721    2.172530    2.315643
    4.500000    2.533524    2.353587    2.497871
    4.600000    2.513389    3.072003    3.087531
    4.700000    2.519751    4.164471    4.106549
    4.800000    2.275914    4.042396    3.611679
    4.900000    1.920618    3.323018    2.763794
    5.000000    1.708982    3.072305    2.720536
    5.100000    1.943467    3.263377    2.911996
    5.200000    2.007465    3.130352    2.830621
    5.300000    2.138244    2.980281    2.586284
    5.400000    2.917728    2.887448    3.254382
    5.500000    2.849753    2.309550    3.150947
    5.600000    2.313739    1.961862    2.419198
    5.700000    2.223829    1.872337    1.812966
    5.800000    2.004572    1.708839    1.548880
    5.900000    1.707965    1.562828    1.490424
    6.000000    1.650006    1.764418    1.692800
    6.100000    1.521979    1.808514    1.812659
    6.200000    1.574825    2.298409    2.227339
    6.300000    1.568886    2.577011    2.540605
    6.400000    1.602230    1.911755    1.975564
    6.500000    1.921546    1.548263    1.834452
    6.600000    2.158289    1.849453    2.170973
    6.700000    3.087965    2.876157    3.093475
    6.800000    4.374540    4.076821    4.095718
    6.900000    3.905503    4.708795    4.243252
    7.000000    2.964704    3.904988    2.902580
    7.100000    2.202043    2.213223    1.743456
    7.200000    2.020060    1.129439    1.264101
    7.300000    2.156388    1.177820    1.329917
    7.400000    1.998214    1.470827    1.654943
    7.500000    2.351396    1.892163    2.072484
    7.600000    2.712477    2.107419    2.203950
    7.700000    2.792232    2.246225    2.515497
    7.800000    2.623550    2.330597    2.514213
    7.900000    2.529047    2.369709    2.263446
    8.000000    2.615733    2.227772    2.330777
    8.100000    2.534858    2.294445    2.365232
    8.200000    2.327241    2.452246    2.470361
    8.300000    2.337964    2.797704    2.740849
    8.400000    2.184320    2.589674    2.592682
    8.500000    2.175605    2.079321    1.954371
    8.600000    1.939767    1.965260    1.601428
    8.700000    1.673194    1.569975    1.467907
    8.800000    1.209005    1.037724    1.127746
    8.900000    0.932207    0.635156    0.960644
    9.000000    0.885212    0.703263    0.890263
    9.100000    0.881684    0.859995    0.797997
    9.200000    0.868038    0.804570    0.763901
    9.300000    0.974441    0.960675    0.763771
    9.400000    1.204920    1.265981    0.961314
    9.500000    1.421743    1.519225    1.266533
    9.600000    1.778510    1.941355    1.865754
    9.700000    2.277488    2.664467    2.900538
    9.800000    2.925208    3.560325    3.115104
    9.900000    3.323745    3.930440    3.032925
   10.000000    3.346162    3.815649    3.264473
   10.100000    3.042342    3.386652    3.631216
   10.200000    3.036115    3.510778    3.537216
   10.300000    2.867444    3.186194    3.299953
   10.400000    2.735253    2.794410    3.303915
   10.500000    2.633340    2.645486    2.806551
   10.600000    2.647667    2.450050    2.598216
   10.700000    2.826600    2.422690    2.533704
   10.800000    2.852679    2.404829    2.485574
   10.900000    2.768220    2.413634    2.464487
   11.000000    2.779836    2.450527    2.579433
   11.100000    2.961777    2.756359    2.742975
   11.200000    2.977034    2.957414    2.863490
   11.300000    2.978812    3.159410    3.033468
   11.400000    3.070384    3.297136    3.167623
   11.500000    2.968704    3.184342    3.170143
   11.600000    3.046188    3.117592    3.148687
   11.700000    3.207589    2.959707    3.167874
   11.800000    3.292104    3.084462    3.263247
   11.900000    3.474402    3.117651    3.552567
   12.000000    3.691778    3.348135    3.476497
   12.100000    3.693820    3.703436    3.517082
   12.200000    3.561004    3.837546    3.626735
   12.300000    3.475377    3.600904    3.650647
   12.400000    3.451395    3.388113    3.794975
   12.500000    3.525549    3.332733    3.767756
   12.600000    3.545147    3.348578    3.593770
   12.700000    3.581749    3.272245    3.533830
   12.800000    3.544171    3.350241    3.468737
   12.900000    3.559595    3.612945    3.538958
   13.000000    3.691911    3.554713    3.628124
   13.100000    3.710726    3.467722    3.418202
   13.200000    3.455919    3.513624    3.212077
   13.300000    3.281933    3.345344    3.274950
   13.500000    3.162631    3.140952    3.265515
   14.000000    3.101476    2.861779    2.800236
   14.500000    2.565733    2.666332    2.414537
   15.000000    2.248226    2.286741    2.399831
   15.500000    1.829923    1.749919    1.845342
   16.000000    1.426554    1.609655    1.474230
   16.500000    1.342248    1.381656    1.449351
   17.000000    1.151686    1.246292    1.253591
   17.500000    1.100627    1.174523    1.130968
   18.000000    0.977841    0.911666    0.960122
   18.500000    0.942695    0.850225    0.821502
   19.000000    0.890596    0.774253    0.754582
   19.500000    0.734372    0.645308    0.660577
   20.000000    0.602335    0.579842    0.612379
   20.500000    0.537320    0.515844    0.505254
   21.000000    0.459653    0.453219    0.410480
   21.500000    0.400536    0.385609    0.387049
   22.000000    0.328996    0.316753    0.347631
   22.500000    0.289836    0.274403    0.278959
   23.000000    0.254449    0.299244    0.319315
   23.500000    0.221329    0.229136    0.224453
   24.000000    0.204284    0.199675    0.211727
```

Every transition under 30 eV was moved up by the 0.806 eV that brings the gap to HSE06's, with its dipole kept, and ε₁ was found again. That takes the mean static permittivity from 3.52 to 3.28, with principal values from 3.19 to 3.32.

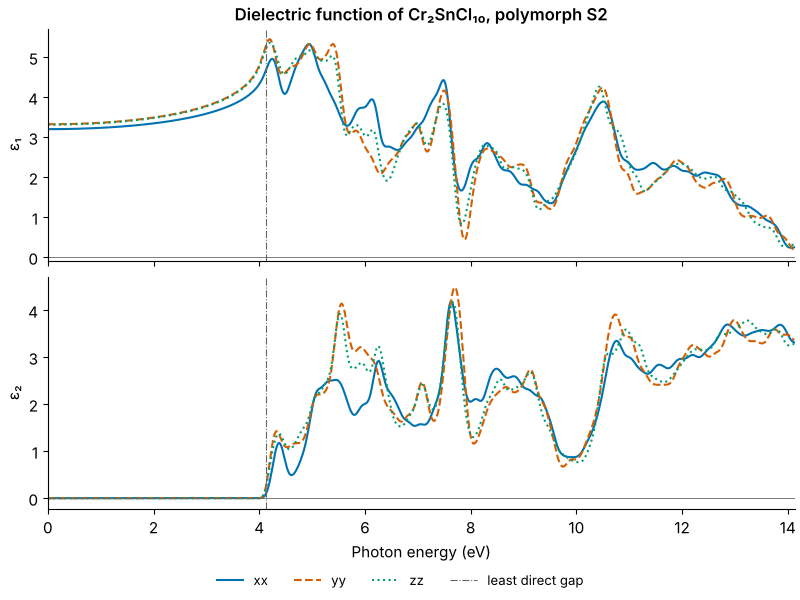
The real (top) and imaginary (bottom) diagonal parts of the dielectric tensor from independent transitions in r²SCAN+rVV10+U, moved up by 0.81 eV to HSE06's gap, smoothed by 0.05 eV.

The table gives the tensor that results, in the axes above, each value as a mean over 0.02 eV. The complex index is n + ik = √ε, the absorption coefficient is α = 4πk/λ, and the reflectance face on is |(√ε − 1)/(√ε + 1)|². In the table n, k and α are those of the mean of the tensor's diagonal, and R is the mean over its three principal polarisations.

| Energy (eV) | ε₁ xx | ε₁ yy | ε₁ zz | ε₁ xz | ε₂ xx | ε₂ yy | ε₂ zz | ε₂ xz | n | k | α (1/µm) | R (%) |
| --- | --- | --- | --- | --- | --- | --- | --- | --- | --- | --- | --- | --- |
| 0.0 | 3.20 | 3.32 | 3.31 | -0.03 | 0.00 | 0.00 | 0.00 | 0.00 | 1.811 | 0.000 | 0.00 | 8.3 |
| 0.5 | 3.21 | 3.33 | 3.32 | -0.03 | 0.00 | 0.00 | 0.00 | 0.00 | 1.813 | 0.000 | 0.00 | 8.4 |
| 1.0 | 3.23 | 3.36 | 3.35 | -0.03 | 0.00 | 0.00 | 0.00 | 0.00 | 1.821 | 0.000 | 0.00 | 8.5 |
| 1.5 | 3.28 | 3.41 | 3.40 | -0.04 | 0.00 | 0.00 | 0.00 | 0.00 | 1.834 | 0.000 | 0.00 | 8.7 |
| 2.0 | 3.35 | 3.49 | 3.48 | -0.04 | 0.00 | 0.00 | 0.00 | 0.00 | 1.855 | 0.000 | 0.00 | 9.0 |
| 2.5 | 3.44 | 3.61 | 3.60 | -0.04 | 0.00 | 0.00 | 0.00 | 0.00 | 1.884 | 0.000 | 0.00 | 9.4 |
| 3.0 | 3.59 | 3.78 | 3.77 | -0.05 | 0.00 | 0.00 | 0.00 | 0.00 | 1.927 | 0.000 | 0.00 | 10.0 |
| 3.2 | 3.67 | 3.88 | 3.86 | -0.06 | 0.00 | 0.00 | 0.00 | 0.00 | 1.950 | 0.000 | 0.00 | 10.4 |
| 3.3 | 3.71 | 3.94 | 3.92 | -0.06 | 0.00 | 0.00 | 0.00 | 0.00 | 1.963 | 0.000 | 0.00 | 10.6 |
| 3.4 | 3.76 | 4.00 | 3.98 | -0.06 | 0.00 | 0.00 | 0.00 | 0.00 | 1.978 | 0.000 | 0.00 | 10.8 |
| 3.5 | 3.82 | 4.07 | 4.05 | -0.07 | 0.00 | 0.00 | 0.00 | 0.00 | 1.995 | 0.000 | 0.00 | 11.0 |
| 3.6 | 3.88 | 4.15 | 4.14 | -0.07 | 0.00 | 0.00 | 0.00 | 0.00 | 2.014 | 0.000 | 0.00 | 11.3 |
| 3.7 | 3.96 | 4.25 | 4.23 | -0.08 | 0.00 | 0.00 | 0.00 | 0.00 | 2.037 | 0.000 | 0.00 | 11.6 |
| 3.8 | 4.05 | 4.37 | 4.35 | -0.09 | 0.00 | 0.00 | 0.00 | 0.00 | 2.063 | 0.000 | 0.00 | 12.0 |
| 3.9 | 4.16 | 4.53 | 4.51 | -0.10 | 0.00 | 0.00 | 0.00 | 0.00 | 2.097 | 0.000 | 0.00 | 12.5 |
| 4.0 | 4.31 | 4.77 | 4.74 | -0.12 | 0.00 | 0.00 | 0.00 | 0.00 | 2.146 | 0.000 | 0.00 | 13.3 |
| 4.1 | 4.57 | 5.18 | 5.12 | -0.15 | 0.00 | 0.00 | 0.00 | 0.00 | 2.226 | 0.000 | 0.00 | 14.4 |
| 4.2 | 4.95 | 5.57 | 5.45 | -0.15 | 0.31 | 0.78 | 0.69 | -0.10 | 2.311 | 0.128 | 5.46 | 15.8 |
| 4.3 | 4.95 | 5.07 | 5.18 | -0.06 | 1.01 | 1.53 | 1.30 | -0.07 | 2.269 | 0.283 | 12.31 | 15.7 |
| 4.4 | 4.27 | 4.51 | 4.67 | -0.15 | 1.26 | 1.28 | 1.42 | 0.00 | 2.140 | 0.308 | 13.74 | 14.0 |
| 4.5 | 4.00 | 4.63 | 4.54 | -0.23 | 0.71 | 1.06 | 1.08 | -0.12 | 2.108 | 0.225 | 10.27 | 13.1 |
| 4.6 | 4.42 | 4.77 | 4.80 | -0.17 | 0.44 | 1.12 | 1.02 | -0.24 | 2.169 | 0.199 | 9.28 | 14.0 |
| 4.7 | 4.80 | 4.79 | 5.00 | -0.05 | 0.58 | 1.18 | 1.21 | -0.29 | 2.216 | 0.223 | 10.64 | 14.8 |
| 4.8 | 5.07 | 4.97 | 5.03 | 0.10 | 0.85 | 1.17 | 1.45 | -0.26 | 2.256 | 0.256 | 12.46 | 15.5 |
| 4.9 | 5.33 | 5.29 | 5.11 | 0.15 | 1.24 | 1.41 | 1.56 | -0.09 | 2.310 | 0.304 | 15.08 | 16.4 |
| 5.0 | 5.31 | 5.36 | 5.21 | 0.08 | 1.95 | 2.00 | 2.00 | -0.02 | 2.340 | 0.424 | 21.49 | 17.4 |
| 5.1 | 4.76 | 4.95 | 4.91 | 0.07 | 2.34 | 2.24 | 2.23 | -0.02 | 2.264 | 0.502 | 25.95 | 17.0 |
| 5.2 | 4.50 | 4.95 | 4.93 | 0.08 | 2.35 | 2.19 | 2.33 | 0.17 | 2.248 | 0.510 | 26.87 | 16.8 |
| 5.3 | 4.20 | 5.10 | 4.88 | -0.35 | 2.52 | 2.34 | 2.50 | 0.21 | 2.242 | 0.546 | 29.35 | 17.1 |
| 5.4 | 3.95 | 5.45 | 5.16 | -0.42 | 2.50 | 2.95 | 3.02 | -0.25 | 2.288 | 0.617 | 33.76 | 18.1 |
| 5.5 | 3.64 | 4.87 | 4.42 | -0.11 | 2.53 | 4.09 | 4.06 | -0.40 | 2.225 | 0.800 | 44.61 | 19.2 |
| 5.6 | 3.32 | 3.51 | 3.03 | 0.03 | 2.30 | 4.15 | 3.66 | -0.24 | 1.999 | 0.843 | 47.82 | 17.6 |
| 5.7 | 3.26 | 3.01 | 3.09 | -0.06 | 1.93 | 3.37 | 2.77 | -0.25 | 1.903 | 0.707 | 40.86 | 14.9 |
| 5.8 | 3.55 | 3.19 | 3.31 | 0.07 | 1.71 | 3.06 | 2.74 | -0.35 | 1.941 | 0.645 | 37.94 | 14.6 |
| 5.9 | 3.76 | 3.10 | 3.30 | 0.20 | 1.92 | 3.25 | 2.88 | -0.23 | 1.963 | 0.684 | 40.91 | 15.4 |
| 6.0 | 3.71 | 2.73 | 2.97 | 0.16 | 2.01 | 3.14 | 2.84 | -0.13 | 1.904 | 0.699 | 42.51 | 15.0 |
| 6.1 | 3.96 | 2.57 | 3.14 | 0.13 | 2.10 | 2.98 | 2.58 | -0.14 | 1.916 | 0.667 | 41.23 | 14.8 |
| 6.2 | 3.88 | 2.26 | 3.19 | 0.18 | 2.86 | 2.89 | 3.20 | -0.10 | 1.926 | 0.774 | 48.63 | 16.2 |
| 6.3 | 2.91 | 2.02 | 2.20 | 0.15 | 2.92 | 2.36 | 3.21 | -0.06 | 1.742 | 0.813 | 51.89 | 14.9 |
| 6.4 | 2.76 | 2.26 | 1.88 | 0.14 | 2.33 | 1.98 | 2.47 | -0.02 | 1.662 | 0.680 | 44.09 | 12.1 |
| 6.5 | 2.75 | 2.45 | 1.99 | 0.09 | 2.22 | 1.86 | 1.84 | -0.01 | 1.659 | 0.595 | 39.22 | 10.6 |
| 6.6 | 2.67 | 2.54 | 2.45 | 0.08 | 2.02 | 1.73 | 1.55 | -0.06 | 1.682 | 0.524 | 35.07 | 9.9 |
| 6.7 | 2.72 | 2.86 | 2.81 | 0.16 | 1.73 | 1.58 | 1.50 | -0.05 | 1.734 | 0.462 | 31.41 | 9.8 |
| 6.8 | 2.93 | 3.07 | 3.12 | 0.13 | 1.65 | 1.78 | 1.69 | 0.09 | 1.806 | 0.472 | 32.56 | 10.8 |
| 6.9 | 3.03 | 3.21 | 3.23 | -0.04 | 1.53 | 1.80 | 1.82 | 0.07 | 1.837 | 0.467 | 32.67 | 11.1 |
| 7.0 | 3.28 | 3.43 | 3.43 | -0.08 | 1.56 | 2.25 | 2.18 | -0.10 | 1.912 | 0.523 | 37.10 | 12.6 |
| 7.1 | 3.37 | 2.84 | 2.94 | 0.06 | 1.56 | 2.58 | 2.53 | -0.21 | 1.848 | 0.602 | 43.31 | 13.0 |
| 7.2 | 3.71 | 2.54 | 2.73 | 0.19 | 1.59 | 1.94 | 2.01 | -0.12 | 1.805 | 0.512 | 37.36 | 11.5 |
| 7.3 | 3.97 | 3.13 | 3.21 | 0.16 | 1.90 | 1.56 | 1.83 | 0.00 | 1.910 | 0.462 | 34.19 | 12.0 |
| 7.4 | 4.17 | 3.84 | 3.74 | 0.15 | 2.17 | 1.84 | 2.15 | -0.03 | 2.042 | 0.503 | 37.70 | 14.1 |
| 7.5 | 4.61 | 4.30 | 3.90 | 0.16 | 3.00 | 2.78 | 3.03 | 0.14 | 2.175 | 0.676 | 51.35 | 17.4 |
| 7.6 | 3.61 | 3.79 | 3.30 | -0.13 | 4.34 | 4.01 | 4.02 | 0.05 | 2.124 | 0.971 | 74.83 | 20.6 |
| 7.7 | 2.07 | 2.40 | 1.73 | 0.04 | 3.97 | 4.66 | 4.27 | -0.25 | 1.849 | 1.162 | 90.71 | 21.9 |
| 7.8 | 1.61 | 0.80 | 0.71 | 0.31 | 3.01 | 4.00 | 3.01 | -0.10 | 1.506 | 1.109 | 87.67 | 20.0 |
| 7.9 | 1.77 | 0.26 | 0.96 | 0.28 | 2.22 | 2.35 | 1.79 | 0.11 | 1.292 | 0.820 | 65.62 | 13.9 |
| 8.0 | 2.32 | 1.17 | 1.72 | 0.18 | 2.00 | 1.16 | 1.27 | 0.22 | 1.418 | 0.522 | 42.30 | 7.4 |
| 8.1 | 2.44 | 2.11 | 2.36 | -0.01 | 2.16 | 1.16 | 1.32 | 0.25 | 1.594 | 0.485 | 39.85 | 8.5 |
| 8.2 | 2.59 | 2.58 | 2.76 | -0.14 | 2.00 | 1.46 | 1.62 | 0.10 | 1.701 | 0.498 | 41.39 | 9.9 |
| 8.3 | 2.93 | 2.75 | 2.82 | -0.06 | 2.32 | 1.86 | 2.05 | -0.08 | 1.781 | 0.583 | 49.04 | 11.8 |
| 8.4 | 2.72 | 2.66 | 2.72 | 0.09 | 2.69 | 2.10 | 2.20 | -0.05 | 1.770 | 0.657 | 55.95 | 12.6 |
| 8.5 | 2.41 | 2.57 | 2.67 | 0.08 | 2.79 | 2.24 | 2.50 | 0.05 | 1.750 | 0.717 | 61.75 | 13.3 |
| 8.6 | 2.17 | 2.49 | 2.22 | 0.05 | 2.63 | 2.32 | 2.53 | 0.03 | 1.686 | 0.740 | 64.52 | 13.2 |
| 8.7 | 2.18 | 2.29 | 2.21 | 0.10 | 2.54 | 2.39 | 2.27 | 0.08 | 1.658 | 0.723 | 63.77 | 12.6 |
| 8.8 | 2.09 | 2.24 | 2.26 | 0.02 | 2.61 | 2.23 | 2.33 | 0.15 | 1.650 | 0.723 | 64.53 | 12.5 |
| 8.9 | 1.86 | 2.32 | 2.22 | -0.06 | 2.55 | 2.28 | 2.36 | 0.13 | 1.634 | 0.734 | 66.21 | 12.7 |
| 9.0 | 1.81 | 2.33 | 2.19 | -0.11 | 2.33 | 2.43 | 2.47 | 0.04 | 1.629 | 0.739 | 67.40 | 12.7 |
| 9.1 | 1.79 | 2.11 | 1.98 | -0.04 | 2.33 | 2.77 | 2.70 | 0.02 | 1.615 | 0.805 | 74.26 | 13.7 |
| 9.2 | 1.68 | 1.44 | 1.37 | -0.13 | 2.20 | 2.64 | 2.62 | 0.01 | 1.482 | 0.838 | 78.17 | 13.7 |
| 9.3 | 1.64 | 1.37 | 1.14 | -0.06 | 2.19 | 2.11 | 2.01 | -0.14 | 1.397 | 0.753 | 70.98 | 11.5 |
| 9.4 | 1.39 | 1.32 | 1.34 | 0.07 | 1.98 | 1.99 | 1.62 | -0.09 | 1.350 | 0.689 | 65.67 | 10.0 |
| 9.5 | 1.35 | 1.18 | 1.44 | 0.08 | 1.69 | 1.59 | 1.48 | 0.00 | 1.301 | 0.610 | 58.71 | 8.2 |
| 9.6 | 1.38 | 1.29 | 1.53 | 0.03 | 1.24 | 1.07 | 1.15 | 0.05 | 1.268 | 0.454 | 44.21 | 5.2 |
| 9.7 | 1.78 | 1.79 | 1.85 | 0.00 | 0.94 | 0.66 | 0.97 | 0.01 | 1.379 | 0.310 | 30.43 | 4.2 |
| 9.8 | 2.11 | 2.34 | 2.08 | 0.01 | 0.88 | 0.69 | 0.89 | 0.01 | 1.501 | 0.274 | 27.24 | 5.2 |
| 9.9 | 2.39 | 2.57 | 2.35 | 0.00 | 0.87 | 0.85 | 0.80 | 0.04 | 1.583 | 0.266 | 26.71 | 6.1 |
| 10.0 | 2.67 | 2.84 | 2.64 | -0.05 | 0.87 | 0.80 | 0.77 | 0.03 | 1.667 | 0.244 | 24.76 | 7.0 |
| 10.1 | 3.03 | 3.26 | 3.01 | -0.08 | 0.96 | 0.94 | 0.75 | -0.01 | 1.778 | 0.249 | 25.46 | 8.6 |
| 10.2 | 3.30 | 3.56 | 3.48 | -0.04 | 1.19 | 1.24 | 0.94 | -0.06 | 1.881 | 0.299 | 30.89 | 10.3 |
| 10.3 | 3.53 | 3.80 | 3.84 | -0.06 | 1.41 | 1.51 | 1.25 | -0.03 | 1.962 | 0.353 | 36.90 | 11.8 |
| 10.4 | 3.78 | 4.09 | 4.32 | -0.10 | 1.75 | 1.92 | 1.82 | -0.16 | 2.065 | 0.444 | 46.76 | 13.9 |
| 10.5 | 3.92 | 4.31 | 4.15 | 0.06 | 2.24 | 2.60 | 2.83 | -0.28 | 2.120 | 0.604 | 64.24 | 16.0 |
| 10.6 | 3.79 | 3.96 | 3.43 | 0.32 | 2.89 | 3.51 | 3.12 | -0.22 | 2.076 | 0.764 | 82.12 | 17.4 |
| 10.7 | 3.30 | 3.21 | 3.24 | 0.38 | 3.31 | 3.94 | 3.04 | 0.15 | 1.996 | 0.858 | 93.09 | 17.8 |
| 10.8 | 2.68 | 2.37 | 3.15 | 0.09 | 3.37 | 3.85 | 3.26 | 0.27 | 1.893 | 0.922 | 100.97 | 18.0 |
| 10.9 | 2.42 | 2.16 | 2.85 | -0.04 | 3.04 | 3.38 | 3.60 | 0.19 | 1.821 | 0.917 | 101.36 | 17.2 |
| 11.0 | 2.37 | 2.06 | 2.24 | -0.14 | 3.01 | 3.49 | 3.55 | 0.09 | 1.766 | 0.948 | 105.70 | 17.4 |
| 11.1 | 2.18 | 1.56 | 2.11 | -0.10 | 2.89 | 3.22 | 3.29 | -0.06 | 1.679 | 0.933 | 104.92 | 16.6 |
| 11.2 | 2.19 | 1.62 | 1.84 | 0.01 | 2.74 | 2.81 | 3.31 | -0.11 | 1.641 | 0.900 | 102.19 | 15.7 |
| 11.3 | 2.22 | 1.65 | 1.59 | 0.13 | 2.65 | 2.66 | 2.86 | -0.04 | 1.596 | 0.854 | 97.79 | 14.7 |
| 11.4 | 2.35 | 1.74 | 1.79 | 0.08 | 2.65 | 2.46 | 2.61 | 0.08 | 1.611 | 0.799 | 92.31 | 13.6 |
| 11.5 | 2.36 | 1.92 | 1.89 | 0.03 | 2.82 | 2.41 | 2.54 | 0.07 | 1.637 | 0.791 | 92.16 | 13.6 |
| 11.6 | 2.21 | 2.02 | 1.99 | 0.01 | 2.85 | 2.41 | 2.48 | 0.07 | 1.640 | 0.786 | 92.47 | 13.5 |
| 11.7 | 2.18 | 2.13 | 2.15 | -0.02 | 2.76 | 2.42 | 2.46 | 0.08 | 1.656 | 0.768 | 91.08 | 13.3 |
| 11.8 | 2.29 | 2.32 | 2.29 | -0.07 | 2.78 | 2.44 | 2.57 | 0.02 | 1.698 | 0.765 | 91.53 | 13.6 |
| 11.9 | 2.27 | 2.47 | 2.34 | -0.01 | 2.95 | 2.74 | 2.73 | -0.01 | 1.735 | 0.808 | 97.41 | 14.7 |
| 12.0 | 2.15 | 2.35 | 2.34 | -0.04 | 2.97 | 2.95 | 2.86 | 0.03 | 1.730 | 0.846 | 102.89 | 15.3 |
| 12.1 | 2.17 | 2.29 | 2.29 | -0.05 | 2.98 | 3.14 | 3.03 | -0.04 | 1.737 | 0.878 | 107.63 | 15.9 |
| 12.2 | 2.07 | 2.02 | 2.17 | 0.01 | 3.07 | 3.29 | 3.16 | -0.07 | 1.715 | 0.925 | 114.40 | 16.6 |
| 12.3 | 2.02 | 1.81 | 2.02 | 0.08 | 2.98 | 3.19 | 3.18 | -0.02 | 1.678 | 0.929 | 115.82 | 16.5 |
| 12.4 | 2.13 | 1.74 | 1.97 | 0.03 | 3.05 | 3.13 | 3.15 | 0.07 | 1.675 | 0.928 | 116.57 | 16.4 |
| 12.5 | 2.10 | 1.76 | 1.97 | -0.05 | 3.18 | 2.98 | 3.15 | 0.04 | 1.674 | 0.927 | 117.41 | 16.4 |
| 12.6 | 2.07 | 1.87 | 2.04 | -0.08 | 3.28 | 3.08 | 3.25 | -0.04 | 1.698 | 0.943 | 120.41 | 16.9 |
| 12.7 | 2.05 | 1.88 | 1.93 | 0.03 | 3.46 | 3.11 | 3.53 | -0.12 | 1.710 | 0.985 | 126.78 | 17.7 |
| 12.8 | 1.84 | 2.00 | 1.66 | 0.10 | 3.68 | 3.33 | 3.49 | 0.00 | 1.701 | 1.029 | 133.52 | 18.6 |
| 12.9 | 1.53 | 1.83 | 1.69 | 0.03 | 3.70 | 3.68 | 3.50 | 0.00 | 1.686 | 1.076 | 140.71 | 19.5 |
| 13.0 | 1.36 | 1.39 | 1.55 | 0.07 | 3.58 | 3.84 | 3.62 | -0.01 | 1.640 | 1.121 | 147.76 | 20.3 |
| 13.1 | 1.29 | 1.06 | 1.45 | 0.08 | 3.48 | 3.62 | 3.67 | 0.04 | 1.592 | 1.127 | 149.62 | 20.3 |
| 13.2 | 1.29 | 1.00 | 1.27 | 0.05 | 3.45 | 3.40 | 3.79 | 0.07 | 1.569 | 1.130 | 151.19 | 20.3 |
| 13.3 | 1.25 | 1.05 | 0.98 | 0.04 | 3.52 | 3.33 | 3.76 | 0.08 | 1.549 | 1.141 | 153.87 | 20.6 |
| 13.4 | 1.15 | 1.00 | 0.84 | -0.03 | 3.54 | 3.35 | 3.61 | 0.10 | 1.522 | 1.149 | 156.11 | 20.8 |
| 13.5 | 1.04 | 0.97 | 0.78 | -0.05 | 3.59 | 3.28 | 3.54 | 0.04 | 1.504 | 1.154 | 157.85 | 20.9 |
| 13.6 | 0.92 | 1.07 | 0.74 | -0.05 | 3.56 | 3.34 | 3.47 | 0.02 | 1.497 | 1.154 | 159.07 | 20.9 |
| 13.7 | 0.87 | 0.95 | 0.73 | 0.01 | 3.56 | 3.60 | 3.54 | -0.01 | 1.503 | 1.187 | 164.87 | 21.7 |
| 13.8 | 0.76 | 0.61 | 0.49 | 0.03 | 3.68 | 3.57 | 3.63 | 0.11 | 1.466 | 1.237 | 173.05 | 23.0 |
| 13.9 | 0.46 | 0.54 | 0.24 | -0.15 | 3.70 | 3.46 | 3.42 | 0.11 | 1.408 | 1.253 | 176.47 | 23.6 |
| 14.0 | 0.23 | 0.40 | 0.30 | -0.16 | 3.48 | 3.50 | 3.22 | -0.04 | 1.364 | 1.246 | 176.85 | 23.6 |
| 14.1 | 0.25 | 0.16 | 0.31 | -0.11 | 3.30 | 3.37 | 3.29 | -0.11 | 1.336 | 1.242 | 177.53 | 23.7 |
| 14.5 | 0.25 | 0.00 | -0.17 | 0.01 | 3.02 | 2.99 | 3.02 | -0.08 | 1.232 | 1.221 | 179.41 | 23.9 |
| 15.0 | -0.37 | -0.24 | -0.42 | 0.06 | 2.90 | 2.73 | 2.67 | 0.01 | 1.105 | 1.251 | 190.21 | 26.3 |
| 15.5 | -0.59 | -0.60 | -0.24 | 0.00 | 2.46 | 2.40 | 2.28 | 0.03 | 0.987 | 1.205 | 189.35 | 26.9 |
| 16.0 | -0.70 | -0.59 | -0.62 | 0.00 | 2.07 | 1.93 | 2.17 | 0.09 | 0.870 | 1.181 | 191.54 | 28.9 |
| 16.5 | -0.69 | -0.39 | -0.63 | -0.03 | 1.71 | 1.68 | 1.63 | 0.04 | 0.774 | 1.081 | 180.85 | 28.3 |
| 17.0 | -0.48 | -0.45 | -0.39 | -0.04 | 1.42 | 1.52 | 1.47 | 0.04 | 0.739 | 0.992 | 170.92 | 26.2 |
| 17.5 | -0.41 | -0.46 | -0.42 | -0.04 | 1.26 | 1.31 | 1.37 | -0.04 | 0.690 | 0.952 | 168.78 | 26.7 |
| 18.0 | -0.36 | -0.34 | -0.38 | 0.05 | 1.05 | 1.18 | 1.17 | -0.03 | 0.644 | 0.881 | 160.72 | 26.0 |
| 18.5 | -0.22 | -0.40 | -0.38 | 0.04 | 1.01 | 1.11 | 1.06 | -0.02 | 0.624 | 0.850 | 159.30 | 25.6 |
| 19.0 | -0.16 | -0.28 | -0.34 | 0.04 | 1.01 | 0.88 | 0.91 | 0.04 | 0.596 | 0.785 | 151.14 | 24.9 |
| 19.5 | -0.19 | -0.24 | -0.26 | 0.01 | 0.92 | 0.82 | 0.81 | 0.03 | 0.569 | 0.745 | 147.29 | 24.7 |
| 20.0 | -0.23 | -0.23 | -0.19 | 0.01 | 0.80 | 0.75 | 0.72 | 0.01 | 0.535 | 0.709 | 143.66 | 25.1 |
| 20.5 | -0.20 | -0.15 | -0.11 | -0.01 | 0.67 | 0.62 | 0.65 | 0.00 | 0.506 | 0.641 | 133.14 | 24.5 |
| 21.0 | -0.13 | -0.10 | -0.12 | -0.01 | 0.55 | 0.56 | 0.57 | -0.01 | 0.476 | 0.587 | 124.97 | 24.6 |
| 21.5 | -0.09 | -0.05 | -0.05 | -0.01 | 0.48 | 0.51 | 0.49 | -0.01 | 0.465 | 0.531 | 115.80 | 23.4 |
| 22.0 | -0.03 | -0.03 | 0.01 | 0.00 | 0.43 | 0.45 | 0.45 | -0.01 | 0.463 | 0.481 | 107.18 | 21.9 |
| 22.5 | 0.02 | 0.03 | 0.06 | -0.01 | 0.37 | 0.37 | 0.40 | 0.00 | 0.456 | 0.418 | 95.27 | 20.5 |
| 23.0 | 0.07 | 0.07 | 0.07 | -0.01 | 0.32 | 0.31 | 0.33 | -0.01 | 0.449 | 0.358 | 83.37 | 19.4 |
| 23.5 | 0.14 | 0.16 | 0.16 | 0.00 | 0.27 | 0.27 | 0.26 | 0.00 | 0.479 | 0.278 | 66.26 | 15.4 |
| 24.0 | 0.17 | 0.16 | 0.15 | -0.01 | 0.25 | 0.25 | 0.26 | 0.00 | 0.478 | 0.262 | 63.69 | 15.1 |
| 24.5 | 0.22 | 0.21 | 0.21 | 0.00 | 0.21 | 0.23 | 0.22 | 0.00 | 0.510 | 0.212 | 52.66 | 12.3 |
| 25.0 | 0.26 | 0.25 | 0.26 | 0.00 | 0.20 | 0.20 | 0.20 | 0.00 | 0.540 | 0.184 | 46.72 | 10.2 |

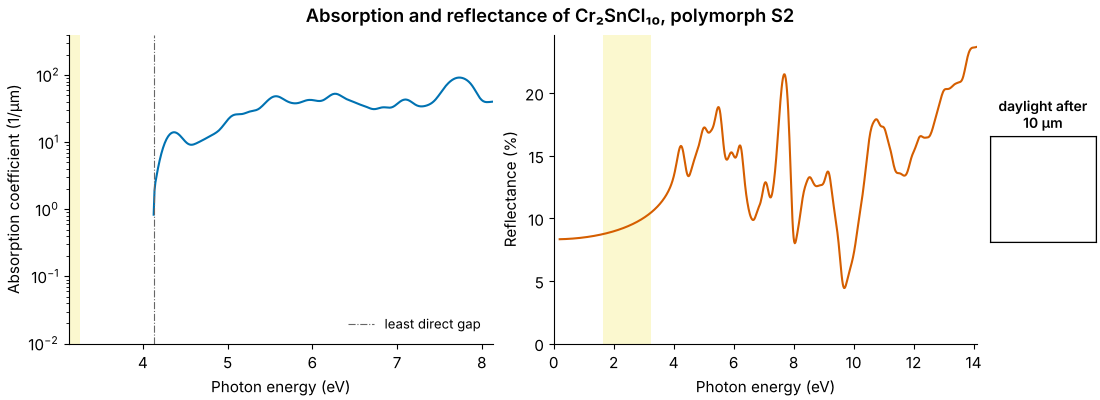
The absorption coefficient of the mean permittivity (left), and the reflectance face on as a mean over polarisations, smoothed by 0.05 eV (middle), moved up by 0.81 eV to HSE06's gap. Yellow marks the visible range. The square is the colour of daylight after 10 µm of the crystal, with no loss to reflection.

Daylight that has passed 10 µm of the crystal has the CIELAB coordinates L* 100, a* 0, b* 0, which is colourless. With no shift it has L* 100, a* 0, b* 0, which is colourless. Daylight and the eye are the CIE's standards, D65 and the observer of 1931. Excitons, which are left out, absorb below the gap, and so could colour it.

These are the most prominent peaks of the mean ε₂ between bands below 14 eV, after smoothing by 0.1 eV. The shares are those of the transitions within 0.25 eV of each, by the shells on which they start and end.

| Energy (eV) | ε₂ | Largest shares |
| --- | --- | --- |
| 4.38 | 1.15 | Cl p → Cr d 53%, Cr d → Cr d 26% and Cl p → Cl p 12% |
| 5.54 | 3.25 | Cl p → Cr d 56%, Cl p → Cl p 15% and Cr d → Cr d 14% |
| 7.66 | 3.86 | Cl p → Cr d 29%, Cl p → Cl p 21% and Cl p → Sn s 13% |
| 9.08 | 2.49 | Cl p → Sn p 36%, Cl p → Cr d 18% and Cl p → Cl p 17% |
| 10.80 | 3.41 | Cl p → Cl p 21%, Cl p → Sn p 19% and Cl p → Cl s 13% |
| 13.00 | 3.63 | Cl p → Cl p 26%, Cl p → Cl s 9% and Cl p → Cr d 9% |

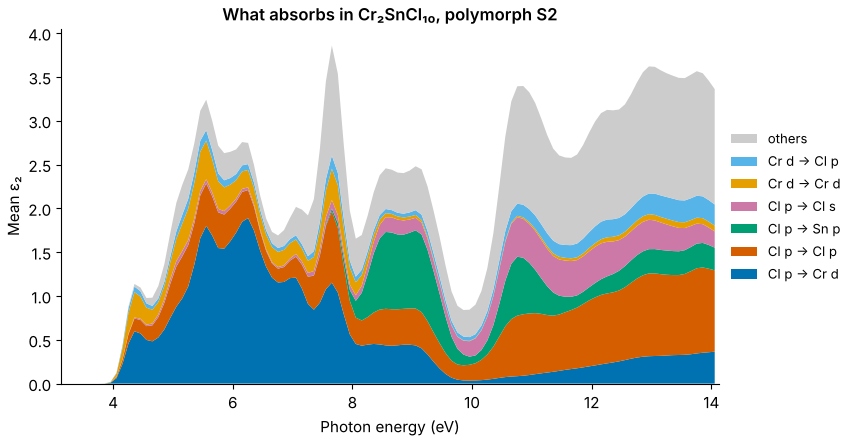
The mean ε₂, moved up by 0.81 eV to HSE06's gap, smoothed by 0.1 eV and split by the shells on which its transitions start and end. The shares are those at the coarser mesh's points, by the states' weights in the atoms' spheres.

#### Energy loss and films

A fast electron loses energy in proportion to −Im(1/ε), which peaks at a plasmon, where ε₁ passes through zero. A peak at which ε₁ stays far from zero comes from transitions between bands, and the main plasmon can lie above the range shown. Local fields, which are left out, move such peaks, and transitions above 30 eV count here only by their static part. The curve is highest near the end of its range, and isn't reliable there, since local fields can damp such a rise strongly and the calculated bands are running out.

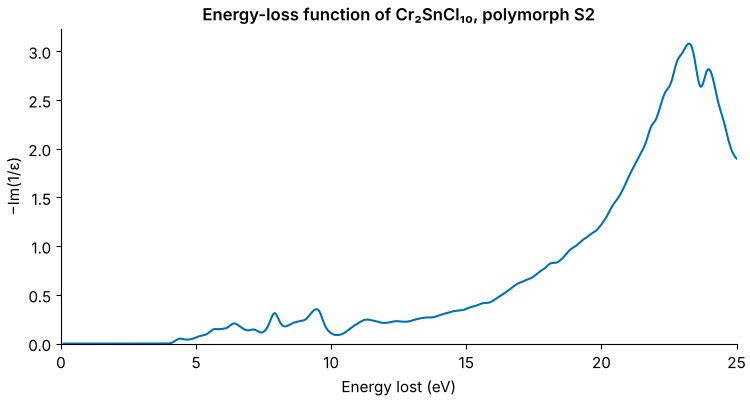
The loss function of the mean permittivity, as fast electrons would see it at small angles, moved up by 0.81 eV to HSE06's gap, smoothed by 0.1 eV.

| Peak (eV) | −Im(1/ε) | ε₁ there | ε₂ there |
| --- | --- | --- | --- |
| 23.24 | 3.08 | 0.10 | 0.29 |

A free-standing film of thickness d passes the share |(1 − r²) e^(iδ) / (1 − r² e^(2iδ))|² of the light, with r = (√ε − 1)/(√ε + 1) and δ = 2π √ε d/λ. The table gives it in %, for the mean permittivity.

| Wavelength (nm) | 50 nm | 200 nm | 1000 nm |
| --- | --- | --- | --- |
| 193 | 10.9 | 0.0 | 0.0 |
| 248 | 27.3 | 1.0 | 0.0 |
| 355 | 65.1 | 78.6 | 80.1 |
| 405 | 66.7 | 96.2 | 67.1 |
| 486 | 71.1 | 69.1 | 83.0 |
| 589 | 76.6 | 80.9 | 76.6 |
| 656 | 79.6 | 93.9 | 74.0 |
| 1064 | 90.3 | 77.9 | 72.0 |
| 1550 | 95.1 | 71.6 | 76.1 |
| 2500 | 98.0 | 80.1 | 72.0 |

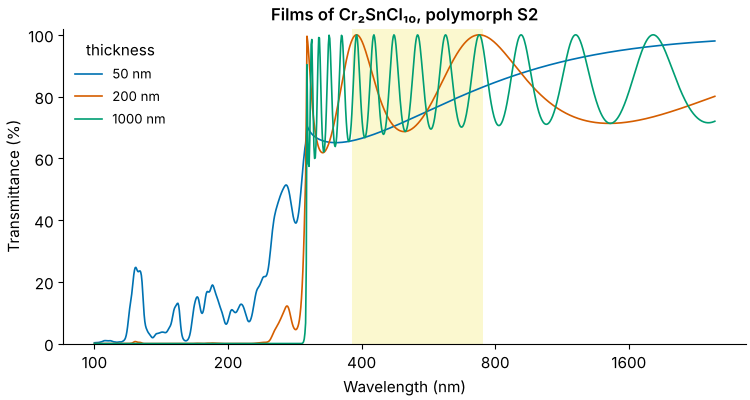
The transmittance of free-standing films of fine grains, with their interference fringes, moved up by 0.81 eV to HSE06's gap. Yellow marks the visible range.

#### Refractive index

Under the gap the principal indices are the roots of the tensor's eigenvalues, and the birefringence is the greatest less the least. The lattice's part, which lowers the index in the infrared, is left out.

| Wavelength (nm) | Least | Middle | Greatest | Mean | Birefringence |
| --- | --- | --- | --- | --- | --- |
| 355 | 1.948 | 2.016 | 2.016 | 1.994 | 0.068 |
| 405 | 1.896 | 1.952 | 1.952 | 1.934 | 0.056 |
| 486 | 1.856 | 1.903 | 1.903 | 1.888 | 0.048 |
| 589 | 1.831 | 1.874 | 1.874 | 1.860 | 0.043 |
| 656 | 1.822 | 1.863 | 1.863 | 1.849 | 0.042 |
| 1064 | 1.799 | 1.837 | 1.837 | 1.825 | 0.038 |
| 1550 | 1.793 | 1.829 | 1.830 | 1.817 | 0.037 |
| 2500 | 1.789 | 1.825 | 1.826 | 1.813 | 0.037 |
| 5000 | 1.787 | 1.823 | 1.824 | 1.812 | 0.036 |

The Abbe number is (n₅₈₉ − 1)/(n₄₈₆ − n₆₅₆) = 0.8598/0.03815 = 23. Infrared phonons and excitons, which are missing, would both lower it.

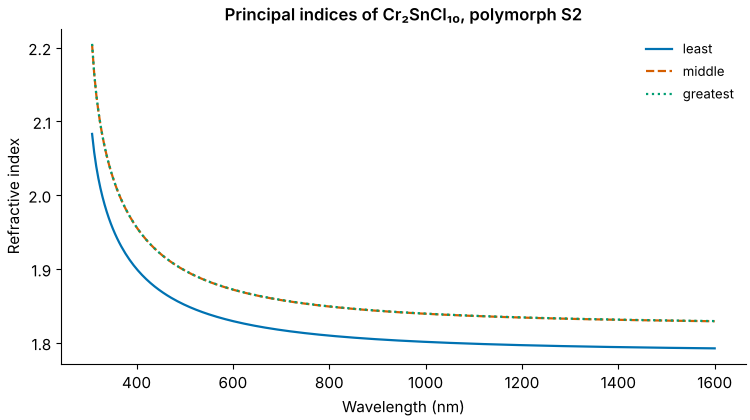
The three principal refractive indices where the crystal doesn't absorb by direct transitions, moved up by 0.81 eV to HSE06's gap. The lattice's part is left out.

Up to 3.10 eV the mean permittivity fits Sellmeier's form n² = 2.1307 + 1.1495 λ²/(λ² − 0.04674), with λ in µm, and misses by 3.8e-04 as a root mean square. From it come the group index, n − λ dn/dλ, and the dispersion of the group velocity, λ³/(2πc²) d²n/dλ². The lattice's part, which turns the dispersion negative in the infrared, is left out.

| Wavelength (nm) | Index | Group index | Dispersion (fs²/mm) |
| --- | --- | --- | --- |
| 405 | 1.933 | 2.265 | 1051 |
| 486 | 1.888 | 2.075 | 627 |
| 589 | 1.860 | 1.971 | 413 |
| 656 | 1.849 | 1.934 | 340 |
| 1064 | 1.825 | 1.853 | 168 |
| 1550 | 1.817 | 1.830 | 108 |
| 2500 | 1.814 | 1.818 | 64 |

#### Error bars

Each value was found again from the coarser mesh's spectrum, and with the gap raised by its own error bar. Its error bar is the root of the sum of the two changes' squares. That covers the sampling of the Brillouin zone alone. The last column has each value with r²SCAN+rVV10+U's own gap, and so shows how much it hangs on the functional. Neither covers excitons, local fields or the lattice's motion.

|  | Finer mesh | Coarser mesh | Gap raised by its error bar | ± | With no shift |
| --- | --- | --- | --- | --- | --- |
| Mean electronic permittivity after the shift | 3.280 | 3.307 | 3.274 | 0.027 | 3.516 |
| Least principal permittivity | 3.193 | 3.216 | 3.188 | 0.024 | 3.412 |
| Greatest principal permittivity | 3.324 | 3.355 | 3.318 | 0.032 | 3.569 |
| Mean index at 589 nm | 1.8598 | 1.8680 | 1.8578 | 0.0084 | 1.9517 |
| Birefringence at 589 nm without local fields | 0.0432 | 0.0451 | 0.0430 | 0.0020 | 0.0547 |
| Abbe number | 22.5 | 22.4 | 22.8 | 0.3 | 14.1 |
| Energy at which absorption first reaches 1 per µm (eV) | 4.129 | 4.131 | 4.149 | 0.020 | 3.330 |
| Absorption 0.5 eV above the least direct gap (1/µm) | 9.58 | 5.24 | 9.63 | 4.34 | 7.83 |
| Absorption 1 eV above the least direct gap (1/µm) | 26.05 | 31.77 | 26.16 | 5.72 | 21.78 |
| Reflectance at 589 nm (%) | 9.04 | 9.16 | 9.01 | 0.12 | 10.40 |

The error bar of HSE06's gaps is the 0.0208 eV between its two meshes, and covers the mesh alone.

#### Limits

The shift rests on HSE06. Another hybrid can give another gap, which the error bars don't cover.

Local fields differ between the axes, so they can change the birefringence by far more than its error bar here. A self-consistent response to a field includes them, and this spectrum doesn't.

Gaussians at a few k-points give the absorption just above the edge as separate bumps, and what they spill under the least direct gap is cut from ε₂ but kept in ε₁. So the onset and any thin film's efficiency are rough.

Transitions within an open shell (d–d or f–f), which are weak but can set a crystal's colour, aren't described by independent electrons. Nor are the multiplets and the pull of a hole left in such a shell, so an edge that starts on one is rough.



Further known sources of error: the limited number of empty bands.

## The gap against temperature of Cr2SnCl10 in polymorph S2

Structure: S2 (C2/c), 52 atoms
Spins: parallel (Cr↑, Cr↑, Cr↑, Cr↑, Cr↑, Cr↑, Cr↑, Cr↑), held fully ordered at every temperature; U − J: Cr 2.3 eV, from the calculation of the Hubbard U

Atoms move even at 0 K, and that moves the band edges. The shift is found here by freezing the motion. In a supercell every phonon is given its root mean square amplitude at a temperature, with a random sign, and DFT gives the levels of that one arrangement. Each pattern of signs is calculated forward and reversed, which cancels every term that is odd in the displacements, and several patterns show how much is left of the cross terms between modes. The same signs serve at every temperature. Freezing the atoms is sound between levels that lie far more than a phonon's energy apart, and is rough for closer ones.

The levels are from VASP with r²SCAN+rVV10+U at a cutoff of 500 eV. The density is summed at the one wave vector (¼, ¼, ¼) of the supercell, which can split degenerate levels a little, and the wave vectors of the band edges are added with no weight. The weighted point alone sets the Fermi level, so the occupations that VASP prints at the others mean nothing, and the edges are found by counting bands. Only differences from the same supercell at rest are used. A single edge's shift is measured from the cell's mean electrostatic potential, and only the gap's is free of that reference.

### The magnetic state

The crystal's own cell was first run in r²SCAN+rVV10+U with its moment free, at 600 eV and on a 3×2×2 mesh. VASP's last line, and its levels at the edges, were:

```
   1 F= -.52216390E+03 E0= -.52216390E+03  d E =-.129036E-33  mag=    24.0006
 spin component 1
 k-point     6 :       0.3333    0.0000    0.5000
  band No.  band energies     occupation
    235      -0.3269      1.00000
    236      -0.3150      1.00000
    237       3.0108      0.00000
    238       3.0493      0.00000
 spin component 1
 k-point     4 :       0.3333    0.5000    0.0000
  band No.  band energies     occupation
    235      -0.3381      1.00000
    236      -0.3359      1.00000
    237       2.9981      0.00000
    238       3.0035      0.00000
```

The moments within the atoms' spheres, in μB, are +2.75 on Cr, +2.75 on Cr, +2.75 on Cr, +2.75 on Cr, +2.75 on Cr, +2.75 on Cr, +2.75 on Cr and +2.75 on Cr, and the gap is 3.313 eV. Every supercell is held at this cell's net moment, 24 μB for each cell in it, and takes these edges' wave vectors. The supercells' energies can't be compared with this one, as their cutoff and wave vectors differ.

### The supercells and their phonons

A displaced supercell samples only the phonons whose waves fit it, so it should be wide in every direction. Among the multiples of the cell of its size, the roundest was taken. There is no smaller one to check it against.

| Supercell | Atoms | Rows, in the cell's vectors | Lengths (Å) | Volume (Å³) |
| --- | --- | --- | --- | --- |
| Main | 52 | 1 0 0; 0 1 0; 0 0 1 | 10.25, 11.90, 13.20 | 1441 |

The phonons come from PET-MAD, a potential learned from r²SCAN, which is the one meant here unless another is named, by displacements of 0.02 Å at DFT's lattice. Its atoms were first relaxed, and moved by at most 0.312 Å. The modes are then laid on DFT's own positions. The main supercell has 153 modes besides the translations, all real. Their frequencies in THz are:

```
0.40 0.52 0.59 0.67 0.68 0.72 0.83 0.85 0.94 1.02 1.03 1.09 1.12 1.13 1.22 1.24
1.25 1.40 1.42 1.45 1.46 1.52 1.52 1.52 1.56 1.56 1.67 1.85 2.01 2.28 2.43 2.55
2.59 2.62 2.93 2.93 2.94 3.00 3.02 3.04 3.06 3.08 3.08 3.10 3.14 3.16 3.18 3.19
3.19 3.31 3.38 3.42 3.44 3.46 3.46 3.53 3.56 3.58 3.58 3.60 3.65 3.77 3.80 3.81
3.82 4.04 4.08 4.12 4.27 4.29 4.30 4.37 4.41 4.43 4.43 4.52 4.57 4.84 4.91 4.96
5.02 5.03 5.26 5.32 5.42 5.43 5.43 5.61 5.83 5.96 6.07 6.13 6.28 6.30 6.30 6.36
6.46 6.52 6.53 6.65 6.67 6.68 6.75 6.79 6.82 8.04 8.11 8.12 8.18 8.20 8.23 8.25
8.32 8.41 8.49 8.79 8.88 8.99 9.28 9.35 9.37 9.41 9.43 9.56 9.65 9.80 10.24 10.26
10.45 10.52 10.62 10.63 10.64 10.65 10.66 10.66 10.72 10.77 10.81 10.92 11.33 11.45 11.47 11.55
11.57 11.63 11.64 11.74 11.78 11.83 11.84 11.97 12.03
```

A mode of angular frequency ω has the mean square amplitude σ² = (ħ/2ω) coth(ħω/2kT), in coordinates weighted by the square root of the mass. Summed over the modes, that gives each element's root mean square displacement along one axis, in pm:

| T (K) | Cl | Cr | Sn |
| --- | --- | --- | --- |
| 0 | 6.9 | 4.8 | 4.9 |
| 75 | 11.1 | 6.7 | 9.3 |
| 150 | 15.1 | 8.8 | 12.9 |
| 300 | 21.1 | 12.2 | 18.2 |
| 600 | 29.7 | 17.1 | 25.7 |

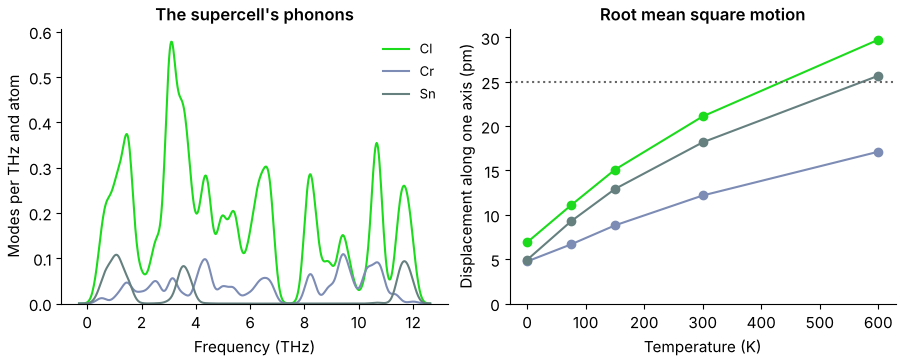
The phonons from which the supercell of 52 atoms is displaced, divided among the elements by their shares of each mode's kinetic energy (left), and each element's harmonic motion (right). Temperatures at which any element passes the dotted line aren't used.

Harmonic motion is taken as a guide only up to 25 pm, and the supercells are displaced as at 0, 150 and 300 K.

### The main supercell, of 52 atoms

At rest its 448 electrons fill 236 and 212 bands in the two spins. VASP's settings, its cycles and its levels round the gap were:

```
ENCUT = 500
EDIFF = 1.56e-05
NBANDS = 283
ISMEAR = 0
SIGMA = 0.02
ISPIN = 2
NUPDOWN = 24
LDAU = True
LDAUL = -1 2 -1
LDAUU = 0.0 2.3 0.0
METAGGA = R2SCAN
LUSE_VDW = True
BPARAM = 11.95
CPARAM = 0.0093
ISYM = -1
```

```
       N       E                     dE             d eps       ncg     rms          rms(c)
DAV:   1     0.845873255041E+04    0.84587E+04   -0.15103E+05  6260   0.488E+03
DAV:   2     0.298018602544E+04   -0.54785E+04   -0.48289E+04  5875   0.182E+03
DAV:   3     0.393700407521E+03   -0.25865E+04   -0.24131E+04  6465   0.748E+02
DAV:   4    -0.432044789291E+03   -0.82575E+03   -0.79052E+03  6685   0.503E+02
DAV:   5    -0.602709762643E+03   -0.17066E+03   -0.16557E+03  6480   0.301E+02
DAV:   6    -0.661201967784E+03   -0.58492E+02   -0.57200E+02  6840   0.163E+02    0.628E+01
DAV:   7    -0.502982088515E+03    0.15822E+03   -0.19911E+02  6080   0.131E+02    0.331E+01
DAV:   8    -0.516888615984E+03   -0.13907E+02   -0.17206E+02  6740   0.640E+01    0.285E+01
DAV:   9    -0.519355360298E+03   -0.24667E+01   -0.18152E+01  5370   0.514E+01    0.216E+01
DAV:  10    -0.520606460725E+03   -0.12511E+01   -0.18287E+01  6750   0.324E+01    0.870E+00
DAV:  11    -0.521875662587E+03   -0.12692E+01   -0.29308E+00  5740   0.208E+01    0.618E+00
DAV:  12    -0.522073802820E+03   -0.19814E+00   -0.19371E+00  6840   0.117E+01    0.408E+00
DAV:  13    -0.521953167375E+03    0.12064E+00   -0.26421E-01  6110   0.897E+00    0.163E+00
DAV:  14    -0.521959839214E+03   -0.66718E-02   -0.32486E-01  6760   0.385E+00    0.118E+00
DAV:  15    -0.521957806016E+03    0.20332E-02   -0.38361E-02  6610   0.176E+00    0.785E-01
DAV:  16    -0.521952909333E+03    0.48967E-02   -0.13684E-02  6080   0.139E+00    0.384E-01
DAV:  17    -0.521952348786E+03    0.56055E-03   -0.70215E-03  6750   0.774E-01    0.139E-01
DAV:  18    -0.521952203072E+03    0.14571E-03   -0.26665E-03  6500   0.290E-01    0.134E-01
DAV:  19    -0.521951681746E+03    0.52133E-03   -0.36220E-04  5150   0.188E-01    0.905E-02
DAV:  20    -0.521950902008E+03    0.77974E-03   -0.97043E-04  5920   0.222E-01    0.487E-02
DAV:  21    -0.521950673628E+03    0.22838E-03   -0.12748E-03  5600   0.175E-01    0.542E-02
DAV:  22    -0.521950666700E+03    0.69281E-05   -0.70726E-04  5070   0.130E-01    0.463E-02
DAV:  23    -0.521950657063E+03    0.96370E-05   -0.63497E-05  3570   0.788E-02
   1 F= -.52195066E+03 E0= -.52195066E+03  d E =-.397348E-13  mag=    24.0004
```

```
 spin component 1
 k-point     2 :       0.3333    0.0000   -0.5000
  band No.  band energies     occupation
    231      -0.5135      1.00000
    232      -0.4413      1.00000
    233      -0.3830      1.00000
    234      -0.3423      1.00000
    235      -0.3296      1.00000
    236      -0.3177      1.00000
    237       3.0093      0.00000
    238       3.0481      0.00000
    239       3.0483      0.00000
    240       3.0559      0.00000
    241       3.0586      0.00000
    242       3.0616      0.00000
 spin component 1
 k-point     3 :       0.3333   -0.5000    0.0000
  band No.  band energies     occupation
    231      -0.5151      1.00000
    232      -0.4936      1.00000
    233      -0.3541      1.00000
    234      -0.3513      1.00000
    235      -0.3408      1.00000
    236      -0.3385      1.00000
    237       2.9967      0.00000
    238       3.0021      0.00000
    239       3.0265      0.00000
    240       3.0337      0.00000
    241       3.0656      0.00000
    242       3.0721      0.00000
```
The first 16 conduction levels, from the gap outwards: 2.9967 3.0021 3.0265 3.0337 3.0656 3.0721 3.0874 3.0929 3.1152 3.1231 3.1503 3.1522 3.1863 3.1904 3.2116 3.2128

In the supercell's zone the valence edge lies at (0.333, 0, −0.5) in spin 1, and the conduction edge at (0.333, −0.5, 0) in spin 1. The gap at rest is 2.9967 − (−0.3177) = 3.3144 eV, the energy is −521.9507 eV, and the root mean square force 0.067 eV/Å.

Vibrations mix levels that are closer than a phonon's energy, which here reaches 50 meV. So each edge is followed as the mean of a group of levels, cut off at the widest spacing that starts within 50 meV of the edge and ends beyond 35 meV. That is the mean of 3 levels within 0.025 eV for the valence edge, at −0.3299 eV, and the mean of 4 levels within 0.037 eV for the conduction edge, at 3.0147 eV. Their separation at rest is 3.3446 eV, and its change is taken as the gap's shift.

#### Main supercell at 0 K

Pattern 1, forward: 24 cycles, energy −520.8962 eV, root mean square force 0.490 eV/Å.

```
 spin component 1
 k-point     2 :       0.3333    0.0000   -0.5000
  band No.  band energies     occupation
    231      -0.4746      1.00000
    232      -0.4324      1.00000
    233      -0.3759      1.00000
    234      -0.3104      1.00000
    235      -0.2907      1.00000
    236      -0.2491      1.00000
    237       2.7866      0.00000
    238       2.8107      0.00000
    239       2.8514      0.00000
    240       2.8999      0.00000
    241       2.9395      0.00000
    242       2.9498      0.00000
 spin component 1
 k-point     3 :       0.3333   -0.5000    0.0000
  band No.  band energies     occupation
    231      -0.4795      1.00000
    232      -0.4302      1.00000
    233      -0.3736      1.00000
    234      -0.3274      1.00000
    235      -0.3000      1.00000
    236      -0.2538      1.00000
    237       2.7756      0.00000
    238       2.8124      0.00000
    239       2.8456      0.00000
    240       2.9031      0.00000
    241       2.9192      0.00000
    242       2.9428      0.00000
```
The first 16 conduction levels, from the gap outwards: 2.7756 2.8124 2.8456 2.9031 2.9192 2.9428 2.9916 3.0300 3.0554 3.0820 3.1131 3.2283 3.2720 3.3019 3.3630 3.4162

Pattern 1, reversed: 24 cycles, energy −520.8635 eV, root mean square force 0.455 eV/Å.

```
 spin component 1
 k-point     2 :       0.3333    0.0000   -0.5000
  band No.  band energies     occupation
    231      -0.4457      1.00000
    232      -0.4026      1.00000
    233      -0.3723      1.00000
    234      -0.3185      1.00000
    235      -0.2746      1.00000
    236      -0.2255      1.00000
    237       2.7940      0.00000
    238       2.8632      0.00000
    239       2.9096      0.00000
    240       2.9319      0.00000
    241       2.9716      0.00000
    242       3.0695      0.00000
 spin component 1
 k-point     3 :       0.3333   -0.5000    0.0000
  band No.  band energies     occupation
    231      -0.4633      1.00000
    232      -0.4493      1.00000
    233      -0.3458      1.00000
    234      -0.3124      1.00000
    235      -0.2769      1.00000
    236      -0.2342      1.00000
    237       2.7902      0.00000
    238       2.8534      0.00000
    239       2.9130      0.00000
    240       2.9387      0.00000
    241       2.9608      0.00000
    242       3.0486      0.00000
```
The first 16 conduction levels, from the gap outwards: 2.7902 2.8534 2.9130 2.9387 2.9608 3.0486 3.1054 3.1292 3.1563 3.1774 3.2292 3.2539 3.2681 3.2851 3.3328 3.3470

Pattern 2, forward: 24 cycles, energy −520.6016 eV, root mean square force 0.554 eV/Å.

```
 spin component 1
 k-point     2 :       0.3333    0.0000   -0.5000
  band No.  band energies     occupation
    231      -0.4047      1.00000
    232      -0.3652      1.00000
    233      -0.3388      1.00000
    234      -0.2941      1.00000
    235      -0.2267      1.00000
    236      -0.2174      1.00000
    237       2.8351      0.00000
    238       2.8535      0.00000
    239       2.9351      0.00000
    240       2.9622      0.00000
    241       3.0050      0.00000
    242       3.0867      0.00000
 spin component 1
 k-point     3 :       0.3333   -0.5000    0.0000
  band No.  band energies     occupation
    231      -0.4249      1.00000
    232      -0.4005      1.00000
    233      -0.3298      1.00000
    234      -0.2783      1.00000
    235      -0.2404      1.00000
    236      -0.2090      1.00000
    237       2.8221      0.00000
    238       2.8691      0.00000
    239       2.9106      0.00000
    240       2.9515      0.00000
    241       3.0040      0.00000
    242       3.0936      0.00000
```
The first 16 conduction levels, from the gap outwards: 2.8221 2.8691 2.9106 2.9515 3.0040 3.0936 3.1298 3.1790 3.2007 3.2179 3.2459 3.2531 3.2882 3.2994 3.3466 3.3969

Pattern 2, reversed: 25 cycles, energy −520.8542 eV, root mean square force 0.480 eV/Å.

```
 spin component 1
 k-point     2 :       0.3333    0.0000   -0.5000
  band No.  band energies     occupation
    231      -0.4515      1.00000
    232      -0.3997      1.00000
    233      -0.3567      1.00000
    234      -0.3301      1.00000
    235      -0.2911      1.00000
    236      -0.2490      1.00000
    237       2.7353      0.00000
    238       2.7973      0.00000
    239       2.8243      0.00000
    240       2.8750      0.00000
    241       2.8971      0.00000
    242       2.9456      0.00000
 spin component 1
 k-point     3 :       0.3333   -0.5000    0.0000
  band No.  band energies     occupation
    231      -0.4465      1.00000
    232      -0.4174      1.00000
    233      -0.3718      1.00000
    234      -0.3440      1.00000
    235      -0.2932      1.00000
    236      -0.2574      1.00000
    237       2.7215      0.00000
    238       2.7780      0.00000
    239       2.8366      0.00000
    240       2.8773      0.00000
    241       2.9070      0.00000
    242       2.9432      0.00000
```
The first 16 conduction levels, from the gap outwards: 2.7215 2.7780 2.8366 2.8773 2.9070 2.9432 2.9851 3.0135 3.0563 3.0782 3.1269 3.1466 3.2066 3.2436 3.3027 3.3740

Pattern 3, forward: 25 cycles, energy −520.9502 eV, root mean square force 0.422 eV/Å.

```
 spin component 1
 k-point     2 :       0.3333    0.0000   -0.5000
  band No.  band energies     occupation
    231      -0.4419      1.00000
    232      -0.4027      1.00000
    233      -0.3491      1.00000
    234      -0.3244      1.00000
    235      -0.2657      1.00000
    236      -0.2359      1.00000
    237       2.7407      0.00000
    238       2.8638      0.00000
    239       2.9359      0.00000
    240       2.9497      0.00000
    241       2.9966      0.00000
    242       3.0326      0.00000
 spin component 1
 k-point     3 :       0.3333   -0.5000    0.0000
  band No.  band energies     occupation
    231      -0.4559      1.00000
    232      -0.4250      1.00000
    233      -0.3585      1.00000
    234      -0.3195      1.00000
    235      -0.2835      1.00000
    236      -0.2407      1.00000
    237       2.7375      0.00000
    238       2.8518      0.00000
    239       2.9298      0.00000
    240       2.9432      0.00000
    241       3.0055      0.00000
    242       3.0239      0.00000
```
The first 16 conduction levels, from the gap outwards: 2.7375 2.8518 2.9298 2.9432 3.0055 3.0239 3.0668 3.0927 3.1336 3.2027 3.2223 3.2456 3.3026 3.3401 3.3585 3.3976

Pattern 3, reversed: 24 cycles, energy −521.0666 eV, root mean square force 0.398 eV/Å.

```
 spin component 1
 k-point     2 :       0.3333    0.0000   -0.5000
  band No.  band energies     occupation
    231      -0.4624      1.00000
    232      -0.4065      1.00000
    233      -0.3770      1.00000
    234      -0.3425      1.00000
    235      -0.3012      1.00000
    236      -0.2589      1.00000
    237       2.7850      0.00000
    238       2.8038      0.00000
    239       2.8693      0.00000
    240       2.9083      0.00000
    241       2.9587      0.00000
    242       2.9825      0.00000
 spin component 1
 k-point     3 :       0.3333   -0.5000    0.0000
  band No.  band energies     occupation
    231      -0.4676      1.00000
    232      -0.4347      1.00000
    233      -0.3796      1.00000
    234      -0.3367      1.00000
    235      -0.2988      1.00000
    236      -0.2523      1.00000
    237       2.7750      0.00000
    238       2.8058      0.00000
    239       2.8503      0.00000
    240       2.9105      0.00000
    241       2.9635      0.00000
    242       2.9871      0.00000
```
The first 16 conduction levels, from the gap outwards: 2.7750 2.8058 2.8503 2.9105 2.9635 2.9871 3.0146 3.0561 3.0753 3.1090 3.1514 3.1834 3.2271 3.2360 3.2633 3.4149

| Pattern | Separation, forward (eV) | Reversed (eV) | Their mean (eV) | Less that at rest (meV) | Valence edge's shift (meV) | Conduction edge's shift (meV) |
| --- | --- | --- | --- | --- | --- | --- |
| 1 | 3.1176 | 3.1467 | 3.1321 | −212.5 | +51.7 | −160.7 |
| 2 | 3.1344 | 3.0934 | 3.1139 | −230.7 | +61.8 | −168.9 |
| 3 | 3.1409 | 3.1363 | 3.1386 | −206.0 | +41.8 | −164.3 |

The mean shift of the gap is −216.4 meV, with a standard error of 7.4 meV over the 3 patterns.

#### Main supercell at 150 K

Pattern 1, forward: 25 cycles, energy −520.2772 eV, root mean square force 0.530 eV/Å.

```
 spin component 1
 k-point     2 :       0.3333    0.0000   -0.5000
  band No.  band energies     occupation
    231      -0.4504      1.00000
    232      -0.4114      1.00000
    233      -0.3666      1.00000
    234      -0.2983      1.00000
    235      -0.2566      1.00000
    236      -0.2137      1.00000
    237       2.7315      0.00000
    238       2.7663      0.00000
    239       2.7957      0.00000
    240       2.8557      0.00000
    241       2.9027      0.00000
    242       2.9244      0.00000
 spin component 1
 k-point     3 :       0.3333   -0.5000    0.0000
  band No.  band energies     occupation
    231      -0.4592      1.00000
    232      -0.4099      1.00000
    233      -0.3577      1.00000
    234      -0.3221      1.00000
    235      -0.2646      1.00000
    236      -0.2124      1.00000
    237       2.7181      0.00000
    238       2.7659      0.00000
    239       2.7952      0.00000
    240       2.8591      0.00000
    241       2.8886      0.00000
    242       2.9149      0.00000
```
The first 16 conduction levels, from the gap outwards: 2.7181 2.7659 2.7952 2.8591 2.8886 2.9149 2.9634 2.9981 3.0336 3.0699 3.1051 3.2203 3.2687 3.2802 3.3222 3.3938

Pattern 1, reversed: 24 cycles, energy −520.0987 eV, root mean square force 0.535 eV/Å.

```
 spin component 1
 k-point     2 :       0.3333    0.0000   -0.5000
  band No.  band energies     occupation
    231      -0.4051      1.00000
    232      -0.3844      1.00000
    233      -0.3421      1.00000
    234      -0.3139      1.00000
    235      -0.2391      1.00000
    236      -0.1779      1.00000
    237       2.7315      0.00000
    238       2.8114      0.00000
    239       2.8839      0.00000
    240       2.9030      0.00000
    241       2.9604      0.00000
    242       2.9745      0.00000
 spin component 1
 k-point     3 :       0.3333   -0.5000    0.0000
  band No.  band energies     occupation
    231      -0.4310      1.00000
    232      -0.4208      1.00000
    233      -0.3416      1.00000
    234      -0.2907      1.00000
    235      -0.2298      1.00000
    236      -0.1865      1.00000
    237       2.7270      0.00000
    238       2.7980      0.00000
    239       2.8951      0.00000
    240       2.9082      0.00000
    241       2.9447      0.00000
    242       2.9975      0.00000
```
The first 16 conduction levels, from the gap outwards: 2.7270 2.7980 2.8951 2.9082 2.9447 2.9975 3.0366 3.1217 3.1364 3.1775 3.1902 3.2245 3.2580 3.2837 3.2938 3.3459

Pattern 2, forward: 23 cycles, energy −519.4556 eV, root mean square force 0.713 eV/Å.

```
 spin component 1
 k-point     2 :       0.3333    0.0000   -0.5000
  band No.  band energies     occupation
    231      -0.3492      1.00000
    232      -0.3291      1.00000
    233      -0.2953      1.00000
    234      -0.2477      1.00000
    235      -0.1987      1.00000
    236      -0.1523      1.00000
    237       2.7547      0.00000
    238       2.8338      0.00000
    239       2.8517      0.00000
    240       2.9176      0.00000
    241       2.9398      0.00000
    242       2.9821      0.00000
 spin component 1
 k-point     3 :       0.3333   -0.5000    0.0000
  band No.  band energies     occupation
    231      -0.3852      1.00000
    232      -0.3612      1.00000
    233      -0.3063      1.00000
    234      -0.2284      1.00000
    235      -0.1917      1.00000
    236      -0.1481      1.00000
    237       2.7337      0.00000
    238       2.8422      0.00000
    239       2.8651      0.00000
    240       2.9112      0.00000
    241       2.9386      0.00000
    242       2.9928      0.00000
```
The first 16 conduction levels, from the gap outwards: 2.7337 2.8422 2.8651 2.9112 2.9386 2.9928 3.0253 3.0913 3.1580 3.2028 3.2189 3.2401 3.2958 3.3051 3.3511 3.3675

Pattern 2, reversed: 23 cycles, energy −520.1786 eV, root mean square force 0.526 eV/Å.

```
 spin component 1
 k-point     2 :       0.3333    0.0000   -0.5000
  band No.  band energies     occupation
    231      -0.4010      1.00000
    232      -0.3741      1.00000
    233      -0.3476      1.00000
    234      -0.3173      1.00000
    235      -0.2572      1.00000
    236      -0.2118      1.00000
    237       2.6103      0.00000
    238       2.7270      0.00000
    239       2.7685      0.00000
    240       2.7969      0.00000
    241       2.8363      0.00000
    242       2.9054      0.00000
 spin component 1
 k-point     3 :       0.3333   -0.5000    0.0000
  band No.  band energies     occupation
    231      -0.4181      1.00000
    232      -0.3893      1.00000
    233      -0.3664      1.00000
    234      -0.3294      1.00000
    235      -0.2569      1.00000
    236      -0.2187      1.00000
    237       2.6008      0.00000
    238       2.7131      0.00000
    239       2.7711      0.00000
    240       2.7923      0.00000
    241       2.8707      0.00000
    242       2.8955      0.00000
```
The first 16 conduction levels, from the gap outwards: 2.6008 2.7131 2.7711 2.7923 2.8707 2.8955 2.9443 2.9824 3.0354 3.0642 3.1147 3.1412 3.1854 3.2176 3.2883 3.3162

Pattern 3, forward: 25 cycles, energy −520.1754 eV, root mean square force 0.491 eV/Å.

```
 spin component 1
 k-point     2 :       0.3333    0.0000   -0.5000
  band No.  band energies     occupation
    231      -0.4211      1.00000
    232      -0.3687      1.00000
    233      -0.3368      1.00000
    234      -0.3057      1.00000
    235      -0.2492      1.00000
    236      -0.1895      1.00000
    237       2.6702      0.00000
    238       2.7724      0.00000
    239       2.8304      0.00000
    240       2.9018      0.00000
    241       2.9339      0.00000
    242       2.9779      0.00000
 spin component 1
 k-point     3 :       0.3333   -0.5000    0.0000
  band No.  band energies     occupation
    231      -0.4191      1.00000
    232      -0.3983      1.00000
    233      -0.3391      1.00000
    234      -0.3014      1.00000
    235      -0.2592      1.00000
    236      -0.1988      1.00000
    237       2.6678      0.00000
    238       2.7624      0.00000
    239       2.8592      0.00000
    240       2.8994      0.00000
    241       2.9479      0.00000
    242       2.9841      0.00000
```
The first 16 conduction levels, from the gap outwards: 2.6678 2.7624 2.8592 2.8994 2.9479 2.9841 3.0019 3.0362 3.0698 3.1059 3.1734 3.1927 3.2483 3.2827 3.3066 3.3592

Pattern 3, reversed: 23 cycles, energy −520.4471 eV, root mean square force 0.442 eV/Å.

```
 spin component 1
 k-point     2 :       0.3333    0.0000   -0.5000
  band No.  band energies     occupation
    231      -0.4244      1.00000
    232      -0.3812      1.00000
    233      -0.3555      1.00000
    234      -0.3268      1.00000
    235      -0.2774      1.00000
    236      -0.2166      1.00000
    237       2.7423      0.00000
    238       2.7712      0.00000
    239       2.8546      0.00000
    240       2.8849      0.00000
    241       2.9322      0.00000
    242       2.9912      0.00000
 spin component 1
 k-point     3 :       0.3333   -0.5000    0.0000
  band No.  band energies     occupation
    231      -0.4362      1.00000
    232      -0.4071      1.00000
    233      -0.3619      1.00000
    234      -0.3303      1.00000
    235      -0.2714      1.00000
    236      -0.2021      1.00000
    237       2.7348      0.00000
    238       2.7730      0.00000
    239       2.8306      0.00000
    240       2.8835      0.00000
    241       2.9504      0.00000
    242       2.9867      0.00000
```
The first 16 conduction levels, from the gap outwards: 2.7348 2.7730 2.8306 2.8835 2.9504 2.9867 3.0046 3.0477 3.0635 3.0916 3.1417 3.1791 3.2097 3.2524 3.2801 3.3000

| Pattern | Separation, forward (eV) | Reversed (eV) | Their mean (eV) | Less that at rest (meV) | Valence edge's shift (meV) | Conduction edge's shift (meV) |
| --- | --- | --- | --- | --- | --- | --- |
| 1 | 3.0408 | 3.0757 | 3.0582 | −286.4 | +80.0 | −206.4 |
| 2 | 3.0376 | 2.9814 | 3.0095 | −335.1 | +99.0 | −236.1 |
| 3 | 3.0453 | 3.0791 | 3.0622 | −282.4 | +69.0 | −213.4 |

The mean shift of the gap is −301.3 meV, with a standard error of 16.9 meV over the 3 patterns.

#### Main supercell at 300 K

Pattern 1, forward: 24 cycles, energy −518.9334 eV, root mean square force 0.660 eV/Å.

```
 spin component 1
 k-point     2 :       0.3333    0.0000   -0.5000
  band No.  band energies     occupation
    231      -0.4055      1.00000
    232      -0.3854      1.00000
    233      -0.3310      1.00000
    234      -0.2575      1.00000
    235      -0.2143      1.00000
    236      -0.1527      1.00000
    237       2.6223      0.00000
    238       2.6722      0.00000
    239       2.7099      0.00000
    240       2.7785      0.00000
    241       2.8305      0.00000
    242       2.8626      0.00000
 spin component 1
 k-point     3 :       0.3333   -0.5000    0.0000
  band No.  band energies     occupation
    231      -0.4159      1.00000
    232      -0.3775      1.00000
    233      -0.3220      1.00000
    234      -0.2829      1.00000
    235      -0.2190      1.00000
    236      -0.1505      1.00000
    237       2.6093      0.00000
    238       2.6703      0.00000
    239       2.7133      0.00000
    240       2.7806      0.00000
    241       2.8160      0.00000
    242       2.8528      0.00000
```
The first 16 conduction levels, from the gap outwards: 2.6093 2.6703 2.7133 2.7806 2.8160 2.8528 2.8891 2.9444 2.9885 3.0117 3.0520 3.0865 3.1561 3.2352 3.2562 3.3270

Pattern 1, reversed: 23 cycles, energy −518.5555 eV, root mean square force 0.691 eV/Å.

```
 spin component 1
 k-point     2 :       0.3333    0.0000   -0.5000
  band No.  band energies     occupation
    231      -0.3622      1.00000
    232      -0.3378      1.00000
    233      -0.2953      1.00000
    234      -0.2830      1.00000
    235      -0.1841      1.00000
    236      -0.1101      1.00000
    237       2.6280      0.00000
    238       2.7104      0.00000
    239       2.7560      0.00000
    240       2.8039      0.00000
    241       2.8575      0.00000
    242       2.9021      0.00000
 spin component 1
 k-point     3 :       0.3333   -0.5000    0.0000
  band No.  band energies     occupation
    231      -0.3799      1.00000
    232      -0.3659      1.00000
    233      -0.3037      1.00000
    234      -0.2487      1.00000
    235      -0.1711      1.00000
    236      -0.1151      1.00000
    237       2.6223      0.00000
    238       2.6976      0.00000
    239       2.7802      0.00000
    240       2.8212      0.00000
    241       2.8744      0.00000
    242       2.9007      0.00000
```
The first 16 conduction levels, from the gap outwards: 2.6223 2.6976 2.7802 2.8212 2.8744 2.9007 2.9320 2.9763 3.0220 3.1205 3.1552 3.1708 3.2015 3.2325 3.3013 3.3128

Pattern 2, forward: 25 cycles, energy −517.2227 eV, root mean square force 0.995 eV/Å.

```
 spin component 1
 k-point     2 :       0.3333    0.0000   -0.5000
  band No.  band energies     occupation
    231      -0.2984      1.00000
    232      -0.2339      1.00000
    233      -0.2053      1.00000
    234      -0.1665      1.00000
    235      -0.1275      1.00000
    236      -0.0544      1.00000
    237       2.3783      0.00000
    238       2.5795      0.00000
    239       2.7324      0.00000
    240       2.7896      0.00000
    241       2.8950      0.00000
    242       2.9133      0.00000
 spin component 1
 k-point     3 :       0.3333   -0.5000    0.0000
  band No.  band energies     occupation
    231      -0.3168      1.00000
    232      -0.2642      1.00000
    233      -0.2310      1.00000
    234      -0.1486      1.00000
    235      -0.1098      1.00000
    236      -0.0499      1.00000
    237       2.3890      0.00000
    238       2.5671      0.00000
    239       2.7483      0.00000
    240       2.8036      0.00000
    241       2.8869      0.00000
    242       2.9101      0.00000
```
The first 16 conduction levels, from the gap outwards: 2.3890 2.5671 2.7483 2.8036 2.8869 2.9101 2.9865 3.0673 3.1513 3.1797 3.2162 3.2414 3.2496 3.3422 3.3712 3.3982

Pattern 2, reversed: 24 cycles, energy −518.7422 eV, root mean square force 0.665 eV/Å.

```
 spin component 1
 k-point     2 :       0.3333    0.0000   -0.5000
  band No.  band energies     occupation
    231      -0.3411      1.00000
    232      -0.3094      1.00000
    233      -0.2994      1.00000
    234      -0.2739      1.00000
    235      -0.2000      1.00000
    236      -0.1501      1.00000
    237       2.4489      0.00000
    238       2.5731      0.00000
    239       2.6706      0.00000
    240       2.6917      0.00000
    241       2.7389      0.00000
    242       2.7958      0.00000
 spin component 1
 k-point     3 :       0.3333   -0.5000    0.0000
  band No.  band energies     occupation
    231      -0.3794      1.00000
    232      -0.3516      1.00000
    233      -0.3066      1.00000
    234      -0.2748      1.00000
    235      -0.1986      1.00000
    236      -0.1539      1.00000
    237       2.4421      0.00000
    238       2.5758      0.00000
    239       2.6710      0.00000
    240       2.6903      0.00000
    241       2.7839      0.00000
    242       2.8083      0.00000
```
The first 16 conduction levels, from the gap outwards: 2.4421 2.5758 2.6710 2.6903 2.7839 2.8083 2.8515 2.8911 2.9821 3.0225 3.0420 3.0926 3.1408 3.1878 3.2081 3.2909

Pattern 3, forward: 23 cycles, energy −518.5879 eV, root mean square force 0.629 eV/Å.

```
 spin component 1
 k-point     2 :       0.3333    0.0000   -0.5000
  band No.  band energies     occupation
    231      -0.3765      1.00000
    232      -0.3184      1.00000
    233      -0.3085      1.00000
    234      -0.2674      1.00000
    235      -0.2162      1.00000
    236      -0.1101      1.00000
    237       2.4781      0.00000
    238       2.5676      0.00000
    239       2.6418      0.00000
    240       2.7667      0.00000
    241       2.7910      0.00000
    242       2.8799      0.00000
 spin component 1
 k-point     3 :       0.3333   -0.5000    0.0000
  band No.  band energies     occupation
    231      -0.3766      1.00000
    232      -0.3379      1.00000
    233      -0.3055      1.00000
    234      -0.2552      1.00000
    235      -0.2228      1.00000
    236      -0.1192      1.00000
    237       2.5189      0.00000
    238       2.5855      0.00000
    239       2.6423      0.00000
    240       2.6967      0.00000
    241       2.8029      0.00000
    242       2.8526      0.00000
```
The first 16 conduction levels, from the gap outwards: 2.5189 2.5855 2.6423 2.6967 2.8029 2.8526 2.9431 2.9690 3.0238 3.0440 3.0689 3.1425 3.1743 3.2433 3.3022 3.3874

Pattern 3, reversed: 24 cycles, energy −519.0873 eV, root mean square force 0.576 eV/Å.

```
 spin component 1
 k-point     2 :       0.3333    0.0000   -0.5000
  band No.  band energies     occupation
    231      -0.3611      1.00000
    232      -0.3359      1.00000
    233      -0.3140      1.00000
    234      -0.2807      1.00000
    235      -0.2232      1.00000
    236      -0.1538      1.00000
    237       2.6490      0.00000
    238       2.7029      0.00000
    239       2.7968      0.00000
    240       2.8242      0.00000
    241       2.8616      0.00000
    242       2.9309      0.00000
 spin component 1
 k-point     3 :       0.3333   -0.5000    0.0000
  band No.  band energies     occupation
    231      -0.3783      1.00000
    232      -0.3461      1.00000
    233      -0.3131      1.00000
    234      -0.2879      1.00000
    235      -0.2167      1.00000
    236      -0.1349      1.00000
    237       2.6441      0.00000
    238       2.7030      0.00000
    239       2.7730      0.00000
    240       2.8035      0.00000
    241       2.9085      0.00000
    242       2.9440      0.00000
```
The first 16 conduction levels, from the gap outwards: 2.6441 2.7030 2.7730 2.8035 2.9085 2.9440 2.9661 3.0036 3.0365 3.0536 3.0704 3.1088 3.1458 3.1612 3.1952 3.2196

| Pattern | Separation, forward (eV) | Reversed (eV) | Their mean (eV) | Less that at rest (meV) | Valence edge's shift (meV) | Conduction edge's shift (meV) |
| --- | --- | --- | --- | --- | --- | --- |
| 1 | 2.9015 | 2.9227 | 2.9121 | −432.5 | +129.6 | −302.9 |
| 2 | 2.7431 | 2.8028 | 2.7730 | −571.6 | +167.8 | −403.8 |
| 3 | 2.8088 | 2.9501 | 2.8794 | −465.2 | +121.3 | −343.9 |

The mean shift of the gap is −489.8 meV, with a standard error of 42.0 meV over the 3 patterns.

### Wider groups of levels

Displacements also make the edge's levels repel those a little further out. That narrows the gap in the real crystal too, but a supercell holds only a few of those levels, and one that happens to lie close can push far too hard. In a flat band the outermost level is also just that of the site which the displacements favour most. The mean of a wider group, cut off at the widest spacing between 0.15 and 0.35 eV from the edge, has none of these effects among its own levels, real or not, though it keeps those with deeper ones, and may take in other bands that move differently. Its difference from the edge's own shift is counted as an error. In the main supercell the wide groups have 5 and 16 of the valence and conduction levels, whose means lie 3.4702 eV apart at rest.

| Supercell | T (K) | Pattern | Separation, forward (eV) | Reversed (eV) | Their mean less that at rest (meV) |
| --- | --- | --- | --- | --- | --- |
| Main | 0 | 1 | 3.3975 | 3.4305 | −56.2 |
| Main | 0 | 2 | 3.4265 | 3.3626 | −75.7 |
| Main | 0 | 3 | 3.4314 | 3.4012 | −53.9 |
| Main | 150 | 1 | 3.3466 | 3.3752 | −109.3 |
| Main | 150 | 2 | 3.3408 | 3.2974 | −151.1 |
| Main | 150 | 3 | 3.3461 | 3.3571 | −118.6 |
| Main | 300 | 1 | 3.2300 | 3.2496 | −230.4 |
| Main | 300 | 2 | 3.1893 | 3.1641 | −293.5 |
| Main | 300 | 3 | 3.2065 | 3.2451 | −244.4 |

### The amplitudes against DFT's forces

The displaced supercells also test the amplitudes. DFT's forces F do the work W = −F·u against the displacements u, which for harmonic motion is twice the energy E above rest. So 2E − W/2 is the quadratic part of DFT's energy, which should equal the potential's harmonic energy, and W/2 − E is the quartic part.

| T (K) | Pattern | Potential's harmonic energy (eV) | E, mean of the pair (eV) | W, mean of the pair (eV) | Quadratic part (eV) | Quartic part (eV) |
| --- | --- | --- | --- | --- | --- | --- |
| 0 | 1 | 0.882 | 1.071 | 2.150 | 1.067 | 0.004 |
| 0 | 2 | 0.882 | 1.223 | 2.462 | 1.215 | 0.008 |
| 0 | 3 | 0.882 | 0.942 | 1.885 | 0.942 | 0.000 |
| 150 | 1 | 1.310 | 1.763 | 3.725 | 1.663 | 0.100 |
| 150 | 2 | 1.310 | 2.134 | 4.553 | 1.991 | 0.143 |
| 150 | 3 | 1.310 | 1.639 | 3.575 | 1.491 | 0.148 |
| 300 | 1 | 2.154 | 3.206 | 7.223 | 2.801 | 0.405 |
| 300 | 2 | 2.154 | 3.968 | 9.053 | 3.410 | 0.558 |
| 300 | 3 | 2.154 | 3.113 | 7.393 | 2.529 | 0.584 |

The mean work over twice the potential's mean harmonic energy is r = 1.227 at 0 K, r = 1.508 at 150 K and r = 1.831 at 300 K. A ratio above 1, from either part, means that DFT's own amplitudes would be smaller. Their squares, and with them the shift, go as 1/√r at 0 K and nearer to 1/r when warm.

### Along molecular dynamics at 300 K

Harmonic displacements can strain bonds that real motion would keep, both because they run in straight lines and because the potential's modes are laid on DFT's positions, which aren't quite its own. As a check, the main supercell was also run by classical Langevin dynamics in PET-MAD at the static lattice, in steps of 3 fs. Every atom was given a mass of 30 u, which leaves classical averages over positions unchanged. This has the potential's full anharmonicity, and no zero-point motion. The shifts are measured from the potential's own structure at rest, which cancels part of its error in the structure. In DFT that structure lies +5.411 eV from the one used above, with a root mean square force of 1.089 eV/Å, and its levels were:

```
 spin component 1
 k-point     2 :       0.3333    0.0000   -0.5000
  band No.  band energies     occupation
    231      -0.2188      1.00000
    232      -0.2096      1.00000
    233      -0.1750      1.00000
    234      -0.1456      1.00000
    235      -0.0522      1.00000
    236      -0.0024      1.00000
    237       2.3913      0.00000
    238       2.4618      0.00000
    239       2.4799      0.00000
    240       2.5876      0.00000
    241       2.8614      0.00000
    242       2.8796      0.00000
```
The first 16 conduction levels, from the gap outwards: 2.3913 2.4618 2.4799 2.5876 2.8614 2.8796 2.9509 2.9801 3.2052 3.2594 3.2651 3.3494 3.3954 3.4622 3.4693 3.4769

Its gap is 2.3937 eV, −920.7 meV from that of DFT's structure. As above, the valence edge is the mean of 3 and the conduction edge of 4 of its levels, and their separation is 2.4802 − (−0.0667) = 2.5469 eV.

Snapshot 1, at 3 ps:

```
 spin component 1
 k-point     2 :       0.3333    0.0000   -0.5000
  band No.  band energies     occupation
    231      -0.1924      1.00000
    232      -0.1685      1.00000
    233      -0.1435      1.00000
    234      -0.0469      1.00000
    235      -0.0078      1.00000
    236       0.0793      1.00000
    237       2.0586      0.00000
    238       2.3477      0.00000
    239       2.4785      0.00000
    240       2.5193      0.00000
    241       2.5854      0.00000
    242       2.7082      0.00000
```
The first 16 conduction levels, from the gap outwards: 2.0586 2.3477 2.4785 2.5193 2.5854 2.7082 2.7988 2.9635 3.0612 3.1440 3.2893 3.3111 3.3503 3.4027 3.4372 3.4681

Snapshot 2, at 4.2 ps:

```
 spin component 1
 k-point     2 :       0.3333    0.0000   -0.5000
  band No.  band energies     occupation
    231      -0.1208      1.00000
    232      -0.0999      1.00000
    233      -0.0786      1.00000
    234      -0.0097      1.00000
    235       0.0083      1.00000
    236       0.0355      1.00000
    237       2.3280      0.00000
    238       2.4032      0.00000
    239       2.5142      0.00000
    240       2.7626      0.00000
    241       2.7838      0.00000
    242       2.8063      0.00000
```
The first 16 conduction levels, from the gap outwards: 2.3280 2.4032 2.5142 2.7626 2.7838 2.8063 2.8766 2.9165 3.1006 3.1752 3.2166 3.2784 3.3265 3.4076 3.4459 3.4637

Snapshot 3, at 5.4 ps:

```
 spin component 1
 k-point     2 :       0.3333    0.0000   -0.5000
  band No.  band energies     occupation
    231      -0.2251      1.00000
    232      -0.2203      1.00000
    233      -0.1410      1.00000
    234      -0.1252      1.00000
    235      -0.0764      1.00000
    236      -0.0025      1.00000
    237       2.1576      0.00000
    238       2.2399      0.00000
    239       2.5421      0.00000
    240       2.5896      0.00000
    241       2.6892      0.00000
    242       2.7438      0.00000
```
The first 16 conduction levels, from the gap outwards: 2.1576 2.2399 2.5421 2.5896 2.6892 2.7438 2.8936 2.9775 3.0662 3.1413 3.2052 3.2668 3.2968 3.3484 3.3580 3.3975

Snapshot 4, at 6.6 ps:

```
 spin component 1
 k-point     2 :       0.3333    0.0000   -0.5000
  band No.  band energies     occupation
    231      -0.2570      1.00000
    232      -0.2257      1.00000
    233      -0.1655      1.00000
    234      -0.0964      1.00000
    235      -0.0524      1.00000
    236       0.0800      1.00000
    237       2.1880      0.00000
    238       2.3623      0.00000
    239       2.5297      0.00000
    240       2.5955      0.00000
    241       2.7227      0.00000
    242       2.7974      0.00000
```
The first 16 conduction levels, from the gap outwards: 2.1880 2.3623 2.5297 2.5955 2.7227 2.7974 2.8961 2.9333 3.1127 3.1515 3.1816 3.2359 3.2781 3.3194 3.3715 3.4280

Snapshot 5, at 7.8 ps:

```
 spin component 1
 k-point     2 :       0.3333    0.0000   -0.5000
  band No.  band energies     occupation
    231      -0.1908      1.00000
    232      -0.1286      1.00000
    233      -0.0786      1.00000
    234      -0.0501      1.00000
    235       0.0208      1.00000
    236       0.1484      1.00000
    237       2.1425      0.00000
    238       2.2551      0.00000
    239       2.5416      0.00000
    240       2.5961      0.00000
    241       2.6803      0.00000
    242       2.7530      0.00000
```
The first 16 conduction levels, from the gap outwards: 2.1425 2.2551 2.5416 2.5961 2.6803 2.7530 2.8852 2.9349 3.0251 3.0863 3.1113 3.1638 3.2063 3.3146 3.3844 3.4386

Snapshot 6, at 9 ps:

```
 spin component 1
 k-point     2 :       0.3333    0.0000   -0.5000
  band No.  band energies     occupation
    231      -0.1480      1.00000
    232      -0.0922      1.00000
    233       0.0017      1.00000
    234       0.0250      1.00000
    235       0.0818      1.00000
    236       0.1135      1.00000
    237       2.2497      0.00000
    238       2.3221      0.00000
    239       2.4872      0.00000
    240       2.7703      0.00000
    241       2.8535      0.00000
    242       2.9131      0.00000
```
The first 16 conduction levels, from the gap outwards: 2.2497 2.3221 2.4872 2.7703 2.8535 2.9131 2.9774 3.0795 3.1344 3.1604 3.2654 3.3289 3.3786 3.4333 3.4714 3.5463

Snapshot 7, at 10.2 ps:

```
 spin component 1
 k-point     2 :       0.3333    0.0000   -0.5000
  band No.  band energies     occupation
    231      -0.1258      1.00000
    232      -0.0986      1.00000
    233      -0.0777      1.00000
    234      -0.0297      1.00000
    235       0.0458      1.00000
    236       0.1150      1.00000
    237       1.8405      0.00000
    238       2.0611      0.00000
    239       2.3503      0.00000
    240       2.5396      0.00000
    241       2.6550      0.00000
    242       2.7279      0.00000
```
The first 16 conduction levels, from the gap outwards: 1.8405 2.0611 2.3503 2.5396 2.6550 2.7279 2.8629 2.8811 2.9940 3.1083 3.1662 3.2416 3.2862 3.3336 3.4157 3.4770

Snapshot 8, at 11.4 ps:

```
 spin component 1
 k-point     2 :       0.3333    0.0000   -0.5000
  band No.  band energies     occupation
    231      -0.1673      1.00000
    232      -0.1048      1.00000
    233      -0.0720      1.00000
    234      -0.0243      1.00000
    235       0.0276      1.00000
    236       0.1167      1.00000
    237       2.0647      0.00000
    238       2.1975      0.00000
    239       2.2293      0.00000
    240       2.6197      0.00000
    241       2.7125      0.00000
    242       2.7557      0.00000
```
The first 16 conduction levels, from the gap outwards: 2.0647 2.1975 2.2293 2.6197 2.7125 2.7557 2.8939 2.9167 2.9445 3.1149 3.1557 3.2061 3.2909 3.3197 3.4160 3.5573

| Snapshot | Potential's energy above rest (eV) | DFT's (eV) | Valence edge (eV) | Conduction edge (eV) | Shift of their separation (meV) | The same by the wide groups (meV) |
| --- | --- | --- | --- | --- | --- | --- |
| 1 | 1.350 | 1.638 | 0.0082 | 2.3510 | −204.1 | −156.5 |
| 2 | 1.762 | 1.916 | 0.0114 | 2.5020 | −56.3 | −129.9 |
| 3 | 2.313 | 1.193 | −0.0680 | 2.3823 | −96.6 | −101.5 |
| 4 | 1.475 | 1.118 | −0.0229 | 2.4189 | −105.1 | −110.7 |
| 5 | 2.018 | 1.414 | 0.0397 | 2.3838 | −202.8 | −221.6 |
| 6 | 1.960 | 2.951 | 0.0734 | 2.4573 | −163.0 | −149.4 |
| 7 | 1.862 | 4.543 | 0.0437 | 2.1979 | −392.7 | −266.3 |
| 8 | 1.599 | 2.597 | 0.0400 | 2.2778 | −309.1 | −235.6 |

The mean shift is −191.2 meV, with a standard error of 40.1 meV over the 8 snapshots. The wide groups, of 5 and 16 levels, give −171.4 meV, and that difference, the standard error and the difference between the two gaps at rest make an error bar of 921.8 meV in quadrature. DFT's mean energy above rest is 1.21 times the potential's. In the snapshots the root mean square displacements along one axis are 26.2 pm for Cl, 12.1 pm for Cr and 26.6 pm for Sn, and the farthest that any atom lies from its site is 2.14 Å.

### Polar waves longer than the supercell

A periodic supercell holds no wave longer than itself, and so misses the long-range field of those longitudinal optical phonons, which binds a free electron and a free hole. That part is added by Fröhlich's model, to lowest order, over a sphere of wave vectors with the volume of the supercell's zone. Its radius is q = (6π²/1441)^(1/3) = 0.3451 Å⁻¹. A phonon of energy ħω and strength s moves an edge of mass m into the gap by s (e²k/π) [(n + 1) arctan(q/k) + (n/2) ln|(q − k)/(q + k)|], where k = √(2mω/ħ), n is its Bose occupation and e² = 14.400 eV Å. The second term, for absorption, works against the first, so this part need not grow on warming. Its singularity at q = k is rounded off over a tenth of k.

The phonons and strengths are the poles of the inverse of the direction-averaged permittivity, from this structure's Born charges, modes at Γ and electronic permittivity, ε∞ = 2.969. Those three are taken from the calculation of the permittivity and Born charges, by perturbation theory and finite displacements. The strengths add up to 0.0838, which is 1/ε∞ less the inverse of the static permittivity. The bands' curvatures are second differences of VASP's r²SCAN levels in the relaxed structure, at each edge and 0.05 Å⁻¹ to either side of it:

| Inverse mass (1/mₑ) | Along x | Along y | Along z |
| --- | --- | --- | --- |
| Holes | 0.031 | 0.220 | 0.451 |
| Electrons | −0.042 | 0.126 | −0.115 |

The masses are the inverses of these, and are capped at 50 electron masses. An inverse mass under 0.1 means that the level moves by under 1 meV over that step, or the wrong way, so it shows little more than that the band is flat there. The formula is averaged over 400 directions d, along each of which the inverse mass is the sum of d²/m over x, y and z. Those masses are from a run without a U that started from parallel spins, and the permittivity has its own calculation's spin order and U, so they need not be of the supercell's electronic state.

| Phonon (meV) | Strength s | Hole at 0 K (meV) | Electron at 0 K (meV) | Hole at 150 K (meV) | Electron at 150 K (meV) | Hole at 300 K (meV) | Electron at 300 K (meV) |
| --- | --- | --- | --- | --- | --- | --- | --- |
| 1.58 | 0.0002 | 0.1 | 0.1 | 0.4 | 0.6 | 0.8 | 1.2 |
| 2.33 | 0.0004 | 0.1 | 0.2 | 0.7 | 1.1 | 1.4 | 2.0 |
| 2.43 | 0.0001 | 0.0 | 0.1 | 0.2 | 0.3 | 0.4 | 0.6 |
| 3.91 | 0.0001 | 0.1 | 0.1 | 0.2 | 0.2 | 0.3 | 0.4 |
| 4.13 | 0.0001 | 0.1 | 0.1 | 0.2 | 0.3 | 0.4 | 0.5 |
| 5.44 | 0.0002 | 0.1 | 0.2 | 0.3 | 0.3 | 0.5 | 0.5 |
| 5.82 | 0.0001 | 0.1 | 0.1 | 0.2 | 0.2 | 0.3 | 0.3 |
| 6.64 | 0.0002 | 0.1 | 0.2 | 0.3 | 0.3 | 0.5 | 0.4 |
| 12.33 | 0.0003 | 0.2 | 0.3 | 0.3 | 0.3 | 0.4 | 0.2 |
| 13.93 | 0.0012 | 0.9 | 1.3 | 1.1 | 1.1 | 1.5 | 0.8 |
| 14.32 | 0.0007 | 0.5 | 0.8 | 0.7 | 0.7 | 0.9 | 0.5 |
| 14.47 | 0.0040 | 3.0 | 4.5 | 3.8 | 3.9 | 5.1 | 2.8 |
| 15.22 | 0.0081 | 6.2 | 9.3 | 7.6 | 8.1 | 10.1 | 5.9 |
| 15.50 | 0.0007 | 0.5 | 0.8 | 0.7 | 0.7 | 0.9 | 0.5 |
| 15.85 | 0.0010 | 0.8 | 1.2 | 1.0 | 1.0 | 1.3 | 0.8 |
| 20.82 | 0.0003 | 0.2 | 0.3 | 0.3 | 0.3 | 0.3 | 0.2 |
| 20.97 | 0.0003 | 0.2 | 0.4 | 0.3 | 0.3 | 0.3 | 0.3 |
| 31.68 | 0.0001 | 0.1 | 0.2 | 0.1 | 0.2 | 0.1 | 0.1 |
| 31.83 | 0.0022 | 2.1 | 2.9 | 2.2 | 2.8 | 2.3 | 2.4 |
| 32.29 | 0.0001 | 0.1 | 0.1 | 0.1 | 0.1 | 0.1 | 0.1 |
| 41.72 | 0.0002 | 0.3 | 0.3 | 0.3 | 0.3 | 0.3 | 0.3 |
| 42.22 | 0.0020 | 2.0 | 2.7 | 2.0 | 2.6 | 2.1 | 2.4 |
| 42.75 | 0.0293 | 30.5 | 39.9 | 30.5 | 39.2 | 30.8 | 35.9 |
| 44.37 | 0.0003 | 0.3 | 0.4 | 0.3 | 0.4 | 0.3 | 0.4 |
| 44.67 | 0.0002 | 0.2 | 0.2 | 0.2 | 0.2 | 0.2 | 0.2 |
| 45.41 | 0.0002 | 0.2 | 0.3 | 0.2 | 0.3 | 0.2 | 0.3 |
| 45.90 | 0.0001 | 0.1 | 0.2 | 0.1 | 0.2 | 0.1 | 0.1 |
| 47.63 | 0.0002 | 0.2 | 0.2 | 0.2 | 0.2 | 0.2 | 0.2 |
| 47.99 | 0.0001 | 0.1 | 0.2 | 0.1 | 0.2 | 0.1 | 0.2 |
| 48.34 | 0.0003 | 0.3 | 0.4 | 0.3 | 0.4 | 0.3 | 0.4 |
| 48.66 | 0.0002 | 0.2 | 0.2 | 0.2 | 0.2 | 0.2 | 0.2 |
| 49.11 | 0.0024 | 2.6 | 3.3 | 2.6 | 3.3 | 2.6 | 3.1 |
| 49.53 | 0.0191 | 20.6 | 26.4 | 20.6 | 26.2 | 20.4 | 24.6 |
| 50.46 | 0.0088 | 9.6 | 12.3 | 9.6 | 12.2 | 9.5 | 11.5 |
| Sum | 0.0838 | 82.8 | 110.4 | 87.6 | 108.9 | 95.2 | 100.2 |

Both edges move into the gap, so its shift is minus their sum. A band isn't parabolic over the whole sphere, so the sum is repeated with every mass halved and doubled, and the larger change is its error bar.

| T (K) | Shift of the gap (meV) | With the masses halved | Doubled | Error bar |
| --- | --- | --- | --- | --- |
| 0 | −193.2 | −166.5 | −216.2 | 26.7 |
| 150 | −196.5 | −173.9 | −215.4 | 22.6 |
| 300 | −195.5 | −183.5 | −205.4 | 12.0 |

Fröhlich's coupling constant, the sum of s e²k/2ħω averaged over directions, is 4.04 for holes and 8.36 for electrons with these masses. The carriers' calculation uses its own bands' thermally averaged masses and one effective phonon, so its constants differ.

### Thermal expansion

The supercells keep the static lattice. In the calculation of compression and biaxial strain, VASP's relaxations under pressure changed this polymorph's gap by dE/d ln V = 0.37 eV. The calculation of thermal expansion and heat capacity works to first order in the phonons' Grüneisen tensors, in the structure search's learned potential, which isn't PET-MAD. It gave the volume's expansion coefficient, in 10⁻⁶/K, as 102.3 at 100 K, 113.5 at 200 K and 117.1 at 300 K. That is joined by straight lines from zero at 0 K and integrated. This leaves out the expansion by zero-point motion, and takes the cell to swell in the shape in which it shrinks under pressure.

| T (K) | ΔV/V | Shift of the gap (meV) |
| --- | --- | --- |
| 150 | 0.01037 | 0.37 eV × 0.01037 = +3.9 |
| 300 | 0.02743 | 0.37 eV × 0.02743 = +10.2 |

### Error bars and the sum

The sampling error is the standard error over the patterns. The error from the choice of levels is the difference from the wide groups' mean shifts, of −61.9 meV at 0 K, −126.3 meV at 150 K and −256.1 meV at 300 K. The error from the amplitudes is the shift times |1/√r − 1| at 0 K, and times |1/r − 1| above.

| T (K) | Sampling (meV) | Choice of levels (meV) | Supercell's size, by the wider groups (meV) | Amplitudes (meV) | In quadrature (meV) | DFT's restoring work over the harmonic one |
| --- | --- | --- | --- | --- | --- | --- |
| 0 | 7.4 | 154.5 | not tested | 21.1 | 156.1 | 1.23 |
| 150 | 16.9 | 175.0 | not tested | 101.5 | 203.0 | 1.51 |
| 300 | 42.0 | 233.7 | not tested | 222.4 | 325.3 | 1.83 |

The parts add up as follows, and their bars in quadrature.

| T (K) | In the supercell (meV) | By longer polar waves (meV) | By expansion (meV) | In all (meV) |
| --- | --- | --- | --- | --- |
| 0 | −216 ± 156 | −193 ± 27 | 0 | −409 ± 158 |
| 150, with strained bonds | −301 ± 203 | −197 ± 23 | +4 | −494 ± 204 |
| 300, with strained bonds | −490 ± 325 | −195 ± 12 | +10 | −675 ± 325 |
| 300, by classical dynamics | −191 ± 922 | −195 ± 12 | +10 | −376 ± 922 |

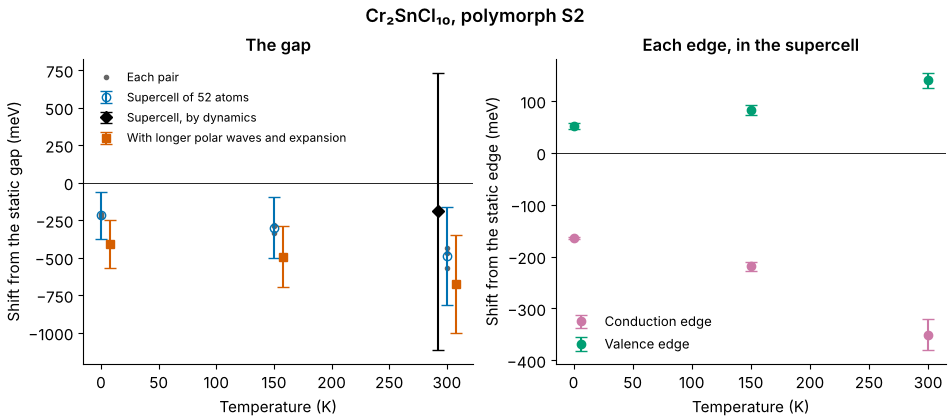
The gap's shift from its value with the atoms at rest, with its error bars (left), and each edge's shift in the main supercell, with its standard error (right). Points of one temperature are set a little apart. The diamond is measured from the potential's own structure at rest. The harmonic points at 150 and 300 K have strained bonds.

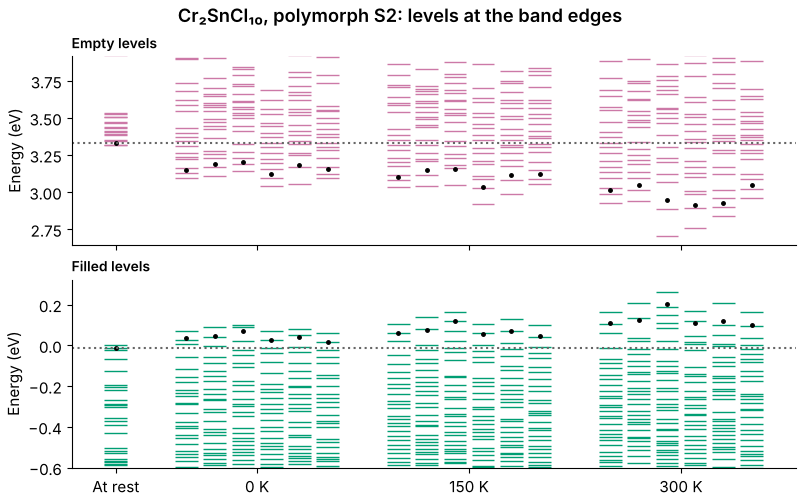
The levels at each band edge's wave vector in the main supercell, at rest and in each displaced arrangement that is used, measured from the highest filled level at rest. Black dots are the means that stand for the edges, and the dotted lines are those at rest.

### Limits

No bar covers the functional's error in the coupling, or the error of the expansion's part. Self-trapping, spin disorder and spin–orbit coupling are left out. Each edge is followed at one wave vector and in one spin, and another may pass it.

The conduction edge lies among many close levels, so its outermost ones pick out whichever sites the displacements favour. Reversal doesn't cancel that, and it grows with the supercell. Its wider group moves by −19, −55 and −130 meV, which that edge's standard errors don't cover, and the error from the choice of levels is one-sided, towards a smaller shift.

The phonons are those of the potential's own structure, whose atoms lie up to 0.31 Å from DFT's.

At 150 and 300 K DFT's restoring work is over 1.25 times the harmonic one. The amplitudes' error is then one-sided, towards a smaller shift. Rows where it is over 1.5 times are marked as strained. At 300 K the most shortened contact, Cl–Cl, closes from 3.88 to 2.92 Å.

The row by dynamics has 8 snapshots of the potential's anharmonic motion, in which DFT's energy above rest is 1.21 times the potential's and atoms lie up to 2.14 Å from their sites. It is measured from the potential's own structure, whose gap is 2.394 eV and on which DFT's root mean square force is 1.09 eV/Å, so its edges need not be the same states. Its bar covers that gap's difference from DFT's structure's, sampling and the choice of levels. It lacks the supercell's zero-point motion, so it can't be set against the row at 0 K.

Fröhlich's coupling constant is 4.0 for holes and 8.4 for electrons, from the masses at the very edges and summed over all polar phonons (thermally averaged masses and one effective phonon, as used for mobility, give other values). The longer polar waves are taken only to lowest order, which no bar covers.

The longer polar waves' part is for a free electron and a free hole, and would be smaller for a bound pair. Its bar is from halving and doubling the masses. They come from a run without a U that started from parallel spins, so this state's own may lie outside that range.

The expansion by zero-point motion is left out.

Harmonic motion would pass 25 pm at 600 K, so no harmonic displacements were made above 300 K.

The harmonic row at 300 K has strained bonds and the one by dynamics has its limits above, so neither is preferred, and their difference is a further measure of the error.

### Wall time and hardware

Phonons by finite displacements in PET-MAD, supercells of 52 atoms: 65 s of wall time on 16 virtual x86-64 CPUs (AMD EPYC), loading included
Molecular dynamics in PET-MAD, 52 atoms, 3800 steps: 407 s of wall time on 16 virtual x86-64 CPUs (AMD EPYC), loading included

## Molecular dynamics of Cr2SnCl10, polymorph S2

Classical molecular dynamics in a learned interatomic potential, by velocity Verlet with stochastic rescaling of the velocities and of the cell, which sample the constant-temperature, constant-pressure ensemble. It asks whether the structure survives heat, where it melts, and how its atoms move. The nuclei are classical, which overstates the heat capacity and the expansion of light or stiffly bound atoms near room temperature, and understates their motion. The potential has no explicit electrons or spins. The runs last tens of picoseconds in small boxes, so surviving them shows that nothing happens quickly, and says nothing of slow decomposition.

### The box

Relaxed again in the learned potential, the cell has 52 atoms, with a = 10.232, b = 11.857 and c = 13.160 Å, α = 102.7°, β = 112.9° and γ = 90.0°. Its volume is 27.464 Å³ per atom, 0.9% less than in r²SCAN+rVV10. This is the smallest cell with its shortest edges, and all directions below refer to it.

| Atom | Element | x | y | z |
| --- | --- | --- | --- | --- |
| 1 | Cl | 0.4438 | 0.6495 | 0.8856 |
| 2 | Cl | 0.0563 | 0.1009 | 0.1137 |
| 3 | Cl | 0.5562 | 0.3505 | 0.1144 |
| 4 | Cl | 0.9437 | 0.8991 | 0.8863 |
| 5 | Cl | 0.9384 | 0.4217 | 0.5951 |
| 6 | Cl | 0.4802 | 0.3616 | 0.3879 |
| 7 | Cl | 0.6567 | 0.9217 | 0.5951 |
| 8 | Cl | 0.9833 | 0.7486 | 0.6447 |
| 9 | Cl | 0.0616 | 0.5783 | 0.4049 |
| 10 | Cl | 0.6614 | 0.2486 | 0.6447 |
| 11 | Cl | 0.3157 | 0.3941 | 0.6242 |
| 12 | Cl | 0.9077 | 0.8616 | 0.3879 |
| 13 | Cl | 0.2702 | 0.8858 | 0.8890 |
| 14 | Cl | 0.3801 | 0.1169 | 0.1146 |
| 15 | Cl | 0.7298 | 0.1142 | 0.1110 |
| 16 | Cl | 0.6199 | 0.8831 | 0.8854 |
| 17 | Cl | 0.7683 | 0.6334 | 0.8874 |
| 18 | Cl | 0.8797 | 0.3660 | 0.1139 |
| 19 | Cl | 0.2317 | 0.3666 | 0.1126 |
| 20 | Cl | 0.1203 | 0.6340 | 0.8861 |
| 21 | Cl | 0.4418 | 0.1495 | 0.8856 |
| 22 | Cl | 0.0574 | 0.6009 | 0.1137 |
| 23 | Cl | 0.5582 | 0.8505 | 0.1144 |
| 24 | Cl | 0.9426 | 0.3991 | 0.8863 |
| 25 | Cl | 0.6843 | 0.6059 | 0.3758 |
| 26 | Cl | 0.3386 | 0.7514 | 0.3553 |
| 27 | Cl | 0.3433 | 0.0783 | 0.4049 |
| 28 | Cl | 0.0923 | 0.1384 | 0.6121 |
| 29 | Cl | 0.6915 | 0.1059 | 0.3758 |
| 30 | Cl | 0.3085 | 0.8941 | 0.6242 |
| 31 | Cl | 0.5198 | 0.6384 | 0.6121 |
| 32 | Cl | 0.0167 | 0.2514 | 0.3553 |
| 33 | Cl | 0.2656 | 0.3831 | 0.8854 |
| 34 | Cl | 0.3813 | 0.6142 | 0.1110 |
| 35 | Cl | 0.7344 | 0.6169 | 0.1146 |
| 36 | Cl | 0.6187 | 0.3858 | 0.8890 |
| 37 | Cl | 0.7657 | 0.1340 | 0.8861 |
| 38 | Cl | 0.8809 | 0.8666 | 0.1126 |
| 39 | Cl | 0.2343 | 0.8660 | 0.1139 |
| 40 | Cl | 0.1191 | 0.1334 | 0.8874 |
| 41 | Cr | 0.1670 | 0.9999 | 0.0008 |
| 42 | Cr | 0.3325 | 0.2500 | 0.0000 |
| 43 | Cr | 0.8338 | 0.4999 | 0.0008 |
| 44 | Cr | 0.6675 | 0.7500 | 1.0000 |
| 45 | Cr | 0.1662 | 0.5001 | 0.9992 |
| 46 | Cr | 0.3343 | 0.7500 | 0.0000 |
| 47 | Cr | 0.8330 | 0.0001 | 0.9992 |
| 48 | Cr | 0.6657 | 0.2500 | 0.0000 |
| 49 | Sn | 0.5436 | 0.1984 | 0.4525 |
| 50 | Sn | 0.9089 | 0.6984 | 0.4525 |
| 51 | Sn | 0.4564 | 0.8016 | 0.5475 |
| 52 | Sn | 0.0911 | 0.3016 | 0.5475 |

It was repeated 2×2×2 times, which gives 416 atoms and a box 18.8 Å wide at its narrowest. The time step was 3 fs, set by the lightest atom.

### Heating until it flows

Three independent runs began at 100 K and were heated at 20 K/ps at zero pressure, with the cell free to change size and shape. The first run's table has every element. Each row is a mean over 2 ps. An element's order is the projection of its 20 strongest Bragg amplitudes on those of the crystal at rest, Re Σ F(hkl) F₀(hkl)* / Σ |F₀(hkl)|². Vibration lowers it gently, and melting takes it to 0. Its move is the mean squared shift, in Å², of its atoms' mean positions since two rows before. The order counts as lost from where its mean over the atoms stays under 0.25, which sliding layers or turning groups can bring about too. The box flows from where every element's move stays over 1.5 Å².

| T (K) | Enthalpy (meV/atom) | V (Å³/atom) | Cl order | Cr order | Sn order | Mean order | Cl move | Cr move | Sn move |
| --- | --- | --- | --- | --- | --- | --- | --- | --- | --- |
| 120 | 0.0 | 27.821 | 0.93 | 0.99 | 0.97 | 0.94 | 0.00 | 0.00 | 0.00 |
| 160 | 9.8 | 27.880 | 0.91 | 0.98 | 0.95 | 0.92 | 0.01 | 0.00 | 0.02 |
| 199 | 21.2 | 27.943 | 0.88 | 0.98 | 0.94 | 0.90 | 0.02 | 0.01 | 0.02 |
| 239 | 31.8 | 28.084 | 0.84 | 0.97 | 0.91 | 0.87 | 0.04 | 0.02 | 0.05 |
| 279 | 40.8 | 28.309 | 0.83 | 0.97 | 0.91 | 0.86 | 0.04 | 0.00 | 0.05 |
| 319 | 55.5 | 28.581 | 0.81 | 0.96 | 0.88 | 0.84 | 0.05 | 0.00 | 0.08 |
| 358 | 65.9 | 28.761 | 0.76 | 0.94 | 0.83 | 0.79 | 0.14 | 0.03 | 0.14 |
| 398 | 70.2 | 28.712 | 0.73 | 0.92 | 0.83 | 0.77 | 0.14 | 0.02 | 0.21 |
| 438 | 84.1 | 29.159 | 0.71 | 0.93 | 0.77 | 0.75 | 0.32 | 0.01 | 0.47 |
| 478 | 96.6 | 29.273 | 0.70 | 0.93 | 0.67 | 0.73 | 0.75 | 0.10 | 0.80 |
| 518 | 111.4 | 29.675 | 0.58 | 0.85 | 0.43 | 0.61 | 1.40 | 0.25 | 1.50 |
| 557 | 120.2 | 29.819 | 0.37 | 0.61 | 0.25 | 0.40 | 2.98 | 0.46 | 3.74 |
| 597 | 130.8 | 29.961 | 0.00 | 0.12 | 0.26 | 0.04 | 3.90 | 2.23 | 2.60 |
| 637 | 137.1 | 30.113 | 0.10 | 0.32 | 0.19 | 0.14 | 4.73 | 3.06 | 3.51 |
| 677 | 150.2 | 30.288 | 0.00 | 0.14 | 0.12 | 0.03 | 3.64 | 0.70 | 4.32 |
| 716 | 165.6 | 30.380 | -0.05 | 0.04 | 0.11 | -0.03 | 3.74 | 0.73 | 4.65 |
| 756 | 164.1 | 30.323 | -0.08 | -0.04 | 0.10 | -0.06 | 4.23 | 0.50 | 5.51 |
| 796 | 183.3 | 30.567 | -0.04 | 0.07 | 0.12 | -0.01 | 4.18 | 1.00 | 5.22 |
| 836 | 195.2 | 30.852 | 0.20 | 0.39 | 0.12 | 0.22 | 5.48 | 0.90 | 7.24 |
| 876 | 208.6 | 31.393 | 0.21 | 0.36 | 0.05 | 0.22 | 5.85 | 1.57 | 7.58 |
| 915 | 216.5 | 31.542 | 0.07 | 0.22 | 0.09 | 0.09 | 8.24 | 3.97 | 9.61 |
| 955 | 230.7 | 31.433 | 0.22 | 0.44 | 0.13 | 0.25 | 9.70 | 4.77 | 10.78 |
| 995 | 236.1 | 31.592 | 0.20 | 0.40 | 0.14 | 0.22 | 9.46 | 5.53 | 9.25 |
| 1035 | 244.3 | 31.993 | 0.03 | 0.11 | 0.12 | 0.05 | 7.40 | 4.29 | 7.21 |
| 1074 | 257.8 | 31.982 | -0.02 | -0.04 | 0.12 | -0.01 | 10.23 | 7.11 | 9.97 |
| 1114 | 272.2 | 32.320 | 0.16 | 0.40 | 0.11 | 0.19 | 10.52 | 5.36 | 12.79 |
| 1154 | 285.2 | 32.715 | 0.04 | 0.14 | 0.15 | 0.06 | 12.03 | 10.28 | 8.91 |
| 1194 | 295.8 | 33.283 | 0.04 | 0.16 | 0.15 | 0.07 | 18.14 | 18.45 | 11.49 |
| 1234 | 300.1 | 33.768 | 0.05 | 0.15 | 0.11 | 0.07 | 16.49 | 12.38 | 16.57 |
| 1273 | 308.0 | 33.869 | -0.04 | 0.04 | 0.06 | -0.02 | 14.95 | 5.31 | 22.73 |
| 1313 | 337.7 | 34.201 | 0.05 | 0.27 | 0.05 | 0.08 | 10.49 | 1.57 | 17.70 |
| 1353 | 348.2 | 34.534 | 0.10 | 0.29 | 0.10 | 0.13 | 10.71 | 1.64 | 18.40 |
| 1393 | 353.7 | 34.923 | 0.08 | 0.25 | 0.09 | 0.11 | 13.94 | 1.12 | 27.23 |
| 1433 | 361.1 | 35.304 | -0.04 | -0.11 | 0.06 | -0.04 | 13.81 | 0.47 | 26.95 |
| 1472 | 356.2 | 36.192 | -0.04 | -0.11 | 0.06 | -0.04 | 9.84 | 1.69 | 16.10 |
| 1512 | 371.4 | 37.066 | -0.02 | -0.05 | 0.08 | -0.02 | 8.91 | 1.55 | 14.75 |
| 1552 | 397.1 | 36.833 | -0.03 | -0.16 | 0.01 | -0.05 | 10.56 | 0.80 | 18.86 |
| 1592 | 410.5 | 37.325 | -0.05 | -0.06 | 0.05 | -0.04 | 12.51 | 1.06 | 24.77 |
| 1631 | 401.4 | 36.994 | -0.04 | 0.01 | 0.06 | -0.03 | 9.99 | 1.99 | 16.92 |
| 1671 | 425.4 | 36.388 | -0.03 | 0.06 | 0.07 | -0.01 | 10.78 | 1.35 | 19.32 |
| 1711 | 431.9 | 37.071 | 0.06 | 0.28 | 0.06 | 0.10 | 11.51 | 1.84 | 20.00 |
| 1751 | 461.1 | 38.449 | -0.05 | -0.04 | 0.08 | -0.04 | 11.37 | 0.51 | 22.10 |
| 1791 | 476.9 | 39.008 | -0.03 | 0.00 | 0.03 | -0.02 | 11.67 | 0.53 | 22.76 |
| 1830 | 464.3 | 39.558 | -0.01 | 0.11 | 0.07 | 0.02 | 12.28 | 1.10 | 23.12 |
| 1870 | 496.1 | 41.265 | -0.03 | 0.09 | 0.07 | 0.00 | 14.57 | 0.36 | 31.00 |
| 1910 | 507.0 | 42.858 | -0.02 | 0.12 | 0.04 | 0.01 | 18.31 | 1.00 | 38.77 |
| 1950 | 507.4 | 43.139 | 0.02 | 0.17 | 0.04 | 0.04 | 19.19 | 1.85 | 40.15 |
| 1989 | 544.7 | 44.398 | -0.01 | 0.08 | 0.05 | 0.01 | 25.29 | 1.91 | 55.32 |
| 2029 | 573.0 | 45.731 | 0.02 | 0.19 | 0.01 | 0.04 | 34.83 | 1.64 | 79.20 |
| 2069 | 621.4 | 47.105 | 0.03 | 0.19 | 0.03 | 0.05 | 35.25 | 7.78 | 70.49 |
| 2109 | 680.7 | 46.383 | -0.01 | 0.00 | 0.03 | -0.01 | 41.10 | 15.23 | 69.21 |

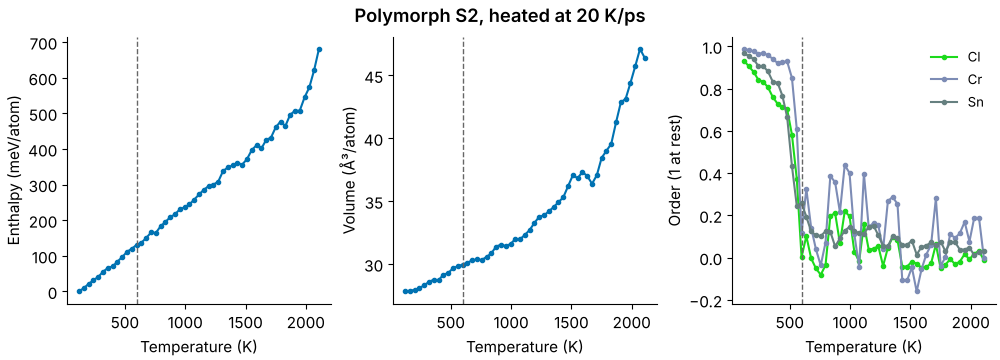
The enthalpy (from the first point), volume and each element's order as polymorph S2 is heated at 20 K/ps in the learned potential. The dashed line, at 597 K, is where the order's mean over the atoms falls under 0.25 for good.

Heated at 20 K/ps, the crystal lost its order at about 597 K, and all its atoms flowed from about 1950 K.

Another run, with the order's mean over the atoms, and the least move among the elements:

| T (K) | Enthalpy (meV/atom) | V (Å³/atom) | Mean order | Move |
| --- | --- | --- | --- | --- |
| 120 | 0.0 | 27.739 | 0.94 | 0.00 |
| 160 | 9.0 | 27.818 | 0.93 | 0.01 |
| 199 | 20.8 | 28.099 | 0.90 | 0.00 |
| 239 | 30.5 | 28.151 | 0.89 | 0.00 |
| 279 | 42.5 | 28.304 | 0.86 | 0.00 |
| 319 | 51.4 | 28.396 | 0.86 | 0.00 |
| 358 | 61.8 | 28.379 | 0.84 | 0.02 |
| 398 | 72.9 | 28.778 | 0.81 | 0.03 |
| 438 | 85.9 | 29.146 | 0.79 | 0.01 |
| 478 | 94.4 | 29.166 | 0.76 | 0.03 |
| 518 | 103.4 | 29.288 | 0.73 | 0.04 |
| 557 | 116.5 | 29.651 | 0.73 | 0.07 |
| 597 | 128.6 | 29.868 | 0.64 | 0.17 |
| 637 | 138.4 | 29.706 | 0.59 | 0.24 |
| 677 | 147.8 | 30.003 | 0.53 | 0.42 |
| 716 | 167.9 | 30.338 | 0.53 | 0.02 |
| 756 | 170.5 | 30.468 | 0.44 | 0.65 |
| 796 | 178.4 | 30.489 | 0.23 | 0.93 |
| 836 | 190.3 | 30.435 | 0.41 | 1.41 |
| 876 | 199.8 | 30.481 | 0.46 | 2.05 |
| 915 | 217.2 | 30.759 | 0.26 | 2.87 |
| 955 | 224.3 | 31.286 | 0.38 | 1.58 |
| 995 | 240.6 | 31.131 | 0.35 | 2.37 |
| 1035 | 247.4 | 31.636 | 0.13 | 2.00 |
| 1074 | 257.6 | 32.144 | 0.11 | 1.61 |
| 1114 | 275.6 | 32.480 | -0.03 | 3.90 |
| 1154 | 284.4 | 32.561 | 0.05 | 4.90 |
| 1194 | 284.9 | 32.802 | 0.08 | 5.66 |
| 1234 | 293.1 | 33.143 | 0.04 | 7.30 |
| 1273 | 312.5 | 34.313 | 0.07 | 0.63 |
| 1313 | 331.8 | 34.874 | -0.04 | 0.86 |
| 1353 | 341.5 | 34.642 | 0.10 | 3.29 |
| 1393 | 335.7 | 34.708 | 0.02 | 4.50 |
| 1433 | 359.1 | 34.869 | 0.11 | 3.48 |
| 1472 | 366.1 | 35.889 | 0.11 | 5.26 |
| 1512 | 382.4 | 36.238 | 0.08 | 5.66 |
| 1552 | 398.6 | 36.167 | 0.09 | 5.97 |
| 1592 | 417.3 | 36.939 | 0.00 | 5.02 |
| 1631 | 414.9 | 37.536 | 0.07 | 3.72 |

Another run, with the order's mean over the atoms, and the least move among the elements:

| T (K) | Enthalpy (meV/atom) | V (Å³/atom) | Mean order | Move |
| --- | --- | --- | --- | --- |
| 120 | 0.0 | 27.826 | 0.94 | 0.00 |
| 160 | 11.0 | 27.962 | 0.91 | 0.00 |
| 199 | 20.6 | 28.056 | 0.89 | 0.01 |
| 239 | 31.9 | 28.113 | 0.87 | 0.00 |
| 279 | 42.5 | 28.467 | 0.83 | 0.01 |
| 319 | 52.2 | 28.691 | 0.82 | 0.01 |
| 358 | 63.7 | 28.791 | 0.81 | 0.00 |
| 398 | 74.5 | 29.029 | 0.78 | 0.02 |
| 438 | 85.1 | 29.511 | 0.74 | 0.12 |
| 478 | 98.6 | 29.703 | 0.62 | 0.05 |
| 518 | 109.8 | 29.785 | 0.27 | 0.92 |
| 557 | 116.4 | 29.961 | 0.23 | 0.31 |
| 597 | 131.9 | 29.951 | 0.39 | 0.25 |
| 637 | 138.5 | 30.498 | 0.20 | 1.02 |
| 677 | 154.0 | 30.995 | 0.07 | 2.48 |
| 716 | 162.7 | 30.864 | 0.31 | 3.01 |
| 756 | 179.7 | 30.485 | 0.23 | 1.54 |
| 796 | 188.1 | 30.625 | 0.22 | 1.28 |
| 836 | 200.1 | 31.102 | 0.17 | 2.36 |
| 876 | 208.5 | 31.560 | -0.04 | 2.99 |
| 915 | 211.5 | 31.593 | 0.02 | 2.71 |
| 955 | 223.2 | 31.838 | 0.06 | 5.58 |
| 995 | 238.3 | 32.284 | -0.06 | 3.48 |
| 1035 | 259.4 | 32.571 | 0.04 | 0.77 |
| 1074 | 258.3 | 33.413 | 0.07 | 2.40 |
| 1114 | 266.1 | 33.915 | 0.28 | 2.79 |
| 1154 | 290.7 | 34.385 | 0.24 | 1.40 |
| 1194 | 300.1 | 34.750 | 0.17 | 1.00 |
| 1234 | 313.1 | 34.920 | 0.23 | 1.26 |
| 1273 | 322.6 | 35.248 | 0.25 | 1.86 |
| 1313 | 325.2 | 34.806 | 0.18 | 2.87 |
| 1353 | 331.2 | 35.660 | 0.12 | 3.40 |
| 1393 | 356.2 | 35.795 | 0.04 | 6.05 |
| 1433 | 354.7 | 35.906 | 0.05 | 6.27 |
| 1472 | 370.9 | 36.475 | 0.15 | 2.07 |
| 1512 | 380.6 | 37.770 | 0.18 | 0.19 |
| 1552 | 393.2 | 37.715 | 0.12 | 1.10 |
| 1592 | 398.3 | 38.590 | 0.07 | 3.02 |
| 1631 | 414.2 | 39.296 | 0.12 | 5.50 |
| 1671 | 420.6 | 39.507 | -0.01 | 9.37 |
| 1711 | 435.5 | 39.597 | -0.01 | 7.66 |
| 1751 | 454.8 | 40.335 | 0.10 | 7.60 |
| 1791 | 470.6 | 40.687 | -0.04 | 11.74 |
| 1830 | 474.3 | 41.534 | -0.01 | 9.15 |
| 1870 | 515.4 | 42.790 | 0.02 | 8.86 |
| 1910 | 536.8 | 43.749 | 0.07 | 5.17 |
| 1950 | 590.3 | 45.085 | 0.05 | 9.42 |

Read in the same way, the runs give:

| Run | Order lost (K) | Flows (K) |
| --- | --- | --- |
| 1 | 597 | 1950 |
| 2 | 1035 | 1353 |
| 3 | 1154 | 1592 |

Over 3 independent heating runs the order was lost at 929 ± 169 K. That error is the runs' scatter, and leaves out the potential's own. It is the standard error of the mean, or half the step between rows if that is larger.

The crystal was to be compared with its melt at 1230 K, but by itself it had lost most of its order at 550 K, so those runs are set aside. So there is no melting point, and the heating gives only an upper bound on where this structure survives.

### Runs at fixed temperatures

Independent runs began from the crystal at rest. Each settled for 10 ps and was measured for 20 ps at zero pressure, and then ran for 20 ps in its mean cell with a weak thermostat, so that the vibrations are undisturbed. The temperatures were chosen from the runs above. The enthalpy is measured from the crystal at rest, and errors are from five blocks.

| T set (K) | T found (K) | Enthalpy (meV/atom) | V (Å³/atom) | a (Å) | b (Å) | c (Å) | α (°) | β (°) | γ (°) |
| --- | --- | --- | --- | --- | --- | --- | --- | --- | --- |
| 300 | 300 | 79.5 ± 0.3 | 28.762 ± 0.022 | 10.320 ± 0.011 | 11.918 ± 0.018 | 13.521 ± 0.015 | 103.39 ± 0.13 | 111.76 ± 0.17 | 89.97 ± 0.06 |
| 350 | 348 | 93.7 ± 1.0 | 29.071 ± 0.096 | 10.361 ± 0.007 | 11.929 ± 0.015 | 13.800 ± 0.044 | 102.82 ± 0.22 | 114.02 ± 0.13 | 89.81 ± 0.10 |
| 425 | 425 | 115.7 ± 0.3 | 29.642 ± 0.053 | 10.373 ± 0.012 | 11.981 ± 0.016 | 13.726 ± 0.039 | 99.81 ± 0.33 | 113.14 ± 0.38 | 89.87 ± 0.04 |
| 500 | 496 | 134.6 ± 0.4 | 29.827 ± 0.036 | 10.417 ± 0.012 | 11.972 ± 0.010 | 13.768 ± 0.036 | 103.24 ± 0.40 | 111.24 ± 0.26 | 89.95 ± 0.06 |
| 550 | 557 | 151.2 ± 1.3 | 30.139 ± 0.094 | 10.422 ± 0.009 | 11.986 ± 0.010 | 14.091 ± 0.070 | 101.03 ± 0.18 | 114.38 ± 0.33 | 89.98 ± 0.18 |

A run that is still changing shows a drift. These are successive tenths of each measured stretch, as the enthalpy in meV per atom and V in Å³ per atom.

| Tenth | 300 K | 350 K | 425 K | 500 K | 550 K |
| --- | --- | --- | --- | --- | --- |
| 1 | 78.7, 28.765 | 90.3, 28.663 | 115.4, 29.374 | 136.3, 29.671 | 147.6, 29.775 |
| 2 | 79.1, 28.717 | 90.7, 28.857 | 115.9, 29.606 | 135.7, 29.871 | 151.1, 30.109 |
| 3 | 79.8, 28.632 | 94.4, 29.071 | 114.2, 29.636 | 137.7, 29.717 | 152.6, 30.111 |
| 4 | 80.8, 28.743 | 95.9, 28.876 | 118.3, 29.675 | 131.4, 29.763 | 148.4, 29.825 |
| 5 | 78.4, 28.665 | 94.1, 29.062 | 114.6, 29.659 | 131.1, 29.849 | 147.1, 29.925 |
| 6 | 79.8, 28.885 | 90.4, 29.111 | 115.2, 29.559 | 136.1, 29.752 | 150.1, 30.236 |
| 7 | 79.4, 28.749 | 94.8, 29.325 | 113.9, 29.374 | 136.0, 29.936 | 150.9, 30.314 |
| 8 | 81.4, 28.872 | 95.3, 29.246 | 116.4, 29.895 | 131.7, 29.897 | 152.0, 30.220 |
| 9 | 78.1, 28.771 | 95.2, 29.189 | 116.7, 29.870 | 132.3, 29.935 | 158.8, 30.376 |
| 10 | 79.7, 28.820 | 96.3, 29.306 | 116.1, 29.775 | 138.2, 29.883 | 153.7, 30.494 |

Straight lines were put through the runs at 300 and 350 K. They take the two coldest runs, and further ones for as long as the framework stands, no element diffuses and the relaxed frame stays within 3 meV per atom of the coldest's (below). A line's slope is Σ (T − T̄) y / Σ (T − T̄)², where T is the temperature found and Σ (T − T̄)² = 1152 K². With y = ln V, the volume's expansion is 0.256/1152 = 222 ± 71 × 10⁻⁶/K. The same for a, b and c gives 82 ± 26, 20 ± 41 and 426 ± 70 × 10⁻⁶/K. With y the enthalpy in meV, the heat capacity is 341/1152 = 0.2959 meV/K per atom, or 3.43 ± 0.26 k. The errors are from the blocks' errors, or from the points' scatter about the line where that is larger. These are means over that range with classical nuclei, and a classical harmonic crystal has exactly 3 k.

### Whether it survives

The last frame of each run was relaxed at 0 K, cell and all. A crystal that only vibrated returns to its starting energy, one that gathered defects ends above it, and an end below it is a lower structure or distortion that this box can hold. The framework counts as standing if the order's mean over the atoms is over 0.2 and some element's is over 0.3.

| T (K) | Cl order | Cr order | Sn order | Mean order | Relaxed energy (meV/atom) | Relaxed V (Å³/atom) | Atoms off their sites |
| --- | --- | --- | --- | --- | --- | --- | --- |
| 300 | 0.76 | 0.95 | 0.69 | 0.78 | 1.2 | 27.679 | 44 Cl, 9 Sn |
| 350 | 0.70 | 0.92 | 0.54 | 0.72 | 1.9 | 27.646 | 58 Cl, 15 Sn |
| 425 | 0.20 | 0.42 | 0.10 | 0.23 | 3.8 | 27.841 | 312 Cl, 64 Cr, 32 Sn |
| 500 | 0.36 | 0.54 | 0.05 | 0.36 | 3.9 | 27.951 | 219 Cl, 32 Cr, 32 Sn |
| 550 | 0.12 | 0.24 | 0.06 | 0.14 | 3.8 | 27.928 | 315 Cl, 64 Cr, 32 Sn |

The framework stood for 50 ps at 300, 350, 425 and 500 K. It lost most or all of its order at 550 K, whether by melting, by groups that turn or slide, or by a change of structure. That from 500 K ended 3.9 meV per atom above the starting structure, with 283 atoms more than 0.7 Å from any starting site of their element, and 300, 350, 425 and 550 K gave a higher state too. At 425 K a fifth or more of every element lay over 0.7 Å from any starting site of that element once the last frame was relaxed, as when a layer or chain slides or a part of the box changes its form. At 500 K a fifth or more of every element ended over 2 Å from its start, as when a layer or chain slides or a part of the box changes its form. Cl changed place at 300 and 350 K without travelling far, whether by hops, by groups that turn or by a part that slid. Most Sn atoms were at some time over 1 Å from their first site at 300 and 350 K, though no D was resolved. Wide swings, groups that turn or tilt, and a few hops can each do that.

Lost order needn't be melting: an element whose atoms stay, or that keeps a reflection well above chance (2/√atoms), is still ordered, as when groups turn or layers or chains slide. Its size is the Bragg amplitude per atom, at most 1, over three frames from the last fifth of the run, and only reflections over chance or 0.5 at rest are searched.

| T (K) | element | atoms | beyond 2 Å | beyond 6 Å | its strongest reflection | at rest | at the end | chance can give |
| --- | --- | --- | --- | --- | --- | --- | --- | --- |
| 550 | Cl | 320 | 312 | 44 | 0 0 4 | 0.93 | 0.71 | 0.11 |
| 550 | Cr | 64 | 64 | 0 | 0 0 1 | 1.00 | 0.99 | 0.25 |
| 550 | Sn | 32 | 27 | 6 | 0 0 1 | 0.96 | 0.94 | 0.35 |

### Thermal motion

The atoms' paths were followed over the last 40 ps of each run.

The mean squared displacement of Cl, in Å²:

| Time (ps) | 300 K | 350 K | 425 K | 500 K | 550 K |
| --- | --- | --- | --- | --- | --- |
| 0.05 | 0.039 | 0.046 | 0.059 | 0.069 | 0.079 |
| 0.10 | 0.092 | 0.108 | 0.140 | 0.164 | 0.186 |
| 0.15 | 0.142 | 0.165 | 0.214 | 0.253 | 0.286 |
| 0.26 | 0.215 | 0.244 | 0.325 | 0.388 | 0.436 |
| 0.46 | 0.389 | 0.447 | 0.613 | 0.739 | 0.822 |
| 0.77 | 0.486 | 0.597 | 0.896 | 1.121 | 1.222 |
| 1.33 | 0.592 | 0.816 | 1.368 | 1.773 | 1.883 |
| 2.29 | 0.639 | 1.052 | 2.173 | 2.864 | 2.937 |
| 3.98 | 0.622 | 1.347 | 3.522 | 4.765 | 4.712 |
| 6.02 | 0.695 | 1.560 | 4.935 | 6.866 | 6.703 |
| 8.01 | 0.697 | 1.749 | 6.056 | 8.847 | 8.524 |
| 10.00 | 0.715 | 1.891 | 6.951 | 11.036 | 10.171 |
| 11.98 | 0.725 | 2.108 | 7.815 | 13.235 | 11.533 |
| 13.97 | 0.727 | 2.298 | 8.586 | 15.207 | 12.617 |
| 16.01 | 0.783 | 2.536 | 9.081 | 17.122 | 13.757 |

The mean squared displacement of Cr, in Å²:

| Time (ps) | 300 K | 350 K | 425 K | 500 K | 550 K |
| --- | --- | --- | --- | --- | --- |
| 0.05 | 0.021 | 0.026 | 0.033 | 0.038 | 0.044 |
| 0.10 | 0.035 | 0.043 | 0.055 | 0.065 | 0.077 |
| 0.15 | 0.050 | 0.063 | 0.081 | 0.098 | 0.115 |
| 0.26 | 0.067 | 0.086 | 0.111 | 0.138 | 0.165 |
| 0.46 | 0.073 | 0.101 | 0.133 | 0.173 | 0.211 |
| 0.77 | 0.082 | 0.127 | 0.176 | 0.241 | 0.283 |
| 1.33 | 0.106 | 0.195 | 0.279 | 0.412 | 0.466 |
| 2.29 | 0.120 | 0.283 | 0.494 | 0.806 | 0.800 |
| 3.98 | 0.078 | 0.294 | 0.897 | 1.648 | 1.495 |
| 6.02 | 0.108 | 0.253 | 1.326 | 2.704 | 2.388 |
| 8.01 | 0.099 | 0.270 | 1.617 | 3.518 | 3.241 |
| 10.00 | 0.093 | 0.256 | 1.743 | 4.710 | 3.974 |
| 11.98 | 0.106 | 0.298 | 1.859 | 6.035 | 4.233 |
| 13.97 | 0.094 | 0.290 | 1.800 | 7.326 | 3.894 |
| 16.01 | 0.103 | 0.306 | 1.644 | 8.450 | 3.565 |

The mean squared displacement of Sn, in Å²:

| Time (ps) | 300 K | 350 K | 425 K | 500 K | 550 K |
| --- | --- | --- | --- | --- | --- |
| 0.05 | 0.013 | 0.015 | 0.020 | 0.024 | 0.028 |
| 0.10 | 0.041 | 0.048 | 0.064 | 0.077 | 0.086 |
| 0.15 | 0.078 | 0.089 | 0.118 | 0.143 | 0.159 |
| 0.26 | 0.166 | 0.185 | 0.249 | 0.300 | 0.329 |
| 0.46 | 0.374 | 0.417 | 0.577 | 0.697 | 0.749 |
| 0.77 | 0.551 | 0.628 | 0.943 | 1.175 | 1.225 |
| 1.33 | 0.726 | 0.875 | 1.505 | 1.910 | 1.938 |
| 2.29 | 0.762 | 1.048 | 2.471 | 3.149 | 3.069 |
| 3.98 | 0.696 | 1.319 | 4.159 | 5.423 | 4.967 |
| 6.02 | 0.774 | 1.552 | 6.084 | 8.009 | 7.175 |
| 8.01 | 0.773 | 1.674 | 7.711 | 10.770 | 9.479 |
| 10.00 | 0.756 | 1.739 | 9.108 | 13.590 | 11.831 |
| 11.98 | 0.754 | 1.950 | 10.469 | 16.346 | 14.268 |
| 13.97 | 0.718 | 2.141 | 11.805 | 18.800 | 17.058 |
| 16.01 | 0.839 | 2.375 | 12.969 | 21.444 | 19.794 |

U is the variance of an atom's position along one direction, for the atoms that kept to one site, with their mean position over each picosecond within 1 Å of it, and B = 8π²U is the thermal factor that diffraction would measure. Their errors are from the scatter among copies of one site, and from how far the run was off its temperature, and are doubled, since the copies don't move independently. The counts and the furthest move compare an atom's mean position in the last picosecond with that in the first, so they leave out vibration and fast turning. D is a sixth of the slope of the mean squared displacement, between a tenth and four tenths of the run. It is resolved if it's over three times its error, from resampling the atoms, and ten atoms went beyond 2 Å, or if it's over twice its error and five went beyond 6 Å. The element then diffuses if two went beyond 6 Å, and otherwise D is an upper limit. Short of that, it changes place if any atom went beyond 2 Å, and strays if over a quarter of its atoms didn't keep to one site. Otherwise it vibrates, off its site if half its atoms ended over 0.5 Å from any. The box counts as shifted if a fifth of every element went beyond 2 Å, or lay off its sites once relaxed (half, if that changed the energy by over 1.5 meV per atom). U and B are then upper limits, and only an element that went half as far again as any other gets a D. A run that lost its order gets no D, which would not be this crystal's.

| T (K) | Element | Atoms | Kept one site | Median from a site (Å) | U (Å²) | B (Å²) | Over 2 Å | Over 6 Å | Furthest (Å) | D (cm²/s) | Verdict |
| --- | --- | --- | --- | --- | --- | --- | --- | --- | --- | --- | --- |
| 300 | Cl | 320 | 205 | 0.13 | 0.0289 ± 0.0006 | 2.28 ± 0.05 | 24 | 0 | 5.8 | at most 1.72e-7 ± 4.59e-8 | changes place |
| 300 | Cr | 64 | 64 | 0.07 | 0.0166 ± 0.0002 | 1.31 ± 0.01 | 0 | 0 | 0.4 | not resolved | vibrates |
| 300 | Sn | 32 | 8 | 0.46 | 0.0848 ± 0.0104 | 6.70 ± 0.82 | 2 | 0 | 2.6 | not resolved | changes place |
| 350 | Cl | 320 | 193 | 0.33 | 0.0480 ± 0.0007 | 3.79 ± 0.05 | 61 | 1 | 6.0 | at most 1.61e-6 ± 2.25e-7 | changes place |
| 350 | Cr | 64 | 64 | 0.30 | 0.0417 ± 0.0006 | 3.29 ± 0.05 | 0 | 0 | 0.3 | not resolved | vibrates |
| 350 | Sn | 32 | 2 | 0.54 | none | none | 6 | 0 | 3.3 | not resolved | changes place |
| 425 | Cl | 320 | 0 | 1.56 | none | none | 124 | 82 | 13.9 | not given | box shifted |
| 425 | Cr | 64 | 0 | 1.34 | none | none | 0 | 0 | 1.8 | not given | box shifted |
| 425 | Sn | 32 | 0 | 2.54 | none | none | 32 | 18 | 9.8 | not given | box shifted |
| 500 | Cl | 320 | 0 | 1.53 | none | none | 221 | 183 | 15.0 | not given | box shifted |
| 500 | Cr | 64 | 0 | 1.13 | none | none | 32 | 32 | 6.8 | not given | box shifted |
| 500 | Sn | 32 | 0 | 2.98 | none | none | 32 | 18 | 12.2 | not given | box shifted |
| 550 | Cl | 320 | 0 | 1.47 | none | none | 312 | 44 | 14.3 | not given | order lost |
| 550 | Cr | 64 | 0 | 1.73 | none | none | 64 | 0 | 3.6 | not given | order lost |
| 550 | Sn | 32 | 0 | 2.69 | none | none | 27 | 6 | 11.4 | not given | order lost |

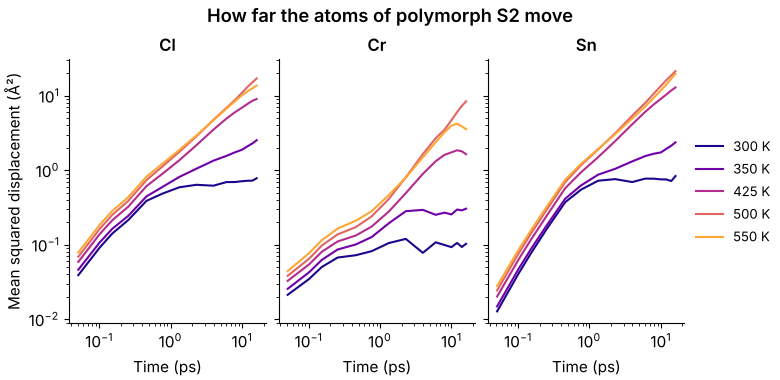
Each element's mean squared displacement against time in polymorph S2, with no defects put in. A level line is bounded motion, such as vibration or a group's turning, and one that keeps rising is hopping, diffusion or the sliding of layers or chains, or, in a run that lost its order, flow.

### Radial distributions

g(r) is the density of one element's atoms at a distance r from another's, over their mean density. It was gathered in the mean cell in steps of 0.05 Å, and is printed in steps of 0.1 Å from the first that isn't empty.

At 300 K:

| r (Å) | Cl–Cl | Cl–Cr | Cl–Sn | Cr–Cr | Cr–Sn | Sn–Sn |
| --- | --- | --- | --- | --- | --- | --- |
| 2.15 | 0 | 0.11 | 0.42 | 0 | 0 | 0 |
| 2.25 | 0 | 7.37 | 14.34 | 0 | 0 | 0 |
| 2.35 | 0 | 19.26 | 7.93 | 0 | 0 | 0 |
| 2.45 | 0 | 5.36 | 0.11 | 0 | 0 | 0 |
| 2.55 | 0 | 0.33 | 0 | 0 | 0 | 0 |
| 2.65 | 0 | 0.01 | 0 | 0 | 0 | 0 |
| 2.75 | 0 | 0 | 0 | 0 | 0 | 0 |
| 2.85 | 0 | 0 | 0 | 0 | 0 | 0 |
| 2.95 | 0.02 | 0 | 0 | 0 | 0 | 0 |
| 3.05 | 0.35 | 0 | 0 | 0 | 0 | 0 |
| 3.15 | 1.56 | 0 | 0 | 0.06 | 0 | 0 |
| 3.25 | 3.04 | 0 | 0.01 | 1.01 | 0 | 0 |
| 3.35 | 3.78 | 0 | 0.02 | 10.07 | 0 | 0 |
| 3.45 | 3.23 | 0 | 0.05 | 18.47 | 0 | 0 |
| 3.55 | 2.51 | 0 | 0.10 | 7.37 | 0 | 0 |
| 3.65 | 2.37 | 0 | 0.19 | 0.68 | 0 | 0 |
| 3.75 | 2.17 | 0 | 0.36 | 0.02 | 0 | 0 |
| 3.85 | 1.60 | 0.01 | 0.47 | 0 | 0 | 0 |
| 3.95 | 1.02 | 0.16 | 0.61 | 0 | 0 | 0 |
| 4.05 | 0.72 | 0.85 | 0.74 | 0 | 0 | 0 |
| 4.15 | 0.57 | 2.35 | 0.77 | 0 | 0 | 0 |
| 4.25 | 0.49 | 3.32 | 0.76 | 0 | 0 | 0 |
| 4.35 | 0.43 | 2.35 | 0.71 | 0 | 0 | 0 |
| 4.45 | 0.40 | 0.98 | 0.64 | 0 | 0 | 0 |
| 4.55 | 0.58 | 0.40 | 0.60 | 0 | 0 | 0.13 |
| 4.65 | 1.15 | 0.30 | 0.64 | 0 | 0 | 0.14 |
| 4.75 | 0.95 | 0.36 | 0.69 | 0 | 0 | 0.84 |
| 4.85 | 0.57 | 0.37 | 0.76 | 0 | 0 | 1.37 |
| 4.95 | 0.51 | 0.36 | 0.90 | 0 | 0 | 2.09 |
| 5.05 | 0.52 | 0.40 | 1.11 | 0 | 0 | 2.99 |
| 5.15 | 0.48 | 0.92 | 1.31 | 0 | 0.01 | 3.29 |
| 5.25 | 0.44 | 2.43 | 1.47 | 0 | 0.08 | 3.54 |
| 5.35 | 0.40 | 3.47 | 1.57 | 0 | 0.22 | 3.38 |
| 5.45 | 0.40 | 3.07 | 1.69 | 0 | 0.56 | 3.26 |
| 5.55 | 0.49 | 2.36 | 1.61 | 0 | 0.83 | 2.58 |
| 5.65 | 0.74 | 1.73 | 1.54 | 0.12 | 1.26 | 1.91 |
| 5.75 | 1.31 | 1.13 | 1.31 | 1.28 | 1.44 | 1.74 |
| 5.85 | 2.04 | 0.73 | 1.04 | 5.69 | 1.29 | 1.37 |
| 5.95 | 2.26 | 0.55 | 0.91 | 9.52 | 1.09 | 1.00 |

At 350 K:

| r (Å) | Cl–Cl | Cl–Cr | Cl–Sn | Cr–Cr | Cr–Sn | Sn–Sn |
| --- | --- | --- | --- | --- | --- | --- |
| 2.15 | 0 | 0.22 | 0.55 | 0 | 0 | 0 |
| 2.25 | 0 | 7.87 | 14.35 | 0 | 0 | 0 |
| 2.35 | 0 | 17.89 | 7.97 | 0 | 0 | 0 |
| 2.45 | 0 | 6.17 | 0.18 | 0 | 0 | 0 |
| 2.55 | 0 | 0.56 | 0 | 0 | 0 | 0 |
| 2.65 | 0 | 0.02 | 0 | 0 | 0 | 0 |
| 2.75 | 0 | 0 | 0 | 0 | 0 | 0 |
| 2.85 | 0 | 0 | 0 | 0 | 0 | 0 |
| 2.95 | 0.04 | 0 | 0 | 0 | 0 | 0 |
| 3.05 | 0.47 | 0 | 0 | 0 | 0 | 0 |
| 3.15 | 1.62 | 0 | 0 | 0.04 | 0 | 0 |
| 3.25 | 2.98 | 0 | 0 | 1.20 | 0 | 0 |
| 3.35 | 3.64 | 0 | 0.02 | 8.99 | 0 | 0 |
| 3.45 | 3.20 | 0 | 0.06 | 17.32 | 0 | 0 |
| 3.55 | 2.52 | 0 | 0.13 | 9.25 | 0 | 0 |
| 3.65 | 2.35 | 0 | 0.17 | 1.03 | 0 | 0 |
| 3.75 | 2.09 | 0 | 0.32 | 0.06 | 0 | 0 |
| 3.85 | 1.59 | 0.02 | 0.42 | 0 | 0 | 0 |
| 3.95 | 1.05 | 0.19 | 0.53 | 0 | 0 | 0 |
| 4.05 | 0.72 | 0.83 | 0.65 | 0 | 0 | 0 |
| 4.15 | 0.58 | 2.14 | 0.76 | 0 | 0 | 0 |
| 4.25 | 0.51 | 3.02 | 0.73 | 0 | 0 | 0 |
| 4.35 | 0.45 | 2.49 | 0.75 | 0 | 0 | 0.02 |
| 4.45 | 0.44 | 1.23 | 0.73 | 0 | 0 | 0.06 |
| 4.55 | 0.66 | 0.47 | 0.77 | 0 | 0 | 0.11 |
| 4.65 | 1.08 | 0.32 | 0.75 | 0 | 0 | 0.28 |
| 4.75 | 0.98 | 0.32 | 0.77 | 0 | 0 | 0.70 |
| 4.85 | 0.61 | 0.34 | 0.83 | 0 | 0 | 1.29 |
| 4.95 | 0.51 | 0.33 | 0.95 | 0 | 0 | 1.64 |
| 5.05 | 0.51 | 0.44 | 1.05 | 0 | 0.01 | 2.27 |
| 5.15 | 0.46 | 1.00 | 1.17 | 0 | 0.04 | 2.89 |
| 5.25 | 0.46 | 2.38 | 1.32 | 0 | 0.10 | 3.13 |
| 5.35 | 0.42 | 3.30 | 1.42 | 0 | 0.20 | 3.10 |
| 5.45 | 0.43 | 3.03 | 1.52 | 0 | 0.47 | 3.25 |
| 5.55 | 0.52 | 2.32 | 1.48 | 0.01 | 0.77 | 2.50 |
| 5.65 | 0.78 | 1.77 | 1.41 | 0.16 | 1.01 | 2.41 |
| 5.75 | 1.27 | 1.22 | 1.29 | 1.32 | 1.04 | 1.97 |
| 5.85 | 1.88 | 0.81 | 1.14 | 4.90 | 1.20 | 1.75 |
| 5.95 | 2.13 | 0.55 | 1.00 | 8.68 | 0.99 | 1.66 |

At 425 K:

| r (Å) | Cl–Cl | Cl–Cr | Cl–Sn | Cr–Cr | Cr–Sn | Sn–Sn |
| --- | --- | --- | --- | --- | --- | --- |
| 2.15 | 0 | 0.45 | 0.72 | 0 | 0 | 0 |
| 2.25 | 0 | 8.17 | 14.20 | 0 | 0 | 0 |
| 2.35 | 0 | 16.61 | 8.29 | 0 | 0 | 0 |
| 2.45 | 0 | 6.98 | 0.28 | 0 | 0 | 0 |
| 2.55 | 0 | 1.00 | 0 | 0 | 0 | 0 |
| 2.65 | 0 | 0.06 | 0 | 0 | 0 | 0 |
| 2.75 | 0 | 0 | 0 | 0 | 0 | 0 |
| 2.85 | 0.01 | 0 | 0 | 0 | 0 | 0 |
| 2.95 | 0.09 | 0 | 0 | 0 | 0 | 0 |
| 3.05 | 0.59 | 0 | 0 | 0 | 0 | 0 |
| 3.15 | 1.76 | 0 | 0 | 0.08 | 0 | 0 |
| 3.25 | 2.93 | 0 | 0.02 | 1.50 | 0 | 0 |
| 3.35 | 3.42 | 0 | 0.05 | 8.37 | 0 | 0 |
| 3.45 | 3.20 | 0 | 0.07 | 15.89 | 0 | 0 |
| 3.55 | 2.62 | 0 | 0.13 | 10.02 | 0 | 0 |
| 3.65 | 2.25 | 0 | 0.18 | 2.41 | 0 | 0 |
| 3.75 | 1.96 | 0 | 0.29 | 0.13 | 0 | 0 |
| 3.85 | 1.54 | 0.04 | 0.38 | 0 | 0 | 0 |
| 3.95 | 1.04 | 0.22 | 0.43 | 0 | 0 | 0 |
| 4.05 | 0.74 | 0.88 | 0.54 | 0 | 0 | 0 |
| 4.15 | 0.59 | 1.96 | 0.62 | 0 | 0 | 0 |
| 4.25 | 0.51 | 2.75 | 0.72 | 0 | 0 | 0 |
| 4.35 | 0.47 | 2.39 | 0.78 | 0 | 0 | 0.02 |
| 4.45 | 0.48 | 1.44 | 0.82 | 0 | 0 | 0.04 |
| 4.55 | 0.69 | 0.64 | 0.80 | 0 | 0 | 0.15 |
| 4.65 | 1.07 | 0.33 | 0.90 | 0 | 0 | 0.54 |
| 4.75 | 1.00 | 0.25 | 0.89 | 0 | 0 | 0.80 |
| 4.85 | 0.67 | 0.31 | 0.91 | 0 | 0 | 1.15 |
| 4.95 | 0.52 | 0.33 | 0.96 | 0 | 0 | 1.68 |
| 5.05 | 0.52 | 0.48 | 1.00 | 0 | 0 | 2.19 |
| 5.15 | 0.51 | 1.07 | 1.11 | 0 | 0.04 | 1.97 |
| 5.25 | 0.47 | 2.26 | 1.17 | 0 | 0.08 | 2.40 |
| 5.35 | 0.46 | 3.11 | 1.27 | 0 | 0.13 | 2.35 |
| 5.45 | 0.46 | 2.99 | 1.31 | 0 | 0.24 | 2.78 |
| 5.55 | 0.58 | 2.33 | 1.29 | 0.01 | 0.37 | 2.78 |
| 5.65 | 0.82 | 1.77 | 1.27 | 0.21 | 0.58 | 2.85 |
| 5.75 | 1.24 | 1.26 | 1.16 | 1.24 | 0.71 | 2.52 |
| 5.85 | 1.71 | 0.87 | 1.12 | 4.48 | 0.84 | 2.42 |
| 5.95 | 1.97 | 0.59 | 1.06 | 7.84 | 0.85 | 2.15 |

At 500 K:

| r (Å) | Cl–Cl | Cl–Cr | Cl–Sn | Cr–Cr | Cr–Sn | Sn–Sn |
| --- | --- | --- | --- | --- | --- | --- |
| 2.15 | 0 | 0.67 | 1.04 | 0 | 0 | 0 |
| 2.25 | 0 | 8.24 | 13.56 | 0 | 0 | 0 |
| 2.35 | 0 | 15.86 | 8.50 | 0 | 0 | 0 |
| 2.45 | 0 | 7.18 | 0.49 | 0 | 0 | 0 |
| 2.55 | 0 | 1.31 | 0.01 | 0 | 0 | 0 |
| 2.65 | 0 | 0.15 | 0 | 0 | 0 | 0 |
| 2.75 | 0 | 0.01 | 0 | 0 | 0 | 0 |
| 2.85 | 0.02 | 0 | 0 | 0 | 0 | 0 |
| 2.95 | 0.13 | 0 | 0 | 0 | 0 | 0 |
| 3.05 | 0.71 | 0 | 0.01 | 0.01 | 0 | 0 |
| 3.15 | 1.79 | 0 | 0 | 0.19 | 0 | 0 |
| 3.25 | 2.86 | 0 | 0.01 | 1.55 | 0 | 0 |
| 3.35 | 3.39 | 0 | 0.05 | 7.67 | 0 | 0 |
| 3.45 | 3.15 | 0 | 0.09 | 15.14 | 0 | 0 |
| 3.55 | 2.66 | 0 | 0.14 | 10.67 | 0 | 0 |
| 3.65 | 2.20 | 0 | 0.19 | 2.85 | 0 | 0 |
| 3.75 | 1.85 | 0.01 | 0.28 | 0.37 | 0 | 0 |
| 3.85 | 1.51 | 0.06 | 0.36 | 0.04 | 0 | 0 |
| 3.95 | 1.06 | 0.30 | 0.46 | 0 | 0 | 0 |
| 4.05 | 0.77 | 0.91 | 0.48 | 0 | 0 | 0 |
| 4.15 | 0.60 | 1.86 | 0.64 | 0 | 0 | 0 |
| 4.25 | 0.53 | 2.47 | 0.72 | 0 | 0 | 0.02 |
| 4.35 | 0.48 | 2.40 | 0.73 | 0 | 0 | 0.04 |
| 4.45 | 0.48 | 1.52 | 0.83 | 0 | 0 | 0.04 |
| 4.55 | 0.71 | 0.79 | 0.85 | 0 | 0 | 0.27 |
| 4.65 | 1.03 | 0.38 | 0.91 | 0 | 0 | 0.64 |
| 4.75 | 0.99 | 0.28 | 0.91 | 0 | 0 | 0.80 |
| 4.85 | 0.72 | 0.28 | 0.95 | 0 | 0 | 1.10 |
| 4.95 | 0.53 | 0.36 | 0.98 | 0 | 0.01 | 1.54 |
| 5.05 | 0.53 | 0.54 | 1.03 | 0 | 0.03 | 1.68 |
| 5.15 | 0.49 | 1.09 | 1.03 | 0 | 0.04 | 2.12 |
| 5.25 | 0.49 | 2.15 | 1.16 | 0 | 0.07 | 2.68 |
| 5.35 | 0.48 | 2.94 | 1.20 | 0 | 0.20 | 2.41 |
| 5.45 | 0.51 | 2.91 | 1.22 | 0 | 0.29 | 2.49 |
| 5.55 | 0.62 | 2.31 | 1.23 | 0.02 | 0.43 | 2.28 |
| 5.65 | 0.85 | 1.72 | 1.26 | 0.22 | 0.52 | 2.66 |
| 5.75 | 1.22 | 1.30 | 1.16 | 1.41 | 0.59 | 2.23 |
| 5.85 | 1.61 | 0.91 | 1.12 | 4.21 | 0.71 | 2.42 |
| 5.95 | 1.84 | 0.65 | 1.03 | 6.92 | 0.81 | 2.72 |

At 550 K:

| r (Å) | Cl–Cl | Cl–Cr | Cl–Sn | Cr–Cr | Cr–Sn | Sn–Sn |
| --- | --- | --- | --- | --- | --- | --- |
| 2.05 | 0 | 0.01 | 0 | 0 | 0 | 0 |
| 2.15 | 0 | 0.73 | 1.33 | 0 | 0 | 0 |
| 2.25 | 0 | 8.57 | 13.20 | 0 | 0 | 0 |
| 2.35 | 0 | 15.10 | 8.66 | 0 | 0 | 0 |
| 2.45 | 0 | 7.64 | 0.64 | 0 | 0 | 0 |
| 2.55 | 0 | 1.50 | 0.02 | 0 | 0 | 0 |
| 2.65 | 0 | 0.17 | 0 | 0 | 0 | 0 |
| 2.75 | 0 | 0.02 | 0 | 0 | 0 | 0 |
| 2.85 | 0.02 | 0 | 0 | 0 | 0 | 0 |
| 2.95 | 0.18 | 0 | 0 | 0 | 0 | 0 |
| 3.05 | 0.78 | 0 | 0 | 0 | 0 | 0 |
| 3.15 | 1.84 | 0 | 0.01 | 0.11 | 0 | 0 |
| 3.25 | 2.84 | 0 | 0.03 | 1.69 | 0 | 0 |
| 3.35 | 3.25 | 0 | 0.06 | 7.68 | 0 | 0 |
| 3.45 | 3.09 | 0 | 0.07 | 14.66 | 0 | 0 |
| 3.55 | 2.63 | 0 | 0.17 | 10.91 | 0 | 0 |
| 3.65 | 2.23 | 0 | 0.20 | 3.28 | 0 | 0 |
| 3.75 | 1.85 | 0.02 | 0.27 | 0.45 | 0 | 0 |
| 3.85 | 1.48 | 0.09 | 0.39 | 0.03 | 0 | 0 |
| 3.95 | 1.10 | 0.34 | 0.45 | 0 | 0 | 0 |
| 4.05 | 0.81 | 0.96 | 0.51 | 0 | 0 | 0 |
| 4.15 | 0.61 | 1.80 | 0.57 | 0 | 0 | 0 |
| 4.25 | 0.54 | 2.39 | 0.68 | 0 | 0 | 0.04 |
| 4.35 | 0.50 | 2.27 | 0.75 | 0 | 0 | 0.04 |
| 4.45 | 0.51 | 1.57 | 0.81 | 0 | 0 | 0.12 |
| 4.55 | 0.70 | 0.87 | 0.83 | 0 | 0 | 0.42 |
| 4.65 | 1.02 | 0.43 | 0.89 | 0 | 0 | 0.57 |
| 4.75 | 0.97 | 0.30 | 0.89 | 0 | 0 | 0.76 |
| 4.85 | 0.71 | 0.28 | 0.93 | 0 | 0 | 1.19 |
| 4.95 | 0.55 | 0.34 | 1.02 | 0 | 0.01 | 1.77 |
| 5.05 | 0.51 | 0.53 | 1.05 | 0 | 0.02 | 2.03 |
| 5.15 | 0.49 | 1.16 | 1.11 | 0 | 0.06 | 2.44 |
| 5.25 | 0.50 | 2.10 | 1.13 | 0 | 0.12 | 2.51 |
| 5.35 | 0.49 | 2.91 | 1.11 | 0 | 0.16 | 2.46 |
| 5.45 | 0.52 | 2.80 | 1.17 | 0 | 0.33 | 2.62 |
| 5.55 | 0.63 | 2.32 | 1.23 | 0.03 | 0.40 | 2.30 |
| 5.65 | 0.87 | 1.71 | 1.22 | 0.33 | 0.57 | 2.59 |
| 5.75 | 1.23 | 1.30 | 1.11 | 1.40 | 0.63 | 2.45 |
| 5.85 | 1.57 | 0.94 | 1.12 | 4.22 | 0.60 | 2.14 |
| 5.95 | 1.77 | 0.69 | 1.03 | 6.60 | 0.81 | 2.16 |

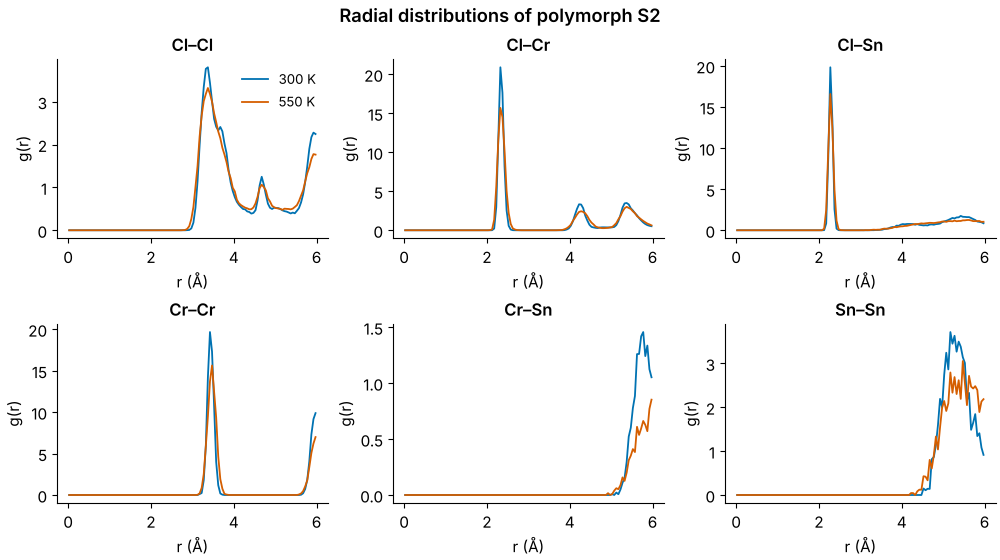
The radial distribution of each pair of elements in polymorph S2, at 300 and 550 K.

The number of neighbours is the integral of 4πr²ρ g(r) out to the minimum after the first peak, on the finer steps. A peak under 0.8 doesn't count, and a pair is left out unless g(r), smoothed, then falls to under 1 and under 0.6 of the peak within the range gathered.

| T (K) | Pair | Peak (Å) | Height | Minimum (Å) | Of the second round the first | Of the first round the second |
| --- | --- | --- | --- | --- | --- | --- |
| 300 | Cl–Cl | 3.38 | 3.8 | 4.45 | 10.34 | 10.34 |
| 350 | Cl–Cl | 3.38 | 3.7 | 4.40 | 10.08 | 10.08 |
| 425 | Cl–Cl | 3.33 | 3.4 | 4.40 | 9.83 | 9.83 |
| 500 | Cl–Cl | 3.38 | 3.5 | 4.40 | 9.74 | 9.74 |
| 550 | Cl–Cl | 3.38 | 3.3 | 4.40 | 9.66 | 9.66 |
| 300 | Cl–Cr | 2.33 | 20.9 | 2.85 | 1.20 | 6.00 |
| 350 | Cl–Cr | 2.33 | 19.1 | 2.85 | 1.20 | 6.00 |
| 425 | Cl–Cr | 2.33 | 17.4 | 2.95 | 1.20 | 6.00 |
| 500 | Cl–Cr | 2.33 | 16.6 | 2.95 | 1.20 | 6.00 |
| 550 | Cl–Cr | 2.33 | 15.7 | 3.00 | 1.20 | 6.00 |
| 300 | Cl–Sn | 2.27 | 19.8 | 2.65 | 0.40 | 4.00 |
| 350 | Cl–Sn | 2.27 | 19.6 | 2.65 | 0.40 | 4.00 |
| 425 | Cl–Sn | 2.27 | 18.9 | 2.65 | 0.40 | 4.00 |
| 500 | Cl–Sn | 2.27 | 17.4 | 2.70 | 0.40 | 4.00 |
| 550 | Cl–Sn | 2.27 | 16.6 | 2.75 | 0.40 | 4.00 |
| 300 | Cr–Cr | 3.43 | 19.7 | 3.90 | 3.00 | 3.00 |
| 350 | Cr–Cr | 3.43 | 17.6 | 3.90 | 3.00 | 3.00 |
| 425 | Cr–Cr | 3.48 | 16.4 | 3.95 | 3.00 | 3.00 |
| 500 | Cr–Cr | 3.48 | 15.7 | 4.05 | 3.00 | 3.00 |
| 550 | Cr–Cr | 3.48 | 15.6 | 4.05 | 3.00 | 3.00 |

### Vibrational spectra

Each element's spectrum is the power of the Fourier transform of its velocities, in overlapping windows of 4 ps, with the frequencies corrected for the time step. For comparison the 1248 harmonic modes of the same box were found at 0 K by finite displacements, up to 12.7 THz, and none is imaginary beyond 0.3i THz. The difference between the two is from expansion and anharmonic motion.

The spectrum of Cl in 1/THz, smoothed by a Gaussian of σ = 0.15 THz, up to 14.4 THz and without the empty rows:

| THz | Harmonic | 300 K | 350 K | 425 K | 500 K | 550 K |
| --- | --- | --- | --- | --- | --- | --- |
| 0.12 | 0.008 | 0.035 | 0.042 | 0.063 | 0.060 | 0.062 |
| 0.38 | 0.049 | 0.066 | 0.066 | 0.078 | 0.080 | 0.081 |
| 0.62 | 0.104 | 0.096 | 0.088 | 0.097 | 0.096 | 0.097 |
| 0.88 | 0.124 | 0.116 | 0.102 | 0.107 | 0.105 | 0.105 |
| 1.12 | 0.154 | 0.124 | 0.113 | 0.108 | 0.109 | 0.108 |
| 1.38 | 0.175 | 0.113 | 0.108 | 0.103 | 0.102 | 0.104 |
| 1.62 | 0.098 | 0.090 | 0.089 | 0.091 | 0.088 | 0.092 |
| 1.88 | 0.040 | 0.068 | 0.070 | 0.077 | 0.073 | 0.078 |
| 2.12 | 0.039 | 0.057 | 0.060 | 0.066 | 0.066 | 0.071 |
| 2.38 | 0.045 | 0.050 | 0.051 | 0.054 | 0.056 | 0.061 |
| 2.62 | 0.028 | 0.058 | 0.057 | 0.058 | 0.062 | 0.065 |
| 2.88 | 0.131 | 0.105 | 0.103 | 0.100 | 0.105 | 0.102 |
| 3.12 | 0.182 | 0.156 | 0.154 | 0.152 | 0.161 | 0.149 |
| 3.38 | 0.152 | 0.177 | 0.176 | 0.178 | 0.186 | 0.171 |
| 3.62 | 0.214 | 0.177 | 0.179 | 0.182 | 0.183 | 0.175 |
| 3.88 | 0.185 | 0.181 | 0.189 | 0.198 | 0.193 | 0.198 |
| 4.12 | 0.152 | 0.170 | 0.177 | 0.188 | 0.179 | 0.189 |
| 4.38 | 0.120 | 0.120 | 0.119 | 0.124 | 0.118 | 0.122 |
| 4.62 | 0.065 | 0.067 | 0.064 | 0.064 | 0.067 | 0.067 |
| 4.88 | 0.041 | 0.046 | 0.045 | 0.049 | 0.052 | 0.054 |
| 5.12 | 0.042 | 0.050 | 0.054 | 0.064 | 0.060 | 0.062 |
| 5.38 | 0.077 | 0.066 | 0.068 | 0.075 | 0.068 | 0.067 |
| 5.62 | 0.078 | 0.073 | 0.069 | 0.065 | 0.059 | 0.059 |
| 5.88 | 0.059 | 0.063 | 0.061 | 0.052 | 0.048 | 0.048 |
| 6.12 | 0.050 | 0.046 | 0.043 | 0.041 | 0.040 | 0.040 |
| 6.38 | 0.019 | 0.023 | 0.021 | 0.024 | 0.025 | 0.027 |
| 6.62 | 0.001 | 0.009 | 0.010 | 0.015 | 0.019 | 0.022 |
| 6.88 | 0.000 | 0.017 | 0.027 | 0.036 | 0.049 | 0.051 |
| 7.12 | 0.006 | 0.065 | 0.083 | 0.084 | 0.099 | 0.096 |
| 7.38 | 0.082 | 0.118 | 0.128 | 0.122 | 0.124 | 0.122 |
| 7.62 | 0.147 | 0.139 | 0.131 | 0.126 | 0.113 | 0.110 |
| 7.88 | 0.165 | 0.113 | 0.097 | 0.088 | 0.071 | 0.068 |
| 8.12 | 0.108 | 0.055 | 0.046 | 0.040 | 0.035 | 0.037 |
| 8.38 | 0.021 | 0.025 | 0.031 | 0.039 | 0.049 | 0.053 |
| 8.62 | 0.010 | 0.066 | 0.090 | 0.094 | 0.103 | 0.102 |
| 8.88 | 0.095 | 0.117 | 0.133 | 0.113 | 0.107 | 0.105 |
| 9.12 | 0.160 | 0.087 | 0.087 | 0.070 | 0.068 | 0.065 |
| 9.38 | 0.066 | 0.046 | 0.045 | 0.042 | 0.044 | 0.038 |
| 9.62 | 0.020 | 0.037 | 0.033 | 0.032 | 0.031 | 0.029 |
| 9.88 | 0.042 | 0.030 | 0.029 | 0.029 | 0.027 | 0.029 |
| 10.12 | 0.021 | 0.030 | 0.029 | 0.029 | 0.028 | 0.030 |
| 10.38 | 0.033 | 0.030 | 0.031 | 0.033 | 0.035 | 0.035 |
| 10.62 | 0.024 | 0.043 | 0.049 | 0.050 | 0.052 | 0.051 |
| 10.88 | 0.049 | 0.090 | 0.097 | 0.076 | 0.076 | 0.069 |
| 11.12 | 0.133 | 0.094 | 0.095 | 0.067 | 0.066 | 0.058 |
| 11.38 | 0.072 | 0.047 | 0.046 | 0.035 | 0.036 | 0.038 |
| 11.62 | 0.020 | 0.036 | 0.038 | 0.038 | 0.044 | 0.053 |
| 11.88 | 0.048 | 0.083 | 0.080 | 0.078 | 0.079 | 0.086 |
| 12.12 | 0.105 | 0.107 | 0.090 | 0.085 | 0.080 | 0.079 |
| 12.38 | 0.101 | 0.064 | 0.049 | 0.045 | 0.043 | 0.039 |
| 12.62 | 0.038 | 0.018 | 0.014 | 0.013 | 0.014 | 0.013 |
| 12.88 | 0.002 | 0.004 | 0.004 | 0.004 | 0.005 | 0.005 |
| 13.12 | 0.000 | 0.002 | 0.002 | 0.002 | 0.003 | 0.003 |
| 13.38 | 0.000 | 0.001 | 0.001 | 0.002 | 0.002 | 0.002 |
| 13.62 | 0.000 | 0.001 | 0.001 | 0.001 | 0.001 | 0.001 |
| 13.88 | 0.000 | 0.001 | 0.001 | 0.001 | 0.001 | 0.001 |
| 14.12 | 0.000 | 0.000 | 0.001 | 0.001 | 0.001 | 0.001 |
| 14.38 | 0.000 | 0.000 | 0.001 | 0.001 | 0.001 | 0.001 |

The spectrum of Cr in 1/THz, smoothed by a Gaussian of σ = 0.15 THz, up to 14.4 THz and without the empty rows:

| THz | Harmonic | 300 K | 350 K | 425 K | 500 K | 550 K |
| --- | --- | --- | --- | --- | --- | --- |
| 0.12 | 0.009 | 0.007 | 0.014 | 0.016 | 0.015 | 0.014 |
| 0.38 | 0.014 | 0.011 | 0.015 | 0.015 | 0.015 | 0.015 |
| 0.62 | 0.018 | 0.016 | 0.017 | 0.021 | 0.020 | 0.021 |
| 0.88 | 0.024 | 0.024 | 0.026 | 0.030 | 0.031 | 0.032 |
| 1.12 | 0.035 | 0.041 | 0.048 | 0.045 | 0.050 | 0.051 |
| 1.38 | 0.064 | 0.053 | 0.064 | 0.056 | 0.059 | 0.067 |
| 1.62 | 0.069 | 0.059 | 0.066 | 0.061 | 0.063 | 0.073 |
| 1.88 | 0.068 | 0.062 | 0.067 | 0.067 | 0.069 | 0.078 |
| 2.12 | 0.070 | 0.066 | 0.071 | 0.072 | 0.074 | 0.081 |
| 2.38 | 0.076 | 0.060 | 0.060 | 0.058 | 0.061 | 0.066 |
| 2.62 | 0.040 | 0.064 | 0.056 | 0.053 | 0.056 | 0.061 |
| 2.88 | 0.076 | 0.075 | 0.064 | 0.060 | 0.067 | 0.065 |
| 3.12 | 0.048 | 0.057 | 0.051 | 0.049 | 0.058 | 0.051 |
| 3.38 | 0.040 | 0.042 | 0.048 | 0.048 | 0.049 | 0.045 |
| 3.62 | 0.054 | 0.039 | 0.052 | 0.058 | 0.051 | 0.052 |
| 3.88 | 0.048 | 0.061 | 0.074 | 0.084 | 0.078 | 0.081 |
| 4.12 | 0.124 | 0.094 | 0.100 | 0.101 | 0.097 | 0.100 |
| 4.38 | 0.106 | 0.083 | 0.082 | 0.076 | 0.076 | 0.079 |
| 4.62 | 0.049 | 0.058 | 0.057 | 0.057 | 0.062 | 0.058 |
| 4.88 | 0.066 | 0.061 | 0.059 | 0.066 | 0.067 | 0.059 |
| 5.12 | 0.060 | 0.063 | 0.063 | 0.076 | 0.070 | 0.068 |
| 5.38 | 0.078 | 0.082 | 0.080 | 0.091 | 0.084 | 0.086 |
| 5.62 | 0.121 | 0.128 | 0.121 | 0.110 | 0.102 | 0.107 |
| 5.88 | 0.140 | 0.150 | 0.143 | 0.121 | 0.112 | 0.116 |
| 6.12 | 0.143 | 0.128 | 0.116 | 0.110 | 0.106 | 0.108 |
| 6.38 | 0.057 | 0.065 | 0.055 | 0.059 | 0.060 | 0.064 |
| 6.62 | 0.003 | 0.014 | 0.013 | 0.016 | 0.019 | 0.020 |
| 6.88 | 0.000 | 0.005 | 0.006 | 0.008 | 0.010 | 0.011 |
| 7.12 | 0.000 | 0.006 | 0.008 | 0.010 | 0.012 | 0.013 |
| 7.38 | 0.003 | 0.009 | 0.011 | 0.013 | 0.015 | 0.016 |
| 7.62 | 0.007 | 0.011 | 0.013 | 0.015 | 0.016 | 0.018 |
| 7.88 | 0.009 | 0.011 | 0.012 | 0.014 | 0.016 | 0.019 |
| 8.12 | 0.006 | 0.009 | 0.010 | 0.017 | 0.024 | 0.033 |
| 8.38 | 0.001 | 0.014 | 0.026 | 0.048 | 0.066 | 0.079 |
| 8.62 | 0.000 | 0.064 | 0.095 | 0.111 | 0.113 | 0.117 |
| 8.88 | 0.014 | 0.139 | 0.135 | 0.120 | 0.117 | 0.117 |
| 9.12 | 0.170 | 0.133 | 0.117 | 0.121 | 0.150 | 0.139 |
| 9.38 | 0.148 | 0.153 | 0.151 | 0.157 | 0.173 | 0.146 |
| 9.62 | 0.104 | 0.181 | 0.160 | 0.151 | 0.146 | 0.142 |
| 9.88 | 0.231 | 0.159 | 0.151 | 0.150 | 0.144 | 0.162 |
| 10.12 | 0.116 | 0.170 | 0.163 | 0.166 | 0.165 | 0.181 |
| 10.38 | 0.195 | 0.178 | 0.191 | 0.209 | 0.220 | 0.225 |
| 10.62 | 0.152 | 0.225 | 0.259 | 0.292 | 0.288 | 0.264 |
| 10.88 | 0.216 | 0.295 | 0.297 | 0.294 | 0.264 | 0.222 |
| 11.12 | 0.350 | 0.258 | 0.229 | 0.183 | 0.158 | 0.133 |
| 11.38 | 0.355 | 0.146 | 0.120 | 0.081 | 0.068 | 0.066 |
| 11.62 | 0.132 | 0.059 | 0.050 | 0.035 | 0.029 | 0.033 |
| 11.88 | 0.037 | 0.026 | 0.021 | 0.019 | 0.017 | 0.020 |
| 12.12 | 0.015 | 0.018 | 0.013 | 0.013 | 0.013 | 0.013 |
| 12.38 | 0.020 | 0.011 | 0.009 | 0.009 | 0.010 | 0.009 |
| 12.62 | 0.007 | 0.005 | 0.005 | 0.006 | 0.007 | 0.006 |
| 12.88 | 0.000 | 0.003 | 0.004 | 0.004 | 0.005 | 0.005 |
| 13.12 | 0.000 | 0.002 | 0.003 | 0.003 | 0.004 | 0.004 |
| 13.38 | 0.000 | 0.002 | 0.002 | 0.003 | 0.003 | 0.004 |
| 13.62 | 0.000 | 0.002 | 0.002 | 0.002 | 0.003 | 0.003 |
| 13.88 | 0.000 | 0.001 | 0.002 | 0.002 | 0.003 | 0.003 |
| 14.12 | 0.000 | 0.001 | 0.002 | 0.002 | 0.003 | 0.003 |
| 14.38 | 0.000 | 0.001 | 0.002 | 0.002 | 0.003 | 0.003 |

The spectrum of Sn in 1/THz, smoothed by a Gaussian of σ = 0.15 THz, up to 14.4 THz and without the empty rows:

| THz | Harmonic | 300 K | 350 K | 425 K | 500 K | 550 K |
| --- | --- | --- | --- | --- | --- | --- |
| 0.12 | 0.029 | 0.153 | 0.162 | 0.251 | 0.217 | 0.222 |
| 0.38 | 0.207 | 0.267 | 0.266 | 0.292 | 0.288 | 0.290 |
| 0.62 | 0.405 | 0.346 | 0.338 | 0.336 | 0.339 | 0.330 |
| 0.88 | 0.435 | 0.364 | 0.362 | 0.338 | 0.325 | 0.318 |
| 1.12 | 0.420 | 0.313 | 0.308 | 0.267 | 0.261 | 0.260 |
| 1.38 | 0.290 | 0.209 | 0.199 | 0.178 | 0.182 | 0.184 |
| 1.62 | 0.119 | 0.111 | 0.111 | 0.109 | 0.115 | 0.118 |
| 1.88 | 0.014 | 0.057 | 0.062 | 0.067 | 0.072 | 0.071 |
| 2.12 | 0.004 | 0.034 | 0.038 | 0.044 | 0.046 | 0.045 |
| 2.38 | 0.003 | 0.024 | 0.027 | 0.032 | 0.033 | 0.034 |
| 2.62 | 0.001 | 0.021 | 0.023 | 0.028 | 0.028 | 0.030 |
| 2.88 | 0.008 | 0.024 | 0.027 | 0.032 | 0.033 | 0.034 |
| 3.12 | 0.021 | 0.042 | 0.047 | 0.051 | 0.055 | 0.053 |
| 3.38 | 0.128 | 0.111 | 0.122 | 0.110 | 0.122 | 0.114 |
| 3.62 | 0.379 | 0.236 | 0.248 | 0.219 | 0.230 | 0.213 |
| 3.88 | 0.350 | 0.274 | 0.282 | 0.260 | 0.264 | 0.245 |
| 4.12 | 0.082 | 0.158 | 0.169 | 0.167 | 0.169 | 0.160 |
| 4.38 | 0.005 | 0.047 | 0.055 | 0.064 | 0.066 | 0.064 |
| 4.62 | 0.001 | 0.012 | 0.015 | 0.021 | 0.022 | 0.024 |
| 4.88 | 0.000 | 0.005 | 0.007 | 0.009 | 0.010 | 0.012 |
| 5.12 | 0.000 | 0.003 | 0.004 | 0.005 | 0.006 | 0.007 |
| 5.38 | 0.000 | 0.002 | 0.003 | 0.004 | 0.004 | 0.005 |
| 5.62 | 0.000 | 0.002 | 0.002 | 0.003 | 0.003 | 0.003 |
| 5.88 | 0.000 | 0.001 | 0.001 | 0.002 | 0.002 | 0.002 |
| 6.12 | 0.000 | 0.001 | 0.001 | 0.001 | 0.001 | 0.002 |
| 6.38 | 0.000 | 0.000 | 0.001 | 0.001 | 0.001 | 0.001 |
| 6.62 | 0.000 | 0.000 | 0.001 | 0.001 | 0.001 | 0.001 |
| 6.88 | 0.000 | 0.000 | 0.001 | 0.001 | 0.001 | 0.001 |
| 7.12 | 0.000 | 0.001 | 0.001 | 0.001 | 0.001 | 0.001 |
| 7.38 | 0.000 | 0.001 | 0.001 | 0.001 | 0.001 | 0.001 |
| 7.62 | 0.000 | 0.001 | 0.001 | 0.001 | 0.001 | 0.001 |
| 7.88 | 0.000 | 0.000 | 0.000 | 0.001 | 0.001 | 0.001 |
| 8.12 | 0.000 | 0.000 | 0.000 | 0.001 | 0.001 | 0.001 |
| 8.38 | 0.000 | 0.000 | 0.000 | 0.000 | 0.000 | 0.001 |
| 8.62 | 0.000 | 0.000 | 0.000 | 0.000 | 0.000 | 0.001 |
| 8.88 | 0.000 | 0.000 | 0.000 | 0.000 | 0.000 | 0.001 |
| 9.12 | 0.000 | 0.000 | 0.000 | 0.000 | 0.000 | 0.001 |
| 9.38 | 0.000 | 0.000 | 0.000 | 0.000 | 0.001 | 0.001 |
| 9.62 | 0.000 | 0.000 | 0.000 | 0.001 | 0.001 | 0.001 |
| 9.88 | 0.000 | 0.001 | 0.001 | 0.001 | 0.001 | 0.001 |
| 10.12 | 0.000 | 0.001 | 0.001 | 0.001 | 0.002 | 0.002 |
| 10.38 | 0.001 | 0.002 | 0.002 | 0.002 | 0.003 | 0.003 |
| 10.62 | 0.001 | 0.003 | 0.004 | 0.004 | 0.005 | 0.005 |
| 10.88 | 0.003 | 0.006 | 0.007 | 0.006 | 0.007 | 0.008 |
| 11.12 | 0.010 | 0.009 | 0.010 | 0.010 | 0.011 | 0.014 |
| 11.38 | 0.008 | 0.019 | 0.023 | 0.024 | 0.032 | 0.047 |
| 11.62 | 0.013 | 0.088 | 0.107 | 0.105 | 0.126 | 0.160 |
| 11.88 | 0.158 | 0.283 | 0.290 | 0.273 | 0.273 | 0.302 |
| 12.12 | 0.380 | 0.383 | 0.339 | 0.306 | 0.288 | 0.281 |
| 12.38 | 0.366 | 0.231 | 0.184 | 0.158 | 0.154 | 0.133 |
| 12.62 | 0.138 | 0.063 | 0.049 | 0.042 | 0.045 | 0.037 |
| 12.88 | 0.008 | 0.011 | 0.010 | 0.010 | 0.012 | 0.011 |
| 13.12 | 0.000 | 0.004 | 0.004 | 0.005 | 0.005 | 0.005 |
| 13.38 | 0.000 | 0.002 | 0.002 | 0.003 | 0.003 | 0.003 |
| 13.62 | 0.000 | 0.001 | 0.001 | 0.002 | 0.002 | 0.002 |
| 13.88 | 0.000 | 0.001 | 0.001 | 0.001 | 0.001 | 0.001 |
| 14.12 | 0.000 | 0.001 | 0.001 | 0.001 | 0.001 | 0.001 |
| 14.38 | 0.000 | 0.001 | 0.001 | 0.001 | 0.001 | 0.001 |

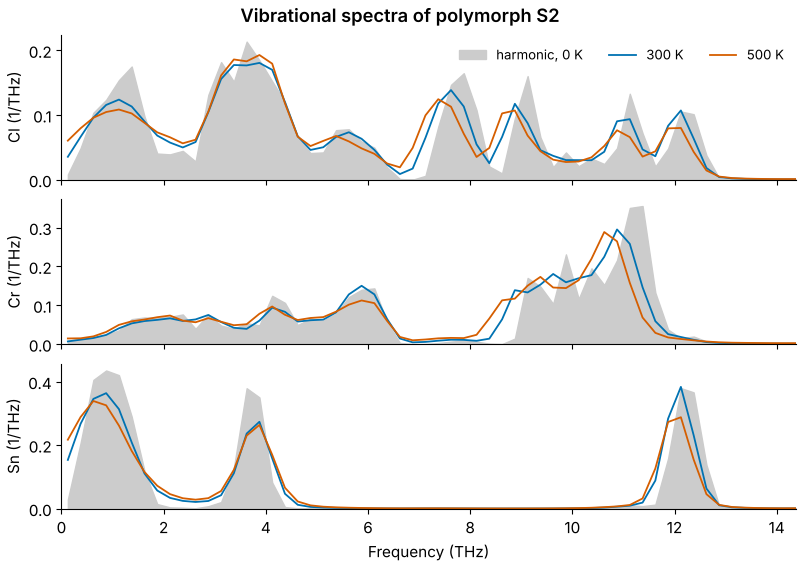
Each element's vibrational spectrum in polymorph S2, from its velocities at 300 and 500 K, over the harmonic spectrum of the same box at 0 K (grey). Each curve has an area of 1.

Each element's mean frequency is the first moment of its spectrum before smoothing, from 0.2 THz to a quarter above the highest harmonic mode. Broad tails count in it, so it can rise while the peaks fall. The table has it in THz, with the error from the scatter between parts of the run, and its change from the harmonic one.

| Element | Harmonic | 300 K | 350 K | 425 K | 500 K | 550 K |
| --- | --- | --- | --- | --- | --- | --- |
| Cl | 5.69 | 5.70 ± 0.01 (+0.2%) | 5.71 ± 0.02 (+0.5%) | 5.52 ± 0.03 (−2.9%) | 5.53 ± 0.04 (−2.8%) | 5.51 ± 0.02 (−3.1%) |
| Cr | 7.73 | 7.65 ± 0.07 (−1.1%) | 7.54 ± 0.05 (−2.4%) | 7.51 ± 0.04 (−2.9%) | 7.46 ± 0.04 (−3.6%) | 7.34 ± 0.06 (−5.1%) |
| Sn | 4.68 | 4.81 ± 0.04 (+3.0%) | 4.67 ± 0.09 (−0.2%) | 4.53 ± 0.09 (−3.1%) | 4.57 ± 0.09 (−2.2%) | 4.68 ± 0.03 (+0.1%) |

In the runs beside the melt the potential warned, for 45% of the configurations, that its answers are less reliable.

Further known sources of error: the dynamics' short sampling or drift.

## Field gradients and hyperfine fields at the nuclei of Cr2SnCl10, polymorph S2

A nucleus with a spin above 1/2 isn't spherical, so its energy depends on its direction in the gradient of the electric field at its site. That gradient is a traceless tensor, zero at a cubic site, and comes mostly from the atom's own p and d electrons close to the nucleus. It is therefore a sensitive mark of how a site is bonded. Its principal values are ordered so that |Vxx| ≤ |Vyy| ≤ |Vzz|, and it is described by Vzz and the asymmetry η = |Vxx − Vyy|/|Vzz|. The sign of Vzz means little where η is near 1.

VASP finds the tensor from the all-electron density that the PAW method rebuilds inside each atom. The structures are held as they were relaxed in r²SCAN+rVV10, and the dispersion term, which hardly touches the density, is left out here. Each run is made in r²SCAN+U and again in LAK, a meta-GGA of another design, and the difference is the error bar. Each functional has its own zero of total energy, so the two energies can't be compared. The bar shows how far a value hangs on the functional, and leaves out the error of the structure, vibrations and spin–orbit coupling. Like atoms' values are averaged. A gradient under 0.005×10²¹ V/m² is within the numerical noise, and gets no η or coupling.

The coupling C_Q = eQVzz/h sets the levels of H = h C_Q [3Iz² − I(I + 1) + η(Ix² − Iy²)]/(4I(2I − 1)), whose transitions in no magnetic field are the lines of quadrupole resonance. Nuclear constants, which are inputs: ³⁵Cl, spin 3/2, Q = -81.7 mb; ⁵³Cr, spin 3/2, Q = -150 mb; ¹¹⁹Sn's excited level, Q = -132 mb, Eγ = 23.87 keV.

In a magnet, the spin density at and around a nucleus gives it a field. The contact part has a share from the valence electrons and one from the core, which their exchange polarises. VASP estimates the core's share afterwards, and in PBE whatever the valence's functional. The field at an ion with a large moment also hangs strongly on how exchange is treated, so it is far less sure than the change between two meta-GGAs says. The core here is only what the PAW file freezes, so a semicore s shell that the file treats as valence counts in the valence share. The two shares have opposite signs at an ion with a large moment. The dipolar part, from the spin density round the nucleus, is a traceless tensor, of which the principal value of largest size is given. The orbital part is left out.

Polymorph S2 has the space group C2/c and 52 atoms in its cell.

Spins in S2 are parallel (ferromagnetic), the lowest order found in this cell; in CrCl3 are parallel (ferromagnetic), as relaxed, which need not be the lowest order. U − J is 2.3 eV on Cr (set by HSE06's moment), in r²SCAN and LAK alike. The orbitals' filling isn't controlled, so a shell that can be filled in several ways need not be in the lowest, or in the same one in every run.

For reference, CrCl3 and SnCl4 are relaxed in the same way and put through the same calculation. They made up the lowest mixture of competing phases at 0 K in the learned potential of the structure search. DFT may favour another mixture, so a sample that split could hold other phases, with other spectra.

### Cr2SnCl10, polymorph S2

Within 0.02 Å its space group is C2/c, and its cell of 52 atoms has these vectors in Å, which fix x, y and z: a₁ = (0.0000, 10.2538, 0.0000); a₂ = (-2.8385, 0.0000, 11.5573); a₃ = (12.1616, -5.1269, -0.0093). Each atom's number in VASP's tables for this cell (a supercell has its own), its site and its fractional coordinates are:

```
  1 Cl1   0.95970 0.89972 0.88538
  2 Cl2   0.57197 0.35089 0.11360
  3 Cl1   0.07193 0.60029 0.11461
  4 Cl2   0.45965 0.14909 0.88636
  5 Cl3   0.45055 0.67406 0.59258
  6 Cl4   0.98949 0.61072 0.38685
  7 Cl3   0.17528 0.17380 0.59236
  8 Cl5   0.50152 0.00091 0.64600
  9 Cl3   0.58292 0.82620 0.40764
 10 Cl5   0.17762 0.50072 0.64594
 11 Cl6   0.83125 0.64311 0.62407
 12 Cl4   0.42923 0.11040 0.38652
 13 Cl7   0.78697 0.13622 0.88952
 14 Cl8   0.89610 0.36706 0.11484
 15 Cl7   0.24475 0.36382 0.11052
 16 Cl8   0.13553 0.13295 0.88516
 17 Cl9   0.28462 0.88339 0.88762
 18 Cl10  0.39557 0.61584 0.11395
 19 Cl9   0.74704 0.61662 0.11240
 20 Cl10  0.63608 0.88417 0.88607
 21 Cl1   0.95732 0.39971 0.88539
 22 Cl2   0.57329 0.85091 0.11364
 23 Cl1   0.07432 0.10028 0.11462
 24 Cl2   0.45837 0.64911 0.88640
 25 Cl6   0.20205 0.85600 0.37626
 26 Cl5   0.85552 0.99909 0.35400
 27 Cl3   0.85797 0.32594 0.40742
 28 Cl4   0.60264 0.38928 0.61315
 29 Cl6   0.20718 0.35689 0.37593
 30 Cl6   0.82579 0.14400 0.62374
 31 Cl4   0.04271 0.88960 0.61348
 32 Cl5   0.53167 0.49928 0.35406
 33 Cl8   0.78127 0.63294 0.88516
 34 Cl7   0.89745 0.86378 0.11048
 35 Cl8   0.25036 0.86705 0.11484
 36 Cl7   0.13423 0.63618 0.88948
 37 Cl10  0.28162 0.38416 0.88605
 38 Cl9   0.39700 0.11661 0.11238
 39 Cl10  0.75001 0.11583 0.11393
 40 Cl9   0.63464 0.38338 0.88760
 41 Cr1   0.68308 0.24991 0.00103
 42 Cr2   0.84797 0.50000 0.00000
 43 Cr1   0.34957 0.74992 0.00105
 44 Cr2   0.18365 0.00000 0.00000
 45 Cr1   0.68205 0.75009 0.99897
 46 Cr3   0.85020 0.00000 0.00000
 47 Cr1   0.34852 0.25008 0.99895
 48 Cr3   0.18144 0.50000 0.00000
 49 Sn1   0.05751 0.44804 0.45300
 50 Sn1   0.42843 0.94781 0.45304
 51 Sn1   0.97538 0.05219 0.54696
 52 Sn1   0.60451 0.55196 0.54700
```

| Site | Atoms in the cell | Neighbours (within 1.2 times either atom's nearest, as they are or scaled by covalent radii, with no atom but hydrogen between; a cation among anions lists only those) |
| --- | --- | --- |
| Cl1 | 4 | 2 Cr at 2.34 Å |
| Cl2 | 4 | 2 Cr at 2.34 Å |
| Cl3 | 4 | 1 Sn at 2.31 Å |
| Cl4 | 4 | 1 Sn at 2.30 Å |
| Cl5 | 4 | 1 Sn at 2.29 Å |
| Cl6 | 4 | 1 Sn at 2.30 Å |
| Cl7 | 4 | 2 Cr at 2.34 Å |
| Cl8 | 4 | 2 Cr at 2.34 Å |
| Cl9 | 4 | 2 Cr at 2.34 Å |
| Cl10 | 4 | 2 Cr at 2.34 Å |
| Cr1 | 4 | 6 Cl at 2.34–2.34 Å |
| Cr2 | 2 | 6 Cl at 2.34–2.35 Å |
| Cr3 | 2 | 6 Cl at 2.34 Å |
| Sn1 | 4 | 4 Cl at 2.29–2.31 Å |

The main run is in r²SCAN+U, on a 3×2×2 mesh of k-points. Its settings, its last cycles and its gradients are:

```
ENCUT = 600
LASPH = True
EDIFF = 1.0399999999999999e-05
ISMEAR = 0
SIGMA = 0.03
ISPIN = 2
LDAU = True
LDAUL = -1 2 -1
LDAUU = 0.0 2.3 0.0
METAGGA = R2SCAN
LEFG = True
LHYPERFINE = True
NGYROMAG = 1 1 1

       N       E                     dE             d eps       ncg     rms          rms(c)
DAV:  19    -0.536273527303E+03   -0.16725E-03   -0.43405E-03 16065   0.261E-01    0.697E-02
DAV:  20    -0.536273534176E+03   -0.68729E-05   -0.34987E-04 15345   0.132E-01    0.670E-02
DAV:  21    -0.536273536191E+03   -0.20155E-05   -0.17142E-05  8400   0.603E-02
   1 F= -.53627354E+03 E0= -.53627354E+03  d E =-.465283E-13  mag=    24.0002

Electric field gradients (V/A^2)
---------------------------------------------------------------------
 ion       V_xx      V_yy      V_zz      V_xy      V_xz      V_yz
---------------------------------------------------------------------
   1     -40.444    80.776   -40.331     1.350    81.480    -0.473
   2     -43.626    81.671   -38.045     1.788    81.088    -1.362
   3     -40.470    80.788   -40.319     1.332    81.451    -0.472
   4     -43.620    81.684   -38.063     1.800    81.117    -1.344
   5    -114.235   101.430    12.805   -21.296    17.079  -167.067
   6     -14.029  -108.543   122.573    30.327  -161.052   -45.451
   7    -114.293   102.545    11.748    21.181    16.933   166.818
   8     206.659  -114.604   -92.055   -37.128    91.503   -10.206
   9    -114.293   102.545    11.747   -21.182    16.933  -166.817
  10     207.037  -114.538   -92.499    37.562    90.789    10.249
  11     -92.962   136.842   -43.880    84.696    48.060   131.951
  12     -13.405  -108.954   122.359   -29.592  -161.475    44.203
  13       7.624   -32.181    24.557   -46.748   -46.083   -79.537
  14      18.998   -40.129    21.132    42.273   -41.989    80.054
  15       7.745   -32.308    24.563   -46.678   -45.995   -79.598
  16      18.973   -40.116    21.143    42.223   -41.994    80.047
  17      12.200   -36.593    24.393   -46.168   -43.584   -80.826
  18      12.386   -36.765    24.379    44.068   -43.271    81.258
  19      12.246   -36.632    24.386   -46.165   -43.560   -80.838
  20      12.384   -36.763    24.378    44.045   -43.298    81.307
  21     -40.470    80.789   -40.319    -1.336    81.452     0.471
  22     -43.620    81.683   -38.063    -1.807    81.118     1.343
  23     -40.444    80.776   -40.332    -1.356    81.480     0.471
  24     -43.626    81.672   -38.046    -1.793    81.089     1.361
  25     -93.438   136.321   -42.882    83.911    48.045   132.805
  26     206.661  -114.604   -92.056    37.126    91.504    10.206
  27    -114.235   101.430    12.806    21.294    17.079   167.067
  28     -14.030  -108.544   122.573   -30.329  -161.052    45.452
  29     -92.962   136.841   -43.879   -84.702    48.060  -131.952
  30     -93.438   136.320   -42.882   -83.916    48.045  -132.806
  31     -13.405  -108.954   122.359    29.589  -161.476   -44.203
  32     207.034  -114.538   -92.497   -37.564    90.788   -10.248
  33      18.998   -40.131    21.133   -42.277   -41.989   -80.055
  34       7.624   -32.180    24.556    46.745   -46.082    79.537
  35      18.973   -40.116    21.143   -42.226   -41.994   -80.047
  36       7.745   -32.309    24.563    46.674   -45.996    79.598
  37      12.386   -36.765    24.380   -44.073   -43.272   -81.259
  38      12.201   -36.593    24.392    46.167   -43.584    80.826
  39      12.384   -36.763    24.379   -44.048   -43.298   -81.307
  40      12.247   -36.632    24.385    46.160   -43.559    80.837
  41       1.899    -1.021    -0.878     0.781     1.189     1.449
  42       3.365    -3.330    -0.035     0.004    -2.609     0.001
  43       1.894    -1.006    -0.888    -0.718     1.203    -1.392
  44       3.372    -3.328    -0.044     0.004    -2.623     0.001
  45       1.898    -1.021    -0.877    -0.775     1.189    -1.448
  46       2.022    -0.295    -1.727     0.001     1.359     0.000
  47       1.894    -1.006    -0.889     0.724     1.204     1.394
  48       2.012    -0.296    -1.715     0.001     1.388    -0.000
  49      -6.620     3.189     3.431    -3.359     2.194     4.648
  50      -6.615     3.255     3.360     3.183     2.120    -4.615
  51      -6.615     3.255     3.360    -3.180     2.120     4.615
  52      -6.620     3.189     3.431     3.362     2.194    -4.648
```

For an error bar it is repeated in LAK+U, on a 3×2×2 mesh of k-points. Its settings, its last cycles and its gradients are:

```
ENCUT = 600
LASPH = True
EDIFF = 1.0399999999999999e-05
ISMEAR = 0
SIGMA = 0.03
ISPIN = 2
LDAU = True
LDAUL = -1 2 -1
LDAUU = 0.0 2.3 0.0
METAGGA = LAK
LEFG = True
LHYPERFINE = True
NGYROMAG = 1 1 1

       N       E                     dE             d eps       ncg     rms          rms(c)
DAV:  22     0.538030752850E+02   -0.11398E-03   -0.87712E-04 14940   0.120E-01    0.352E-02
DAV:  23     0.538030604824E+02   -0.14803E-04   -0.15945E-04 14220   0.704E-02    0.266E-02
DAV:  24     0.538030625464E+02    0.20641E-05   -0.49348E-06  7410   0.309E-02
   1 F= 0.53803063E+02 E0= 0.53803063E+02  d E =-.113207E-48  mag=    23.9996

Electric field gradients (V/A^2)
---------------------------------------------------------------------
 ion       V_xx      V_yy      V_zz      V_xy      V_xz      V_yz
---------------------------------------------------------------------
   1     -37.306    75.601   -38.295     1.482    76.267    -0.433
   2     -40.452    76.527   -36.075     1.979    75.712    -1.175
   3     -37.312    75.596   -38.285     1.471    76.228    -0.416
   4     -40.447    76.549   -36.102     1.981    75.751    -1.179
   5    -108.325    96.203    12.122   -19.814    16.193  -158.089
   6     -13.804  -103.014   116.818    28.650  -153.299   -43.031
   7    -108.396    97.249    11.146    19.698    16.053   157.855
   8     195.950  -108.505   -87.445   -35.348    86.778    -9.991
   9    -108.396    97.250    11.146   -19.700    16.053  -157.854
  10     196.315  -108.454   -87.861    35.750    86.094    10.034
  11     -88.996   130.403   -41.406    80.469    45.706   124.913
  12     -13.215  -103.385   116.600   -27.977  -153.701    41.823
  13       7.178   -30.381    23.203   -43.848   -43.233   -74.914
  14      18.299   -38.036    19.737    39.010   -39.090    74.979
  15       7.309   -30.533    23.224   -43.784   -43.159   -74.962
  16      18.286   -38.051    19.765    38.967   -39.096    74.963
  17      11.357   -34.600    23.242   -43.218   -40.574   -75.816
  18      11.548   -34.621    23.073    40.801   -39.966    76.173
  19      11.393   -34.596    23.203   -43.210   -40.558   -75.812
  20      11.551   -34.648    23.098    40.768   -40.002    76.220
  21     -37.311    75.597   -38.285    -1.474    76.228     0.415
  22     -40.447    76.549   -36.102    -1.986    75.751     1.178
  23     -37.306    75.601   -38.295    -1.489    76.267     0.432
  24     -40.452    76.527   -36.076    -1.983    75.713     1.174
  25     -89.475   129.883   -40.409    79.726    45.702   125.723
  26     195.952  -108.505   -87.446    35.347    86.779     9.991
  27    -108.324    96.202    12.122    19.812    16.193   158.089
  28     -13.804  -103.015   116.818   -28.651  -153.299    43.031
  29     -88.996   130.402   -41.406   -80.474    45.706  -124.914
  30     -89.474   129.883   -40.408   -79.730    45.702  -125.723
  31     -13.215  -103.385   116.600    27.975  -153.702   -41.823
  32     196.313  -108.453   -87.859   -35.751    86.093   -10.033
  33      18.298   -38.037    19.738   -39.014   -39.090   -74.980
  34       7.178   -30.380    23.202    43.846   -43.232    74.914
  35      18.286   -38.051    19.765   -38.970   -39.096   -74.964
  36       7.309   -30.534    23.225    43.781   -43.159    74.962
  37      11.548   -34.622    23.074   -40.805   -39.966   -76.174
  38      11.358   -34.600    23.242    43.217   -40.574    75.816
  39      11.551   -34.648    23.098   -40.770   -40.002   -76.221
  40      11.393   -34.596    23.203    43.206   -40.558    75.812
  41       1.721    -0.961    -0.760     0.861     1.015     1.579
  42       3.265    -3.453     0.188     0.005    -2.997     0.001
  43       1.707    -0.943    -0.765    -0.746     1.035    -1.533
  44       3.225    -3.392     0.167     0.005    -3.045     0.001
  45       1.720    -0.962    -0.759    -0.853     1.015    -1.578
  46       1.883    -0.205    -1.677     0.002     1.199     0.000
  47       1.708    -0.942    -0.765     0.754     1.035     1.534
  48       1.893    -0.236    -1.657     0.002     1.241     0.000
  49      -6.674     3.381     3.293    -3.312     2.376     4.812
  50      -6.651     3.425     3.225     3.143     2.289    -4.760
  51      -6.651     3.425     3.225    -3.140     2.289     4.760
  52      -6.674     3.381     3.293     3.315     2.376    -4.812
```

In r²SCAN, every nucleus was given a gyromagnetic ratio of 1 MHz/T, so a coupling in MHz, times half of the cell's moment of 24.000 μB, is a field in tesla.

```
Fermi contact (isotropic) hyperfine coupling parameter (MHz)
 -------------------------------------------------------------
  ion      A_pw      A_1PS     A_1AE     A_1c      A_tot
 -------------------------------------------------------------
   1       0.005     0.005     0.040     0.008     0.040
   2       0.005     0.005     0.040     0.008     0.040
   3       0.005     0.005     0.040     0.008     0.040
   4       0.005     0.005     0.040     0.008     0.040
   5      -0.000    -0.000     0.004     0.000     0.004
   6      -0.000     0.000     0.007     0.000     0.007
   7      -0.000    -0.000     0.004     0.000     0.004
   8       0.000     0.000     0.018     0.000     0.018
   9      -0.000    -0.000     0.004     0.000     0.004
  10       0.000     0.000     0.017     0.000     0.017
  11       0.000     0.000     0.004     0.000     0.004
  12      -0.000     0.000     0.007     0.000     0.007
  13       0.005     0.005     0.044     0.007     0.044
  14       0.005     0.005     0.034     0.008     0.034
  15       0.005     0.005     0.044     0.007     0.044
  16       0.005     0.005     0.034     0.008     0.034
  17       0.005     0.005     0.040     0.008     0.040
  18       0.005     0.005     0.042     0.008     0.042
  19       0.005     0.005     0.040     0.008     0.040
  20       0.005     0.005     0.042     0.008     0.042
  21       0.005     0.005     0.040     0.008     0.040
  22       0.005     0.005     0.040     0.008     0.040
  23       0.005     0.005     0.040     0.008     0.040
  24       0.005     0.005     0.040     0.008     0.040
  25       0.000     0.000     0.004     0.000     0.004
  26       0.000     0.000     0.018     0.000     0.018
  27      -0.000    -0.000     0.004     0.000     0.004
  28      -0.000     0.000     0.007     0.000     0.007
  29       0.000     0.000     0.004     0.000     0.004
  30       0.000     0.000     0.004     0.000     0.004
  31      -0.000     0.000     0.007     0.000     0.007
  32       0.000     0.000     0.017     0.000     0.017
  33       0.005     0.005     0.034     0.008     0.034
  34       0.005     0.005     0.044     0.007     0.044
  35       0.005     0.005     0.034     0.008     0.034
  36       0.005     0.005     0.044     0.007     0.044
  37       0.005     0.005     0.042     0.008     0.042
  38       0.005     0.005     0.040     0.008     0.040
  39       0.005     0.005     0.042     0.008     0.042
  40       0.005     0.005     0.040     0.008     0.040
  41       2.970     2.968     3.521    -4.642     3.523
  42       2.971     2.970     3.518    -4.645     3.519
  43       2.970     2.968     3.521    -4.643     3.522
  44       2.971     2.970     3.518    -4.645     3.520
  45       2.970     2.968     3.521    -4.642     3.523
  46       2.971     2.970     3.524    -4.645     3.526
  47       2.970     2.968     3.521    -4.643     3.522
  48       2.971     2.970     3.524    -4.646     3.525
  49      -0.000    -0.000     0.041     0.000     0.041
  50      -0.000    -0.000     0.041     0.000     0.041
  51      -0.000    -0.000     0.041     0.000     0.041
  52      -0.000    -0.000     0.041     0.000     0.041

Dipolar hyperfine coupling parameters (MHz)
 ---------------------------------------------------------------------
  ion      A_xx      A_yy      A_zz      A_xy      A_xz      A_yz
 ---------------------------------------------------------------------
   1       0.054    -0.152     0.098    -0.002    -0.154     0.001
   2       0.058    -0.151     0.093    -0.003    -0.154     0.002
   3       0.054    -0.152     0.098    -0.002    -0.154     0.001
   4       0.058    -0.151     0.093    -0.003    -0.154     0.002
   5       0.010    -0.005    -0.005     0.000     0.004     0.000
   6       0.010    -0.006    -0.004    -0.000     0.004    -0.000
   7       0.010    -0.005    -0.005    -0.000     0.004    -0.000
   8       0.009    -0.005    -0.004     0.001     0.004     0.000
   9       0.010    -0.005    -0.005     0.000     0.004     0.000
  10       0.009    -0.005    -0.004    -0.001     0.004    -0.000
  11       0.008    -0.004    -0.004     0.001     0.003     0.000
  12       0.010    -0.006    -0.004     0.000     0.004     0.000
  13      -0.037     0.078    -0.040     0.085     0.078     0.159
  14      -0.043     0.085    -0.042    -0.073     0.070    -0.155
  15      -0.037     0.078    -0.040     0.085     0.078     0.159
  16      -0.043     0.085    -0.042    -0.073     0.069    -0.155
  17      -0.042     0.084    -0.042     0.076     0.074     0.160
  18      -0.043     0.083    -0.041    -0.077     0.072    -0.159
  19      -0.042     0.084    -0.042     0.076     0.074     0.160
  20      -0.043     0.083    -0.041    -0.077     0.072    -0.159
  21       0.054    -0.152     0.098     0.002    -0.154    -0.001
  22       0.058    -0.151     0.093     0.003    -0.154    -0.002
  23       0.054    -0.152     0.098     0.002    -0.154    -0.001
  24       0.058    -0.151     0.093     0.003    -0.154    -0.002
  25       0.008    -0.004    -0.004     0.001     0.003     0.000
  26       0.009    -0.005    -0.004    -0.001     0.004    -0.000
  27       0.010    -0.005    -0.005    -0.000     0.004    -0.000
  28       0.010    -0.006    -0.004     0.000     0.004     0.000
  29       0.008    -0.004    -0.004    -0.001     0.003    -0.000
  30       0.008    -0.004    -0.004    -0.001     0.003    -0.000
  31       0.010    -0.006    -0.004    -0.000     0.004    -0.000
  32       0.009    -0.005    -0.004     0.001     0.004     0.000
  33      -0.043     0.085    -0.042     0.073     0.070     0.155
  34      -0.037     0.078    -0.040    -0.085     0.078    -0.159
  35      -0.043     0.085    -0.042     0.073     0.069     0.155
  36      -0.037     0.078    -0.040    -0.085     0.078    -0.159
  37      -0.043     0.083    -0.041     0.077     0.072     0.159
  38      -0.042     0.084    -0.042    -0.076     0.074    -0.160
  39      -0.043     0.083    -0.041     0.077     0.072     0.159
  40      -0.042     0.084    -0.042    -0.076     0.074    -0.160
  41      -0.032     0.017     0.015    -0.003    -0.013     0.001
  42      -0.043     0.023     0.020     0.000    -0.013     0.000
  43      -0.033     0.017     0.015     0.003    -0.013    -0.001
  44      -0.043     0.023     0.020     0.000    -0.013     0.000
  45      -0.032     0.017     0.015     0.003    -0.013    -0.001
  46      -0.031     0.020     0.011     0.000    -0.013     0.000
  47      -0.033     0.017     0.015    -0.003    -0.013     0.001
  48      -0.031     0.020     0.011     0.000    -0.013     0.000
  49       0.011    -0.006    -0.005     0.001     0.004     0.000
  50       0.011    -0.006    -0.005    -0.001     0.004    -0.000
  51       0.011    -0.006    -0.005     0.001     0.004     0.000
  52       0.011    -0.006    -0.005    -0.001     0.004    -0.000
```

In LAK, every nucleus was given a gyromagnetic ratio of 1 MHz/T, so a coupling in MHz, times half of the cell's moment of 24.000 μB, is a field in tesla.

```
Fermi contact (isotropic) hyperfine coupling parameter (MHz)
 -------------------------------------------------------------
  ion      A_pw      A_1PS     A_1AE     A_1c      A_tot
 -------------------------------------------------------------
   1       0.003     0.003     0.044     0.005     0.045
   2       0.003     0.003     0.044     0.005     0.044
   3       0.003     0.003     0.044     0.005     0.044
   4       0.003     0.003     0.044     0.005     0.044
   5      -0.000    -0.000     0.005    -0.000     0.005
   6      -0.000    -0.000     0.008     0.000     0.008
   7      -0.000    -0.000     0.005    -0.000     0.005
   8       0.000     0.000     0.017     0.000     0.017
   9      -0.000    -0.000     0.005    -0.000     0.005
  10       0.000     0.000     0.016     0.000     0.016
  11      -0.000    -0.000     0.004     0.000     0.004
  12      -0.000    -0.000     0.008     0.000     0.008
  13       0.003     0.003     0.048     0.004     0.049
  14       0.004     0.003     0.036     0.005     0.037
  15       0.003     0.003     0.048     0.004     0.049
  16       0.004     0.003     0.036     0.005     0.037
  17       0.003     0.003     0.044     0.005     0.044
  18       0.003     0.003     0.046     0.005     0.047
  19       0.003     0.003     0.044     0.005     0.044
  20       0.003     0.003     0.046     0.005     0.047
  21       0.003     0.003     0.044     0.005     0.044
  22       0.003     0.003     0.044     0.005     0.044
  23       0.003     0.003     0.044     0.005     0.045
  24       0.003     0.003     0.044     0.005     0.044
  25      -0.000    -0.000     0.004     0.000     0.004
  26       0.000     0.000     0.017     0.000     0.017
  27      -0.000    -0.000     0.005    -0.000     0.005
  28      -0.000    -0.000     0.008     0.000     0.008
  29      -0.000    -0.000     0.004     0.000     0.004
  30      -0.000    -0.000     0.004     0.000     0.004
  31      -0.000    -0.000     0.008     0.000     0.008
  32       0.000     0.000     0.016     0.000     0.016
  33       0.004     0.003     0.036     0.005     0.037
  34       0.003     0.003     0.048     0.004     0.049
  35       0.004     0.003     0.036     0.005     0.037
  36       0.003     0.003     0.048     0.004     0.049
  37       0.003     0.003     0.046     0.005     0.047
  38       0.003     0.003     0.044     0.005     0.044
  39       0.003     0.003     0.046     0.005     0.047
  40       0.003     0.003     0.044     0.005     0.044
  41       2.993     2.992     4.002    -4.663     4.003
  42       2.995     2.993     3.995    -4.665     3.996
  43       2.993     2.992     4.002    -4.663     4.003
  44       2.995     2.994     3.995    -4.665     3.996
  45       2.993     2.992     4.002    -4.663     4.003
  46       2.995     2.994     4.001    -4.666     4.002
  47       2.993     2.992     4.002    -4.663     4.003
  48       2.995     2.994     4.001    -4.666     4.003
  49      -0.000    -0.000     0.043     0.000     0.043
  50      -0.000    -0.000     0.043     0.000     0.043
  51      -0.000    -0.000     0.043     0.000     0.043
  52      -0.000    -0.000     0.043     0.000     0.043

Dipolar hyperfine coupling parameters (MHz)
 ---------------------------------------------------------------------
  ion      A_xx      A_yy      A_zz      A_xy      A_xz      A_yz
 ---------------------------------------------------------------------
   1       0.043    -0.129     0.086    -0.002    -0.132     0.001
   2       0.047    -0.128     0.081    -0.003    -0.131     0.002
   3       0.043    -0.129     0.086    -0.002    -0.132     0.001
   4       0.047    -0.128     0.081    -0.003    -0.132     0.002
   5       0.010    -0.005    -0.005     0.000     0.004     0.000
   6       0.010    -0.006    -0.004    -0.000     0.005    -0.000
   7       0.010    -0.005    -0.005    -0.000     0.004    -0.000
   8       0.009    -0.005    -0.004     0.001     0.004     0.000
   9       0.010    -0.005    -0.005     0.000     0.004     0.000
  10       0.009    -0.005    -0.004    -0.001     0.004    -0.000
  11       0.008    -0.005    -0.004     0.000     0.003     0.000
  12       0.010    -0.006    -0.004     0.000     0.005     0.000
  13      -0.034     0.068    -0.034     0.073     0.066     0.136
  14      -0.038     0.074    -0.035    -0.061     0.058    -0.132
  15      -0.034     0.068    -0.034     0.073     0.066     0.136
  16      -0.039     0.074    -0.035    -0.061     0.058    -0.132
  17      -0.037     0.073    -0.036     0.064     0.062     0.137
  18      -0.038     0.072    -0.034    -0.065     0.061    -0.135
  19      -0.037     0.073    -0.036     0.064     0.062     0.137
  20      -0.038     0.072    -0.034    -0.065     0.061    -0.136
  21       0.043    -0.129     0.086     0.002    -0.132    -0.001
  22       0.047    -0.128     0.081     0.003    -0.132    -0.002
  23       0.043    -0.129     0.086     0.002    -0.132    -0.001
  24       0.047    -0.128     0.081     0.003    -0.131    -0.002
  25       0.008    -0.005    -0.004     0.000     0.003     0.000
  26       0.009    -0.005    -0.004    -0.001     0.004    -0.000
  27       0.010    -0.005    -0.005    -0.000     0.004    -0.000
  28       0.010    -0.006    -0.004     0.000     0.005     0.000
  29       0.008    -0.005    -0.004    -0.000     0.003    -0.000
  30       0.008    -0.005    -0.004    -0.000     0.003    -0.000
  31       0.010    -0.006    -0.004    -0.000     0.005    -0.000
  32       0.009    -0.005    -0.004     0.001     0.004     0.000
  33      -0.038     0.074    -0.035     0.061     0.058     0.132
  34      -0.034     0.068    -0.034    -0.073     0.066    -0.136
  35      -0.039     0.074    -0.035     0.061     0.058     0.132
  36      -0.034     0.068    -0.034    -0.073     0.066    -0.136
  37      -0.038     0.072    -0.034     0.065     0.061     0.135
  38      -0.037     0.073    -0.036    -0.064     0.062    -0.137
  39      -0.038     0.072    -0.034     0.065     0.061     0.136
  40      -0.037     0.073    -0.036    -0.064     0.062    -0.137
  41      -0.032     0.017     0.015    -0.002    -0.013     0.001
  42      -0.041     0.022     0.019     0.000    -0.013     0.000
  43      -0.032     0.017     0.015     0.002    -0.013    -0.001
  44      -0.041     0.022     0.019     0.000    -0.013     0.000
  45      -0.032     0.017     0.015     0.002    -0.013    -0.001
  46      -0.030     0.020     0.010     0.000    -0.012     0.000
  47      -0.032     0.017     0.015    -0.002    -0.013     0.001
  48      -0.030     0.020     0.010     0.000    -0.012     0.000
  49       0.011    -0.006    -0.005     0.001     0.004     0.000
  50       0.011    -0.006    -0.005    -0.001     0.004    -0.000
  51       0.011    -0.006    -0.005     0.001     0.004     0.000
  52       0.011    -0.006    -0.005    -0.001     0.004    -0.000
```

At Cl4, atom 6 of the table, the tensor's principal values are -117.13, -120.69 and 237.81 V/Å². As 1 V/Å² is 10²⁰ V/m², Vzz = 23.781×10²¹ V/m², and η = |-11.713 − (-12.069)|/23.781 = 0.01. Its coupling is C_Q = eQVzz/h = 0.02418 × (-81.7) × (23.781) = -46.980 MHz. At Sn1 the Mössbauer line splits by (e|QVzz|/2)√(1 + η²/3) c/Eγ = (132×10⁻³¹ × 0.867×10²¹/2) × 1.112 × c/(23.87×10³) = 0.08 mm/s.

| Site | Atoms | Vzz (10²¹ V/m²) | η |
| --- | --- | --- | --- |
| Cl1 | 4 | -12.187 ± 0.781 | 0.33 ± <0.01 |
| Cl2 | 4 | -12.201 ± 0.796 | 0.34 ± <0.01 |
| Cl3 | 4 | +23.213 ± 1.237 | 0.01 ± <0.01 |
| Cl4 | 4 | +23.781 ± 1.158 | 0.01 ± <0.01 |
| Cl5 | 4 | +23.670 ± 1.222 | 0.00 ± <0.01 |
| Cl6 | 4 | +23.531 ± 1.180 | 0.04 ± 0.01 |
| Cl7 | 4 | -12.100 ± 0.721 | 0.37 ± <0.01 |
| Cl8 | 4 | -12.002 ± 0.785 | 0.32 ± <0.01 |
| Cl9 | 4 | -12.195 ± 0.770 | 0.35 ± <0.01 |
| Cl10 | 4 | -12.093 ± 0.811 | 0.37 ± 0.01 |
| Cr1 | 4 | +0.275 ± 0.015 | 0.74 ± 0.12 |
| Cr2 | 2 | +0.479 ± 0.031 | 0.39 ± 0.05 |
| Cr3 | 2 | +0.247 ± 0.020 | 0.76 ± 0.04 |
| Sn1 | 4 | -0.867 ± 0.012 | 0.84 ± 0.01 |

| Site | Nucleus | C_Q (MHz) | Lines with no applied or hyperfine field (MHz) |
| --- | --- | --- | --- |
| Cl1 | ³⁵Cl | +24.07 ± 1.54 | 12.25 |
| Cl2 | ³⁵Cl | +24.10 ± 1.57 | 12.28 |
| Cl3 | ³⁵Cl | -45.9 ± 2.4 | 22.9 |
| Cl4 | ³⁵Cl | -47.0 ± 2.3 | 23.5 |
| Cl5 | ³⁵Cl | -46.8 ± 2.4 | 23.4 |
| Cl6 | ³⁵Cl | -46.5 ± 2.3 | 23.2 |
| Cl7 | ³⁵Cl | +23.90 ± 1.43 | 12.22 |
| Cl8 | ³⁵Cl | +23.71 ± 1.55 | 12.05 |
| Cl9 | ³⁵Cl | +24.09 ± 1.52 | 12.29 |
| Cl10 | ³⁵Cl | +23.89 ± 1.60 | 12.22 |
| Cr1 | ⁵³Cr | -0.998 ± 0.054 | 0.543 |
| Cr2 | ⁵³Cr | -1.74 ± 0.11 | 0.89 |
| Cr3 | ⁵³Cr | -0.895 ± 0.073 | 0.489 |

| Site | Nucleus | Quadrupole splitting (mm/s) |
| --- | --- | --- |
| Sn1 | ¹¹⁹Sn | 0.08 ± <0.01 |

A contact field is the valence coupling A_tot and the core's A_1c together. The table's values are r²SCAN's, but for its last column. At Cr3 the field is (3.526 + (-4.646)) × 12.000 = -13.44 T. A negative field opposes the cell's net magnetic moment. Moments are those inside a sphere round each atom.

| Site | Moment (μB) | Valence part (T) | Core part (T) | Contact field (T) | Largest dipolar part (T) | Contact field in LAK (T) |
| --- | --- | --- | --- | --- | --- | --- |
| Cl1 | -0.018 | +0.48 | +0.10 | +0.58 ± 0.02 | +2.78 | +0.59 |
| Cl2 | -0.018 | +0.48 | +0.10 | +0.58 ± 0.01 | +2.77 | +0.59 |
| Cl3 | +0.000 | +0.05 | +0.00 | +0.05 ± 0.01 | +0.13 | +0.06 |
| Cl4 | +0.000 | +0.08 | +0.00 | +0.08 ± 0.01 | +0.13 | +0.10 |
| Cl5 | +0.000 | +0.21 | +0.00 | +0.21 ± 0.01 | +0.12 | +0.20 |
| Cl6 | +0.000 | +0.05 | +0.00 | +0.05 ± <0.01 | +0.11 | +0.05 |
| Cl7 | -0.017 | +0.53 | +0.08 | +0.61 ± 0.02 | +2.84 | +0.64 |
| Cl8 | -0.019 | +0.41 | +0.10 | +0.50 ± <0.01 | +2.71 | +0.50 |
| Cl9 | -0.018 | +0.48 | +0.10 | +0.58 ± 0.01 | +2.79 | +0.59 |
| Cl10 | -0.018 | +0.50 | +0.10 | +0.60 ± 0.02 | +2.78 | +0.62 |
| Cr1 | +2.752 | +42.27 | -55.71 | -13.44 ± 5.52 | -0.43 | -7.92 |
| Cr2 | +2.753 | +42.23 | -55.74 | -13.51 ± 5.48 | -0.55 | -8.03 |
| Cr3 | +2.754 | +42.31 | -55.75 | -13.44 ± 5.48 | -0.42 | -7.96 |
| Sn1 | +0.000 | +0.49 | +0.00 | +0.49 ± 0.02 | +0.14 | +0.52 |

### CrCl3, a competing phase

Within 0.02 Å its space group is R-3, and its cell of 8 atoms has these vectors in Å, which fix x, y and z: a₁ = (-2.9796, 5.1608, 0.0000); a₂ = (2.9796, 5.1608, 0.0000); a₃ = (-2.9796, -1.7203, -5.7436). Each atom's number in VASP's tables for this cell (a supercell has its own), its site and its fractional coordinates are:

```
  1 Cl1   0.07665 0.49276 0.76800
  2 Cl1   0.56942 0.15534 0.23200
  3 Cl1   0.43058 0.84466 0.76800
  4 Cl1   0.27524 0.80142 0.23200
  5 Cl1   0.92335 0.50724 0.23200
  6 Cl1   0.72476 0.19858 0.76800
  7 Cr1   0.33350 0.33299 0.99949
  8 Cr1   0.66650 0.66701 0.00051
```

| Site | Atoms in the cell | Neighbours (within 1.2 times either atom's nearest, as they are or scaled by covalent radii, with no atom but hydrogen between; a cation among anions lists only those) |
| --- | --- | --- |
| Cl1 | 6 | 2 Cr at 2.34 Å |
| Cr1 | 2 | 6 Cl at 2.34 Å |

The main run is in r²SCAN+U, on a 5×5×4 mesh of k-points. Its settings, its last cycles and its gradients are:

```
ENCUT = 600
LASPH = True
EDIFF = 1.6e-06
ISMEAR = 0
SIGMA = 0.03
ISPIN = 2
LDAU = True
LDAUL = -1 2
LDAUU = 0.0 2.3
METAGGA = R2SCAN
LEFG = True
LHYPERFINE = True
NGYROMAG = 1 1

       N       E                     dE             d eps       ncg     rms          rms(c)
DAV:  16    -0.796493235565E+02   -0.28594E-05   -0.65358E-05 13270   0.717E-02    0.308E-02
DAV:  17    -0.796493257713E+02   -0.22148E-05   -0.17845E-05 11406   0.639E-02    0.140E-02
DAV:  18    -0.796493268240E+02   -0.10526E-05   -0.11592E-06  5420   0.260E-02
   1 F= -.79649327E+02 E0= -.79649327E+02  d E =-.397881E-48  mag=     6.0000

Electric field gradients (V/A^2)
---------------------------------------------------------------------
 ion       V_xx      V_yy      V_zz      V_xy      V_xz      V_yz
---------------------------------------------------------------------
   1      44.058   -35.564    -8.494   -68.364    35.912    63.015
   2      43.544   -35.050    -8.494    68.662    36.616   -62.607
   3      43.544   -35.050    -8.494    68.662    36.616   -62.607
   4     -74.870    83.362    -8.493    -0.296   -72.527    -0.406
   5      44.058   -35.564    -8.494   -68.364    35.912    63.015
   6     -74.870    83.362    -8.493    -0.296   -72.527    -0.406
   7      -1.238    -1.273     2.511    -0.002    -0.015    -0.002
   8      -1.238    -1.273     2.511    -0.002    -0.015    -0.002
```

For an error bar it is repeated in LAK+U, on a 5×5×4 mesh of k-points. Its settings, its last cycles and its gradients are:

```
ENCUT = 600
LASPH = True
EDIFF = 1.6e-06
ISMEAR = 0
SIGMA = 0.03
ISPIN = 2
LDAU = True
LDAUL = -1 2
LDAUU = 0.0 2.3
METAGGA = LAK
LEFG = True
LHYPERFINE = True
NGYROMAG = 1 1

       N       E                     dE             d eps       ncg     rms          rms(c)
DAV:  20    -0.114595401484E+02   -0.40601E-05   -0.99806E-07  6024   0.299E-02    0.347E-03
DAV:  21    -0.114595429712E+02   -0.28228E-05   -0.87251E-07  5468   0.203E-02    0.146E-03
DAV:  22    -0.114595427135E+02    0.25768E-06   -0.53231E-07  5456   0.228E-02
   1 F= -.11459543E+02 E0= -.11459543E+02  d E =-.196393E-65  mag=     6.0000

Electric field gradients (V/A^2)
---------------------------------------------------------------------
 ion       V_xx      V_yy      V_zz      V_xy      V_xz      V_yz
---------------------------------------------------------------------
   1      41.539   -33.402    -8.137   -64.199    33.545    58.679
   2      40.929   -32.792    -8.137    64.553    34.044   -58.390
   3      40.929   -32.792    -8.137    64.553    34.044   -58.390
   4     -70.271    78.407    -8.136    -0.352   -67.588    -0.288
   5      41.539   -33.402    -8.137   -64.199    33.545    58.679
   6     -70.271    78.407    -8.136    -0.352   -67.588    -0.288
   7      -1.110    -1.150     2.260    -0.003    -0.018    -0.003
   8      -1.110    -1.150     2.260    -0.003    -0.018    -0.003
```

In r²SCAN, every nucleus was given a gyromagnetic ratio of 1 MHz/T, so a coupling in MHz, times half of the cell's moment of 6.000 μB, is a field in tesla.

```
Fermi contact (isotropic) hyperfine coupling parameter (MHz)
 -------------------------------------------------------------
  ion      A_pw      A_1PS     A_1AE     A_1c      A_tot
 -------------------------------------------------------------
   1       0.021     0.019     0.199     0.032     0.200
   2       0.021     0.019     0.199     0.032     0.200
   3       0.021     0.019     0.199     0.032     0.200
   4       0.021     0.019     0.199     0.032     0.200
   5       0.021     0.019     0.199     0.032     0.200
   6       0.021     0.019     0.199     0.032     0.200
   7      11.892    11.887    14.231   -18.590    14.236
   8      11.892    11.887    14.231   -18.590    14.236

Dipolar hyperfine coupling parameters (MHz)
 ---------------------------------------------------------------------
  ion      A_xx      A_yy      A_zz      A_xy      A_xz      A_yz
 ---------------------------------------------------------------------
   1      -0.319     0.303     0.016     0.544    -0.258    -0.454
   2      -0.323     0.307     0.016    -0.541    -0.264     0.451
   3      -0.323     0.307     0.016    -0.541    -0.264     0.451
   4       0.618    -0.634     0.016    -0.002     0.522     0.003
   5      -0.319     0.303     0.016     0.544    -0.258    -0.454
   6       0.618    -0.634     0.016    -0.002     0.522     0.003
   7       0.041     0.040    -0.081    -0.000    -0.000    -0.000
   8       0.041     0.040    -0.081    -0.000    -0.000    -0.000
```

In LAK, every nucleus was given a gyromagnetic ratio of 1 MHz/T, so a coupling in MHz, times half of the cell's moment of 6.000 μB, is a field in tesla.

```
Fermi contact (isotropic) hyperfine coupling parameter (MHz)
 -------------------------------------------------------------
  ion      A_pw      A_1PS     A_1AE     A_1c      A_tot
 -------------------------------------------------------------
   1       0.014     0.011     0.221     0.019     0.223
   2       0.014     0.011     0.221     0.019     0.223
   3       0.014     0.011     0.221     0.019     0.223
   4       0.014     0.011     0.221     0.019     0.223
   5       0.014     0.011     0.221     0.019     0.223
   6       0.014     0.011     0.221     0.019     0.223
   7      11.985    11.980    16.028   -18.671    16.032
   8      11.985    11.980    16.028   -18.671    16.032

Dipolar hyperfine coupling parameters (MHz)
 ---------------------------------------------------------------------
  ion      A_xx      A_yy      A_zz      A_xy      A_xz      A_yz
 ---------------------------------------------------------------------
   1      -0.273     0.261     0.012     0.466    -0.219    -0.384
   2      -0.277     0.264     0.012    -0.464    -0.223     0.382
   3      -0.277     0.264     0.012    -0.464    -0.223     0.382
   4       0.531    -0.544     0.012    -0.002     0.442     0.002
   5      -0.273     0.261     0.012     0.466    -0.219    -0.384
   6       0.531    -0.544     0.012    -0.002     0.442     0.002
   7       0.041     0.041    -0.082    -0.000    -0.000    -0.000
   8       0.041     0.041    -0.082    -0.000    -0.000    -0.000
```

At Cl1, atom 1 of the table, the tensor's principal values are 38.08, 83.36 and -121.44 V/Å². As 1 V/Å² is 10²⁰ V/m², Vzz = -12.144×10²¹ V/m², and η = |3.808 − (8.336)|/12.144 = 0.37. Its coupling is C_Q = eQVzz/h = 0.02418 × (-81.7) × (-12.144) = 23.991 MHz.

| Site | Atoms | Vzz (10²¹ V/m²) | η |
| --- | --- | --- | --- |
| Cl1 | 6 | -12.144 ± 0.785 | 0.37 ± 0.01 |
| Cr1 | 2 | +0.251 ± 0.025 | 0.01 ± <0.01 |

| Site | Nucleus | C_Q (MHz) | Lines with no applied or hyperfine field (MHz) |
| --- | --- | --- | --- |
| Cl1 | ³⁵Cl | +23.99 ± 1.55 | 12.27 |
| Cr1 | ⁵³Cr | -0.911 ± 0.091 | 0.455 |

A contact field is the valence coupling A_tot and the core's A_1c together. The table's values are r²SCAN's, but for its last column. At Cr1 the field is (14.236 + (-18.590)) × 3.000 = -13.06 T. A negative field opposes the cell's net magnetic moment. Moments are those inside a sphere round each atom.

| Site | Moment (μB) | Valence part (T) | Core part (T) | Contact field (T) | Largest dipolar part (T) | Contact field in LAK (T) |
| --- | --- | --- | --- | --- | --- | --- |
| Cl1 | -0.018 | +0.60 | +0.10 | +0.70 ± 0.03 | +2.76 | +0.73 |
| Cr1 | +2.759 | +42.71 | -55.77 | -13.06 ± 5.14 | -0.24 | -7.92 |

### SnCl4, a competing phase

Within 0.02 Å its space group is C2/c, and its cell of 10 atoms has these vectors in Å, which fix x, y and z: a₁ = (0.0000, -5.2940, 0.0000); a₂ = (-5.9197, 2.6470, -0.0180); a₃ = (-1.1967, 2.6470, -9.3892). Each atom's number in VASP's tables for this cell (a supercell has its own), its site and its fractional coordinates are:

```
  1 Cl1   0.13565 0.56618 0.68868
  2 Cl1   0.86435 0.43382 0.31132
  3 Cl2   0.62202 0.81397 0.44028
  4 Cl2   0.36777 0.68603 0.05972
  5 Cl1   0.88078 0.93382 0.81132
  6 Cl1   0.11922 0.06619 0.18868
  7 Cl2   0.37798 0.18603 0.55972
  8 Cl2   0.63223 0.31397 0.94028
  9 Sn1   0.25690 0.25000 0.75000
 10 Sn1   0.74310 0.75000 0.25000
```

| Site | Atoms in the cell | Neighbours (within 1.2 times either atom's nearest, as they are or scaled by covalent radii, with no atom but hydrogen between; a cation among anions lists only those) |
| --- | --- | --- |
| Cl1 | 4 | 1 Sn at 2.30 Å |
| Cl2 | 4 | 1 Sn at 2.30 Å |
| Sn1 | 2 | 4 Cl at 2.30 Å |

The main run is in r²SCAN, on a 5×4×3 mesh of k-points. Its settings, its last cycles and its gradients are:

```
ENCUT = 600
LASPH = True
EDIFF = 2e-06
ISMEAR = 0
SIGMA = 0.03
METAGGA = R2SCAN
LEFG = True

       N       E                     dE             d eps       ncg     rms          rms(c)
DAV:   6    -0.108922704382E+03    0.66188E-04   -0.56232E-05  4876   0.181E-01    0.443E-02
DAV:   7    -0.108922664844E+03    0.39538E-04   -0.10128E-05  3140   0.320E-02    0.576E-03
DAV:   8    -0.108922665908E+03   -0.10632E-05   -0.77951E-07  2276   0.454E-02
   1 F= -.10892267E+03 E0= -.10892267E+03  d E =-.194131E-17

Electric field gradients (V/A^2)
---------------------------------------------------------------------
 ion       V_xx      V_yy      V_zz      V_xy      V_xz      V_yz
---------------------------------------------------------------------
   1     101.405    -2.493   -98.912  -159.277   -68.982    49.699
   2     101.405    -2.493   -98.912  -159.277   -68.982    49.699
   3     -94.365    -3.659    98.024   -55.539    74.358  -157.602
   4     -94.365    -3.659    98.024    55.535    74.359   157.602
   5     101.406    -2.494   -98.912   159.277   -68.982   -49.701
   6     101.406    -2.494   -98.912   159.277   -68.982   -49.701
   7     -94.365    -3.659    98.024   -55.539    74.358  -157.602
   8     -94.365    -3.659    98.024    55.535    74.359   157.602
   9      -5.174     4.989     0.185     0.001    -4.851     0.001
  10      -5.174     4.989     0.185     0.001    -4.851     0.001
```

For an error bar it is repeated in LAK, on a 5×4×3 mesh of k-points. Its settings, its last cycles and its gradients are:

```
ENCUT = 600
LASPH = True
EDIFF = 2e-06
ISMEAR = 0
SIGMA = 0.03
METAGGA = LAK
LEFG = True

       N       E                     dE             d eps       ncg     rms          rms(c)
DAV:   6     0.494300155725E+02    0.24326E-03   -0.38407E-04  5556   0.216E-01    0.148E-01
DAV:   7     0.494299358789E+02   -0.79694E-04   -0.25840E-04  5316   0.193E-01    0.248E-02
DAV:   8     0.494299350206E+02   -0.85832E-06   -0.13555E-05  3932   0.569E-02
   1 F= 0.49429935E+02 E0= 0.49429935E+02  d E =-.240727E-23

Electric field gradients (V/A^2)
---------------------------------------------------------------------
 ion       V_xx      V_yy      V_zz      V_xy      V_xz      V_yz
---------------------------------------------------------------------
   1      96.689    -2.415   -94.275  -151.617   -65.688    47.342
   2      96.689    -2.415   -94.275  -151.617   -65.688    47.342
   3     -89.876    -3.459    93.335   -52.986    70.906  -149.928
   4     -89.877    -3.459    93.335    52.983    70.906   149.928
   5      96.690    -2.415   -94.275   151.617   -65.688   -47.344
   6      96.690    -2.415   -94.275   151.617   -65.688   -47.344
   7     -89.876    -3.459    93.335   -52.986    70.906  -149.928
   8     -89.877    -3.459    93.335    52.983    70.906   149.928
   9      -4.986     4.880     0.106     0.001    -4.749     0.002
  10      -4.986     4.880     0.106     0.001    -4.749     0.002
```

At Cl2, atom 3 of the table, the tensor's principal values are -117.91, -120.73 and 238.64 V/Å². As 1 V/Å² is 10²⁰ V/m², Vzz = 23.864×10²¹ V/m², and η = |-11.791 − (-12.073)|/23.864 = 0.01. Its coupling is C_Q = eQVzz/h = 0.02418 × (-81.7) × (23.864) = -47.144 MHz. At Sn1 the Mössbauer line splits by (e|QVzz|/2)√(1 + η²/3) c/Eγ = (132×10⁻³¹ × 0.804×10²¹/2) × 1.010 × c/(23.87×10³) = 0.07 mm/s.

| Site | Atoms | Vzz (10²¹ V/m²) | η |
| --- | --- | --- | --- |
| Cl1 | 4 | +23.842 ± 1.137 | 0.01 ± <0.01 |
| Cl2 | 4 | +23.864 ± 1.145 | 0.01 ± <0.01 |
| Sn1 | 2 | -0.804 ± 0.021 | 0.24 ± 0.01 |

| Site | Nucleus | C_Q (MHz) | Lines with no applied or hyperfine field (MHz) |
| --- | --- | --- | --- |
| Cl1 | ³⁵Cl | -47.1 ± 2.2 | 23.6 |
| Cl2 | ³⁵Cl | -47.1 ± 2.3 | 23.6 |

| Site | Nucleus | Quadrupole splitting (mm/s) |
| --- | --- | --- |
| Sn1 | ¹¹⁹Sn | 0.07 ± <0.01 |

### Mössbauer parameters from our DFT code

A Mössbauer spectrum senses three things at a nucleus. The electrons' density there moves the centre of the lines, which is the isomer shift. An electric field gradient splits them through the nucleus's quadrupole moment, and a magnetic field splits them through its magnetic moment.

The VASP runs don't give the electrons' total density at a nucleus, so a second plane-wave program, our DFT code, was given the same cell and atomic positions for S2 and SnCl4. It was set to use r²SCAN and HSE06, a cutoff of 500 eV, Gaussian smearing and no spin–orbit coupling, with the atoms held still. Its PAW datasets are its own defaults, not VASP's. It was given no Hubbard U, since a value found for VASP doesn't carry over to it, so for S2 the two programs also differ in that. Spins in S2 were collinear and started from the same moments as in VASP's runs for the field gradients.

Our DFT code returns values at every nucleus. Those at Sn, which this study treats as a Mössbauer element, are listed below, rounded and with the atoms numbered as in VASP's tables. The column 'density' is the electrons' density at the nucleus in e/Å³. The column 'spin' is the density of spin-up minus spin-down electrons there, inner shells included, in the same unit, and 'moment' is the atom's spin moment in μB. The last six columns are the Cartesian components of the electric field gradient in 10²¹ V/m².

```
S2, r²SCAN, 2×2×2 k-points, smearing of 0.03 eV
warnings on these values: gradients_without_spin_orbit, stability_check_not_made
atom site       density      spin  moment       xx       yy       zz       xy       xz       yz
  49 Sn1    1235500.181    0.0853   0.000   -0.663    0.307    0.356   -0.358    0.250    0.483
  50 Sn1    1235500.193    0.0863   0.000   -0.662    0.314    0.349    0.338    0.243   -0.479
  51 Sn1    1235500.193    0.0863   0.000   -0.662    0.314    0.349   -0.338    0.243    0.479
  52 Sn1    1235500.181    0.0853   0.000   -0.663    0.307    0.356    0.358    0.250   -0.483

S2, HSE06, 2×2×2 k-points, smearing of 0.03 eV
warnings on these values: gradients_without_spin_orbit, stability_check_not_made
atom site       density      spin  moment       xx       yy       zz       xy       xz       yz
  49 Sn1    1234390.543    0.0472   0.000   -0.692    0.318    0.374   -0.384    0.279    0.524
  50 Sn1    1234390.553    0.0479   0.000   -0.690    0.325    0.365    0.363    0.271   -0.519
  51 Sn1    1234390.553    0.0479   0.000   -0.690    0.325    0.365   -0.363    0.271    0.519
  52 Sn1    1234390.543    0.0472   0.000   -0.692    0.318    0.374    0.384    0.279   -0.524
```

```
SnCl4, r²SCAN, 4×3×2 k-points, smearing of 0.03 eV
warnings on these values: symmetry_narrowed_by_mesh, gradients_without_spin_orbit
atom site       density       xx       yy       zz       xy       xz       yz
   9 Sn1    1235500.698   -0.558    0.542    0.016    0.000   -0.520    0.000
  10 Sn1    1235500.698   -0.558    0.542    0.016    0.000   -0.520    0.000

SnCl4, HSE06, 4×3×2 k-points, smearing of 0.03 eV
warnings on these values: symmetry_narrowed_by_mesh, gradients_without_spin_orbit
atom site       density       xx       yy       zz       xy       xz       yz
   9 Sn1    1234391.109   -0.620    0.604    0.016    0.000   -0.573    0.000
  10 Sn1    1234391.109   -0.620    0.604    0.016    0.000   -0.573    0.000
```

The warning gradients_without_spin_orbit means that spin–orbit coupling, which was left out, can change the field gradients at and near heavy atoms. The warning stability_check_not_made means that the run didn't test whether a lower electronic state lies close to the one that it found. The warning symmetry_narrowed_by_mesh means that the k-mesh has less symmetry than the crystal and the electrons take the mesh's, so like atoms can differ and a gradient can gain parts that the crystal's symmetry forbids.

Where a site has several atoms, its value is their mean. Where r²SCAN gives a and HSE06 gives b, the result is (a + b)/2 ± |a − b|/2. That ± shows how much the choice of functional matters. It leaves out any error that both runs share, such as from the structure or from the atoms' vibrations.

The isomer shift between two sites of one isotope is δ = α Δρ, where Δρ is the difference between the electrons' densities at their nuclei. The factor α depends on how the nucleus's size changes when it is excited, and can have either sign. These runs don't give α, so no shift is stated in mm/s, and whether a spectrometer would resolve two sites is left open. The ratios between one element's differences in density are still those between its differences in isomer shift. A measured line also moves with the atoms' vibrations (the second-order Doppler shift), which isn't included.

Nearly all of the density at a nucleus comes from the innermost shells, which bonding hardly changes, and its total depends on the functional. So a difference is only taken within one functional, from a calculated site that serves as the element's zero. The zero for Sn is Sn1 of SnCl4. There r²SCAN's total minus HSE06's is 1235500.698 − 1234391.109 = +1109.589 e/Å³.

| Phase | Site | Atoms | r²SCAN | HSE06 | Density difference Δρ (e/Å³) |
| --- | --- | --- | --- | --- | --- |
| S2 | Sn1 | 4 | 1235500.187 − 1235500.698 = -0.511 | 1234390.548 − 1234391.109 = -0.561 | -0.54 ± 0.03 |
| SnCl4 | Sn1 | 2 | 1235500.698 − 1235500.698 = +0.000 | 1234391.109 − 1234391.109 = +0.000 | 0 (by definition) |

The field gradient sets the quadrupole splitting, and our DFT code's is a second program's value to set beside VASP's. Each atom's tensor above is diagonalised by itself, and the site's eigenvalues are named so that |Vzz| ≥ |Vyy| ≥ |Vxx|. The asymmetry is η = (Vxx − Vyy)/Vzz. The eigenvalues are in 10²¹ V/m².

| Phase | Site | Functional | Vxx | Vyy | Vzz | η |
| --- | --- | --- | --- | --- | --- | --- |
| S2 | Sn1 | r²SCAN | +0.086 | +0.816 | -0.902 | (0.086 − 0.816)/(-0.902) = 0.809 |
| S2 | Sn1 | HSE06 | +0.092 | +0.870 | -0.962 | (0.092 − 0.870)/(-0.962) = 0.809 |
| SnCl4 | Sn1 | r²SCAN | +0.323 | +0.542 | -0.865 | (0.323 − 0.542)/(-0.865) = 0.253 |
| SnCl4 | Sn1 | HSE06 | +0.353 | +0.604 | -0.957 | (0.353 − 0.604)/(-0.957) = 0.262 |

Taken together, the runs give these gradients.

| Phase | Site | Atoms | Vzz (10²¹ V/m²) | η |
| --- | --- | --- | --- | --- |
| S2 | Sn1 | 4 | -0.93 ± 0.03 | 0.81 ± <0.01 |
| SnCl4 | Sn1 | 2 | -0.91 ± 0.05 | 0.26 ± <0.01 |

A spin density s at the nucleus makes the Fermi contact field B = (2/3) μ₀ μB s, which splits the lines magnetically while the spins are ordered. With SciPy's physical constants, 1 e/Å³ gives (2/3) × 1.25664×10⁻⁶ T m/A × 9.27401×10⁻²⁴ A m² × 10³⁰ m⁻³ = 7.769 T. No site here shows a moment of at least 0.5 μB on each atom in every run to give its field a direction, so only the size of s is used, and the field is written with no sign.

| Phase | Site | Atoms | Cell's starting spins | r²SCAN | HSE06 | Contact field (T) |
| --- | --- | --- | --- | --- | --- | --- |
| S2 | Sn1 | 4 | parallel | 7.769 × 0.0858 = 0.67 | 7.769 × 0.0475 = 0.37 | 0.5 ± 0.2 |

This is only the contact part of the hyperfine field. A measured splitting also holds the orbital and dipolar parts, which aren't included here. There is no row for SnCl4, which ran without spin.

### Pictures

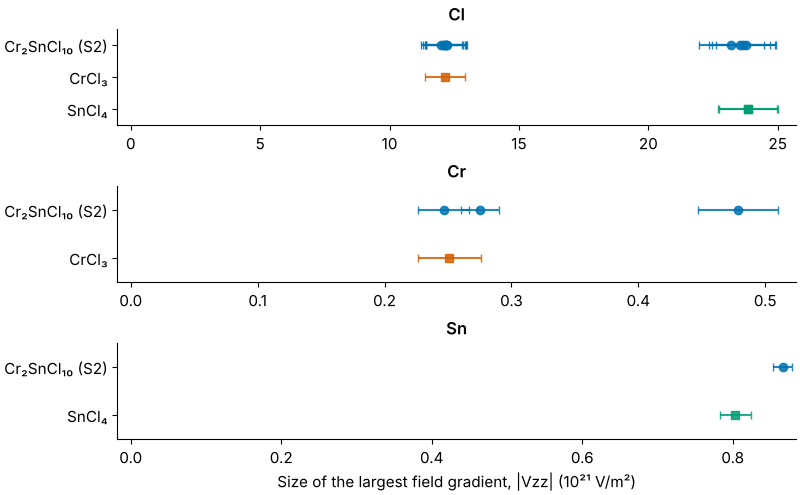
The size of the largest principal field gradient, |Vzz|, at each site of Cr2SnCl10 (S2), as circles, and of its competing phases, as squares, in VASP's r²SCAN+U. A bar is the change to LAK. Each element has its own scale.

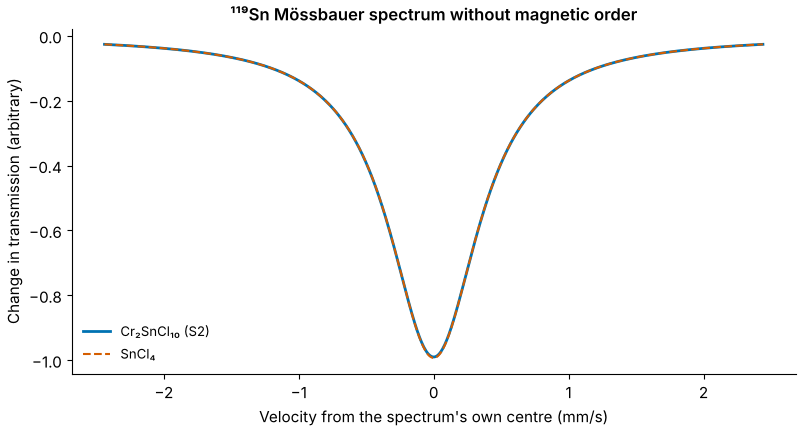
The ¹¹⁹Sn Mössbauer spectrum of a powder with no static magnetic field, from VASP's gradients in r²SCAN+U. Lines are drawn 0.8 mm/s wide. Isomer shifts aren't drawn, so every site is centred on zero.


Each is the whole time from the start to the converged result. Like runs can differ several times over from one machine to another.

```
Our DFT code, r²SCAN, densities at the nuclei, Cr2SnCl10 (S2), 52 atoms, 500 eV, 2×2×2 k-points: 2.9 min on 16 virtual CPU cores (Intel(R) Xeon(R) Processor)
Our DFT code, HSE06, densities at the nuclei, Cr2SnCl10 (S2), 52 atoms, 500 eV, 2×2×2 k-points: 192.4 min on 16 virtual CPU cores (Intel(R) Xeon(R) Processor @ 2.30GHz)
Our DFT code, r²SCAN, densities at the nuclei, SnCl4, 10 atoms, 500 eV, 4×3×2 k-points: 0.10 min on 16 virtual CPU cores (Intel(R) Xeon(R) Processor @ 2.50GHz)
Our DFT code, HSE06, densities at the nuclei, SnCl4, 10 atoms, 500 eV, 4×3×2 k-points: 0.87 min on 16 virtual CPU cores (Intel(R) Xeon(R) Processor @ 2.50GHz)
```

Further known sources of error: the PAW files or their frozen cores.

## Core-level photoemission of Cr2SnCl10, polymorph S2

A core electron's binding energy is the cost of taking it out, and has two parts. The first is the depth of its level in the ground state, which follows the electrostatic potential at the atom. The second is the energy that the other electrons gain as they screen the hole. The second's change between crystals can outweigh the first's, so both are calculated. What the hole adds to the depth is E(hole) − E(ground) + the level in that supercell + the images' correction, or in a metal less the Fermi level in place of that correction. Softer PAW files move the zero of all levels, so a supercell's level differs from that in the crystal's own cell.

The depths come from the crystal's own cell, in r²SCAN+U at a cutoff of 500 eV, on the structure that r²SCAN+rVV10 relaxed. They are repeated in LAK, a meta-GGA of another design, for an error bar. A level includes exchange and correlation, and feels the potential over its own shell, so its shifts differ from shell to shell, and from those of the electrostatic potential at the core. The holes are made one at a time in supercells, in the same functional at 450 eV with the atoms held, and with softer PAW files for the atoms that only screen. They are made on sites that are picked to differ in depth and in neighbours, and each other site takes the screening of the one that is most like it in both.

Every energy with a hole holds a constant of that atom's PAW file, so the sums below aren't binding energies, and only their differences between crystals or sites have meaning. Each crystal's energies are counted from its own valence top, or from its Fermi level if it has no gap. A spectrometer counts from the Fermi level, whose place in a gap depends on the sample, so a measurement would shift all of one insulator's lines together, and their spacings are the safer test. Spin–orbit partners, multiplets and satellites aren't calculated.

Polymorph S2 has the space group C2/c and 52 atoms in its cell.

Spins in S2 are parallel (ferromagnetic), the lowest order found in this cell; in CrCl3 are parallel (ferromagnetic), as relaxed, which need not be the lowest order. U − J is 2.3 eV on Cr (set by HSE06's moment), in r²SCAN and LAK alike. The orbitals' filling isn't controlled, so a shell that can be filled in several ways need not be in the lowest, or in the same one in every run.

For reference, CrCl3 and SnCl4 are relaxed in the same way and put through the same calculation. They made up the lowest mixture of competing phases at 0 K in the learned potential of the structure search. DFT may favour another mixture, so a sample that split could hold other phases, with other spectra.

### Cr2SnCl10, polymorph S2

Within 0.02 Å its space group is C2/c, and its cell of 52 atoms has these vectors in Å, which fix x, y and z: a₁ = (0.0000, 10.2538, 0.0000); a₂ = (-2.8385, 0.0000, 11.5573); a₃ = (12.1616, -5.1269, -0.0093). Each atom's number in VASP's tables for this cell (a supercell has its own), its site and its fractional coordinates are:

(This output is printed above, under “Field gradients and hyperfine fields at the nuclei of Cr2SnCl10, polymorph S2”.)

(This table is printed above, under “Field gradients and hyperfine fields at the nuclei of Cr2SnCl10, polymorph S2”.)

The ground state in r²SCAN+U, on a 3×2×2 mesh, where the highest filled level is at -0.8890 and the lowest empty one at 2.4267 eV. Its core levels, by atom, are:

```
       N       E                     dE             d eps       ncg     rms          rms(c)
DAV:  24    -0.535770061411E+03    0.67401E-05   -0.16501E-05  7944   0.541E-02
   1 F= -.53577006E+03 E0= -.53577006E+03  d E =-.385255E-56  mag=    24.0009

the core state eigenenergies are
   1-  1s  -2777.3390  2s   -255.3895  2p   -194.2775
   2-  1s  -2777.3422  2s   -255.3965  2p   -194.2842
   3-  1s  -2777.3393  2s   -255.3898  2p   -194.2778
   4-  1s  -2777.3418  2s   -255.3960  2p   -194.2837
   5-  1s  -2777.3908  2s   -255.3960  2p   -194.2882
   6-  1s  -2777.2862  2s   -255.2942  2p   -194.1861
   7-  1s  -2777.3905  2s   -255.3957  2p   -194.2878
   8-  1s  -2777.2542  2s   -255.2679  2p   -194.1593
   9-  1s  -2777.3905  2s   -255.3957  2p   -194.2878
  10-  1s  -2777.2553  2s   -255.2690  2p   -194.1604
  11-  1s  -2777.3396  2s   -255.3462  2p   -194.2382
  12-  1s  -2777.2851  2s   -255.2931  2p   -194.1850
  13-  1s  -2777.3299  2s   -255.3858  2p   -194.2733
  14-  1s  -2777.3935  2s   -255.4464  2p   -194.3342
  15-  1s  -2777.3301  2s   -255.3860  2p   -194.2735
  16-  1s  -2777.3937  2s   -255.4466  2p   -194.3343
  17-  1s  -2777.3379  2s   -255.3917  2p   -194.2794
  18-  1s  -2777.3293  2s   -255.3810  2p   -194.2689
  19-  1s  -2777.3379  2s   -255.3917  2p   -194.2794
  20-  1s  -2777.3293  2s   -255.3810  2p   -194.2689
  21-  1s  -2777.3393  2s   -255.3898  2p   -194.2778
  22-  1s  -2777.3418  2s   -255.3960  2p   -194.2837
  23-  1s  -2777.3390  2s   -255.3895  2p   -194.2775
  24-  1s  -2777.3422  2s   -255.3965  2p   -194.2842
  25-  1s  -2777.3390  2s   -255.3454  2p   -194.2375
  26-  1s  -2777.2542  2s   -255.2679  2p   -194.1594
  27-  1s  -2777.3908  2s   -255.3961  2p   -194.2882
  28-  1s  -2777.2862  2s   -255.2942  2p   -194.1861
  29-  1s  -2777.3396  2s   -255.3462  2p   -194.2382
  30-  1s  -2777.3390  2s   -255.3454  2p   -194.2374
  31-  1s  -2777.2851  2s   -255.2931  2p   -194.1850
  32-  1s  -2777.2553  2s   -255.2690  2p   -194.1604
  33-  1s  -2777.3935  2s   -255.4464  2p   -194.3341
  34-  1s  -2777.3299  2s   -255.3858  2p   -194.2733
  35-  1s  -2777.3936  2s   -255.4465  2p   -194.3343
  36-  1s  -2777.3301  2s   -255.3860  2p   -194.2735
  37-  1s  -2777.3293  2s   -255.3810  2p   -194.2689
  38-  1s  -2777.3379  2s   -255.3917  2p   -194.2794
  39-  1s  -2777.3293  2s   -255.3810  2p   -194.2689
  40-  1s  -2777.3379  2s   -255.3917  2p   -194.2794
  41-  1s  -5928.3148  2s   -681.1118  2p   -575.3966
  42-  1s  -5928.3541  2s   -681.1494  2p   -575.4344
  43-  1s  -5928.3146  2s   -681.1115  2p   -575.3963
  44-  1s  -5928.3541  2s   -681.1494  2p   -575.4344
  45-  1s  -5928.3148  2s   -681.1117  2p   -575.3966
  46-  1s  -5928.3188  2s   -681.1144  2p   -575.3994
  47-  1s  -5928.3146  2s   -681.1116  2p   -575.3964
  48-  1s  -5928.3190  2s   -681.1146  2p   -575.3996
  49-  1s -29121.0760  2s  -4417.7252  2p  -3971.5346  3s   -859.9639  3p   -712.9393
       3d   -486.6654  4s   -137.2649  4p    -92.3505
  50-  1s -29121.0753  2s  -4417.7244  2p  -3971.5339  3s   -859.9631  3p   -712.9386
       3d   -486.6646  4s   -137.2641  4p    -92.3498
  51-  1s -29121.0753  2s  -4417.7244  2p  -3971.5339  3s   -859.9631  3p   -712.9386
       3d   -486.6646  4s   -137.2641  4p    -92.3497
  52-  1s -29121.0761  2s  -4417.7253  2p  -3971.5347  3s   -859.9640  3p   -712.9394
       3d   -486.6655  4s   -137.2650  4p    -92.3506
```

The ground state in LAK+U, on a 3×2×2 mesh, where the highest filled level is at -1.0414 and the lowest empty one at 2.5723 eV. Its core levels, by atom, are:

```
       N       E                     dE             d eps       ncg     rms          rms(c)
DAV:  26     0.541156285732E+02    0.88200E-05   -0.10062E-05  6956   0.322E-02
   1 F= 0.54115629E+02 E0= 0.54115629E+02  d E =-.212895E-28  mag=    24.0000

the core state eigenenergies are
   1-  1s  -2782.1798  2s   -258.0785  2p   -196.8163
   2-  1s  -2782.1803  2s   -258.0829  2p   -196.8203
   3-  1s  -2782.1799  2s   -258.0787  2p   -196.8164
   4-  1s  -2782.1801  2s   -258.0825  2p   -196.8200
   5-  1s  -2782.2956  2s   -258.1401  2p   -196.8819
   6-  1s  -2782.1720  2s   -258.0190  2p   -196.7605
   7-  1s  -2782.2956  2s   -258.1400  2p   -196.8818
   8-  1s  -2782.1361  2s   -257.9893  2p   -196.7304
   9-  1s  -2782.2957  2s   -258.1401  2p   -196.8819
  10-  1s  -2782.1376  2s   -257.9907  2p   -196.7318
  11-  1s  -2782.2352  2s   -258.0802  2p   -196.8219
  12-  1s  -2782.1708  2s   -258.0178  2p   -196.7594
  13-  1s  -2782.1648  2s   -258.0691  2p   -196.8064
  14-  1s  -2782.2420  2s   -258.1434  2p   -196.8810
  15-  1s  -2782.1650  2s   -258.0693  2p   -196.8067
  16-  1s  -2782.2421  2s   -258.1435  2p   -196.8811
  17-  1s  -2782.1751  2s   -258.0773  2p   -196.8148
  18-  1s  -2782.1708  2s   -258.0704  2p   -196.8081
  19-  1s  -2782.1753  2s   -258.0774  2p   -196.8149
  20-  1s  -2782.1708  2s   -258.0704  2p   -196.8081
  21-  1s  -2782.1799  2s   -258.0787  2p   -196.8164
  22-  1s  -2782.1801  2s   -258.0826  2p   -196.8200
  23-  1s  -2782.1798  2s   -258.0785  2p   -196.8163
  24-  1s  -2782.1803  2s   -258.0829  2p   -196.8204
  25-  1s  -2782.2345  2s   -258.0795  2p   -196.8212
  26-  1s  -2782.1364  2s   -257.9896  2p   -196.7306
  27-  1s  -2782.2956  2s   -258.1401  2p   -196.8819
  28-  1s  -2782.1720  2s   -258.0190  2p   -196.7605
  29-  1s  -2782.2353  2s   -258.0803  2p   -196.8220
  30-  1s  -2782.2345  2s   -258.0794  2p   -196.8211
  31-  1s  -2782.1709  2s   -258.0179  2p   -196.7595
  32-  1s  -2782.1374  2s   -257.9905  2p   -196.7316
  33-  1s  -2782.2419  2s   -258.1432  2p   -196.8808
  34-  1s  -2782.1647  2s   -258.0690  2p   -196.8063
  35-  1s  -2782.2419  2s   -258.1434  2p   -196.8809
  36-  1s  -2782.1650  2s   -258.0693  2p   -196.8066
  37-  1s  -2782.1706  2s   -258.0702  2p   -196.8079
  38-  1s  -2782.1750  2s   -258.0772  2p   -196.8147
  39-  1s  -2782.1706  2s   -258.0702  2p   -196.8079
  40-  1s  -2782.1753  2s   -258.0774  2p   -196.8149
  41-  1s  -5937.6631  2s   -685.5647  2p   -580.3160
  42-  1s  -5937.7056  2s   -685.6058  2p   -580.3572
  43-  1s  -5937.6628  2s   -685.5644  2p   -580.3157
  44-  1s  -5937.7055  2s   -685.6057  2p   -580.3571
  45-  1s  -5937.6631  2s   -685.5646  2p   -580.3160
  46-  1s  -5937.6659  2s   -685.5660  2p   -580.3174
  47-  1s  -5937.6629  2s   -685.5645  2p   -580.3158
  48-  1s  -5937.6660  2s   -685.5661  2p   -580.3175
  49-  1s -29143.0960  2s  -4429.8801  2p  -3984.7221  3s   -864.6350  3p   -717.6967
       3d   -491.9101  4s   -139.3293  4p    -94.3031
  50-  1s -29143.0953  2s  -4429.8793  2p  -3984.7214  3s   -864.6344  3p   -717.6960
       3d   -491.9094  4s   -139.3287  4p    -94.3025
  51-  1s -29143.0956  2s  -4429.8796  2p  -3984.7216  3s   -864.6346  3p   -717.6963
       3d   -491.9097  4s   -139.3290  4p    -94.3028
  52-  1s -29143.0963  2s  -4429.8804  2p  -3984.7224  3s   -864.6353  3p   -717.6970
       3d   -491.9104  4s   -139.3296  4p    -94.3034
```

A level's depth is the highest filled level less its own energy:

| Site | Shell | Depth in r²SCAN (eV) | Depth in LAK (eV) |
| --- | --- | --- | --- |
| Cl1 | 2p | 193.389 | 195.775 |
| Cl2 | 2p | 193.395 | 195.779 |
| Cl3 | 2p | 193.399 | 195.840 |
| Cl4 | 2p | 193.297 | 195.719 |
| Cl5 | 2p | 193.271 | 195.690 |
| Cl6 | 2p | 193.349 | 195.780 |
| Cl7 | 2p | 193.384 | 195.765 |
| Cl8 | 2p | 193.445 | 195.840 |
| Cl9 | 2p | 193.390 | 195.773 |
| Cl10 | 2p | 193.380 | 195.767 |
| Cr1 | 2p | 574.507 | 579.274 |
| Cr2 | 2p | 574.545 | 579.316 |
| Cr3 | 2p | 574.510 | 579.276 |
| Sn1 | 3d | 485.776 | 490.868 |

Its holes are made in a supercell of 52 atoms, in which a hole's images lie at least 10.3 Å away. The electron leaves the cell, whose charge a uniform background cancels.

The charge's images are screened by the electrons' permittivity, which r²SCAN gives, for independent particles and at zero frequency, as:

```
  frequency dependent      REAL DIELECTRIC FUNCTION (independent particle, no local field effects) density-density
     E(ev)        X           Y           Z
  ------------------------------------------------
    0.000000    3.437733    3.590509    3.581382
```

Only the diagonal is shown and used.

With it, Ewald's sum for a point charge in this supercell gives 0.510 eV, which the images have taken off the hole's energy and is added back.

A hole in Cl5's 2p shell, on a 2×2×2 mesh, with a net moment of 24 μB before it. The net moment is held, since making a hole flips no spin. The settings with the hole are below, and then the last cycles without it and with it.

```
ENCUT = 450
LREAL = Auto
NBANDS = 224
ISMEAR = 0
SIGMA = 0.03
ISPIN = 2
LDAU = True
LDAUL = -1 -1 2 -1
LDAUU = 0.0 0.0 2.3 0.0
METAGGA = R2SCAN
ICORELEVEL = 2
CLNT = 1
CLN = 2
CLL = 1
CLZ = 1
NELECT = 408.0
NUPDOWN = 24

       N       E                     dE             d eps       ncg     rms          rms(c)
DAV:  22    -0.536042794743E+03   -0.42699E-04   -0.64133E-04  8472   0.112E-01    0.384E-02
DAV:  23    -0.536042793326E+03    0.14178E-05   -0.67598E-05  4640   0.102E-01
   1 F= -.53604279E+03 E0= -.53604279E+03  d E =-.148716E-20  mag=    24.0020
the core state eigenenergies are
   1-  1s  -2777.0705  2s   -255.0861  2p   -193.9774

       N       E                     dE             d eps       ncg     rms          rms(c)
DAV:  14    -0.622520581580E+03   -0.37381E-03   -0.97445E-04  9904   0.131E-01    0.458E-02
DAV:  15    -0.622520624450E+03   -0.42870E-04   -0.13033E-04  5432   0.107E-01
   1 F= -.62252062E+03 E0= -.62252062E+03  d E =-.349579E-12  mag=    24.0000
```

VASP's list of core levels for the supercell without the hole has it at -193.9774 eV. So the hole adds (-622.521) − (-536.043) + (-193.977) + 0.510 = -279.946 eV to the level's depth.

A hole in Cl7's 2p shell, on a 2×2×2 mesh, with a net moment of 24 μB before it. The net moment is held, since making a hole flips no spin. The settings with the hole are below, and then the last cycles without it and with it.

```
ENCUT = 450
LREAL = Auto
NBANDS = 224
ISMEAR = 0
SIGMA = 0.03
ISPIN = 2
LDAU = True
LDAUL = -1 -1 2 -1
LDAUU = 0.0 0.0 2.3 0.0
METAGGA = R2SCAN
ICORELEVEL = 2
CLNT = 1
CLN = 2
CLL = 1
CLZ = 1
NELECT = 408.0
NUPDOWN = 24

       N       E                     dE             d eps       ncg     rms          rms(c)
DAV:  20    -0.536042826753E+03   -0.72040E-04   -0.75330E-04  8952   0.146E-01    0.554E-02
DAV:  21    -0.536042777166E+03    0.49587E-04   -0.19806E-04  5664   0.123E-01
   1 F= -.53604278E+03 E0= -.53604278E+03  d E =-.458782E-21  mag=    24.0019
the core state eigenenergies are
   1-  1s  -2777.1491  2s   -255.2058  2p   -194.0932

       N       E                     dE             d eps       ncg     rms          rms(c)
DAV:  15    -0.622625908622E+03    0.12312E-03   -0.89269E-04  8488   0.153E-01    0.413E-02
DAV:  16    -0.622625898817E+03    0.98057E-05   -0.44329E-04  7368   0.112E-01
   1 F= -.62262590E+03 E0= -.62262590E+03  d E =-.947613E-12  mag=    24.0000
```

VASP's list of core levels for the supercell without the hole has it at -194.0932 eV. So the hole adds (-622.626) − (-536.043) + (-194.093) + 0.510 = -280.167 eV to the level's depth.

A hole in Cr3's 2p shell, on a 2×2×2 mesh, with a net moment of 24 μB before it. The atom's own moment goes from 2.76 to 3.61 μB. The net moment is held, since making a hole flips no spin. The hole pulls an empty level down to the valence top or below it, and the gap, which is negative if an empty level of one spin lies under a filled one of the other, goes from 3.34 to 0.33 eV. Electrons flow into that level, and the charge may spread. The settings with the hole are below, and then the last cycles without it and with it.

```
ENCUT = 450
LREAL = Auto
NBANDS = 224
ISMEAR = 0
SIGMA = 0.1
ISPIN = 2
LDAU = True
LDAUL = -1 2 2 -1
LDAUU = 0.0 2.3 2.3 0.0
METAGGA = R2SCAN
ICORELEVEL = 2
CLNT = 2
CLN = 2
CLL = 1
CLZ = 1
NELECT = 408.0
NUPDOWN = 24

       N       E                     dE             d eps       ncg     rms          rms(c)
DAV:  21    -0.536060001966E+03    0.68143E-04   -0.19656E-04  4464   0.980E-02    0.453E-02
DAV:  22    -0.536060007864E+03   -0.58976E-05   -0.13864E-04  4208   0.927E-02
   1 F= -.53606001E+03 E0= -.53606001E+03  d E =-.195440E-11  mag=    24.0015
the core state eigenenergies are
  41-  1s  -5928.0664  2s   -680.8877  2p   -575.1692

       N       E                     dE             d eps       ncg     rms          rms(c)
DAV:  22    -0.871734743050E+03    0.34458E-04   -0.56144E-04  7408   0.225E-01    0.958E-02
DAV:  23    -0.871734732199E+03    0.10850E-04   -0.91157E-05  3904   0.112E-01
   1 F= -.87173473E+03 E0= -.87173292E+03  d E =-.362651E-02  mag=    24.0000
```

VASP's list of core levels for the supercell without the hole has it at -575.1692 eV. So the hole adds (-871.733) − (-536.060) + (-575.169) + 0.510 = -910.332 eV to the level's depth.

A hole in Sn1's 3d shell, on a 2×2×2 mesh, with a net moment of 24 μB before it. The net moment is held, since making a hole flips no spin. The settings with the hole are below, and then the last cycles without it and with it.

```
ENCUT = 450
LREAL = Auto
NBANDS = 229
ISMEAR = 0
SIGMA = 0.03
ISPIN = 2
LDAU = True
LDAUL = -1 2 -1 -1
LDAUU = 0.0 2.3 0.0 0.0
NELECT = 418.0
METAGGA = R2SCAN
ICORELEVEL = 2
CLNT = 3
CLN = 3
CLL = 2
CLZ = 1
NUPDOWN = 24

       N       E                     dE             d eps       ncg     rms          rms(c)
DAV:  22    -0.536018184290E+03   -0.76090E-04   -0.12405E-03 10024   0.156E-01    0.350E-02
DAV:  23    -0.536018218173E+03   -0.33884E-04   -0.31725E-04  6568   0.126E-01
   1 F= -.53601822E+03 E0= -.53601822E+03  d E =-.784744E-26  mag=    24.0018
the core state eigenenergies are
  49-  1s -29120.8762  2s  -4417.5257  2p  -3971.3350  3s   -859.7648  3p   -712.7403
       3d   -486.4663  4s   -137.0662  4p    -92.1518

       N       E                     dE             d eps       ncg     rms          rms(c)
DAV:  15    -0.783126175190E+03   -0.57765E-04   -0.64735E-04  9264   0.128E-01    0.451E-02
DAV:  16    -0.783126190605E+03   -0.15415E-04   -0.46107E-05  5056   0.735E-02
   1 F= -.78312619E+03 E0= -.78312619E+03  d E =-.971677E-12  mag=    24.0000
```

VASP's list of core levels for the supercell without the hole has it at -486.4663 eV. So the hole adds (-783.126) − (-536.018) + (-486.466) + 0.510 = -733.065 eV to the level's depth.

| Site | Depth (eV) | Hole taken from | What it adds (eV) | Sum (eV) |
| --- | --- | --- | --- | --- |
| Cl1 | 193.389 | Cl7 | -280.167 | -86.778 |
| Cl2 | 193.395 | Cl7 | -280.167 | -86.772 |
| Cl3 | 193.399 | Cl5 | -279.946 | -86.547 |
| Cl4 | 193.297 | Cl5 | -279.946 | -86.649 |
| Cl5 | 193.271 | Cl5 | -279.946 | -86.675 |
| Cl6 | 193.349 | Cl5 | -279.946 | -86.597 |
| Cl7 | 193.384 | Cl7 | -280.167 | -86.782 |
| Cl8 | 193.445 | Cl7 | -280.167 | -86.721 |
| Cl9 | 193.390 | Cl7 | -280.167 | -86.776 |
| Cl10 | 193.380 | Cl7 | -280.167 | -86.787 |
| Cr1 | 574.507 | Cr3 | -910.332 | -335.825 |
| Cr2 | 574.545 | Cr3 | -910.332 | -335.787 |
| Cr3 | 574.510 | Cr3 | -910.332 | -335.822 |
| Sn1 | 485.776 | Sn1 | -733.065 | -247.289 |

### CrCl3, a competing phase

Within 0.02 Å its space group is R-3, and its cell of 8 atoms has these vectors in Å, which fix x, y and z: a₁ = (-2.9796, 5.1608, 0.0000); a₂ = (2.9796, 5.1608, 0.0000); a₃ = (-2.9796, -1.7203, -5.7436). Each atom's number in VASP's tables for this cell (a supercell has its own), its site and its fractional coordinates are:

```
  1 Cl1   0.07665 0.49276 0.76800
  2 Cl1   0.56942 0.15534 0.23200
  3 Cl1   0.43058 0.84466 0.76800
  4 Cl1   0.27524 0.80142 0.23200
  5 Cl1   0.92335 0.50724 0.23200
  6 Cl1   0.72476 0.19858 0.76800
  7 Cr1   0.33350 0.33299 0.99949
  8 Cr1   0.66650 0.66701 0.00051
```

| Site | Atoms in the cell | Neighbours (within 1.2 times either atom's nearest, as they are or scaled by covalent radii, with no atom but hydrogen between; a cation among anions lists only those) |
| --- | --- | --- |
| Cl1 | 6 | 2 Cr at 2.34 Å |
| Cr1 | 2 | 6 Cl at 2.34 Å |

The ground state in r²SCAN+U, on a 5×5×4 mesh, where the highest filled level is at 0.7748 and the lowest empty one at 3.9577 eV. Its core levels, by atom, are:

```
       N       E                     dE             d eps       ncg     rms          rms(c)
DAV:  19    -0.795689342769E+02    0.37915E-06   -0.49818E-07  5456   0.219E-02
   1 F= -.79568934E+02 E0= -.79568934E+02  d E =-.240759E-28  mag=     6.0000

the core state eigenenergies are
   1-  1s  -2775.7387  2s   -253.7903  2p   -192.6782
   2-  1s  -2775.7387  2s   -253.7903  2p   -192.6782
   3-  1s  -2775.7387  2s   -253.7903  2p   -192.6782
   4-  1s  -2775.7387  2s   -253.7903  2p   -192.6782
   5-  1s  -2775.7387  2s   -253.7903  2p   -192.6782
   6-  1s  -2775.7387  2s   -253.7903  2p   -192.6782
   7-  1s  -5926.7355  2s   -679.5284  2p   -573.8137
   8-  1s  -5926.7355  2s   -679.5284  2p   -573.8137
```

The ground state in LAK+U, on a 5×5×4 mesh, where the highest filled level is at 0.6631 and the lowest empty one at 4.1596 eV. Its core levels, by atom, are:

```
       N       E                     dE             d eps       ncg     rms          rms(c)
DAV:  18    -0.114034195758E+02   -0.11185E-05   -0.52663E-06  7060   0.242E-02
   1 F= -.11403420E+02 E0= -.11403420E+02  d E =-.178139E-65  mag=     6.0000

the core state eigenenergies are
   1-  1s  -2780.5296  2s   -256.4304  2p   -195.1680
   2-  1s  -2780.5298  2s   -256.4306  2p   -195.1682
   3-  1s  -2780.5298  2s   -256.4306  2p   -195.1682
   4-  1s  -2780.5296  2s   -256.4304  2p   -195.1681
   5-  1s  -2780.5296  2s   -256.4304  2p   -195.1680
   6-  1s  -2780.5296  2s   -256.4304  2p   -195.1681
   7-  1s  -5936.0405  2s   -683.9413  2p   -578.6926
   8-  1s  -5936.0405  2s   -683.9413  2p   -578.6926
```

A level's depth is the highest filled level less its own energy:

| Site | Shell | Depth in r²SCAN (eV) | Depth in LAK (eV) |
| --- | --- | --- | --- |
| Cl1 | 2p | 193.453 | 195.831 |
| Cr1 | 2p | 574.589 | 579.356 |

Its holes are made in a supercell of 32 atoms, in which a hole's images lie at least 9.0 Å away. The electron leaves the cell, whose charge a uniform background cancels.

The charge's images are screened by the electrons' permittivity, which r²SCAN gives, for independent particles and at zero frequency, as:

```
  frequency dependent      REAL DIELECTRIC FUNCTION (independent particle, no local field effects) density-density
     E(ev)        X           Y           Z          XY          YZ          ZX
  --------------------------------------------------------------------------------------------------------------
    0.000000    4.479969    4.479969    4.124573    0.000028   -0.000000    0.000000
```

With it, Ewald's sum for a point charge in this supercell gives 0.532 eV, which the images have taken off the hole's energy and is added back.

A hole in Cl1's 2p shell, on a 2×2×2 mesh, with a net moment of 24 μB before it. The net moment is held, since making a hole flips no spin. The settings with the hole are below, and then the last cycles without it and with it.

```
ENCUT = 450
LREAL = Auto
NBANDS = 160
ISMEAR = 0
SIGMA = 0.03
ISPIN = 2
LDAU = True
LDAUL = -1 -1 2
LDAUU = 0.0 0.0 2.3
METAGGA = R2SCAN
ICORELEVEL = 2
CLNT = 1
CLN = 2
CLL = 1
CLZ = 1
NELECT = 280.0
NUPDOWN = 24

       N       E                     dE             d eps       ncg     rms          rms(c)
DAV:  20    -0.318299079750E+03   -0.54554E-04   -0.21127E-04  4264   0.115E-01    0.299E-02
DAV:  21    -0.318299105164E+03   -0.25414E-04   -0.15477E-04  4528   0.102E-01
   1 F= -.31829911E+03 E0= -.31829911E+03  d E =-.813769E-14  mag=    24.0000
the core state eigenenergies are
   1-  1s  -2775.4988  2s   -253.5511  2p   -192.4389

       N       E                     dE             d eps       ncg     rms          rms(c)
DAV:  15    -0.406712132025E+03   -0.37119E-04   -0.72359E-05  3984   0.816E-02    0.107E-02
DAV:  16    -0.406712141448E+03   -0.94226E-05   -0.30803E-05  3520   0.847E-02
   1 F= -.40671214E+03 E0= -.40671214E+03  d E =-.328663E-14  mag=    24.0000
```

VASP's list of core levels for the supercell without the hole has it at -192.4389 eV. So the hole adds (-406.712) − (-318.299) + (-192.439) + 0.532 = -280.320 eV to the level's depth.

A hole in Cr1's 2p shell, on a 2×2×2 mesh, with a net moment of 24 μB before it. The atom's own moment goes from 2.76 to 3.60 μB. The net moment is held, since making a hole flips no spin. The settings with the hole are below, and then the last cycles without it and with it.

```
ENCUT = 450
LREAL = Auto
NBANDS = 160
ISMEAR = 0
SIGMA = 0.1
ISPIN = 2
LDAU = True
LDAUL = -1 2 2
LDAUU = 0.0 2.3 2.3
METAGGA = R2SCAN
ICORELEVEL = 2
CLNT = 2
CLN = 2
CLL = 1
CLZ = 1
NELECT = 280.0
NUPDOWN = 24

       N       E                     dE             d eps       ncg     rms          rms(c)
DAV:  20    -0.318306699410E+03   -0.58574E-04   -0.22474E-04  4408   0.114E-01    0.315E-02
DAV:  21    -0.318306726392E+03   -0.26982E-04   -0.14390E-04  4448   0.100E-01
   1 F= -.31830673E+03 E0= -.31830673E+03  d E =-.180459E-10  mag=    24.0000
the core state eigenenergies are
  25-  1s  -5926.4200  2s   -679.2388  2p   -573.5205

       N       E                     dE             d eps       ncg     rms          rms(c)
DAV:  19    -0.655787269701E+03   -0.36496E-03   -0.93693E-04  8280   0.254E-01    0.134E-01
DAV:  20    -0.655787257273E+03    0.12428E-04   -0.17747E-04  5368   0.156E-01
   1 F= -.65578726E+03 E0= -.65578658E+03  d E =-.136134E-02  mag=    24.0000
```

VASP's list of core levels for the supercell without the hole has it at -573.5205 eV. So the hole adds (-655.787) − (-318.307) + (-573.520) + 0.532 = -910.468 eV to the level's depth.

| Site | Depth (eV) | Hole taken from | What it adds (eV) | Sum (eV) |
| --- | --- | --- | --- | --- |
| Cl1 | 193.453 | Cl1 | -280.320 | -86.867 |
| Cr1 | 574.589 | Cr1 | -910.468 | -335.880 |

### SnCl4, a competing phase

Within 0.02 Å its space group is C2/c, and its cell of 10 atoms has these vectors in Å, which fix x, y and z: a₁ = (0.0000, -5.2940, 0.0000); a₂ = (-5.9197, 2.6470, -0.0180); a₃ = (-1.1967, 2.6470, -9.3892). Each atom's number in VASP's tables for this cell (a supercell has its own), its site and its fractional coordinates are:

(This output is printed above, under “Field gradients and hyperfine fields at the nuclei of Cr2SnCl10, polymorph S2”.)

(This table is printed above, under “Field gradients and hyperfine fields at the nuclei of Cr2SnCl10, polymorph S2”.)

The ground state in r²SCAN, on a 5×4×3 mesh, where the highest filled level is at -1.3473 and the lowest empty one at 2.3934 eV. Its core levels, by atom, are:

```
       N       E                     dE             d eps       ncg     rms          rms(c)
DAV:  10    -0.108831554900E+03    0.30863E-06   -0.84280E-07  1948   0.375E-02
   1 F= -.10883155E+03 E0= -.10883155E+03  d E =-.223285E-11

the core state eigenenergies are
   1-  1s  -2777.4473  2s   -255.4590  2p   -194.3506
   2-  1s  -2777.4473  2s   -255.4590  2p   -194.3506
   3-  1s  -2777.4473  2s   -255.4591  2p   -194.3507
   4-  1s  -2777.4474  2s   -255.4591  2p   -194.3507
   5-  1s  -2777.4473  2s   -255.4590  2p   -194.3506
   6-  1s  -2777.4473  2s   -255.4590  2p   -194.3506
   7-  1s  -2777.4473  2s   -255.4591  2p   -194.3507
   8-  1s  -2777.4474  2s   -255.4591  2p   -194.3507
   9-  1s -29121.2234  2s  -4417.8727  2p  -3971.6822  3s   -860.1107  3p   -713.0862
       3d   -486.8123  4s   -137.4103  4p    -92.4957
  10-  1s -29121.2234  2s  -4417.8727  2p  -3971.6822  3s   -860.1107  3p   -713.0862
       3d   -486.8123  4s   -137.4103  4p    -92.4957
```

The ground state in LAK, on a 5×4×3 mesh, where the highest filled level is at -1.4076 and the lowest empty one at 2.5192 eV. Its core levels, by atom, are:

```
       N       E                     dE             d eps       ncg     rms          rms(c)
DAV:   8     0.494696466080E+02   -0.14851E-05   -0.33064E-06  2956   0.323E-02
   1 F= 0.49469647E+02 E0= 0.49469647E+02  d E =-.723572E-13

the core state eigenenergies are
   1-  1s  -2782.3509  2s   -258.2016  2p   -196.9429
   2-  1s  -2782.3509  2s   -258.2016  2p   -196.9429
   3-  1s  -2782.3521  2s   -258.2028  2p   -196.9441
   4-  1s  -2782.3522  2s   -258.2029  2p   -196.9442
   5-  1s  -2782.3510  2s   -258.2017  2p   -196.9430
   6-  1s  -2782.3510  2s   -258.2017  2p   -196.9430
   7-  1s  -2782.3521  2s   -258.2028  2p   -196.9441
   8-  1s  -2782.3522  2s   -258.2029  2p   -196.9442
   9-  1s -29143.2629  2s  -4430.0470  2p  -3984.8890  3s   -864.8016  3p   -717.8633
       3d   -492.0767  4s   -139.4952  4p    -94.4689
  10-  1s -29143.2629  2s  -4430.0470  2p  -3984.8890  3s   -864.8016  3p   -717.8633
       3d   -492.0767  4s   -139.4952  4p    -94.4689
```

A level's depth is the highest filled level less its own energy:

| Site | Shell | Depth in r²SCAN (eV) | Depth in LAK (eV) |
| --- | --- | --- | --- |
| Cl1 | 2p | 193.003 | 195.535 |
| Cl2 | 2p | 193.003 | 195.537 |
| Sn1 | 3d | 485.465 | 490.669 |

Its holes are made in a supercell of 30 atoms, in which a hole's images lie at least 9.9 Å away. The electron leaves the cell, whose charge a uniform background cancels.

The charge's images are screened by the electrons' permittivity, which r²SCAN gives, for independent particles and at zero frequency, as:

```
  frequency dependent      REAL DIELECTRIC FUNCTION (independent particle, no local field effects) density-density
     E(ev)        X           Y           Z          XY          YZ          ZX
  --------------------------------------------------------------------------------------------------------------
    0.000000    3.279829    3.245654    3.268643   -0.000000   -0.000000    0.010296
```

With it, Ewald's sum for a point charge in this supercell gives 0.661 eV, which the images have taken off the hole's energy and is added back.

A hole in Cl2's 2p shell, on a 2×2×2 mesh. The settings with the hole are below, and then the last cycles without it and with it.

```
ENCUT = 450
LREAL = Auto
NBANDS = 104
ISMEAR = 0
SIGMA = 0.03
METAGGA = R2SCAN
ICORELEVEL = 2
CLNT = 1
CLN = 2
CLL = 1
CLZ = 1
NELECT = 192.0

       N       E                     dE             d eps       ncg     rms          rms(c)
DAV:   5    -0.326870260058E+03   -0.37648E-04   -0.20185E-04  1576   0.453E-02    0.358E-02
DAV:   6    -0.326870287321E+03   -0.27263E-04   -0.53368E-05  1024   0.243E-02
   1 F= -.32687029E+03 E0= -.32687029E+03  d E =-.195939E-13
the core state eigenenergies are
   1-  1s  -2777.3022  2s   -255.3154  2p   -194.2068

       N       E                     dE             d eps       ncg     rms          rms(c)
DAV:  13    -0.413313293943E+03   -0.26601E-03   -0.36870E-04  1696   0.705E-02    0.436E-02
DAV:  14    -0.413313295772E+03   -0.18293E-05   -0.56397E-05  1152   0.260E-02
   1 F= -.41331330E+03 E0= -.41331330E+03  d E =-.364289E-14
```

VASP's list of core levels for the supercell without the hole has it at -194.2068 eV. So the hole adds (-413.313) − (-326.870) + (-194.207) + 0.661 = -279.988 eV to the level's depth.

A hole in Sn1's 3d shell, on a 2×2×2 mesh. The settings with the hole are below, and then the last cycles without it and with it.

```
ENCUT = 450
LREAL = Auto
NBANDS = 109
ISMEAR = 0
SIGMA = 0.03
NELECT = 202.0
METAGGA = R2SCAN
ICORELEVEL = 2
CLNT = 2
CLN = 3
CLL = 2
CLZ = 1

       N       E                     dE             d eps       ncg     rms          rms(c)
DAV:   6    -0.326844479958E+03    0.24447E-04   -0.52036E-04  1928   0.679E-02    0.465E-02
DAV:   7    -0.326844453064E+03    0.26894E-04   -0.22320E-05   815   0.479E-02
   1 F= -.32684445E+03 E0= -.32684445E+03  d E =-.865720E-23
the core state eigenenergies are
  25-  1s -29121.0583  2s  -4417.7076  2p  -3971.5171  3s   -859.9453  3p   -712.9208
       3d   -486.6469  4s   -137.2439  4p    -92.3291

       N       E                     dE             d eps       ncg     rms          rms(c)
DAV:  11    -0.573956145706E+03   -0.22092E-04   -0.15334E-03  1743   0.127E-01    0.112E-01
DAV:  12    -0.573956138392E+03    0.73148E-05   -0.61544E-05  1044   0.536E-02
   1 F= -.57395614E+03 E0= -.57395614E+03  d E =-.111686E-11
```

VASP's list of core levels for the supercell without the hole has it at -486.6469 eV. So the hole adds (-573.956) − (-326.844) + (-486.647) + 0.661 = -733.097 eV to the level's depth.

| Site | Depth (eV) | Hole taken from | What it adds (eV) | Sum (eV) |
| --- | --- | --- | --- | --- |
| Cl1 | 193.003 | Cl2 | -279.988 | -86.985 |
| Cl2 | 193.003 | Cl2 | -279.988 | -86.985 |
| Sn1 | 485.465 | Sn1 | -733.097 | -247.632 |

### Shifts

The mean of Cl's sums in CrCl3, weighted by atoms, is -86.867 eV. So Cl1's line lies at -86.778 − (-86.867) = +0.09 eV from it. The column without the hole is the same difference of the depths alone, and the error bar is how much that changes in LAK.

| Element | Reference | Mean of its sums (eV) |
| --- | --- | --- |
| Cl | CrCl3 | -86.867 |
| Cr | CrCl3 | -335.880 |
| Sn | SnCl4 | -247.632 |

| Line | Phase | Site | Atoms | Reference | Shift (eV) | That shell's level, without the hole (eV) | Own hole |
| --- | --- | --- | --- | --- | --- | --- | --- |
| Cl 2p | S2 | Cl1 | 4 | CrCl3 | +0.09 ± 0.01 | -0.06 | no |
| Cl 2p | S2 | Cl2 | 4 | CrCl3 | +0.10 ± 0.01 | -0.06 | no |
| Cl 2p | S2 | Cl3 | 4 | CrCl3 | +0.32 ± 0.06 | -0.05 | no |
| Cl 2p | S2 | Cl4 | 4 | CrCl3 | +0.22 ± 0.04 | -0.16 | no |
| Cl 2p | S2 | Cl5 | 4 | CrCl3 | +0.19 ± 0.04 | -0.18 | yes |
| Cl 2p | S2 | Cl6 | 4 | CrCl3 | +0.27 ± 0.05 | -0.10 | no |
| Cl 2p | S2 | Cl7 | 4 | CrCl3 | +0.08 ± <0.01 | -0.07 | yes |
| Cl 2p | S2 | Cl8 | 4 | CrCl3 | +0.15 ± 0.02 | -0.01 | no |
| Cl 2p | S2 | Cl9 | 4 | CrCl3 | +0.09 ± <0.01 | -0.06 | no |
| Cl 2p | S2 | Cl10 | 4 | CrCl3 | +0.08 ± 0.01 | -0.07 | no |
| Cl 2p | SnCl4 | Cl1 | 4 | CrCl3 | -0.12 ± 0.15 | -0.45 | no |
| Cl 2p | SnCl4 | Cl2 | 4 | CrCl3 | -0.12 ± 0.15 | -0.45 | yes |
| Cr 2p | S2 | Cr1 | 4 | CrCl3 | +0.05 ± 0.51 | -0.08 | no |
| Cr 2p | S2 | Cr2 | 2 | CrCl3 | +0.09 ± 0.51 | -0.04 | no |
| Cr 2p | S2 | Cr3 | 2 | CrCl3 | +0.06 ± 0.51 | -0.08 | yes |
| Sn 3d | S2 | Sn1 | 4 | SnCl4 | +0.34 ± 0.11 | +0.31 | yes |

Where a hole closes the gap in one of two crystals that are compared, that crystal's correction for images is added to the ± of that line's shifts and spacings, and where it does in both, the difference between their corrections is.

The spacing of two elements' lines needs no valence top, and no correction for images while both holes stay compact, so its change from a competing phase is the surer mark. Its error bar is how much the same change, taken from the depths alone, differs in LAK.

| Lines | Phase | Competing phase | Difference of the mean sums (eV) | The same in the competing phase (eV) | Change (eV) |
| --- | --- | --- | --- | --- | --- |
| Cr 2p − Cl 2p | S2 | CrCl3 | -249.106 | -249.013 | -0.09 ± 0.53 |
| Sn 3d − Cl 2p | S2 | SnCl4 | -160.580 | -160.647 | +0.07 ± 0.02 |

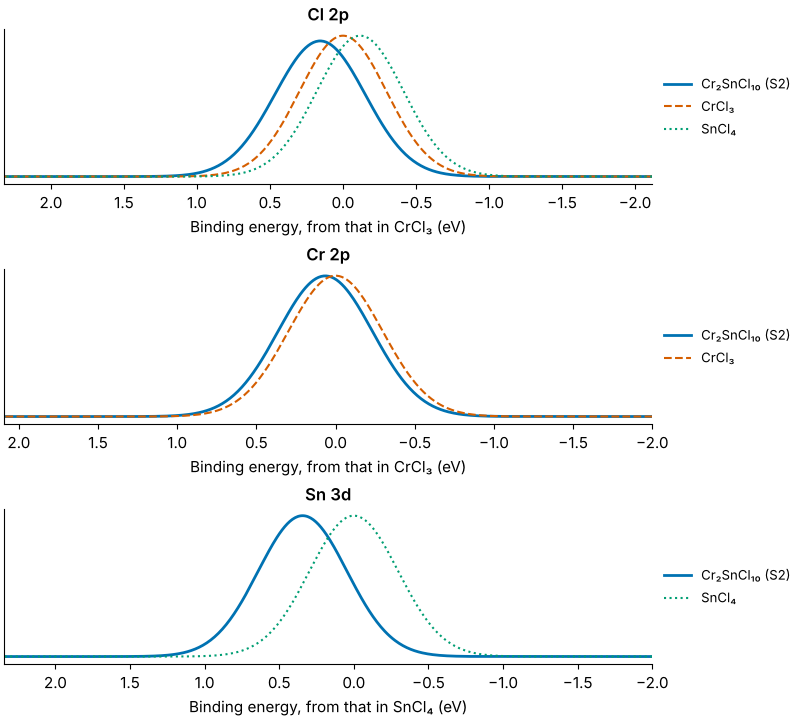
The core-level photoemission lines of Cr2SnCl10 (S2) and of its competing phases, with a core hole, in r²SCAN+U. Each crystal's energies are counted from its own valence top, or Fermi level if it has no gap, so unless both are metals, an offset between two crystals' lines includes the difference between those zeros. Each panel's zero is the mean line of the phase that its axis names. Lines are drawn 0.7 eV wide, without spin–orbit partners or satellites.


Each is the whole time from the start to the converged result. Like runs can differ several times over from one machine to another.

```
```

## Valence photoemission of Cr2SnCl10, polymorph S2

An X-ray ejects a valence electron from close to a nucleus, where its orbital is much as in the free atom. So the spectrum is the density of filled states, with each element's s, p, d and f parts weighted by that atomic shell's cross-section: I(E) = Σ (σ/s) × D(E), with s the share that is explained below. The weights fall at different rates as the photons harden, so two photon energies tell the orbitals apart.

The states are from r²SCAN+U, at a cutoff of 500 eV, on the structure that r²SCAN+rVV10 relaxed, and are repeated in LAK, a meta-GGA of another design, for an error bar. Their energies are Kohn–Sham levels, which put localised bands at too small a binding energy. Spin–orbit splitting, satellites, lifetimes and the angle of emission are left out. Spectra are broadened to 0.6 eV at half height.

A cross-section is for a whole electron, while D(E) counts only the part of each state that lies inside the atoms' spheres. So each cross-section is divided by the share of the free atom's orbital that lies inside the same sphere. That is rough where the share is small, as for a cation's empty outer shells.

Nothing bound by more than 34 eV is shown.

Polymorph S2 has the space group C2/c and 52 atoms in its cell.

Spins in S2 are parallel (ferromagnetic), the lowest order found in this cell; in CrCl3 are parallel (ferromagnetic), as relaxed, which need not be the lowest order. U − J is 2.3 eV on Cr (set by HSE06's moment), in r²SCAN and LAK alike. The orbitals' filling isn't controlled, so a shell that can be filled in several ways need not be in the lowest, or in the same one in every run.

For reference, CrCl3 and SnCl4 are relaxed in the same way and put through the same calculation. They made up the lowest mixture of competing phases at 0 K in the learned potential of the structure search. DFT may favour another mixture, so a sample that split could hold other phases, with other spectra.

The cross-sections are calculated for free atoms in their ground configurations, in the Hartree–Fock–Slater model, without relativity. For each electron of a shell l they are σ = (4π²αω/3)[l R(l − 1)² + (l + 1) R(l + 1)²]/(2l + 1), with R the radial dipole integral to the continuum. Each orbital is given the cross-section of the element's outermost shell of that kind. Where the filled s or p shell beneath is in the valence too, states within 6 eV of that deep band's peak are given the deep shell's cross-section instead. A d or f part with no such shell in the valence is mostly the neighbours' tails, and gets no weight.

| Shell | Level in the free atom (eV) | Barns per electron at 1.5 keV | Barns per electron at 6 keV | Radius set for the sphere (Å) | Share inside it |
| --- | --- | --- | --- | --- | --- |
| Cl 3s | -24.7 | 1230 | 44.4 | 1.1 | 0.851 |
| Cl 3p | -12.3 | 378 | 3.89 | 1.1 | 0.719 |
| Cr 4s | -5.9 | 211 | 9.93 | 1.39 | 0.279 |
| Cr 4p | -3.2 | 46.3 | 0.737 | 1.39 | 0.0743 |
| Cr 3d | -6.5 | 173 | 0.605 | 1.39 | 0.927 |
| Sn 5s | -12.5 | 621 | 42.6 | 1.39 | 0.665 |
| Sn 5p | -6.0 | 393 | 17.3 | 1.39 | 0.398 |
| Sn 4d | -34.4 | 3640 | 48 | 1.39 | 0.995 |

### Cr2SnCl10, polymorph S2

In r²SCAN+U, on a 3×3×3 mesh, the highest filled level is at -0.3161 eV. The settings and the last cycles are below, and then, as a sample of VASP's projections, those of the highest filled band of spin up at the first k-point. The atoms are 40 Cl, 8 Cr, 4 Sn, in that order.

```
ENCUT = 500
ISMEAR = 0
SIGMA = 0.03
ISPIN = 2
LDAU = True
LDAUL = -1 2 -1
LDAUU = 0.0 2.3 0.0
METAGGA = R2SCAN
LORBIT = 1
RWIGS = 1.1 1.39 1.39

       N       E                     dE             d eps       ncg     rms          rms(c)
DAV:  20    -0.536049618925E+03    0.60425E-04   -0.50127E-04 16410   0.168E-01    0.584E-02
DAV:  21    -0.536049591189E+03    0.27735E-04   -0.42498E-05  9720   0.104E-01
   1 F= -.53604959E+03 E0= -.53604959E+03  d E =-.106986E-54  mag=    24.0004

band   236 # energy   -0.32726940 # occ.  1.00000000
ion      s     py     pz     px    dxy    dyz    dz2    dxz  x2-y2  fy3x2   fxyz   fyz2    fz3   fxz2   fzx2    fx3    tot
    1  0.000  0.000  0.024  0.014  0.000  0.000  0.000  0.000  0.000  0.000  0.000  0.000  0.000  0.000  0.000  0.000  0.038
    2  0.000  0.000  0.022  0.016  0.000  0.000  0.000  0.000  0.000  0.000  0.000  0.000  0.000  0.000  0.000  0.000  0.038
    3  0.000  0.000  0.024  0.015  0.000  0.000  0.000  0.000  0.000  0.000  0.000  0.000  0.000  0.000  0.000  0.000  0.038
    4  0.000  0.000  0.022  0.016  0.000  0.000  0.000  0.000  0.000  0.000  0.000  0.000  0.000  0.000  0.000  0.000  0.038
    5  0.000  0.000  0.000  0.001  0.000  0.000  0.000  0.000  0.000  0.000  0.000  0.000  0.000  0.000  0.000  0.000  0.001
    6  0.000  0.001  0.000  0.000  0.000  0.000  0.000  0.000  0.000  0.000  0.000  0.000  0.000  0.000  0.000  0.000  0.001
    7  0.000  0.000  0.000  0.001  0.000  0.000  0.000  0.000  0.000  0.000  0.000  0.000  0.000  0.000  0.000  0.000  0.001
    8  0.000  0.000  0.000  0.000  0.000  0.000  0.000  0.000  0.000  0.000  0.000  0.000  0.000  0.000  0.000  0.000  0.000
    9  0.000  0.000  0.000  0.001  0.000  0.000  0.000  0.000  0.000  0.000  0.000  0.000  0.000  0.000  0.000  0.000  0.001
   10  0.000  0.000  0.000  0.000  0.000  0.000  0.000  0.000  0.000  0.000  0.000  0.000  0.000  0.000  0.000  0.000  0.000
   11  0.000  0.000  0.000  0.001  0.000  0.000  0.000  0.000  0.000  0.000  0.000  0.000  0.000  0.000  0.000  0.000  0.001
   12  0.000  0.001  0.000  0.000  0.000  0.000  0.000  0.000  0.000  0.000  0.000  0.000  0.000  0.000  0.000  0.000  0.001
   13  0.000  0.005  0.006  0.002  0.000  0.000  0.000  0.000  0.000  0.000  0.000  0.000  0.000  0.000  0.000  0.000  0.013
   14  0.000  0.000  0.003  0.003  0.000  0.000  0.000  0.000  0.000  0.000  0.000  0.000  0.000  0.000  0.000  0.000  0.005
   15  0.000  0.005  0.006  0.002  0.000  0.000  0.000  0.000  0.000  0.000  0.000  0.000  0.000  0.000  0.000  0.000  0.013
   16  0.000  0.000  0.003  0.002  0.000  0.000  0.000  0.000  0.000  0.000  0.000  0.000  0.000  0.000  0.000  0.000  0.005
   17  0.000  0.002  0.006  0.001  0.000  0.000  0.000  0.000  0.000  0.000  0.000  0.000  0.000  0.000  0.000  0.000  0.009
   18  0.000  0.000  0.002  0.005  0.000  0.000  0.000  0.000  0.000  0.000  0.000  0.000  0.000  0.000  0.000  0.000  0.007
   19  0.000  0.002  0.006  0.001  0.000  0.000  0.000  0.000  0.000  0.000  0.000  0.000  0.000  0.000  0.000  0.000  0.009
   20  0.000  0.000  0.002  0.005  0.000  0.000  0.000  0.000  0.000  0.000  0.000  0.000  0.000  0.000  0.000  0.000  0.007
   21  0.000  0.000  0.024  0.015  0.000  0.000  0.000  0.000  0.000  0.000  0.000  0.000  0.000  0.000  0.000  0.000  0.038
   22  0.000  0.000  0.022  0.016  0.000  0.000  0.000  0.000  0.000  0.000  0.000  0.000  0.000  0.000  0.000  0.000  0.038
   23  0.000  0.000  0.024  0.014  0.000  0.000  0.000  0.000  0.000  0.000  0.000  0.000  0.000  0.000  0.000  0.000  0.038
   24  0.000  0.000  0.022  0.016  0.000  0.000  0.000  0.000  0.000  0.000  0.000  0.000  0.000  0.000  0.000  0.000  0.038
   25  0.000  0.000  0.000  0.001  0.000  0.000  0.000  0.000  0.000  0.000  0.000  0.000  0.000  0.000  0.000  0.000  0.001
   26  0.000  0.000  0.000  0.000  0.000  0.000  0.000  0.000  0.000  0.000  0.000  0.000  0.000  0.000  0.000  0.000  0.000
   27  0.000  0.000  0.000  0.001  0.000  0.000  0.000  0.000  0.000  0.000  0.000  0.000  0.000  0.000  0.000  0.000  0.001
   28  0.000  0.001  0.000  0.000  0.000  0.000  0.000  0.000  0.000  0.000  0.000  0.000  0.000  0.000  0.000  0.000  0.001
   29  0.000  0.000  0.000  0.001  0.000  0.000  0.000  0.000  0.000  0.000  0.000  0.000  0.000  0.000  0.000  0.000  0.001
   30  0.000  0.000  0.000  0.001  0.000  0.000  0.000  0.000  0.000  0.000  0.000  0.000  0.000  0.000  0.000  0.000  0.001
   31  0.000  0.001  0.000  0.000  0.000  0.000  0.000  0.000  0.000  0.000  0.000  0.000  0.000  0.000  0.000  0.000  0.001
   32  0.000  0.000  0.000  0.000  0.000  0.000  0.000  0.000  0.000  0.000  0.000  0.000  0.000  0.000  0.000  0.000  0.000
   33  0.000  0.000  0.003  0.003  0.000  0.000  0.000  0.000  0.000  0.000  0.000  0.000  0.000  0.000  0.000  0.000  0.005
   34  0.000  0.005  0.006  0.002  0.000  0.000  0.000  0.000  0.000  0.000  0.000  0.000  0.000  0.000  0.000  0.000  0.012
   35  0.000  0.000  0.003  0.002  0.000  0.000  0.000  0.000  0.000  0.000  0.000  0.000  0.000  0.000  0.000  0.000  0.005
   36  0.000  0.005  0.006  0.002  0.000  0.000  0.000  0.000  0.000  0.000  0.000  0.000  0.000  0.000  0.000  0.000  0.013
   37  0.000  0.000  0.002  0.005  0.000  0.000  0.000  0.000  0.000  0.000  0.000  0.000  0.000  0.000  0.000  0.000  0.007
   38  0.000  0.002  0.006  0.001  0.000  0.000  0.000  0.000  0.000  0.000  0.000  0.000  0.000  0.000  0.000  0.000  0.009
   39  0.000  0.000  0.002  0.005  0.000  0.000  0.000  0.000  0.000  0.000  0.000  0.000  0.000  0.000  0.000  0.000  0.007
   40  0.000  0.002  0.006  0.001  0.000  0.000  0.000  0.000  0.000  0.000  0.000  0.000  0.000  0.000  0.000  0.000  0.009
   41  0.000  0.000  0.000  0.000  0.020  0.020  0.001  0.000  0.000  0.000  0.000  0.000  0.000  0.000  0.000  0.000  0.042
   42  0.000  0.000  0.000  0.000  0.014  0.015  0.000  0.000  0.000  0.000  0.000  0.000  0.000  0.000  0.000  0.000  0.030
   43  0.000  0.000  0.000  0.000  0.020  0.020  0.001  0.000  0.000  0.000  0.000  0.000  0.000  0.000  0.000  0.000  0.042
   44  0.000  0.000  0.000  0.000  0.014  0.015  0.000  0.000  0.000  0.000  0.000  0.000  0.000  0.000  0.000  0.000  0.029
   45  0.000  0.000  0.000  0.000  0.020  0.020  0.001  0.000  0.000  0.000  0.000  0.000  0.000  0.000  0.000  0.000  0.042
   46  0.000  0.000  0.001  0.000  0.026  0.027  0.000  0.000  0.000  0.000  0.000  0.000  0.000  0.000  0.000  0.000  0.055
   47  0.000  0.000  0.000  0.000  0.020  0.020  0.001  0.000  0.000  0.000  0.000  0.000  0.000  0.000  0.000  0.000  0.042
   48 -0.000  0.000  0.001  0.000  0.026  0.027  0.000  0.000  0.000  0.000  0.000  0.000  0.000  0.000  0.000  0.000  0.055
   49  0.000  0.000  0.000  0.000  0.000  0.000  0.000  0.000  0.000  0.000  0.000  0.000  0.000  0.000  0.000  0.000  0.000
   50  0.000  0.000  0.000  0.000  0.000  0.000  0.000  0.000  0.000  0.000  0.000  0.000  0.000  0.000  0.000  0.000  0.000
   51  0.000  0.000  0.000  0.000  0.000  0.000  0.000  0.000  0.000  0.000  0.000  0.000  0.000  0.000  0.000  0.000  0.000
   52  0.000  0.000  0.000  0.000  0.000  0.000  0.000  0.000  0.000  0.000  0.000  0.000  0.000  0.000  0.000  0.000  0.000
tot    0.001  0.032  0.250  0.172  0.161  0.164  0.005  0.000  0.000  0.000  0.000  0.000  0.000  0.001  0.002  0.001  0.789
```

In LAK+U, on a 3×3×3 mesh, the highest filled level is at -0.4745 eV. The settings and the last cycles are below, and then, as a sample of VASP's projections, those of the highest filled band of spin up at the first k-point. The atoms are 40 Cl, 8 Cr, 4 Sn, in that order.

```
ENCUT = 500
ISMEAR = 0
SIGMA = 0.03
ISPIN = 2
LDAU = True
LDAUL = -1 2 -1
LDAUU = 0.0 2.3 0.0
METAGGA = LAK
LORBIT = 1
RWIGS = 1.1 1.39 1.39

       N       E                     dE             d eps       ncg     rms          rms(c)
DAV:  19     0.541756666677E+02    0.33965E-03   -0.22934E-03 19125   0.160E-01    0.110E-01
DAV:  20     0.541756879564E+02    0.21289E-04   -0.65428E-05  9915   0.113E-01
   1 F= 0.54175688E+02 E0= 0.54175688E+02  d E =-.143241E-46  mag=    24.0014

band   236 # energy   -0.48545859 # occ.  1.00000000
ion      s     py     pz     px    dxy    dyz    dz2    dxz  x2-y2  fy3x2   fxyz   fyz2    fz3   fxz2   fzx2    fx3    tot
    1  0.000  0.006  0.002  0.000  0.000  0.000  0.000  0.000  0.000  0.000  0.000  0.000  0.000  0.000  0.000  0.000  0.008
    2  0.000  0.006  0.000  0.000  0.000  0.000  0.000  0.000  0.000  0.000  0.000  0.000  0.000  0.000  0.000  0.000  0.006
    3  0.000  0.006  0.002  0.000  0.000  0.000  0.000  0.000  0.000  0.000  0.000  0.000  0.000  0.000  0.000  0.000  0.008
    4  0.000  0.006  0.000  0.000  0.000  0.000  0.000  0.000  0.000  0.000  0.000  0.000  0.000  0.000  0.000  0.000  0.006
    5  0.000  0.000  0.000  0.000  0.000  0.000  0.000  0.000  0.000  0.000  0.000  0.000  0.000  0.000  0.000  0.000  0.000
    6  0.000  0.000  0.001  0.002  0.000  0.000  0.000  0.000  0.000  0.000  0.000  0.000  0.000  0.000  0.000  0.000  0.002
    7  0.000  0.000  0.000  0.000  0.000  0.000  0.000  0.000  0.000  0.000  0.000  0.000  0.000  0.000  0.000  0.000  0.000
    8  0.000  0.002  0.000  0.000  0.000  0.000  0.000  0.000  0.000  0.000  0.000  0.000  0.000  0.000  0.000  0.000  0.002
    9  0.000  0.000  0.000  0.000  0.000  0.000  0.000  0.000  0.000  0.000  0.000  0.000  0.000  0.000  0.000  0.000  0.000
   10  0.000  0.002  0.000  0.000  0.000  0.000  0.000  0.000  0.000  0.000  0.000  0.000  0.000  0.000  0.000  0.000  0.002
   11  0.000  0.000  0.000  0.001  0.000  0.000  0.000  0.000  0.000  0.000  0.000  0.000  0.000  0.000  0.000  0.000  0.001
   12  0.000  0.000  0.001  0.002  0.000  0.000  0.000  0.000  0.000  0.000  0.000  0.000  0.000  0.000  0.000  0.000  0.002
   13  0.000  0.035  0.007  0.001  0.000  0.000  0.000  0.000  0.000  0.000  0.000  0.000  0.000  0.000  0.000  0.000  0.043
   14  0.000  0.027  0.001  0.001  0.000  0.000  0.000  0.000  0.000  0.000  0.000  0.000  0.000  0.000  0.000  0.000  0.028
   15  0.000  0.035  0.007  0.001  0.000  0.000  0.000  0.000  0.000  0.000  0.000  0.000  0.000  0.000  0.000  0.000  0.043
   16  0.000  0.027  0.001  0.001  0.000  0.000  0.000  0.000  0.000  0.000  0.000  0.000  0.000  0.000  0.000  0.000  0.028
   17  0.000  0.006  0.008  0.007  0.000  0.000  0.000  0.000  0.000  0.000  0.000  0.000  0.000  0.000  0.000  0.000  0.022
   18  0.000  0.005  0.012  0.008  0.000  0.000  0.000  0.000  0.000  0.000  0.000  0.000  0.000  0.000  0.000  0.000  0.024
   19  0.000  0.006  0.008  0.007  0.000  0.000  0.000  0.000  0.000  0.000  0.000  0.000  0.000  0.000  0.000  0.000  0.021
   20  0.000  0.005  0.012  0.008  0.000  0.000  0.000  0.000  0.000  0.000  0.000  0.000  0.000  0.000  0.000  0.000  0.025
   21  0.000  0.006  0.002  0.000  0.000  0.000  0.000  0.000  0.000  0.000  0.000  0.000  0.000  0.000  0.000  0.000  0.008
   22  0.000  0.006  0.000  0.000  0.000  0.000  0.000  0.000  0.000  0.000  0.000  0.000  0.000  0.000  0.000  0.000  0.007
   23  0.000  0.006  0.002  0.000  0.000  0.000  0.000  0.000  0.000  0.000  0.000  0.000  0.000  0.000  0.000  0.000  0.008
   24  0.000  0.006  0.000  0.000  0.000  0.000  0.000  0.000  0.000  0.000  0.000  0.000  0.000  0.000  0.000  0.000  0.006
   25  0.000  0.000  0.000  0.001  0.000  0.000  0.000  0.000  0.000  0.000  0.000  0.000  0.000  0.000  0.000  0.000  0.001
   26  0.000  0.002  0.000  0.000  0.000  0.000  0.000  0.000  0.000  0.000  0.000  0.000  0.000  0.000  0.000  0.000  0.002
   27  0.000  0.000  0.000  0.000  0.000  0.000  0.000  0.000  0.000  0.000  0.000  0.000  0.000  0.000  0.000  0.000  0.000
   28  0.000  0.000  0.001  0.002  0.000  0.000  0.000  0.000  0.000  0.000  0.000  0.000  0.000  0.000  0.000  0.000  0.002
   29  0.000  0.000  0.000  0.001  0.000  0.000  0.000  0.000  0.000  0.000  0.000  0.000  0.000  0.000  0.000  0.000  0.001
   30  0.000  0.000  0.000  0.001  0.000  0.000  0.000  0.000  0.000  0.000  0.000  0.000  0.000  0.000  0.000  0.000  0.001
   31  0.000  0.000  0.001  0.002  0.000  0.000  0.000  0.000  0.000  0.000  0.000  0.000  0.000  0.000  0.000  0.000  0.002
   32  0.000  0.002  0.000  0.000  0.000  0.000  0.000  0.000  0.000  0.000  0.000  0.000  0.000  0.000  0.000  0.000  0.002
   33  0.000  0.027  0.001  0.001  0.000  0.000  0.000  0.000  0.000  0.000  0.000  0.000  0.000  0.000  0.000  0.000  0.028
   34  0.000  0.036  0.007  0.001  0.000  0.000  0.000  0.000  0.000  0.000  0.000  0.000  0.000  0.000  0.000  0.000  0.044
   35  0.000  0.027  0.001  0.001  0.000  0.000  0.000  0.000  0.000  0.000  0.000  0.000  0.000  0.000  0.000  0.000  0.028
   36  0.000  0.035  0.007  0.001  0.000  0.000  0.000  0.000  0.000  0.000  0.000  0.000  0.000  0.000  0.000  0.000  0.043
   37  0.000  0.005  0.012  0.008  0.000  0.000  0.000  0.000  0.000  0.000  0.000  0.000  0.000  0.000  0.000  0.000  0.024
   38  0.000  0.006  0.008  0.007  0.000  0.000  0.000  0.000  0.000  0.000  0.000  0.000  0.000  0.000  0.000  0.000  0.021
   39  0.000  0.005  0.012  0.008  0.000  0.000  0.000  0.000  0.000  0.000  0.000  0.000  0.000  0.000  0.000  0.000  0.024
   40  0.000  0.006  0.008  0.007  0.000  0.000  0.000  0.000  0.000  0.000  0.000  0.000  0.000  0.000  0.000  0.000  0.021
   41  0.000  0.000  0.000  0.000  0.000  0.000  0.025  0.001  0.001  0.000  0.001  0.000  0.000  0.000  0.000  0.000  0.028
   42  0.000  0.000  0.000  0.000  0.004  0.005  0.000  0.000  0.000  0.000  0.000  0.000  0.000  0.000  0.000  0.000  0.010
   43  0.000  0.000  0.000  0.000  0.000  0.000  0.025  0.001  0.001  0.000  0.001  0.000  0.000  0.000  0.000  0.000  0.028
   44  0.000  0.000  0.000  0.000  0.004  0.006  0.000  0.000  0.000  0.000  0.000  0.000  0.000  0.000  0.000  0.000  0.011
   45  0.000  0.000  0.000  0.000  0.000  0.000  0.025  0.001  0.001  0.000  0.001  0.000  0.000  0.000  0.000  0.000  0.028
   46  0.000  0.000  0.000  0.000  0.015  0.018  0.000  0.000  0.000  0.000  0.000  0.000  0.000  0.000  0.000  0.000  0.034
   47  0.000  0.000  0.000  0.000  0.000  0.000  0.025  0.001  0.001  0.000  0.001  0.000  0.000  0.000  0.000  0.000  0.028
   48  0.000  0.000  0.000  0.000  0.015  0.018  0.000  0.000  0.000  0.000  0.000  0.000  0.000  0.000  0.000  0.000  0.034
   49  0.000  0.000  0.000  0.000  0.000  0.000  0.000  0.000  0.000  0.000  0.000  0.000  0.000  0.000  0.000  0.000  0.000
   50  0.000  0.000  0.000  0.000  0.000  0.000  0.000  0.000  0.000  0.000  0.000  0.000  0.000  0.000  0.000  0.000  0.000
   51  0.000  0.000  0.000  0.000  0.000  0.000  0.000  0.000  0.000  0.000  0.000  0.000  0.000  0.000  0.000  0.000  0.000
   52  0.000  0.000  0.000  0.000  0.000  0.000  0.000  0.000  0.000  0.000  0.000  0.000  0.000  0.000  0.000  0.000  0.000
tot    0.001  0.348  0.125  0.080  0.039  0.048  0.100  0.004  0.003  0.000  0.003  0.001  0.001  0.000  0.000  0.001  0.755
```

The filled states of r²SCAN+U, per eV and atom, summed from VASP's projections with a Gaussian of standard deviation 0.15 eV, and the two spectra in barns per eV and atom, are below. Rows with next to no filled states are left out.

| Binding energy (eV) | Cl s | Cl p | Cr s | Cr p | Cr d | Cr f | Sn s | Sn p | Sn d | Sn f | At 1.5 keV | At 6 keV |
| --- | --- | --- | --- | --- | --- | --- | --- | --- | --- | --- | --- | --- |
| -0.4 | 0.000 | 0.002 | 0.000 | 0.000 | 0.001 | 0.000 | 0.000 | 0.000 | 0.000 | 0.000 | 14.7 | 0.139 |
| -0.2 | 0.000 | 0.038 | 0.000 | 0.000 | 0.019 | 0.000 | 0.000 | 0.000 | 0.000 | 0.000 | 56.1 | 0.54 |
| 0.0 | 0.000 | 0.189 | 0.000 | 0.001 | 0.084 | 0.002 | 0.000 | 0.000 | 0.000 | 0.000 | 147 | 1.44 |
| 0.2 | 0.001 | 0.447 | 0.000 | 0.003 | 0.140 | 0.004 | 0.000 | 0.000 | 0.001 | 0.000 | 290 | 2.89 |
| 0.4 | 0.001 | 0.822 | 0.000 | 0.005 | 0.148 | 0.006 | 0.000 | 0.000 | 0.002 | 0.002 | 458 | 4.66 |
| 0.6 | 0.002 | 1.151 | 0.001 | 0.007 | 0.138 | 0.005 | 0.000 | 0.000 | 0.005 | 0.005 | 596 | 6.16 |
| 0.8 | 0.002 | 1.214 | 0.001 | 0.011 | 0.113 | 0.004 | 0.000 | 0.001 | 0.009 | 0.005 | 654 | 6.84 |
| 1.0 | 0.003 | 1.072 | 0.001 | 0.015 | 0.125 | 0.005 | 0.000 | 0.001 | 0.011 | 0.003 | 639 | 6.75 |
| 1.2 | 0.003 | 0.964 | 0.001 | 0.018 | 0.158 | 0.005 | 0.000 | 0.002 | 0.012 | 0.002 | 587 | 6.25 |
| 1.4 | 0.003 | 0.834 | 0.002 | 0.019 | 0.165 | 0.005 | 0.000 | 0.002 | 0.011 | 0.001 | 508 | 5.45 |
| 1.6 | 0.003 | 0.614 | 0.004 | 0.017 | 0.179 | 0.005 | 0.000 | 0.002 | 0.006 | 0.001 | 410 | 4.41 |
| 1.8 | 0.004 | 0.438 | 0.005 | 0.013 | 0.213 | 0.003 | 0.000 | 0.001 | 0.002 | 0.000 | 321 | 3.47 |
| 2.0 | 0.005 | 0.369 | 0.004 | 0.009 | 0.193 | 0.003 | 0.000 | 0.002 | 0.000 | 0.000 | 266 | 2.92 |
| 2.2 | 0.004 | 0.346 | 0.005 | 0.008 | 0.171 | 0.002 | 0.000 | 0.002 | 0.000 | 0.000 | 248 | 2.87 |
| 2.4 | 0.004 | 0.339 | 0.005 | 0.009 | 0.145 | 0.001 | 0.000 | 0.007 | 0.000 | 0.000 | 275 | 3.6 |
| 2.6 | 0.008 | 0.457 | 0.004 | 0.014 | 0.139 | 0.001 | 0.000 | 0.032 | 0.002 | 0.000 | 361 | 5.39 |
| 2.8 | 0.015 | 0.707 | 0.004 | 0.020 | 0.153 | 0.001 | 0.000 | 0.082 | 0.005 | 0.000 | 454 | 7.32 |
| 3.0 | 0.014 | 0.703 | 0.003 | 0.021 | 0.103 | 0.000 | 0.000 | 0.092 | 0.005 | 0.000 | 469 | 7.62 |
| 3.2 | 0.008 | 0.537 | 0.003 | 0.029 | 0.103 | 0.000 | 0.000 | 0.042 | 0.002 | 0.000 | 402 | 6.19 |
| 3.4 | 0.008 | 0.452 | 0.011 | 0.034 | 0.134 | 0.001 | 0.000 | 0.011 | 0.001 | 0.000 | 316 | 4.55 |
| 3.6 | 0.008 | 0.316 | 0.020 | 0.019 | 0.112 | 0.000 | 0.000 | 0.003 | 0.000 | 0.000 | 241 | 3.45 |
| 3.8 | 0.007 | 0.210 | 0.022 | 0.008 | 0.102 | 0.000 | 0.000 | 0.001 | 0.000 | 0.000 | 185 | 2.85 |
| 4.0 | 0.008 | 0.200 | 0.035 | 0.003 | 0.076 | 0.000 | 0.000 | 0.001 | 0.000 | 0.000 | 147 | 2.5 |
| 4.2 | 0.005 | 0.133 | 0.028 | 0.001 | 0.042 | 0.000 | 0.000 | 0.000 | 0.000 | 0.000 | 110 | 2.02 |
| 4.4 | 0.003 | 0.086 | 0.022 | 0.000 | 0.027 | 0.000 | 0.000 | 0.000 | 0.000 | 0.000 | 70.9 | 1.36 |
| 4.6 | 0.001 | 0.035 | 0.009 | 0.000 | 0.011 | 0.000 | 0.000 | 0.000 | 0.000 | 0.000 | 36.4 | 0.714 |
| 4.8 | 0.000 | 0.004 | 0.001 | 0.000 | 0.001 | 0.000 | 0.000 | 0.000 | 0.000 | 0.000 | 13 | 0.257 |
| 5.6 | 0.001 | 0.003 | 0.000 | 0.000 | 0.000 | 0.000 | 0.004 | 0.000 | 0.000 | 0.000 | 39.9 | 1.88 |
| 5.8 | 0.016 | 0.042 | 0.000 | 0.000 | 0.000 | 0.000 | 0.053 | 0.000 | 0.000 | 0.000 | 102 | 4.81 |
| 6.0 | 0.040 | 0.106 | 0.000 | 0.000 | 0.000 | 0.000 | 0.134 | 0.000 | 0.000 | 0.001 | 142 | 6.7 |
| 6.2 | 0.018 | 0.049 | 0.000 | 0.000 | 0.000 | 0.000 | 0.062 | 0.000 | 0.000 | 0.000 | 108 | 5.1 |
| 6.4 | 0.002 | 0.004 | 0.000 | 0.000 | 0.000 | 0.000 | 0.005 | 0.000 | 0.000 | 0.000 | 44.9 | 2.11 |
| 13.4 | 0.030 | 0.000 | 0.000 | 0.000 | 0.000 | 0.000 | 0.000 | 0.001 | 0.001 | 0.000 | 281 | 9.77 |
| 13.6 | 0.378 | 0.001 | 0.000 | 0.000 | 0.001 | 0.000 | 0.000 | 0.009 | 0.010 | 0.001 | 818 | 28.6 |
| 13.8 | 1.172 | 0.004 | 0.000 | 0.004 | 0.010 | 0.001 | 0.000 | 0.022 | 0.025 | 0.001 | 1470 | 51.7 |
| 14.0 | 1.471 | 0.004 | 0.001 | 0.017 | 0.025 | 0.003 | 0.000 | 0.011 | 0.012 | 0.001 | 1730 | 61.2 |
| 14.2 | 1.008 | 0.003 | 0.003 | 0.020 | 0.014 | 0.004 | 0.001 | 0.001 | 0.001 | 0.000 | 1430 | 51.1 |
| 14.4 | 0.479 | 0.003 | 0.005 | 0.009 | 0.003 | 0.002 | 0.010 | 0.000 | 0.000 | 0.001 | 974 | 35.2 |
| 14.6 | 0.449 | 0.006 | 0.007 | 0.003 | 0.001 | 0.000 | 0.030 | 0.000 | 0.000 | 0.002 | 685 | 25.2 |
| 14.8 | 0.353 | 0.004 | 0.011 | 0.002 | 0.000 | 0.000 | 0.018 | 0.000 | 0.000 | 0.001 | 497 | 18.4 |
| 15.0 | 0.181 | 0.002 | 0.010 | 0.001 | 0.000 | 0.000 | 0.002 | 0.000 | 0.000 | 0.000 | 304 | 11.2 |
| 15.2 | 0.065 | 0.001 | 0.004 | 0.000 | 0.000 | 0.000 | 0.000 | 0.000 | 0.000 | 0.000 | 142 | 5.19 |
| 15.4 | 0.008 | 0.000 | 0.001 | 0.000 | 0.000 | 0.000 | 0.000 | 0.000 | 0.000 | 0.000 | 47.2 | 1.72 |
| 20.6 | 0.000 | 0.000 | 0.000 | 0.000 | 0.000 | 0.000 | 0.000 | 0.000 | 0.002 | 0.000 | 263 | 3.47 |
| 20.8 | 0.000 | 0.000 | 0.000 | 0.000 | 0.000 | 0.000 | 0.000 | 0.000 | 0.084 | 0.000 | 1110 | 14.7 |
| 21.0 | 0.001 | 0.001 | 0.000 | 0.000 | 0.000 | 0.000 | 0.000 | 0.000 | 0.710 | 0.000 | 2740 | 36.2 |
| 21.2 | 0.010 | 0.004 | 0.000 | 0.000 | 0.000 | 0.000 | 0.000 | 0.000 | 1.584 | 0.000 | 3970 | 52.4 |
| 21.4 | 0.011 | 0.004 | 0.000 | 0.000 | 0.000 | 0.000 | 0.000 | 0.000 | 1.149 | 0.000 | 3370 | 44.7 |
| 21.6 | 0.002 | 0.001 | 0.000 | 0.000 | 0.000 | 0.000 | 0.000 | 0.000 | 0.199 | 0.000 | 1670 | 22.1 |
| 21.8 | 0.000 | 0.000 | 0.000 | 0.000 | 0.000 | 0.000 | 0.000 | 0.000 | 0.006 | 0.000 | 468 | 6.2 |

The peaks at 1.5 keV are below. A peak's place in LAK is the energy that has the same share of the electrons above it.

| Phase | Binding energy (eV) | In LAK (eV) | Height (b/eV per atom) | Made of |
| --- | --- | --- | --- | --- |
| S2 | 0.8 ± 0.1 | 0.7 | 654 | Cl p 90% |
| S2 | 2.9 ± 0.1 | 2.8 | 475 | Cl p 70%, Sn p 15% |
| S2 | 6.0 ± 0.2 | 5.8 | 142 | Sn s 52%, Cl s 24%, Cl p 23% |
| S2 | 14.0 ± 0.1 | 14.1 | 1730 | Cl s 96% |
| S2 | 21.2 ± <0.1 | 21.2 | 3970 | Sn d 100% |

### CrCl3, a competing phase

In r²SCAN+U, on a 6×6×5 mesh, the highest filled level is at 1.4922 eV. The settings and the last cycles are below, and then, as a sample of VASP's projections, those of the highest filled band of spin up at the first k-point. The atoms are 6 Cl, 2 Cr, in that order.

```
ENCUT = 500
ISMEAR = 0
SIGMA = 0.03
ISPIN = 2
LDAU = True
LDAUL = -1 2
LDAUU = 0.0 2.3
METAGGA = R2SCAN
LORBIT = 1
RWIGS = 1.1 1.39

       N       E                     dE             d eps       ncg     rms          rms(c)
DAV:  15    -0.796047295818E+02    0.48822E-04   -0.38846E-04 24456   0.332E-01    0.636E-02
DAV:  16    -0.796047338454E+02   -0.42636E-05   -0.49523E-05 17284   0.817E-02
   1 F= -.79604734E+02 E0= -.79604734E+02  d E =-.163274E-30  mag=     6.0000

band    38 # energy    1.32311984 # occ.  1.00000000
ion      s     py     pz     px    dxy    dyz    dz2    dxz  x2-y2  fy3x2   fxyz   fyz2    fz3   fxz2   fzx2    fx3    tot
    1  0.000  0.045  0.000  0.023  0.000  0.000  0.000  0.000  0.000  0.000  0.000  0.000  0.000  0.000  0.000  0.000  0.068
    2  0.000  0.084  0.002  0.054  0.000  0.000  0.000  0.000  0.000  0.000  0.000  0.000  0.000  0.000  0.000  0.000  0.140
    3  0.000  0.084  0.002  0.054  0.000  0.000  0.000  0.000  0.000  0.000  0.000  0.000  0.000  0.000  0.000  0.000  0.140
    4  0.000  0.032  0.002  0.067  0.000  0.000  0.000  0.000  0.000  0.000  0.000  0.000  0.000  0.000  0.000  0.000  0.102
    5  0.000  0.045  0.000  0.023  0.000  0.000  0.000  0.000  0.000  0.000  0.000  0.000  0.000  0.000  0.000  0.000  0.068
    6  0.000  0.032  0.002  0.067  0.000  0.000  0.000  0.000  0.000  0.000  0.000  0.000  0.000  0.000  0.000  0.000  0.102
    7  0.000  0.002  0.000  0.001  0.017  0.014  0.000  0.008  0.019  0.000  0.003  0.000  0.000  0.000  0.003  0.000  0.068
    8  0.000  0.002  0.000  0.001  0.017  0.014  0.000  0.008  0.019  0.000  0.003  0.000  0.000  0.000  0.003  0.000  0.068
tot    0.000  0.326  0.008  0.291  0.034  0.028  0.000  0.016  0.039  0.000  0.006  0.001  0.000  0.001  0.006  0.000  0.755
```

In LAK+U, on a 6×6×5 mesh, the highest filled level is at 1.3829 eV. The settings and the last cycles are below, and then, as a sample of VASP's projections, those of the highest filled band of spin up at the first k-point. The atoms are 6 Cl, 2 Cr, in that order.

```
ENCUT = 500
ISMEAR = 0
SIGMA = 0.03
ISPIN = 2
LDAU = True
LDAUL = -1 2
LDAUU = 0.0 2.3
METAGGA = LAK
LORBIT = 1
RWIGS = 1.1 1.39

       N       E                     dE             d eps       ncg     rms          rms(c)
DAV:  16    -0.113878725134E+02    0.34423E-04   -0.18961E-04 19320   0.170E-01    0.711E-02
DAV:  17    -0.113878662494E+02    0.62640E-05   -0.73734E-05 20522   0.177E-01
   1 F= -.11387866E+02 E0= -.11387866E+02  d E =-.485482E-49  mag=     6.0000

band    38 # energy    1.26153379 # occ.  1.00000000
ion      s     py     pz     px    dxy    dyz    dz2    dxz  x2-y2  fy3x2   fxyz   fyz2    fz3   fxz2   fzx2    fx3    tot
    1  0.000  0.002  0.001  0.069  0.000  0.000  0.000  0.000  0.000  0.000  0.000  0.000  0.000  0.000  0.000  0.000  0.072
    2  0.000  0.022  0.000  0.085  0.000  0.000  0.000  0.000  0.000  0.000  0.000  0.000  0.000  0.000  0.000  0.000  0.107
    3  0.000  0.022  0.000  0.085  0.000  0.000  0.000  0.000  0.000  0.000  0.000  0.000  0.000  0.000  0.000  0.000  0.107
    4  0.000  0.005  0.002  0.133  0.000  0.000  0.000  0.000  0.000  0.000  0.000  0.000  0.000  0.000  0.000  0.000  0.140
    5  0.000  0.002  0.001  0.069  0.000  0.000  0.000  0.000  0.000  0.000  0.000  0.000  0.000  0.000  0.000  0.000  0.072
    6  0.000  0.005  0.002  0.133  0.000  0.000  0.000  0.000  0.000  0.000  0.000  0.000  0.000  0.000  0.000  0.000  0.140
    7  0.000  0.000  0.000  0.003  0.024  0.016  0.000  0.000  0.002  0.000  0.001  0.000  0.000  0.001  0.006  0.000  0.054
    8  0.000  0.000  0.000  0.003  0.024  0.016  0.000  0.000  0.002  0.000  0.001  0.000  0.000  0.001  0.006  0.000  0.054
tot    0.000  0.058  0.006  0.581  0.048  0.033  0.000  0.001  0.004  0.000  0.001  0.000  0.000  0.002  0.012  0.000  0.747
```

The filled states of r²SCAN+U, per eV and atom, summed from VASP's projections with a Gaussian of standard deviation 0.15 eV, and the two spectra in barns per eV and atom, are below. Rows with next to no filled states are left out.

| Binding energy (eV) | Cl s | Cl p | Cl d | Cr s | Cr p | Cr d | Cr f | At 1.5 keV | At 6 keV |
| --- | --- | --- | --- | --- | --- | --- | --- | --- | --- |
| -0.4 | 0.000 | 0.001 | 0.000 | 0.000 | 0.000 | 0.001 | 0.000 | 15.2 | 0.143 |
| -0.2 | 0.000 | 0.033 | 0.000 | 0.000 | 0.000 | 0.017 | 0.000 | 61.7 | 0.587 |
| 0.0 | 0.000 | 0.221 | 0.000 | 0.000 | 0.002 | 0.105 | 0.003 | 161 | 1.55 |
| 0.2 | 0.001 | 0.489 | 0.000 | 0.000 | 0.004 | 0.190 | 0.006 | 297 | 2.91 |
| 0.4 | 0.002 | 0.794 | 0.001 | 0.001 | 0.008 | 0.221 | 0.009 | 419 | 4.18 |
| 0.6 | 0.004 | 0.919 | 0.002 | 0.001 | 0.010 | 0.239 | 0.009 | 472 | 4.76 |
| 0.8 | 0.003 | 0.739 | 0.002 | 0.001 | 0.012 | 0.188 | 0.008 | 452 | 4.6 |
| 1.0 | 0.003 | 0.649 | 0.002 | 0.001 | 0.022 | 0.178 | 0.009 | 426 | 4.37 |
| 1.2 | 0.004 | 0.695 | 0.003 | 0.002 | 0.030 | 0.228 | 0.009 | 425 | 4.39 |
| 1.4 | 0.005 | 0.689 | 0.003 | 0.003 | 0.034 | 0.284 | 0.009 | 424 | 4.4 |
| 1.6 | 0.005 | 0.598 | 0.003 | 0.004 | 0.027 | 0.280 | 0.008 | 410 | 4.27 |
| 1.8 | 0.006 | 0.580 | 0.004 | 0.008 | 0.022 | 0.351 | 0.006 | 396 | 4.15 |
| 2.0 | 0.007 | 0.567 | 0.004 | 0.008 | 0.018 | 0.341 | 0.005 | 384 | 4.06 |
| 2.2 | 0.007 | 0.543 | 0.004 | 0.008 | 0.015 | 0.299 | 0.004 | 369 | 3.95 |
| 2.4 | 0.006 | 0.537 | 0.005 | 0.009 | 0.016 | 0.252 | 0.003 | 356 | 3.87 |
| 2.6 | 0.006 | 0.512 | 0.005 | 0.007 | 0.021 | 0.211 | 0.002 | 353 | 3.86 |
| 2.8 | 0.007 | 0.572 | 0.005 | 0.007 | 0.029 | 0.242 | 0.002 | 358 | 3.92 |
| 3.0 | 0.005 | 0.528 | 0.005 | 0.005 | 0.033 | 0.191 | 0.002 | 364 | 4.02 |
| 3.2 | 0.006 | 0.569 | 0.005 | 0.005 | 0.044 | 0.177 | 0.001 | 378 | 4.32 |
| 3.4 | 0.010 | 0.623 | 0.005 | 0.014 | 0.050 | 0.208 | 0.002 | 386 | 4.68 |
| 3.6 | 0.013 | 0.536 | 0.004 | 0.026 | 0.038 | 0.192 | 0.001 | 358 | 4.69 |
| 3.8 | 0.012 | 0.373 | 0.003 | 0.032 | 0.018 | 0.165 | 0.001 | 303 | 4.4 |
| 4.0 | 0.012 | 0.339 | 0.003 | 0.050 | 0.008 | 0.137 | 0.001 | 252 | 4.07 |
| 4.2 | 0.009 | 0.256 | 0.002 | 0.050 | 0.003 | 0.080 | 0.001 | 198 | 3.49 |
| 4.4 | 0.005 | 0.168 | 0.002 | 0.040 | 0.001 | 0.053 | 0.000 | 138 | 2.58 |
| 4.6 | 0.003 | 0.094 | 0.001 | 0.023 | 0.000 | 0.030 | 0.000 | 79.2 | 1.53 |
| 4.8 | 0.000 | 0.015 | 0.000 | 0.004 | 0.000 | 0.005 | 0.000 | 32.8 | 0.638 |
| 5.0 | 0.000 | 0.001 | 0.000 | 0.000 | 0.000 | 0.000 | 0.000 | 8.56 | 0.167 |
| 13.6 | 0.012 | 0.000 | 0.000 | 0.000 | 0.000 | 0.000 | 0.000 | 243 | 8.69 |
| 13.8 | 0.286 | 0.001 | 0.000 | 0.000 | 0.003 | 0.009 | 0.001 | 819 | 29.3 |
| 14.0 | 1.398 | 0.004 | 0.000 | 0.001 | 0.020 | 0.037 | 0.004 | 1600 | 57.2 |
| 14.2 | 1.767 | 0.006 | 0.000 | 0.003 | 0.035 | 0.032 | 0.007 | 1870 | 66.8 |
| 14.4 | 0.869 | 0.004 | 0.000 | 0.007 | 0.020 | 0.008 | 0.004 | 1410 | 50.5 |
| 14.6 | 0.382 | 0.003 | 0.000 | 0.010 | 0.007 | 0.002 | 0.001 | 839 | 30.1 |
| 14.8 | 0.330 | 0.003 | 0.000 | 0.016 | 0.003 | 0.001 | 0.001 | 539 | 19.4 |
| 15.0 | 0.298 | 0.003 | 0.000 | 0.017 | 0.002 | 0.001 | 0.000 | 390 | 14.1 |
| 15.2 | 0.148 | 0.001 | 0.000 | 0.009 | 0.001 | 0.000 | 0.000 | 237 | 8.6 |
| 15.4 | 0.030 | 0.000 | 0.000 | 0.002 | 0.000 | 0.000 | 0.000 | 101 | 3.65 |
| 15.6 | 0.002 | 0.000 | 0.000 | 0.000 | 0.000 | 0.000 | 0.000 | 27.4 | 0.994 |

The peaks at 1.5 keV are below. A peak's place in LAK is the energy that has the same share of the electrons above it.

| Phase | Binding energy (eV) | In LAK (eV) | Height (b/eV per atom) | Made of |
| --- | --- | --- | --- | --- |
| CrCl3 | 0.6 ± <0.1 | 0.6 | 472 | Cl p 89% |
| CrCl3 | 3.4 ± 0.1 | 3.3 | 386 | Cl p 77% |
| CrCl3 | 14.2 ± 0.1 | 14.3 | 1870 | Cl s 99% |

### SnCl4, a competing phase

In r²SCAN, on a 6×5×3 mesh, the highest filled level is at -0.7815 eV. The settings and the last cycles are below, and then, as a sample of VASP's projections, those of the highest filled band at the first k-point. The atoms are 8 Cl, 2 Sn, in that order.

```
ENCUT = 500
ISMEAR = 0
SIGMA = 0.03
METAGGA = R2SCAN
LORBIT = 1
RWIGS = 1.1 1.39

       N       E                     dE             d eps       ncg     rms          rms(c)
DAV:   7    -0.108902969774E+03    0.40352E-04   -0.50339E-05  5392   0.597E-02    0.887E-03
DAV:   8    -0.108902960363E+03    0.94112E-05   -0.21373E-06  2976   0.565E-02
   1 F= -.10890296E+03 E0= -.10890296E+03  d E =-.570622E-17

band    42 # energy   -0.78147146 # occ.  2.00000000
ion      s     py     pz     px    dxy    dyz    dz2    dxz  x2-y2  fy3x2   fxyz   fyz2    fz3   fxz2   fzx2    fx3    tot
    1  0.000  0.071  0.001  0.004  0.000  0.000  0.000  0.000  0.000  0.000  0.000  0.000  0.000  0.000  0.000  0.000  0.076
    2  0.000  0.071  0.001  0.004  0.000  0.000  0.000  0.000  0.000  0.000  0.000  0.000  0.000  0.000  0.000  0.000  0.076
    3  0.000  0.066  0.000  0.025  0.000  0.000  0.000  0.000  0.000  0.000  0.000  0.000  0.000  0.000  0.000  0.000  0.091
    4  0.000  0.066  0.000  0.025  0.000  0.000  0.000  0.000  0.000  0.000  0.000  0.000  0.000  0.000  0.000  0.000  0.091
    5  0.000  0.071  0.001  0.004  0.000  0.000  0.000  0.000  0.000  0.000  0.000  0.000  0.000  0.000  0.000  0.000  0.076
    6  0.000  0.071  0.001  0.004  0.000  0.000  0.000  0.000  0.000  0.000  0.000  0.000  0.000  0.000  0.000  0.000  0.076
    7  0.000  0.066  0.000  0.025  0.000  0.000  0.000  0.000  0.000  0.000  0.000  0.000  0.000  0.000  0.000  0.000  0.091
    8  0.000  0.066  0.000  0.025  0.000  0.000  0.000  0.000  0.000  0.000  0.000  0.000  0.000  0.000  0.000  0.000  0.091
    9  0.000  0.000  0.000  0.000  0.000  0.000  0.002  0.004  0.001  0.001  0.000  0.000  0.000  0.000  0.000  0.000  0.009
   10  0.000  0.000  0.000  0.000  0.000  0.000  0.002  0.004  0.001  0.001  0.000  0.000  0.000  0.000  0.000  0.000  0.009
tot    0.000  0.551  0.002  0.114  0.000  0.000  0.004  0.009  0.002  0.002  0.000  0.000  0.000  0.000  0.000  0.000  0.687
```

In LAK, on a 6×5×3 mesh, the highest filled level is at -0.8315 eV. The settings and the last cycles are below, and then, as a sample of VASP's projections, those of the highest filled band at the first k-point. The atoms are 8 Cl, 2 Sn, in that order.

```
ENCUT = 500
ISMEAR = 0
SIGMA = 0.03
METAGGA = LAK
LORBIT = 1
RWIGS = 1.1 1.39

       N       E                     dE             d eps       ncg     rms          rms(c)
DAV:   7     0.494701232292E+02    0.49762E-06   -0.11215E-04  6128   0.120E-01    0.299E-02
DAV:   8     0.494701134747E+02   -0.97545E-05   -0.93918E-06  3384   0.569E-02
   1 F= 0.49470113E+02 E0= 0.49470113E+02  d E =-.454335E-18

band    42 # energy   -0.83149414 # occ.  2.00000000
ion      s     py     pz     px    dxy    dyz    dz2    dxz  x2-y2  fy3x2   fxyz   fyz2    fz3   fxz2   fzx2    fx3    tot
    1  0.000  0.071  0.001  0.004  0.000  0.000  0.000  0.000  0.000  0.000  0.000  0.000  0.000  0.000  0.000  0.000  0.076
    2  0.000  0.071  0.001  0.004  0.000  0.000  0.000  0.000  0.000  0.000  0.000  0.000  0.000  0.000  0.000  0.000  0.076
    3  0.000  0.065  0.000  0.024  0.000  0.000  0.000  0.000  0.000  0.000  0.000  0.000  0.000  0.000  0.000  0.000  0.090
    4  0.000  0.066  0.000  0.026  0.000  0.000  0.000  0.000  0.000  0.000  0.000  0.000  0.000  0.000  0.000  0.000  0.093
    5  0.000  0.071  0.001  0.005  0.000  0.000  0.000  0.000  0.000  0.000  0.000  0.000  0.000  0.000  0.000  0.000  0.076
    6  0.000  0.071  0.001  0.005  0.000  0.000  0.000  0.000  0.000  0.000  0.000  0.000  0.000  0.000  0.000  0.000  0.076
    7  0.000  0.065  0.000  0.024  0.000  0.000  0.000  0.000  0.000  0.000  0.000  0.000  0.000  0.000  0.000  0.000  0.090
    8  0.000  0.066  0.000  0.026  0.000  0.000  0.000  0.000  0.000  0.000  0.000  0.000  0.000  0.000  0.000  0.000  0.093
    9  0.000  0.000  0.000  0.000  0.000  0.000  0.002  0.004  0.001  0.001  0.000  0.000  0.000  0.000  0.000  0.000  0.009
   10  0.000  0.000  0.000  0.000  0.000  0.000  0.002  0.004  0.001  0.001  0.000  0.000  0.000  0.000  0.000  0.000  0.009
tot    0.000  0.547  0.003  0.117  0.000  0.000  0.004  0.009  0.002  0.002  0.000  0.000  0.000  0.000  0.000  0.000  0.686
```

The filled states of r²SCAN, per eV and atom, summed from VASP's projections with a Gaussian of standard deviation 0.15 eV, and the two spectra in barns per eV and atom, are below. Rows with next to no filled states are left out.

| Binding energy (eV) | Cl s | Cl p | Cl d | Sn s | Sn p | Sn d | Sn f | At 1.5 keV | At 6 keV |
| --- | --- | --- | --- | --- | --- | --- | --- | --- | --- |
| -0.4 | 0.000 | 0.005 | 0.000 | 0.000 | 0.000 | 0.000 | 0.000 | 54.1 | 0.574 |
| -0.2 | 0.000 | 0.132 | 0.000 | 0.000 | 0.000 | 0.002 | 0.001 | 213 | 2.26 |
| 0.0 | 0.000 | 0.863 | 0.001 | 0.000 | 0.001 | 0.010 | 0.005 | 510 | 5.43 |
| 0.2 | 0.001 | 1.731 | 0.002 | 0.000 | 0.002 | 0.019 | 0.011 | 793 | 8.49 |
| 0.4 | 0.002 | 1.719 | 0.002 | 0.001 | 0.004 | 0.020 | 0.011 | 880 | 9.52 |
| 0.6 | 0.003 | 1.374 | 0.002 | 0.001 | 0.006 | 0.017 | 0.009 | 790 | 8.7 |
| 0.8 | 0.004 | 1.020 | 0.001 | 0.001 | 0.008 | 0.016 | 0.006 | 659 | 7.45 |
| 1.0 | 0.005 | 0.882 | 0.001 | 0.001 | 0.010 | 0.019 | 0.005 | 570 | 6.58 |
| 1.2 | 0.004 | 0.830 | 0.001 | 0.001 | 0.009 | 0.021 | 0.004 | 508 | 5.9 |
| 1.4 | 0.004 | 0.752 | 0.001 | 0.001 | 0.006 | 0.019 | 0.003 | 412 | 4.77 |
| 1.6 | 0.002 | 0.394 | 0.000 | 0.000 | 0.003 | 0.010 | 0.001 | 259 | 3 |
| 1.8 | 0.000 | 0.068 | 0.000 | 0.000 | 0.001 | 0.002 | 0.000 | 125 | 1.59 |
| 2.0 | 0.001 | 0.017 | 0.000 | 0.000 | 0.004 | 0.000 | 0.000 | 110 | 2.05 |
| 2.2 | 0.006 | 0.192 | 0.002 | 0.000 | 0.046 | 0.003 | 0.000 | 250 | 5.22 |
| 2.4 | 0.020 | 0.629 | 0.005 | 0.000 | 0.150 | 0.010 | 0.001 | 467 | 9.79 |
| 2.6 | 0.024 | 0.845 | 0.007 | 0.000 | 0.198 | 0.013 | 0.002 | 599 | 12.5 |
| 2.8 | 0.020 | 0.770 | 0.006 | 0.000 | 0.179 | 0.011 | 0.001 | 546 | 11.4 |
| 3.0 | 0.010 | 0.413 | 0.003 | 0.000 | 0.096 | 0.005 | 0.001 | 355 | 7.39 |
| 3.2 | 0.002 | 0.097 | 0.001 | 0.000 | 0.022 | 0.001 | 0.000 | 158 | 3.28 |
| 3.4 | 0.000 | 0.007 | 0.000 | 0.000 | 0.002 | 0.000 | 0.000 | 45.5 | 0.946 |
| 5.2 | 0.000 | 0.001 | 0.000 | 0.002 | 0.000 | 0.000 | 0.000 | 53.2 | 2.51 |
| 5.4 | 0.014 | 0.038 | 0.001 | 0.048 | 0.000 | 0.000 | 0.000 | 182 | 8.56 |
| 5.6 | 0.081 | 0.216 | 0.006 | 0.273 | 0.000 | 0.000 | 0.002 | 339 | 16 |
| 5.8 | 0.085 | 0.229 | 0.007 | 0.290 | 0.000 | 0.000 | 0.002 | 346 | 16.3 |
| 6.0 | 0.017 | 0.045 | 0.001 | 0.057 | 0.000 | 0.000 | 0.000 | 193 | 9.11 |
| 6.2 | 0.001 | 0.002 | 0.000 | 0.002 | 0.000 | 0.000 | 0.000 | 58.9 | 2.78 |
| 13.0 | 0.015 | 0.000 | 0.000 | 0.000 | 0.000 | 0.000 | 0.000 | 321 | 11.1 |
| 13.2 | 0.356 | 0.001 | 0.000 | 0.000 | 0.009 | 0.011 | 0.001 | 1050 | 36.3 |
| 13.4 | 1.708 | 0.007 | 0.000 | 0.001 | 0.045 | 0.050 | 0.003 | 1930 | 66.6 |
| 13.6 | 1.821 | 0.007 | 0.000 | 0.001 | 0.048 | 0.053 | 0.003 | 2000 | 69.1 |
| 13.8 | 0.463 | 0.002 | 0.000 | 0.001 | 0.012 | 0.013 | 0.001 | 1230 | 43 |
| 14.0 | 0.112 | 0.002 | 0.000 | 0.010 | 0.001 | 0.001 | 0.001 | 662 | 23.9 |
| 14.2 | 0.472 | 0.009 | 0.001 | 0.057 | 0.000 | 0.000 | 0.004 | 619 | 23.4 |
| 14.4 | 0.564 | 0.010 | 0.001 | 0.068 | 0.000 | 0.000 | 0.004 | 604 | 23 |
| 14.6 | 0.174 | 0.003 | 0.000 | 0.021 | 0.000 | 0.000 | 0.001 | 370 | 14.1 |
| 14.8 | 0.016 | 0.000 | 0.000 | 0.002 | 0.000 | 0.000 | 0.000 | 132 | 5.03 |
| 20.4 | 0.000 | 0.000 | 0.000 | 0.000 | 0.000 | 0.044 | 0.000 | 1560 | 20.6 |
| 20.6 | 0.001 | 0.000 | 0.000 | 0.000 | 0.000 | 0.805 | 0.000 | 4960 | 65.6 |
| 20.8 | 0.013 | 0.005 | 0.001 | 0.000 | 0.000 | 3.241 | 0.000 | 9250 | 122 |
| 21.0 | 0.034 | 0.012 | 0.003 | 0.000 | 0.001 | 4.067 | 0.000 | 10100 | 134 |
| 21.2 | 0.015 | 0.005 | 0.002 | 0.000 | 0.001 | 1.447 | 0.000 | 6490 | 85.9 |
| 21.4 | 0.001 | 0.000 | 0.000 | 0.000 | 0.000 | 0.104 | 0.000 | 2380 | 31.5 |
| 21.6 | 0.000 | 0.000 | 0.000 | 0.000 | 0.000 | 0.001 | 0.000 | 492 | 6.52 |

The peaks at 1.5 keV are below. A peak's place in LAK is the energy that has the same share of the electrons above it.

| Phase | Binding energy (eV) | In LAK (eV) | Height (b/eV per atom) | Made of |
| --- | --- | --- | --- | --- |
| SnCl4 | 0.4 ± <0.1 | 0.4 | 880 | Cl p 92% |
| SnCl4 | 2.6 ± <0.1 | 2.6 | 599 | Cl p 62%, Sn p 27% |
| SnCl4 | 5.7 ± 0.1 | 5.6 | 370 | Sn s 53%, Cl s 24%, Cl p 23% |
| SnCl4 | 13.5 ± 0.2 | 13.7 | 2100 | Cl s 91% |
| SnCl4 | 20.9 ± 0.1 | 21.0 | 10300 | Sn d 100% |

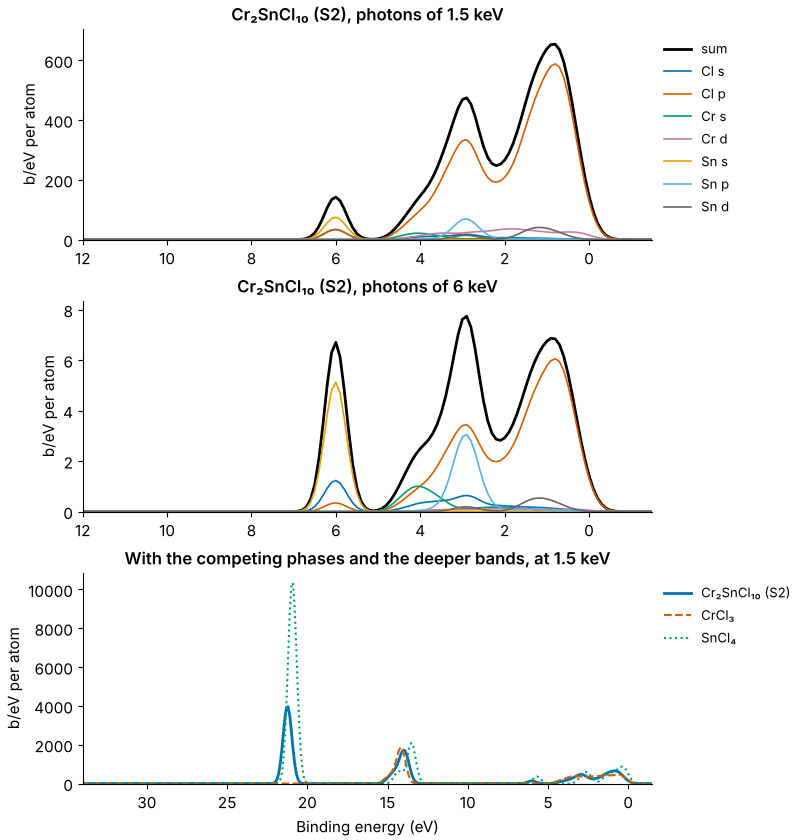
The valence photoemission of Cr2SnCl10 (S2) in r²SCAN+U without spin–orbit coupling, by orbital at two photon energies, and beside its competing phases. Each crystal's energies are counted from its own valence top, or Fermi level if it has no gap, and lines are drawn 0.6 eV wide. The first two panels are scaled to the upper band, so a deeper peak may run off them.


Each is the whole time from the start to the converged result. Like runs can differ several times over from one machine to another.

```
```

## X-ray absorption at the K edges of Cr2SnCl10, polymorph S2

At a K edge an X-ray lifts a 1s electron into the empty states that have p character at the same atom. The edge's place follows the atom's charge, and its shape the neighbours' arrangement, so it is a fingerprint of the site that needs no long-range order. An electron-loss spectrum at small angles has the same shape.

The hole pulls those states down, so it is put in. For each absorbing site a supercell is converged in r²SCAN+U at a cutoff of 450 eV, with the atoms held and one electron taken from that atom's 1s shell. With that density held, many more bands are found on a mesh at least as fine, and VASP sums the dipole transitions into the imaginary permittivity ε₂. It prints that multiplied by the factor CH_AMPLIFICATION, and the cross-section is σ = ωε₂V/c, with V the supercell's volume.

A transition's energy is the cost of making the hole, plus the empty level's own energy, which in a metal is counted from the Fermi level. That holds a constant of the absorber's PAW file, so only differences between crystals have meaning. The absorbing atom can have a fuller PAW file than the others, with its hole or without, so one supercell's energy and count of electrons can differ from one absorbing element to the next. The holes are made on sites that are picked to differ in the ground state's core levels and in neighbours, and each stands for the sites that are most like it in both. Quadrupole transitions, spin–orbit coupling, vibrations, multiplets and the hole's lifetime are left out.

Polymorph S2 has the space group C2/c and 52 atoms in its cell.

Spins in S2 are parallel (ferromagnetic), the lowest order found in this cell; in CrCl3 are parallel (ferromagnetic), as relaxed, which need not be the lowest order. U − J is 2.3 eV on Cr (set by HSE06's moment), in r²SCAN and LAK alike. The orbitals' filling isn't controlled, so a shell that can be filled in several ways need not be in the lowest, or in the same one in every run.

For reference, CrCl3 and SnCl4 are relaxed in the same way and put through the same calculation. They made up the lowest mixture of competing phases at 0 K in the learned potential of the structure search. DFT may favour another mixture, so a sample that split could hold other phases, with other spectra.

### Cr2SnCl10, polymorph S2

Within 0.02 Å its space group is C2/c, and its cell of 52 atoms has these vectors in Å, which fix x, y and z: a₁ = (0.0000, 10.2538, 0.0000); a₂ = (-2.8385, 0.0000, 11.5573); a₃ = (12.1616, -5.1269, -0.0093). Each atom's number in VASP's tables for this cell (a supercell has its own), its site and its fractional coordinates are:

(This output is printed above, under “Field gradients and hyperfine fields at the nuclei of Cr2SnCl10, polymorph S2”.)

(This table is printed above, under “Field gradients and hyperfine fields at the nuclei of Cr2SnCl10, polymorph S2”.)

Its holes are made in a supercell of 52 atoms, in which a hole's images lie at least 10.3 Å away. The electron leaves the cell, whose charge a uniform background cancels.

With this electronic permittivity, from r²SCAN for independent particles, the images' energy is 0.510 eV.

```
  frequency dependent      REAL DIELECTRIC FUNCTION (independent particle, no local field effects) density-density
     E(ev)        X           Y           Z
  ------------------------------------------------
    0.000000    3.437733    3.590509    3.581382
```

Only the diagonal is shown and used.

A hole in Cl5's 1s shell, on a 2×2×2 mesh, with a net moment of 24 μB before it. The net moment is held, since making a hole flips no spin. The settings with the hole are below, and then the last cycles without it and with it.

```
ENCUT = 450
LREAL = Auto
NBANDS = 224
ISMEAR = 0
SIGMA = 0.03
ISPIN = 2
LDAU = True
LDAUL = -1 -1 2 -1
LDAUU = 0.0 0.0 2.3 0.0
METAGGA = R2SCAN
ICORELEVEL = 2
CLNT = 1
CLN = 1
CLL = 0
CLZ = 1
NELECT = 408.0
NUPDOWN = 24

       N       E                     dE             d eps       ncg     rms          rms(c)
DAV:  20    -0.536042831441E+03   -0.18031E-03   -0.15134E-03 10305   0.160E-01    0.508E-02
DAV:  21    -0.536042781604E+03    0.49837E-04   -0.10507E-04  5505   0.116E-01
   1 F= -.53604278E+03 E0= -.53604278E+03  d E =-.404991E-20  mag=    24.0001
the core state eigenenergies are
   1-  1s  -2777.0684  2s   -255.0843  2p   -193.9756

       N       E                     dE             d eps       ncg     rms          rms(c)
DAV:  15    -0.509625133760E+03   -0.61539E-04   -0.28762E-04  8415   0.954E-02    0.305E-02
DAV:  16    -0.509625137930E+03   -0.41693E-05   -0.10853E-04  5730   0.633E-02
   1 F= -.50962514E+03 E0= -.50962514E+03  d E =-.111247E-12  mag=    24.0000
```

The transitions use 1080 bands on a 3×2×2 mesh, and are amplified 300000 times. These are VASP's rows round the strongest, with the energy in eV on its own scale and ε₂ along xx, yy and zz, cut of the off-diagonal columns, which aren't used:

```
   2752.138437308187      0.000393126352      0.000004950191      0.000031897675
   2752.165959038106      0.009359093453      0.000117780966      0.000760001876
   2752.193480768025      0.123740533077      0.001556448077      0.010055844223
   2752.221002497944      0.907110039990      0.011404916463      0.073766524448
   2752.248524227863      3.680681242986      0.046258854104      0.299492424776
   2752.276045957782      8.252436944493      0.103682302565      0.671837542989
   2752.303567687701     10.208041148795      0.128214724875      0.831413659515
   2752.331089417620      6.956746135809      0.087355138941      0.566819486600
   2752.358611147538      2.608887962072      0.032751806152      0.212633779346
   2752.386132877457      0.537841891758      0.006750567655      0.043847722716
   2752.413654607376      0.060903539995      0.000764259039      0.004966273526
   2752.441176337295      0.003785486591      0.000047493855      0.000308736454
   2752.468698067214      0.000129076546      0.000001619143      0.000010528730
```

In the strongest row the mean of xx, yy and zz is 3.72, so before any further broadening σ = 2752.3 eV × (3.72/300000) × 1441 Å³/(ħc = 1973.3 eV Å) = 2.49 Mb, as 1 Å² is 100 Mb. The table's scale differs from the bands' by a constant, and on theirs that row is at 1.09 eV.

With the PAW file's arbitrary constant, the hole changes the energy by (-509.625) − (-536.043) = 26.418 eV, and the lowest empty level is at 1.069 eV. So on the scale with that constant, which isn't the photon's energy, the transitions begin at 27.486 eV. This site stands for Cl3, Cl4, Cl5, Cl6.

A hole in Cl7's 1s shell, on a 2×2×2 mesh, with a net moment of 24 μB before it. The net moment is held, since making a hole flips no spin. The settings with the hole are below, and then the last cycles without it and with it.

```
ENCUT = 450
LREAL = Auto
NBANDS = 224
ISMEAR = 0
SIGMA = 0.03
ISPIN = 2
LDAU = True
LDAUL = -1 -1 2 -1
LDAUU = 0.0 0.0 2.3 0.0
METAGGA = R2SCAN
ICORELEVEL = 2
CLNT = 1
CLN = 1
CLL = 0
CLZ = 1
NELECT = 408.0
NUPDOWN = 24

       N       E                     dE             d eps       ncg     rms          rms(c)
DAV:  21    -0.536042808781E+03    0.67191E-04   -0.17758E-04  5940   0.112E-01    0.344E-02
DAV:  22    -0.536042844522E+03   -0.35741E-04   -0.18304E-04  6450   0.988E-02
   1 F= -.53604284E+03 E0= -.53604284E+03  d E =-.788269E-20  mag=    24.0009
the core state eigenenergies are
   1-  1s  -2777.1497  2s   -255.2059  2p   -194.0934

       N       E                     dE             d eps       ncg     rms          rms(c)
DAV:  15    -0.509751174428E+03    0.17774E-03   -0.68839E-04  9345   0.168E-01    0.500E-02
DAV:  16    -0.509751128058E+03    0.46370E-04   -0.49324E-04  7920   0.113E-01
   1 F= -.50975113E+03 E0= -.50975113E+03  d E =-.313438E-14  mag=    24.0000
```

The transitions use 1080 bands on a 3×2×2 mesh, and are amplified 300000 times. These are VASP's rows round the strongest, with the energy in eV on its own scale and ε₂ along xx, yy and zz, cut of the off-diagonal columns, which aren't used:

```
   2752.512322944028      0.000140606320      0.000050488965      0.000006958084
   2752.539928740165      0.002935051334      0.001048689420      0.000214013929
   2752.567534536302      0.033559186503      0.012111779975      0.003888224830
   2752.595140332440      0.210612515646      0.079125066964      0.041143712260
   2752.622746128577      0.727827692330      0.300194859343      0.249112306132
   2752.650351924714      1.392097504123      0.682905265209      0.849448688213
   2752.677957720852      1.485633031578      0.954195762282      1.612267909413
   2752.705563516989      0.895321415780      0.819220434746      1.690204146733
   2752.733169313126      0.309626078629      0.422164577899      0.974050110691
   2752.760775109263      0.062529530077      0.126528622613      0.307718004370
   2752.788380905401      0.007471026012      0.021489145445      0.053206531762
   2752.815986701538      0.000529240984      0.002033520526      0.005030767668
   2752.843592497675      0.000022003665      0.000106193193      0.000259986263
```

In the strongest row the mean of xx, yy and zz is 1.35, so before any further broadening σ = 2752.7 eV × (1.35/300000) × 1441 Å³/(ħc = 1973.3 eV Å) = 0.905 Mb, as 1 Å² is 100 Mb. The table's scale differs from the bands' by a constant, and on theirs that row is at 1.46 eV.

With the PAW file's arbitrary constant, the hole changes the energy by (-509.751) − (-536.043) = 26.292 eV, and the lowest empty level is at 1.444 eV. So on the scale with that constant, which isn't the photon's energy, the transitions begin at 27.736 eV. This site stands for Cl1, Cl2, Cl7, Cl8, Cl9, Cl10.

A hole in Cr3's 1s shell, on a 2×2×2 mesh, with a net moment of 24 μB before it. The atom's own moment goes from 2.76 to 3.52 μB. The net moment is held, since making a hole flips no spin. The settings with the hole are below, and then the last cycles without it and with it.

```
ENCUT = 450
LREAL = Auto
NBANDS = 224
ISMEAR = 0
SIGMA = 0.1
ISPIN = 2
LDAU = True
LDAUL = -1 2 2 -1
LDAUU = 0.0 2.3 2.3 0.0
METAGGA = R2SCAN
ICORELEVEL = 2
CLNT = 2
CLN = 1
CLL = 0
CLZ = 1
NELECT = 408.0
NUPDOWN = 24

       N       E                     dE             d eps       ncg     rms          rms(c)
DAV:  20    -0.536060007991E+03    0.18232E-03   -0.60824E-04  7695   0.197E-01    0.436E-02
DAV:  21    -0.536059987234E+03    0.20758E-04   -0.33166E-04  5400   0.152E-01
   1 F= -.53605999E+03 E0= -.53605999E+03  d E =-.103654E-12  mag=    24.0013
the core state eigenenergies are
  41-  1s  -5928.0667  2s   -680.8880  2p   -575.1694

       N       E                     dE             d eps       ncg     rms          rms(c)
DAV:  19    -0.726276775785E+03   -0.26355E-03   -0.17446E-03  9480   0.316E-01    0.677E-02
DAV:  20    -0.726276775358E+03    0.42693E-06   -0.13828E-04  4275   0.114E-01
   1 F= -.72627678E+03 E0= -.72627649E+03  d E =-.569865E-03  mag=    24.0000
```

The transitions use 1080 bands on a 3×2×2 mesh, and are amplified 1e+06 times. These are VASP's rows round the strongest, with the energy in eV on its own scale and ε₂ along xx, yy and zz, cut of the off-diagonal columns, which aren't used:

```
   5887.290890991807      0.192498707475      0.268172569976      0.249444045449
   5887.317567756699      0.178612156232      0.304574152068      0.232778365325
   5887.344244521590      0.196960774180      0.351022765410      0.197443042760
   5887.370921286481      0.259490971434      0.390008983433      0.170683680753
   5887.397598051372      0.345663406130      0.408502435629      0.181162018074
   5887.424274816264      0.437753909301      0.381401052735      0.221841481973
   5887.450951581155      0.517025844396      0.328045763044      0.259812876344
   5887.477628346047      0.532881497781      0.286573596410      0.282716382384
   5887.504305110938      0.455555021626      0.257182213737      0.303877741926
   5887.530981875830      0.352507348642      0.239604202818      0.312024964239
   5887.557658640721      0.315664243906      0.240802916647      0.289134231965
   5887.584335405612      0.320961865139      0.245056661984      0.255470399139
   5887.611012170504      0.275175695735      0.233994399034      0.227111373291
```

In the strongest row the mean of xx, yy and zz is 0.368, so before any further broadening σ = 5887.5 eV × (0.368/1e+06) × 1441 Å³/(ħc = 1973.3 eV Å) = 0.158 Mb, as 1 Å² is 100 Mb. The table's scale differs from the bands' by a constant, and on theirs that row is at 8.67 eV.

With the PAW file's arbitrary constant, the hole changes the energy by (-726.276) − (-536.060) = -190.217 eV, and the lowest empty level is at -0.404 eV. So on the scale with that constant, which isn't the photon's energy, the transitions begin at -190.620 eV. This site stands for Cr1, Cr2, Cr3.

A hole in Sn1's 1s shell, on a 2×2×2 mesh, with a net moment of 24 μB before it. The net moment is held, since making a hole flips no spin. The settings with the hole are below, and then the last cycles without it and with it.

```
ENCUT = 450
LREAL = Auto
NBANDS = 229
ISMEAR = 0
SIGMA = 0.03
ISPIN = 2
LDAU = True
LDAUL = -1 2 -1 -1
LDAUU = 0.0 2.3 0.0 0.0
NELECT = 418.0
METAGGA = R2SCAN
ICORELEVEL = 2
CLNT = 3
CLN = 1
CLL = 0
CLZ = 1
NUPDOWN = 24

       N       E                     dE             d eps       ncg     rms          rms(c)
DAV:  20    -0.536018237987E+03    0.10742E-03   -0.32940E-04  9015   0.148E-01    0.747E-02
DAV:  21    -0.536018238717E+03   -0.72987E-06   -0.21247E-04  7620   0.897E-02
   1 F= -.53601824E+03 E0= -.53601824E+03  d E =-.280835E-42  mag=    23.9999
the core state eigenenergies are
  49-  1s -29120.8784  2s  -4417.5278  2p  -3971.3372  3s   -859.7667  3p   -712.7422
       3d   -486.4682  4s   -137.0677  4p    -92.1533

       N       E                     dE             d eps       ncg     rms          rms(c)
DAV:  13    -0.277264408024E+03   -0.77133E-04   -0.38169E-04  9690   0.852E-02    0.115E-01
DAV:  14    -0.277264450649E+03   -0.42625E-04   -0.21026E-04  6690   0.104E-01
   1 F= -.27726445E+03 E0= -.27726445E+03  d E =-.109093E-35  mag=    24.0000
```

The transitions use 1080 bands on a 3×2×2 mesh, and are amplified 3e+07 times. These are VASP's rows round the strongest, with the energy in eV on its own scale and ε₂ along xx, yy and zz, cut of the off-diagonal columns, which aren't used:

```
  29010.888273670069      0.484461729435      0.274722128616      0.428250845487
  29010.913514411295      1.078567541620      0.122464287834      1.009274583862
  29010.938755152518      2.872465836783      0.274772215769      2.938274608309
  29010.963995893744      5.400666713576      1.125791545840      6.521135164169
  29010.989236634967      7.297041786292      3.380201992403     11.157572568278
  29011.014477376193      8.469966668770      7.113802252842     14.952024560117
  29011.039718117416      9.737121092844     10.805344098316     14.801472673840
  29011.064958858642     10.361788729338     12.509165416104     10.419500399553
  29011.090199599865      9.310045183017     12.178850338565      5.808958260466
  29011.115440341091      7.164163954841     10.907197775153      3.480997230597
  29011.140681082314      4.758847467335      8.515154581529      2.410902882796
  29011.165921823540      2.602725130922      5.031613228223      1.447342850699
  29011.191162564763      1.236209721943      2.063734968156      0.658036696126
```

In the strongest row the mean of xx, yy and zz is 11.8, so before any further broadening σ = 29011.0 eV × (11.8/3e+07) × 1441 Å³/(ħc = 1973.3 eV Å) = 0.832 Mb, as 1 Å² is 100 Mb. The table's scale differs from the bands' by a constant, and on theirs that row is at 3.64 eV.

With the PAW file's arbitrary constant, the hole changes the energy by (-277.264) − (-536.018) = 258.754 eV, and the lowest empty level is at 0.303 eV. So on the scale with that constant, which isn't the photon's energy, the transitions begin at 259.057 eV. This site stands for Sn1.

### CrCl3, a competing phase

Within 0.02 Å its space group is R-3, and its cell of 8 atoms has these vectors in Å, which fix x, y and z: a₁ = (-2.9796, 5.1608, 0.0000); a₂ = (2.9796, 5.1608, 0.0000); a₃ = (-2.9796, -1.7203, -5.7436). Each atom's number in VASP's tables for this cell (a supercell has its own), its site and its fractional coordinates are:

```
  1 Cl1   0.07665 0.49276 0.76800
  2 Cl1   0.56942 0.15534 0.23200
  3 Cl1   0.43058 0.84466 0.76800
  4 Cl1   0.27524 0.80142 0.23200
  5 Cl1   0.92335 0.50724 0.23200
  6 Cl1   0.72476 0.19858 0.76800
  7 Cr1   0.33350 0.33299 0.99949
  8 Cr1   0.66650 0.66701 0.00051
```

| Site | Atoms in the cell | Neighbours (within 1.2 times either atom's nearest, as they are or scaled by covalent radii, with no atom but hydrogen between; a cation among anions lists only those) |
| --- | --- | --- |
| Cl1 | 6 | 2 Cr at 2.34 Å |
| Cr1 | 2 | 6 Cl at 2.34 Å |

Its holes are made in a supercell of 32 atoms, in which a hole's images lie at least 9.0 Å away. The electron leaves the cell, whose charge a uniform background cancels.

With this electronic permittivity, from r²SCAN for independent particles, the images' energy is 0.532 eV.

(This output is printed above, under “Core-level photoemission of Cr2SnCl10, polymorph S2”.)

A hole in Cl1's 1s shell, on a 2×2×2 mesh, with a net moment of 24 μB before it. The net moment is held, since making a hole flips no spin. The settings with the hole are below, and then the last cycles without it and with it.

```
ENCUT = 450
LREAL = Auto
NBANDS = 160
ISMEAR = 0
SIGMA = 0.03
ISPIN = 2
LDAU = True
LDAUL = -1 -1 2
LDAUU = 0.0 0.0 2.3
METAGGA = R2SCAN
ICORELEVEL = 2
CLNT = 1
CLN = 1
CLL = 0
CLZ = 1
NELECT = 280.0
NUPDOWN = 24

       N       E                     dE             d eps       ncg     rms          rms(c)
DAV:  20    -0.318299079750E+03   -0.54554E-04   -0.21127E-04  4264   0.115E-01    0.299E-02
DAV:  21    -0.318299105164E+03   -0.25414E-04   -0.15477E-04  4528   0.102E-01
   1 F= -.31829911E+03 E0= -.31829911E+03  d E =-.813769E-14  mag=    24.0000
the core state eigenenergies are
   1-  1s  -2775.4988  2s   -253.5511  2p   -192.4389

       N       E                     dE             d eps       ncg     rms          rms(c)
DAV:  15    -0.293826179754E+03   -0.41542E-04   -0.70080E-05  3888   0.935E-02    0.151E-02
DAV:  16    -0.293826188878E+03   -0.91239E-05   -0.33230E-05  3520   0.699E-02
   1 F= -.29382619E+03 E0= -.29382619E+03  d E =-.495936E-14  mag=    24.0000
```

The transitions use 560 bands on a 3×3×3 mesh, and are amplified 300000 times. These are VASP's rows round the strongest, with the energy in eV on its own scale and ε₂ along xx, yy and zz, cut of the off-diagonal columns, which aren't used:

```
   2754.463558109015      0.000562746492      0.001362580084      0.003152791657
   2754.490988939907      0.007097583151      0.015512595929      0.035163805191
   2754.518419770798      0.053936353116      0.100962971838      0.221436579748
   2754.545850601690      0.256874221746      0.383908735350      0.799492148289
   2754.573281432582      0.809525173403      0.886863646807      1.704175161246
   2754.600712263473      1.798420369406      1.337235456054      2.260323453812
   2754.628143094365      2.918637412335      1.464944210452      2.007246128365
   2754.655573925256      3.353455522058      1.256388046155      1.263211587012
   2754.683004756148      2.529840577965      0.804864982126      0.562469739945
   2754.710435587039      1.170396218304      0.343608063682      0.170027298096
   2754.737866417930      0.318089420304      0.089645374962      0.033526228785
   2754.765297248822      0.049597328042      0.013657088362      0.004177385739
   2754.792728079713      0.004379442381      0.001188318651      0.000318745793
```

In the strongest row the mean of xx, yy and zz is 2.13, so before any further broadening σ = 2754.6 eV × (2.13/300000) × 707 Å³/(ħc = 1973.3 eV Å) = 0.7 Mb, as 1 Å² is 100 Mb. The table's scale differs from the bands' by a constant, and on theirs that row is at 3.41 eV.

With the PAW file's arbitrary constant, the hole changes the energy by (-293.826) − (-318.299) = 24.473 eV, and the lowest empty level is at 3.363 eV. So on the scale with that constant, which isn't the photon's energy, the transitions begin at 27.836 eV. This site stands for Cl1.

A hole in Cr1's 1s shell, on a 2×2×2 mesh, with a net moment of 24 μB before it. The atom's own moment goes from 2.76 to 3.54 μB. The net moment is held, since making a hole flips no spin. The settings with the hole are below, and then the last cycles without it and with it.

```
ENCUT = 450
LREAL = Auto
NBANDS = 160
ISMEAR = 0
SIGMA = 0.1
ISPIN = 2
LDAU = True
LDAUL = -1 2 2
LDAUU = 0.0 2.3 2.3
METAGGA = R2SCAN
ICORELEVEL = 2
CLNT = 2
CLN = 1
CLL = 0
CLZ = 1
NELECT = 280.0
NUPDOWN = 24

       N       E                     dE             d eps       ncg     rms          rms(c)
DAV:  20    -0.318306699410E+03   -0.58574E-04   -0.22474E-04  4408   0.114E-01    0.315E-02
DAV:  21    -0.318306726392E+03   -0.26982E-04   -0.14390E-04  4448   0.100E-01
   1 F= -.31830673E+03 E0= -.31830673E+03  d E =-.180459E-10  mag=    24.0000
the core state eigenenergies are
  25-  1s  -5926.4200  2s   -679.2388  2p   -573.5205

       N       E                     dE             d eps       ncg     rms          rms(c)
DAV:  19    -0.510328127934E+03   -0.10936E-03   -0.95213E-04  7632   0.267E-01    0.570E-02
DAV:  20    -0.510328125402E+03    0.25326E-05   -0.31820E-04  5504   0.140E-01
   1 F= -.51032813E+03 E0= -.51032798E+03  d E =-.289063E-03  mag=    24.0000
```

The transitions use 560 bands on a 3×3×3 mesh, and are amplified 1e+06 times. These are VASP's rows round the strongest, with the energy in eV on its own scale and ε₂ along xx, yy and zz, cut of the off-diagonal columns, which aren't used:

```
   5891.204703293617      0.325409402824      0.341242198404      0.253293150917
   5891.231291103352      0.346207066100      0.336149068702      0.286522441734
   5891.257878913088      0.352324566600      0.339888765231      0.300368327571
   5891.284466722825      0.359914117719      0.381034311018      0.287370842242
   5891.311054532560      0.441537130403      0.488478485248      0.270815443658
   5891.337642342296      0.579723184917      0.617261128410      0.266364784842
   5891.364230152031      0.646689844352      0.657632297611      0.267728791366
   5891.390817961767      0.589328230892      0.573329072582      0.265817839171
   5891.417405771503      0.512983557354      0.485871123466      0.268618358697
   5891.443993581239      0.497587603271      0.476294295474      0.276277101043
   5891.470581390975      0.524456541666      0.503260619259      0.273579984639
   5891.497169200710      0.564286420957      0.529707172020      0.255020072355
   5891.523757010446      0.580244264276      0.538793058055      0.228849963181
```

In the strongest row the mean of xx, yy and zz is 0.524, so before any further broadening σ = 5891.4 eV × (0.524/1e+06) × 707 Å³/(ħc = 1973.3 eV Å) = 0.111 Mb, as 1 Å² is 100 Mb. The table's scale differs from the bands' by a constant, and on theirs that row is at 12.58 eV.

With the PAW file's arbitrary constant, the hole changes the energy by (-510.328) − (-318.307) = -192.021 eV, and the lowest empty level is at 1.523 eV. So on the scale with that constant, which isn't the photon's energy, the transitions begin at -190.498 eV. This site stands for Cr1.

### SnCl4, a competing phase

Within 0.02 Å its space group is C2/c, and its cell of 10 atoms has these vectors in Å, which fix x, y and z: a₁ = (0.0000, -5.2940, 0.0000); a₂ = (-5.9197, 2.6470, -0.0180); a₃ = (-1.1967, 2.6470, -9.3892). Each atom's number in VASP's tables for this cell (a supercell has its own), its site and its fractional coordinates are:

(This output is printed above, under “Field gradients and hyperfine fields at the nuclei of Cr2SnCl10, polymorph S2”.)

(This table is printed above, under “Field gradients and hyperfine fields at the nuclei of Cr2SnCl10, polymorph S2”.)

Its holes are made in a supercell of 30 atoms, in which a hole's images lie at least 9.9 Å away. The electron leaves the cell, whose charge a uniform background cancels.

With this electronic permittivity, from r²SCAN for independent particles, the images' energy is 0.661 eV.

(This output is printed above, under “Core-level photoemission of Cr2SnCl10, polymorph S2”.)

A hole in Cl2's 1s shell, on a 2×2×2 mesh. The settings with the hole are below, and then the last cycles without it and with it.

```
ENCUT = 450
LREAL = Auto
NBANDS = 104
ISMEAR = 0
SIGMA = 0.03
METAGGA = R2SCAN
ICORELEVEL = 2
CLNT = 1
CLN = 1
CLL = 0
CLZ = 1
NELECT = 192.0

       N       E                     dE             d eps       ncg     rms          rms(c)
DAV:   5    -0.326870260058E+03   -0.37648E-04   -0.20185E-04  1576   0.453E-02    0.358E-02
DAV:   6    -0.326870287321E+03   -0.27263E-04   -0.53368E-05  1024   0.243E-02
   1 F= -.32687029E+03 E0= -.32687029E+03  d E =-.195939E-13
the core state eigenenergies are
   1-  1s  -2777.3022  2s   -255.3154  2p   -194.2068

       N       E                     dE             d eps       ncg     rms          rms(c)
DAV:  13    -0.300411386134E+03   -0.73907E-04   -0.10989E-04  1288   0.394E-02    0.222E-02
DAV:  14    -0.300411397202E+03   -0.11068E-04   -0.47249E-05  1024   0.222E-02
   1 F= -.30041140E+03 E0= -.30041140E+03  d E =-.233040E-18
```

The transitions use 592 bands on a 3×3×3 mesh, and are amplified 300000 times. These are VASP's rows round the strongest, with the energy in eV on its own scale and ε₂ along xx, yy and zz, cut of the off-diagonal columns, which aren't used:

```
   2752.262575685124      0.000854825565      0.003807307306      0.007334426787
   2752.285581940494      0.006813615172      0.030395773616      0.058342986246
   2752.308588195865      0.038901018043      0.173978973093      0.332513363456
   2752.331594451235      0.158411333749      0.710797602197      1.352371974098
   2752.354600706605      0.454624621434      2.047430792801      3.878555052949
   2752.377606961975      0.906424608878      4.097408965020      7.731261881821
   2752.400613217345      1.239558831995      5.623223177936     10.573225540634
   2752.423619472715      1.151228557904      5.239359492767      9.821513798664
   2752.446625728086      0.720873889267      3.290056828477      6.151247029085
   2752.469631983456      0.302708766175      1.384897846779      2.583456965704
   2752.492638238826      0.084891007540      0.389161515932      0.724576989959
   2752.515644494196      0.015846273635      0.072763161573      0.135259744121
   2752.538650749566      0.001963496292      0.009027965904      0.016759633465
```

In the strongest row the mean of xx, yy and zz is 5.81, so before any further broadening σ = 2752.4 eV × (5.81/300000) × 882 Å³/(ħc = 1973.3 eV Å) = 2.38 Mb, as 1 Å² is 100 Mb. The table's scale differs from the bands' by a constant, and on theirs that row is at 1.18 eV.

With the PAW file's arbitrary constant, the hole changes the energy by (-300.411) − (-326.870) = 26.459 eV, and the lowest empty level is at 1.153 eV. So on the scale with that constant, which isn't the photon's energy, the transitions begin at 27.612 eV. This site stands for Cl1, Cl2.

A hole in Sn1's 1s shell, on a 2×2×2 mesh. The settings with the hole are below, and then the last cycles without it and with it.

```
ENCUT = 450
LREAL = Auto
NBANDS = 109
ISMEAR = 0
SIGMA = 0.03
NELECT = 202.0
METAGGA = R2SCAN
ICORELEVEL = 2
CLNT = 2
CLN = 1
CLL = 0
CLZ = 1

       N       E                     dE             d eps       ncg     rms          rms(c)
DAV:   6    -0.326844480903E+03    0.18949E-04   -0.50156E-04  1904   0.659E-02    0.426E-02
DAV:   7    -0.326844452904E+03    0.27999E-04   -0.26870E-05   830   0.521E-02
   1 F= -.32684445E+03 E0= -.32684445E+03  d E =-.147526E-22
the core state eigenenergies are
  25-  1s -29121.0585  2s  -4417.7077  2p  -3971.5172  3s   -859.9454  3p   -712.9209
       3d   -486.6471  4s   -137.2440  4p    -92.3292

       N       E                     dE             d eps       ncg     rms          rms(c)
DAV:  10    -0.680903989872E+02   -0.99589E-04   -0.26896E-03  1827   0.192E-01    0.143E-01
DAV:  11    -0.680904032981E+02   -0.43110E-05   -0.10779E-04  1142   0.426E-02
   1 F= -.68090403E+02 E0= -.68090403E+02  d E =-.481747E-25
```

The transitions use 608 bands on a 3×3×3 mesh, and are amplified 3e+07 times. These are VASP's rows round the strongest, with the energy in eV on its own scale and ε₂ along xx, yy and zz, cut of the off-diagonal columns, which aren't used:

```
  29010.947700301687      0.000535680018      0.012450093215      0.001699124252
  29010.972503741312      0.006953891611      0.152430931753      0.021634686017
  29010.997307180940      0.058350581332      1.168593529464      0.176854557575
  29011.022110620564      0.325829074219      5.586057434152      0.948531315581
  29011.046914060189      1.254544358833     16.631540329437      3.446763508329
  29011.071717499817      3.434501511470     30.808052448383      8.747701838030
  29011.096520939442      6.813074242695     35.476998868316     15.783036428827
  29011.121324379066     10.072426945382     25.401810943220     20.388211100459
  29011.146127818694     12.437745300428     11.343895582015     19.435206191332
  29011.170931258319     16.212921660715      3.199819048788     15.737683203651
  29011.195734697943     22.596251092515      0.603707933897     13.906146733725
  29011.220538137572     25.380661181869      0.102808255985     12.838879348120
  29011.245341577196     19.086211077525      0.030537376985      9.189077907670
```

In the strongest row the mean of xx, yy and zz is 19.4, so before any further broadening σ = 29011.1 eV × (19.4/3e+07) × 882 Å³/(ħc = 1973.3 eV Å) = 0.837 Mb, as 1 Å² is 100 Mb. The table's scale differs from the bands' by a constant, and on theirs that row is at 3.69 eV.

With the PAW file's arbitrary constant, the hole changes the energy by (-68.090) − (-326.844) = 258.754 eV, and the lowest empty level is at 0.434 eV. So on the scale with that constant, which isn't the photon's energy, the transitions begin at 259.188 eV. This site stands for Sn1.

### The spectra

Each is the mean over directions and sites, broadened by a Gaussian of 0.7 eV and a Lorentzian of 0.4 eV. Energies are counted from where the reference's curve first reaches half its greatest height. Two crystals' maxima need not be the same features. So the reference's whole curve is moved, in steps of 0.01 eV up to 4 either way, and scaled, until it fits the other best by least squares, leaving out the last 4 eV. The misfit is the root mean square of what is left, as a share of the curve's own, and the shift is given only where that is under 15%. Transitions are kept up to 20 eV above the lowest empty level, or until bands run out, so an edge with weak low states ends soon after its main peak. A charged cell's images would raise a tightly bound final state by their energy and lower a free one by as much, so they aren't corrected for. The error bar is the largest of the difference between two crystals' image energies, the fit's own uncertainty, taken as half the range of shifts whose misfit is within a tenth of the best, and the spectra's step of 0.05 eV. In S2 these sites' edges stand in for their element's other sites: Cl5 and Cl7 (of 10 sites); Cr3 (of 3 sites).

#### Cl

The curves' zero, the half height of CrCl3's, lies at 29.34 eV on the scale with the file's constant. The cross-sections are in Mb per atom.

| Energy (eV) | Cr2SnCl10 (S2) | CrCl3 | SnCl4 |
| --- | --- | --- | --- |
| -4.85 | 0.0012 | 0.000813 | 0.00152 |
| -4.60 | 0.00141 | 0.00094 | 0.00179 |
| -4.35 | 0.00169 | 0.00109 | 0.00216 |
| -4.10 | 0.00207 | 0.00129 | 0.00265 |
| -3.85 | 0.00271 | 0.00154 | 0.00356 |
| -3.60 | 0.00351 | 0.00188 | 0.00466 |
| -3.35 | 0.00472 | 0.00236 | 0.00626 |
| -3.10 | 0.00683 | 0.00309 | 0.00892 |
| -2.85 | 0.0112 | 0.00429 | 0.0141 |
| -2.60 | 0.0216 | 0.00656 | 0.0262 |
| -2.35 | 0.0453 | 0.0117 | 0.0559 |
| -2.10 | 0.0835 | 0.0242 | 0.114 |
| -1.85 | 0.115 | 0.0478 | 0.178 |
| -1.60 | 0.112 | 0.0728 | 0.189 |
| -1.35 | 0.0784 | 0.0768 | 0.134 |
| -1.10 | 0.0458 | 0.0578 | 0.0704 |
| -0.85 | 0.0317 | 0.0401 | 0.0336 |
| -0.60 | 0.0358 | 0.041 | 0.0187 |
| -0.35 | 0.0504 | 0.0612 | 0.0137 |
| -0.10 | 0.0606 | 0.0858 | 0.0128 |
| +0.15 | 0.055 | 0.09 | 0.0132 |
| +0.40 | 0.0396 | 0.0692 | 0.0135 |
| +0.65 | 0.0271 | 0.0438 | 0.0137 |
| +0.90 | 0.0221 | 0.028 | 0.0162 |
| +1.15 | 0.0247 | 0.0195 | 0.0253 |
| +1.40 | 0.0374 | 0.0138 | 0.0497 |
| +1.65 | 0.0598 | 0.00962 | 0.0963 |
| +1.90 | 0.076 | 0.00706 | 0.145 |
| +2.15 | 0.068 | 0.00589 | 0.153 |
| +2.40 | 0.0439 | 0.00559 | 0.114 |
| +2.65 | 0.0248 | 0.00583 | 0.0707 |
| +2.90 | 0.0171 | 0.00657 | 0.0503 |
| +3.15 | 0.0167 | 0.00803 | 0.044 |
| +3.40 | 0.0195 | 0.0109 | 0.0391 |
| +3.65 | 0.0242 | 0.0168 | 0.0321 |
| +3.90 | 0.032 | 0.0276 | 0.0247 |
| +4.15 | 0.0427 | 0.0429 | 0.0202 |
| +4.40 | 0.0549 | 0.0586 | 0.0203 |
| +4.65 | 0.0692 | 0.0719 | 0.0249 |
| +4.90 | 0.0876 | 0.0875 | 0.0329 |
| +5.15 | 0.107 | 0.11 | 0.046 |
| +5.40 | 0.121 | 0.135 | 0.0651 |
| +5.65 | 0.129 | 0.157 | 0.0882 |
| +5.90 | 0.134 | 0.172 | 0.112 |
| +6.15 | 0.136 | 0.179 | 0.134 |
| +6.40 | 0.137 | 0.179 | 0.149 |
| +6.65 | 0.138 | 0.178 | 0.153 |
| +6.90 | 0.141 | 0.177 | 0.147 |
| +7.15 | 0.144 | 0.174 | 0.136 |
| +7.40 | 0.146 | 0.169 | 0.126 |
| +7.65 | 0.144 | 0.162 | 0.118 |
| +7.90 | 0.139 | 0.157 | 0.111 |
| +8.15 | 0.131 | 0.153 | 0.103 |
| +8.40 | 0.123 | 0.15 | 0.0944 |
| +8.65 | 0.116 | 0.146 | 0.0839 |
| +8.90 | 0.11 | 0.141 | 0.0744 |
| +9.15 | 0.105 | 0.135 | 0.0678 |
| +9.40 | 0.1 | 0.128 | 0.0645 |
| +9.65 | 0.0946 | 0.119 | 0.0633 |
| +9.90 | 0.0884 | 0.107 | 0.0625 |
| +10.15 | 0.0824 | 0.0944 | 0.0613 |
| +10.40 | 0.0773 | 0.0817 | 0.0597 |
| +10.65 | 0.0739 | 0.0702 | 0.058 |
| +10.90 | 0.0715 | 0.0608 | 0.0575 |
| +11.15 | 0.0692 | 0.0544 | 0.0587 |
| +11.40 | 0.0667 | 0.0504 | 0.061 |
| +11.65 | 0.065 | 0.0476 | 0.0634 |
| +11.90 | 0.0647 | 0.0456 | 0.0654 |
| +12.15 | 0.0662 | 0.0451 | 0.0673 |
| +12.40 | 0.0691 | 0.0462 | 0.0699 |
| +12.65 | 0.072 | 0.0485 | 0.0725 |
| +12.90 | 0.0735 | 0.0514 | 0.0734 |
| +13.15 | 0.0741 | 0.0551 | 0.0727 |
| +13.40 | 0.0753 | 0.059 | 0.0729 |
| +13.65 | 0.0775 | 0.0619 | 0.0755 |
| +13.90 | 0.0796 | 0.0631 | 0.0789 |
| +14.15 | 0.0813 | 0.063 | 0.0814 |
| +14.40 | 0.0833 | 0.0627 | 0.0839 |
| +14.65 | 0.0863 | 0.0633 | 0.0883 |
| +14.90 | 0.0892 | 0.0649 | 0.0946 |
| +15.15 | 0.0904 | 0.0673 | 0.1 |
| +15.40 | 0.0888 | 0.0696 | 0.104 |
| +15.65 | 0.0848 | 0.0716 | 0.106 |
| +15.90 | 0.0808 | 0.0738 | 0.109 |
| +16.15 | 0.0797 | 0.0762 | 0.116 |
| +16.40 | 0.0822 | 0.0792 | 0.126 |
| +16.65 | 0.0865 | 0.0834 | 0.135 |
| +16.90 | 0.0899 | 0.0886 | 0.139 |
| +17.15 |  | 0.0931 | 0.136 |
| +17.40 |  | 0.0951 |  |

#### Cr

The curves' zero, the half height of CrCl3's, lies at -182.19 eV on the scale with the file's constant. The cross-sections are in Mb per atom.

| Energy (eV) | Cr2SnCl10 (S2) | CrCl3 |
| --- | --- | --- |
| -11.45 | 0 | 0 |
| -11.20 | 0 | 0 |
| -10.95 | 0 | 0 |
| -10.70 | 0 | 0 |
| -10.45 | 0 | 0 |
| -10.20 | 0 | 0 |
| -9.95 | 0 | 0 |
| -9.70 | 0 | 0 |
| -9.45 | 0 | 0 |
| -9.20 | 0 | 0 |
| -8.95 | 0 | 0 |
| -8.70 | 0 | 0 |
| -8.45 | 0 | 0 |
| -8.20 | 0 | 0 |
| -7.95 | 0 | 0 |
| -7.70 | 0 | 0 |
| -7.45 | 0 | 0 |
| -7.20 | 0 | 0 |
| -6.95 | 0 | 0 |
| -6.70 | 0 | 0 |
| -6.45 | 0.000115 | 0.0000898 |
| -6.20 | 0.000206 | 0.000174 |
| -5.95 | 0.000322 | 0.000312 |
| -5.70 | 0.000405 | 0.000443 |
| -5.45 | 0.000429 | 0.0005 |
| -5.20 | 0.00046 | 0.000493 |
| -4.95 | 0.00058 | 0.000527 |
| -4.70 | 0.000815 | 0.0007 |
| -4.45 | 0.00106 | 0.000965 |
| -4.20 | 0.00116 | 0.00117 |
| -3.95 | 0.00108 | 0.00118 |
| -3.70 | 0.000963 | 0.00107 |
| -3.45 | 0.000909 | 0.000963 |
| -3.20 | 0.000945 | 0.000933 |
| -2.95 | 0.00106 | 0.000994 |
| -2.70 | 0.00124 | 0.00112 |
| -2.45 | 0.00152 | 0.00131 |
| -2.20 | 0.00194 | 0.00157 |
| -1.95 | 0.00262 | 0.00189 |
| -1.70 | 0.00353 | 0.00233 |
| -1.45 | 0.0045 | 0.00296 |
| -1.20 | 0.00544 | 0.00399 |
| -0.95 | 0.00685 | 0.00585 |
| -0.70 | 0.00998 | 0.00955 |
| -0.45 | 0.0168 | 0.0166 |
| -0.20 | 0.0293 | 0.0281 |
| +0.05 | 0.0476 | 0.0434 |
| +0.30 | 0.0676 | 0.0589 |
| +0.55 | 0.082 | 0.0699 |
| +0.80 | 0.086 | 0.0739 |
| +1.05 | 0.0819 | 0.0726 |
| +1.30 | 0.0754 | 0.0695 |
| +1.55 | 0.0702 | 0.0679 |
| +1.80 | 0.0672 | 0.0695 |
| +2.05 | 0.0661 | 0.0734 |
| +2.30 | 0.0667 | 0.0768 |
| +2.55 | 0.0682 | 0.0783 |
| +2.80 | 0.0699 | 0.0782 |
| +3.05 | 0.0716 | 0.0773 |
| +3.30 | 0.073 | 0.0758 |
| +3.55 | 0.0731 | 0.0732 |
| +3.80 | 0.0707 | 0.0688 |
| +4.05 | 0.066 | 0.0633 |
| +4.30 | 0.0601 | 0.058 |
| +4.55 | 0.0537 | 0.0533 |
| +4.80 | 0.0475 | 0.0486 |
| +5.05 | 0.0426 | 0.0432 |
| +5.30 | 0.039 | 0.0374 |
| +5.55 | 0.036 | 0.0319 |
| +5.80 | 0.0329 | 0.0273 |
| +6.05 | 0.03 | 0.0241 |
| +6.30 | 0.0282 | 0.0227 |
| +6.55 | 0.0274 | 0.0226 |
| +6.80 | 0.027 | 0.0236 |
| +7.05 | 0.0268 | 0.0248 |
| +7.30 | 0.0267 | 0.0263 |
| +7.55 | 0.0266 | 0.0286 |
| +7.80 | 0.0262 | 0.0318 |
| +8.05 | 0.0259 | 0.0355 |
| +8.30 | 0.0262 | 0.0384 |
| +8.55 | 0.0272 | 0.0398 |
| +8.80 | 0.0285 | 0.0396 |
| +9.05 | 0.0295 | 0.0384 |
| +9.30 | 0.0302 | 0.0363 |
| +9.55 | 0.0308 | 0.0336 |
| +9.80 | 0.0312 | 0.0305 |
| +10.05 | 0.0306 | 0.028 |
| +10.30 | 0.029 | 0.0264 |
| +10.55 |  | 0.0255 |

#### Sn

The curves' zero, the half height of SnCl4's, lies at 262.03 eV on the scale with the file's constant. The cross-sections are in Mb per atom.

| Energy (eV) | Cr2SnCl10 (S2) | SnCl4 |
| --- | --- | --- |
| -5.95 | 0 | 0 |
| -5.70 | 0 | 0 |
| -5.45 | 0.000215 | 0.000151 |
| -5.20 | 0.000286 | 0.00026 |
| -4.95 | 0.000331 | 0.00031 |
| -4.70 | 0.00037 | 0.000347 |
| -4.45 | 0.000411 | 0.000384 |
| -4.20 | 0.00046 | 0.000427 |
| -3.95 | 0.000519 | 0.000477 |
| -3.70 | 0.000594 | 0.000537 |
| -3.45 | 0.000693 | 0.00061 |
| -3.20 | 0.000818 | 0.0007 |
| -2.95 | 0.000953 | 0.000811 |
| -2.70 | 0.00109 | 0.000949 |
| -2.45 | 0.00126 | 0.00113 |
| -2.20 | 0.0015 | 0.00136 |
| -1.95 | 0.00185 | 0.00167 |
| -1.70 | 0.00236 | 0.0021 |
| -1.45 | 0.00313 | 0.00274 |
| -1.20 | 0.0044 | 0.00373 |
| -0.95 | 0.00675 | 0.00546 |
| -0.70 | 0.0116 | 0.00892 |
| -0.45 | 0.0229 | 0.0169 |
| -0.20 | 0.0476 | 0.0357 |
| +0.05 | 0.0869 | 0.0711 |
| +0.30 | 0.117 | 0.109 |
| +0.55 | 0.108 | 0.115 |
| +0.80 | 0.0693 | 0.0825 |
| +1.05 | 0.035 | 0.0433 |
| +1.30 | 0.0171 | 0.0201 |
| +1.55 | 0.00947 | 0.0103 |
| +1.80 | 0.00594 | 0.00648 |
| +2.05 | 0.0041 | 0.00493 |
| +2.30 | 0.00311 | 0.0045 |
| +2.55 | 0.0026 | 0.00454 |
| +2.80 | 0.00241 | 0.00447 |
| +3.05 | 0.00238 | 0.0041 |
| +3.30 | 0.00231 | 0.00352 |
| +3.55 | 0.00217 | 0.00284 |
| +3.80 | 0.00211 | 0.00222 |
| +4.05 | 0.00231 | 0.00185 |
| +4.30 | 0.00283 | 0.00178 |
| +4.55 | 0.00363 | 0.00202 |
| +4.80 | 0.00469 | 0.00271 |
| +5.05 | 0.00609 | 0.00422 |
| +5.30 | 0.00798 | 0.00729 |
| +5.55 | 0.0104 | 0.0124 |
| +5.80 | 0.013 | 0.0182 |
| +6.05 | 0.0149 | 0.0218 |
| +6.30 | 0.0155 | 0.0212 |
| +6.55 | 0.0146 | 0.018 |
| +6.80 | 0.0132 | 0.0144 |
| +7.05 | 0.0117 | 0.0114 |
| +7.30 | 0.0106 | 0.00919 |
| +7.55 | 0.0099 | 0.00766 |
| +7.80 | 0.0095 | 0.00665 |
| +8.05 | 0.00925 | 0.00599 |
| +8.30 | 0.00897 | 0.00557 |
| +8.55 | 0.00864 | 0.0054 |
| +8.80 | 0.00836 | 0.00552 |
| +9.05 | 0.0082 | 0.00581 |
| +9.30 | 0.00803 | 0.00618 |
| +9.55 | 0.00777 | 0.00667 |
| +9.80 | 0.00751 | 0.00738 |
| +10.05 | 0.00726 | 0.00818 |
| +10.30 | 0.0069 | 0.00892 |
| +10.55 | 0.00639 | 0.0097 |
| +10.80 | 0.00592 | 0.0105 |
| +11.05 | 0.00585 | 0.0108 |
| +11.30 | 0.00634 | 0.0104 |
| +11.55 | 0.00726 | 0.00949 |
| +11.80 | 0.00833 | 0.0086 |
| +12.05 | 0.00932 | 0.00801 |
| +12.30 | 0.0101 | 0.00763 |
| +12.55 | 0.0108 | 0.00727 |
| +12.80 | 0.011 | 0.00692 |
| +13.05 | 0.0108 | 0.00668 |
| +13.30 | 0.0102 | 0.00664 |
| +13.55 | 0.00971 | 0.00682 |
| +13.80 | 0.00931 | 0.00717 |
| +14.05 | 0.00897 | 0.00773 |
| +14.30 | 0.00859 | 0.00846 |
| +14.55 | 0.0081 | 0.00897 |
| +14.80 | 0.00752 | 0.00881 |
| +15.05 | 0.00696 | 0.00812 |
| +15.30 | 0.00644 | 0.00738 |
| +15.55 | 0.00605 | 0.00699 |
| +15.80 | 0.00587 | 0.00702 |
| +16.05 |  | 0.00729 |

| Element | Phase | Fitted shift (eV) | The fit's uncertainty (eV) | Difference of image energies (eV) |
| --- | --- | --- | --- | --- |
| Cr | Cr2SnCl10 (S2) | -0.03 | 0.10 | 0.02 |
| Sn | Cr2SnCl10 (S2) | -0.08 | 0.03 | 0.15 |

| Element | Phase | Reference | Up to five most prominent maxima, in eV (height in Mb) | Misfit to the reference (%) | Shift that aligns them (eV) |
| --- | --- | --- | --- | --- | --- |
| Cl | Cr2SnCl10 (S2) | CrCl3 | -1.7 (0.119), -0.1 (0.0609), +1.9 (0.0765), +7.4 (0.146), +15.1 (0.0904) | 26.9 | shapes differ |
| Cl | CrCl3 | CrCl3 | -1.4 (0.0787), +0.1 (0.0919), +6.3 (0.18) | the reference |  |
| Cl | SnCl4 | CrCl3 | -1.7 (0.194), +2.0 (0.157), +6.6 (0.153) | 57.7 | shapes differ |
| Cr | Cr2SnCl10 (S2) | CrCl3 | +0.8 (0.086), +3.4 (0.0733), +9.8 (0.0312) | 9.9 | -0.03 ± 0.10 |
| Cr | CrCl3 | CrCl3 | +0.8 (0.0739), +2.6 (0.0784), +8.6 (0.0399) | the reference |  |
| Sn | Cr2SnCl10 (S2) | SnCl4 | +0.3 (0.119), +6.2 (0.0155), +12.8 (0.011) | 8.6 | -0.08 ± 0.15 |
| Sn | SnCl4 | SnCl4 | +0.4 (0.118), +6.1 (0.022), +11.0 (0.0108) | the reference |  |

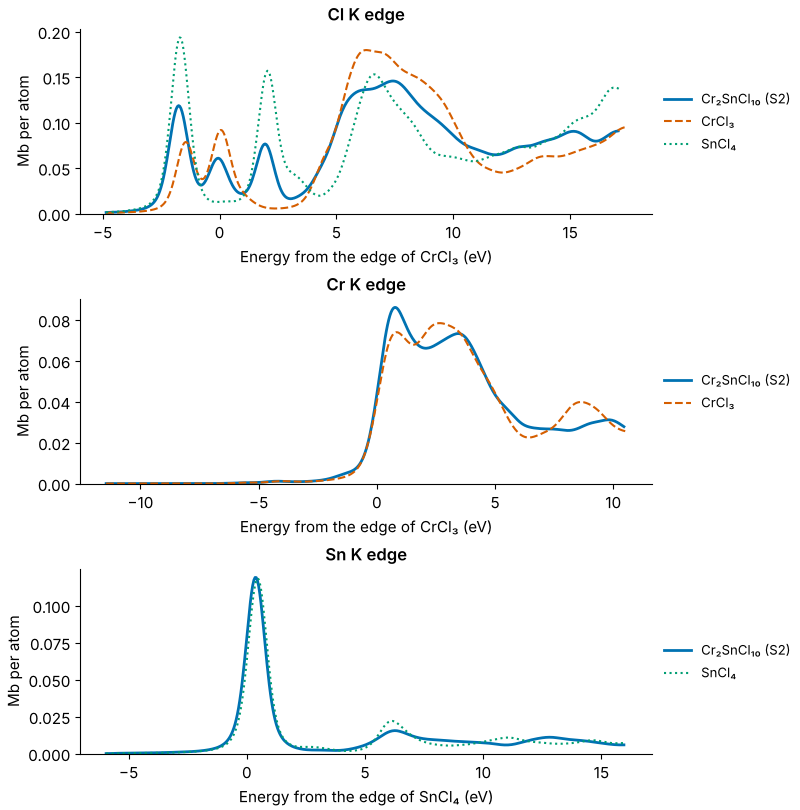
The K edges of a powder of Cr2SnCl10 (S2) and of its competing phases, with a whole core hole, in r²SCAN+U. Lines are broadened by a Gaussian of 0.7 eV and a Lorentzian of 0.4 eV. The hole's lifetime isn't included, and would blur a heavy element's edge much more.

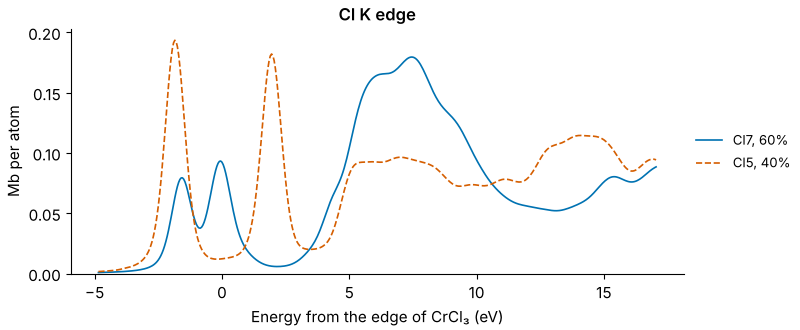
The K edges of single sites of Cr2SnCl10 (S2), each with the share of the element's atoms that it stands for.


Each is the whole time from the start to the converged result. Like runs can differ several times over from one machine to another.

```
```
